# Simulated properties of BeCr2Pt2F12, polymorph S1 (part 1 of 2)

The nominal charges in BeCr2Pt2F12 are Be +2, Cr +3, Pt +2 and F -1. A structure search gave the polymorphs and their orderings their names. “The learned potential” is the interatomic potential of that search. PET-MAD and PET-OMat are open learned potentials, and are named wherever they're used. Our DFT code, like VASP, is a plane-wave DFT code. r²SCAN+EpsX is a hybrid whose share of exact exchange is set by the crystal's calculated ε∞. These logs supplement a report on the compound, whose other calculations supply the inputs that aren't derived here.

S1, an ordered state, as relaxed in r²SCAN+rVV10 with no U, in fractional coordinates:
C2; a 24.711, b 3.822, c 8.833, α 90.0, β 93.9, γ 90.0
Be 2b 0.000 0.408 0.500
Be 2a 0.000 0.410 0.000
Cr 4c 0.413 0.144 0.733
Cr 4c 0.413 0.672 0.233
Pt 4c 0.195 0.926 0.032
Pt 4c 0.195 0.433 0.532
F 4c 0.345 0.137 0.825
F 4c 0.263 0.699 0.111
F 4c 0.374 0.162 0.539
F 4c 0.412 0.644 0.733
F 4c 0.126 0.166 0.961
F 4c 0.453 0.683 0.425
F 4c 0.478 0.135 0.629
F 4c 0.345 0.647 0.325
F 4c 0.264 0.209 0.611
F 4c 0.411 0.171 0.232
F 4c 0.453 0.136 0.926
F 4c 0.478 0.683 0.128
Be has 4 F at 1.56 Å; Cr has 6 F at 1.90–1.92 Å; Pt has 4 F at 1.98–1.99 Å.
By those neighbours, no two Be share an anion; the Cr polyhedra share corners with one another and form chains; the Pt polyhedra share corners with one another and form chains. All the bonds between cations and anions together form a three-dimensional network.

A calculation below may use another cell or other axes, or relax the structure again.

## Magnetism of BeCr2Pt2F12, polymorph S1

These runs look for the magnetic ground state. They fix a Hubbard U, try several fillings of the open shells, and go on to compare spin orders where there are any to compare.

Starting structure, polymorph S1, as r²SCAN+rVV10 relaxed it
atoms  volume (Å³ an atom)
34     12.241

Our DFT code, linear response in r²SCAN+U, polymorph S1, in a first state, with U in = Cr 4.0 eV, Pt 4.0 eV, cell repeated 2×1×1
Crystal: 68 atoms, lattice volume = 832.394 Å³
Cr (atom 26 and its equivalents): n₀ = 3.9187, χ₀ = -0.1564 eV⁻¹, χ = -0.1057 eV⁻¹, U = 3.066 eV
Cr (atom 27 and its equivalents): n₀ = 3.9188, χ₀ = -0.1564 eV⁻¹, χ = -0.1057 eV⁻¹, U = 3.066 eV
Cr (atom 28 and its equivalents): n₀ = 3.9182, χ₀ = -0.1565 eV⁻¹, χ = -0.1057 eV⁻¹, U = 3.066 eV
Cr (atom 29 and its equivalents): n₀ = 3.9181, χ₀ = -0.1565 eV⁻¹, χ = -0.1057 eV⁻¹, U = 3.067 eV
Pt (atom 30 and its equivalents): n₀ = 8.4154, χ₀ = -0.1132 eV⁻¹, χ = -0.0860 eV⁻¹, U = 2.777 eV
Pt (atom 31 and its equivalents): n₀ = 8.4154, χ₀ = -0.1132 eV⁻¹, χ = -0.0860 eV⁻¹, U = 2.777 eV
Pt (atom 32 and its equivalents): n₀ = 8.4160, χ₀ = -0.1133 eV⁻¹, χ = -0.0861 eV⁻¹, U = 2.775 eV
Pt (atom 33 and its equivalents): n₀ = 8.4160, χ₀ = -0.1133 eV⁻¹, χ = -0.0861 eV⁻¹, U = 2.775 eV

Our DFT code, linear response in r²SCAN+U, polymorph S1, in the lowest state of the search below, with U in = Cr 3.07 eV, Pt 2.78 eV, cell repeated 2×1×1
Crystal: 68 atoms, lattice volume = 832.394 Å³
Cr (atom 26 and its equivalents): n₀ = 3.9452, χ₀ = -0.1635 eV⁻¹, χ = -0.1087 eV⁻¹, U = 3.081 eV
Cr (atom 27 and its equivalents): n₀ = 3.9453, χ₀ = -0.1635 eV⁻¹, χ = -0.1087 eV⁻¹, U = 3.081 eV
Cr (atom 28 and its equivalents): n₀ = 3.9447, χ₀ = -0.1636 eV⁻¹, χ = -0.1087 eV⁻¹, U = 3.081 eV
Cr (atom 29 and its equivalents): n₀ = 3.9446, χ₀ = -0.1636 eV⁻¹, χ = -0.1087 eV⁻¹, U = 3.081 eV
Pt (atom 30 and its equivalents): n₀ = 8.4124, χ₀ = -0.1256 eV⁻¹, χ = -0.0931 eV⁻¹, U = 2.762 eV
Pt (atom 31 and its equivalents): n₀ = 8.4124, χ₀ = -0.1256 eV⁻¹, χ = -0.0931 eV⁻¹, U = 2.762 eV
Pt (atom 32 and its equivalents): n₀ = 8.4127, χ₀ = -0.1257 eV⁻¹, χ = -0.0932 eV⁻¹, U = 2.760 eV
Pt (atom 33 and its equivalents): n₀ = 8.4127, χ₀ = -0.1257 eV⁻¹, χ = -0.0932 eV⁻¹, U = 2.760 eV

U by element, polymorph S1. The U used comes from the state before the last search, as the mean over that element's sites, and the last column is how far it moves when recalculated in that search's lowest state
element  U used (eV)  from             change (eV)
Cr       3.07         linear response  0.01
Pt       2.78         linear response  -0.02

Occupation-matrix control in r²SCAN+U, polymorph S1, Cr with 3 electrons: 12 of 12 starts converged, and the lowest 10 end within 1 meV an ion of each other
above lowest (eV an ion)  gap (eV)  moments (μB)
0.0000                    2.77      Cr |m| 2.42 to 2.42 Pt |m| 0.00 to 0.00

Occupation-matrix control in r²SCAN+U, polymorph S1, Pt with 8 electrons: 12 of 12 starts converged, and the lowest 12 end within 1 meV an ion of each other
above lowest (eV an ion)  gap (eV)  moments (μB)
0.0000                    2.77      Cr |m| 2.42 to 2.42 Pt |m| 0.00 to 0.00

U-ramping in r²SCAN+U, polymorph S1
share of U  E (eV)        gap (eV)
0           -83311.96525  1.653
0.1         -83310.968    1.76
0.2         -83309.98158  1.867
0.4         -83308.0398   2.084
0.6         -83306.13749  2.307
0.8         -83304.27267  2.538
1           -83302.44375  2.774

The routes to the ground state at that U, polymorph S1. Each is named for its start, which the run is free to leave. The fillings tried have the nominal charge's count of electrons, or one within an electron of it. Where none of them beat the state that the search began with, an element's lowest filling is that state's
route                          E (eV)        gap (eV)  moments (μB)
lowest of all                  -83302.44375  2.772     Cr +2.42,+2.42,+2.42,+2.42 Pt +0.00,+0.00,+0.00,+0.00
each element's lowest filling  -83302.44375  2.773     Cr +2.42,+2.42,+2.42,+2.42 Pt +0.00,+0.00,+0.00,+0.00
Our code's search              -83302.44375  2.772     Cr +2.42,+2.42,+2.42,+2.42 Pt +0.00,+0.00,+0.00,+0.00
U-ramping                      -83302.44375  2.774     Cr +2.42,+2.42,+2.42,+2.42 Pt +0.00,+0.00,+0.00,+0.00

Unlike fillings after relaxation of the cell and atoms in r²SCAN+U+D4, polymorph S1. The spin orders are calculated on filling 1
state      atoms  volume (Å³ an atom)  space group  E (eV)        gap (eV)  moments (μB)
filling 1  34     12.461               C2           -83304.66823  2.622     Cr +2.43,+2.43,+2.43,+2.43 Pt +0.00,+0.00,+0.00,+0.00
filling 2  34     12.436               C2           -83299.50095  3.022     Cr +0.82,+0.82,+0.82,+0.82 Pt -0.00,-0.00,-0.00,-0.00

The same in HSE06+D4, polymorph S1
state      E (eV)        gap (eV)  moments (μB)
filling 1  -83205.08252  2.993     Cr +2.44,+2.44,+2.44,+2.44 Pt +0.00,+0.00,+0.00,+0.00
filling 2  -83200.46752  3.404     Cr +0.82,+0.82,+0.82,+0.82 Pt -0.00,-0.00,-0.00,-0.00

The primitive cell to which the supercells and wavevectors below refer, and its spins, polymorph S1
a =   0.0001   3.8419  -0.0001  (Å; length 3.842)
b =  -0.5794  -0.0002   8.8699  (Å; length 8.889)
c =  12.4312  -1.9207   0.0236  (Å; length 12.579)
element  fractional position   moment (μB)
Cr       0.5556 0.7341 0.8260  +2.43
Cr       0.7298 0.2654 0.1742  +2.43
Cr       0.0860 0.2335 0.8257  +2.43
Cr       0.2602 0.7660 0.1745  +2.43

Collinear spin orders in r²SCAN+U, polymorph S1: the lowest 14 of 30, each against parallel spins in its own supercell (rows of the matrix on the primitive cell)
supercell    spins     above parallel (meV a primitive cell)  gap (eV)
101/011/002  ududdudu  -50.975                                3.08
101/011/002  uuuudddd  -50.859                                3.08
101/010/002  ududdudu  -50.858                                3.09
101/010/002  udduduud  -50.748                                3.09
101/010/002  uduududd  -50.669                                3.09
101/010/002  uudddduu  -50.635                                3.09
101/010/002  uuuudddd  -50.512                                3.09
101/011/002  uudddduu  -50.510                                3.10
101/011/002  udduduud  -50.392                                3.10
101/010/002  uuuddudu  -37.894                                2.69
101/010/002  udduduuu  -37.815                                2.68
101/010/002  uuuddduu  -37.767                                2.68
101/010/002  uuuuuddd  -37.710                                2.69
100/010/002  ududdudu  0.054                                  2.66

The order that is called the lowest from here on, polymorph S1
ududdudu in 101/011/002

Heisenberg fit, E = −Σ J s·s′ over pairs of unit spins within 8.75 Å, polymorph S1: 30 orders, rms energy 31.013 meV, rms miss of an order that is left out 0.120 meV
pair   distance (Å)  pairs a cell  J (meV)         error (meV)
Cr–Cr  3.84–3.84     4             -6.452          0.006
Cr–Cr  4.69–4.69     2             0.070           0.013
Cr–Cr  4.78–4.79     4             0.051           0.043
Cr–Cr  4.80–4.80     2             0.077           0.044
Cr–Cr  4.88–4.89     4             0.070           0.064
Cr–Cr  6.19–6.20     3             0.030           0.011
Cr–Cr  6.21–6.21     1             0.030           0.024
Cr–Cr  7.11–7.11     2             -0.009          0.043
Cr–Cr  7.18–7.19     4             not determined
Cr–Cr  7.29–7.31     10            0.001           0.004
Cr–Cr  7.37–7.37     4             not determined
Cr–Cr  7.68–7.68     4             not determined
Cr–Cr  8.12–8.12     2             0.007           0.012

Our DFT code, HSE06, polymorph S1, the lowest order, run in supercell 101/011/002
Crystal: 68 atoms, lattice volume = 847.358 Å³
Magnetization: 0.0000 μB (300.0000 up, 300.0000 down)
Absolute magnetization: 25.0070 μB (∫|ρ↑−ρ↓|, with the PAW one-centre terms)
E sigma→0 (E₀):  -166401.047510 eV

Our DFT code, HSE06, polymorph S1, a rival (uuuudddd in 101/011/002), run in supercell 101/011/002
Crystal: 68 atoms, lattice volume = 847.358 Å³
Magnetization: 0.0000 μB (300.0000 up, 300.0000 down)
Absolute magnetization: 25.0063 μB (∫|ρ↑−ρ↓|, with the PAW one-centre terms)
E sigma→0 (E₀):  -166401.047243 eV

That rival above the lowest order, polymorph S1. It is the closest among the orders that fit one supercell with the lowest, kept their moments before the hybrid and differ from it in the fitted pairs' alignments. The hybrid's difference is rounded to a hundredth of a meV
functional  meV a primitive cell
r²SCAN+U    0.116
HSE06       0.130

Classical Monte Carlo on the fitted couplings, without anisotropy, polymorph S1. Those that aren't determined keep the damped fit's own values. The order parameter m is the root of the spins' share in their strongest wavevector, and the other columns are the largest cell's. χ is from the net moment's mean square with nothing subtracted, so in a cell with a net moment it grows with the cell
T (K)  m, 320 spins  m, 1344 spins  m, 3840 spins  C (k_B a spin)  χ (μB/T a spin)  net moment / saturation  wavevector
1.03   0.651         0.704          0.617          0.87            0.0092           0.001                    0.5 0 0.333
1.37   0.623         0.473          0.406          1.13            0.00794          0.001                    0.5 0 0.333
1.82   0.597         0.414          0.390          0.86            0.00778          0.002                    0.5 0 0.333
2.25   0.511         0.457          0.359          1.08            0.00885          0.002                    0.5 0 0.333
2.99   0.539         0.357          0.286          1.15            0.00834          0.002                    0.5 0.125 0.833
3.97   0.535         0.340          0.280          0.95            0.0108           0.003                    0.5 0.125 0.167
5      0.541         0.332          0.256          0.97            0.00943          0.003                    0.5 0.125 0.833
6.52   0.495         0.326          0.230          0.98            0.01             0.003                    0.5 0.125 0

Peaks in that Monte Carlo, polymorph S1
spins  peak of m's variance (K)  maximum of smoothed C (K)  its height (k_B a spin)
320    1.84                      17.6                       1.11
1344   2.29                      1.37                       1.13
3840   2.76                      3.21                       1.13
peak of m's variance for 8 sets of couplings drawn from the fit's errors, each cooled through half as many temperatures, 320 spins (K): 3.38, 1.27, 1.93, 1.45, 1.38, 1.35, 1.91, 1.23
their standard deviation (K): 0.72
m at the lowest temperature (1.03 K), from the smallest cell to the largest: 0.651, 0.704, 0.617
the largest cell's strongest wavevector at the 15 temperatures below the peak: 0.5 0 0.333 at 10; 0.5 0 0 at 3; 0.5 0 0.5 at 1; 0.5 0.125 0.5 at 1
its highest m there: 0.617, too low to establish an order with one wavevector

The lowest order after its own relaxation in r²SCAN+U+D4, polymorph S1. A supercell has its own k-mesh, so this energy doesn't compare with the primitive cell's
state         atoms  volume (Å³ an atom)  space group  E (eV)         gap (eV)  moments (μB)
lowest order  68     12.452               C2           -166609.43957  3.087     Cr +2.43,-2.43,+2.43,-2.43,-2.43,+2.43,-2.43,+2.43 Pt +0.00,+0.00,-0.00,+0.00,-0.00,-0.00,+0.00,-0.00



Our DFT code, the lowest of the runs with spin–orbit coupling, polymorph S1. Fully relativistic potentials give this energy a zero of its own.
r²SCAN+U gives a shell that isn't half full too little orbital moment, in an f shell by several times, so its orbital and total moments here are unreliable
Magnetization: |M| = 0.0000 μB,  M = (+0.0000, +0.0000, -0.0000) μB
E sigma→0 (E₀):  -166396.192321 eV
--- Hubbard shell moments (per corrected site; Tr N in electrons; μ in μ_B) ---
  shell 0 (Cr): Tr N=3.9410  μ_S=(+0.0001, +2.7827, -0.0000)  μ_L=(+0.0002, -0.0224, -0.0009)  μ=(+0.0002, +2.7603, -0.0010)
  shell 1 (Cr): Tr N=3.9410  μ_S=(+0.0001, -2.7827, -0.0000)  μ_L=(+0.0002, +0.0224, -0.0009)  μ=(+0.0002, -2.7602, -0.0010)
  shell 2 (Cr): Tr N=3.9404  μ_S=(+0.0000, +2.7831, -0.0001)  μ_L=(+0.0004, -0.0224, -0.0008)  μ=(+0.0004, +2.7607, -0.0009)
  shell 3 (Cr): Tr N=3.9404  μ_S=(+0.0000, -2.7831, -0.0001)  μ_L=(+0.0004, +0.0224, -0.0008)  μ=(+0.0004, -2.7607, -0.0009)
  shell 4 (Pt): Tr N=8.3855  μ_S=(+0.0029, +0.0018, -0.0029)  μ_L=(+0.0026, -0.0028, -0.0007)  μ=(+0.0055, -0.0010, -0.0036)
  (the other shells' lines are left out)

Our DFT code, high-frequency dielectric tensor by linear response in HSE06, polymorph S1, and the hybrid's share of exact exchange
  2.855    0.007   -0.040
  0.007    2.669   -0.000
 -0.040   -0.000    2.572
3 / trace = 3 / 8.096 = 0.371
Our DFT code warned that the k-mesh looks too coarse for this response.

On the structure relaxed in r2SCAN+EpsX+D4, polymorph S1 (68 atoms, C2, 12.193 Å³ an atom). The gaps are between the points of a coarse k-mesh, and so are upper limits
method and order                E (eV)         gap (eV)  net moment (μB)  moments (μB)
r2SCAN+EpsX+D4, lowest order    -166550.95197  6.147     0.0              Cr +2.44,-2.44,+2.44,-2.44,-2.44,+2.44,-2.44,+2.44 Pt +0.00,+0.00,-0.00,+0.00,-0.00,-0.00,+0.00,-0.00
r2SCAN+EpsX+D4, parallel spins  -166550.85446  5.867     24.0             Cr +2.44,+2.44,+2.44,+2.44,+2.44,+2.44,+2.44,+2.44 Pt +0.00,+0.00,+0.00,+0.00,+0.00,+0.00,+0.00,+0.00
HSE06+D4, lowest order          -166410.3986   3.522     0.0              Cr +2.41,-2.41,+2.41,-2.41,-2.41,+2.41,-2.41,+2.41 Pt +0.00,+0.00,-0.00,+0.00,-0.00,-0.00,+0.00,-0.00

The lowest order's own cell after that relaxation, and its moments over 0.3 μB, polymorph S1
a =   0.0001   7.5869   0.0000  (Å; length 7.587)
b =   0.5937  -3.7935  -8.8264  (Å; length 9.625)
c = -12.3819  -1.8968  -0.0002  (Å; length 12.526)
element  fractional position   moment (μB)
Cr       0.4997 0.2667 0.1740  +2.44
Cr       0.1462 0.7338 0.8258  -2.44
Cr       0.5151 0.7674 0.1742  +2.44
Cr       0.6608 0.2331 0.8256  -2.44
Cr       0.9997 0.2667 0.1740  -2.44
Cr       0.6462 0.7338 0.8258  +2.44
Cr       0.0151 0.7674 0.1742  -2.44
Cr       0.1608 0.2331 0.8256  +2.44

### Limits

An order is the lowest only among the collinear ones that were tried, and on the one state of the open shells that they started from. Any temperature is for classical spins with fitted couplings. For an open f shell that isn't half filled, those leave out the shell's large anisotropy, and the temperature is no prediction.

## Charges and bonding of BeCr2Pt2F12 in polymorph S1

It is one ordered structure, in space group C2.

Bader's analysis divides space at the surfaces across which the electron density has no gradient, so that each nucleus has a basin. The basins were found in the density of all electrons, rebuilt from the projector-augmented waves, with the weights of Yu and Trinkle in critic2. The smooth valence density was then added up in them, since a grid can't resolve the cusps at the nuclei.

The cell has 34 atoms, and these vectors in Å, which fix the axes x, y and z and all fractional coordinates: a₁ = (0.0000, 3.8223, 0.0000); a₂ = (-0.5933, 0.0000, 8.8126); a₃ = (12.3557, -1.9112, -0.0010). The density is that of r²SCAN+rVV10 in VASP at 600 eV, on a 5×2×2 mesh of k-points, and is tabulated on a grid of 60×128×180 points. A Hubbard U − J of 2.5 eV on the d shell of Cr is added, as calculated in VASP for polymorph S10, chosen within the range tried to match HSE06's moment there, and the structure is kept as it was relaxed, without a U and with the relaxation's own spins. The spins are in the lowest collinear order that was found for a cell of 34 atoms, with all parallel.

```
       N       E                     dE             d eps       ncg     rms          rms(c)
DAV:   1     0.892244891101E+04    0.89224E+04   -0.15137E+05  9912   0.223E+03
DAV:   2     0.130362387854E+04   -0.76188E+04   -0.73056E+04 12383   0.123E+03
DAV:   3    -0.302452189986E+03   -0.16061E+04   -0.14995E+04 16568   0.650E+02
DAV:   4    -0.553388151368E+03   -0.25094E+03   -0.23086E+03 17792   0.323E+02
DAV:   5    -0.587488882121E+03   -0.34101E+02   -0.32113E+02 17864   0.997E+01
DAV:   6    -0.593563471893E+03   -0.60746E+01   -0.57345E+01 17760   0.442E+01    0.132E+02
DAV:   7    -0.430478924370E+03    0.16308E+03   -0.88970E+01 16240   0.697E+01    0.864E+01
DAV:   8    -0.423998602266E+03    0.64803E+01   -0.70747E+01 16952   0.726E+01    0.490E+01
DAV:   9    -0.426710728496E+03   -0.27121E+01   -0.12075E+01 17784   0.294E+01    0.396E+01
DAV:  10    -0.426660538062E+03    0.50190E-01   -0.14474E+00 17144   0.107E+01    0.218E+01
DAV:  11    -0.425387945088E+03    0.12726E+01   -0.43101E+00 16136   0.365E+01    0.522E+00
DAV:  12    -0.425414318032E+03   -0.26373E-01   -0.96930E-01 17328   0.595E+00    0.277E+00
DAV:  13    -0.425398280414E+03    0.16038E-01   -0.14132E-01 17032   0.313E+00    0.260E+00
DAV:  14    -0.425400664697E+03   -0.23843E-02   -0.28152E-02 17200   0.106E+00    0.134E+00
DAV:  15    -0.425398577618E+03    0.20871E-02   -0.35343E-03 16816   0.103E+00    0.936E-01
DAV:  16    -0.425397335308E+03    0.12423E-02   -0.45651E-03 16536   0.639E-01    0.436E-01
DAV:  17    -0.425397213983E+03    0.12133E-03   -0.91358E-04 17368   0.191E-01    0.322E-01
DAV:  18    -0.425396951592E+03    0.26239E-03   -0.18673E-04 13312   0.233E-01    0.255E-01
DAV:  19    -0.425396846556E+03    0.10504E-03   -0.51704E-04 14920   0.161E-01    0.111E-01
DAV:  20    -0.425396823740E+03    0.22817E-04   -0.20222E-04 14664   0.144E-01    0.305E-02
DAV:  21    -0.425396821681E+03    0.20586E-05   -0.32942E-05  7768   0.678E-02
   1 F= -.42539682E+03 E0= -.42539682E+03  d E =-.151319E-81  mag=    12.0000
```

This is critic2's table, with the atoms in order of atomic number. Volumes are in bohr³, each of 0.14818 Å³. The last column has the valence electrons in each basin, and the columns cp, ncp and mult, which label the sites, aren't used. Nor are Pop and Lap, the sums of the whole density and its Laplacian, which the cusps spoil.

```
* Integrated atomic properties
# Integrable properties 1 to 4
# Id   cp   ncp   Name  Z   mult     Volume            Pop             Lap          electrons
  1    1    1      Be   4   --   9.02949284E+00  2.21579404E+00  1.18486433E-01  2.32005886E-01
  2    2    2      Be   4   --   9.02554729E+00  2.21642095E+00 -3.06648545E-01  2.32116553E-01
  3    3    3      F    9   --   8.17037246E+01  9.61589982E+00  2.02992856E-01  7.65156498E+00
  4    4    3      F    9   --   8.14858540E+01  9.57907926E+00  2.77809148E-01  7.64950665E+00
  5    5    4      F    9   --   8.07035683E+01  9.59951547E+00 -2.94379506E-01  7.56655089E+00
  6    6    4      F    9   --   8.03378412E+01  9.62211620E+00 -2.37652462E-01  7.56205323E+00
  7    7    5      F    9   --   7.98614344E+01  9.66434695E+00  1.20884292E+00  7.63826547E+00
  8    8    6      F    9   --   8.78410740E+01  9.73594449E+00  1.00898109E-01  7.73206096E+00
  9    9    7      F    9   --   7.98782518E+01  9.59603766E+00 -2.28825756E-01  7.64258039E+00
  10   10   6      F    9   --   8.78690505E+01  9.81705350E+00  6.29244947E-01  7.73232465E+00
  11   11   8      F    9   --   8.72178638E+01  9.80012143E+00 -1.45855248E+00  7.79686383E+00
  12   12   9      F    9   --   8.68001037E+01  9.77740776E+00 -6.18159383E-02  7.79826736E+00
  13   13   8      F    9   --   8.73271559E+01  9.79220490E+00  4.76854030E-02  7.79761983E+00
  14   14   9      F    9   --   8.67427527E+01  9.75462736E+00  1.72923915E-01  7.79779441E+00
  15   15   10     F    9   --   8.18565389E+01  9.57777949E+00  3.93171158E-01  7.65009391E+00
  16   16   10     F    9   --   8.16572988E+01  9.60852376E+00  2.00300483E-01  7.64805731E+00
  17   17   11     F    9   --   8.07343975E+01  9.57531103E+00 -3.82399494E-01  7.56775780E+00
  18   18   11     F    9   --   8.03639244E+01  9.60388224E+00 -7.87800738E-01  7.56328907E+00
  19   19   12     F    9   --   8.77246256E+01  9.75960895E+00  4.98328630E-01  7.73253509E+00
  20   20   7      F    9   --   7.96711766E+01  9.59515392E+00 -8.14865288E+00  7.64038243E+00
  21   21   5      F    9   --   8.00292325E+01  9.65959576E+00 -6.21309166E-01  7.64031762E+00
  22   22   12     F    9   --   8.75763006E+01  9.69824718E+00  6.88199492E-02  7.73181796E+00
  23   23   13     F    9   --   8.70933303E+01  9.75830878E+00  8.21410371E+00  7.79715816E+00
  24   24   14     F    9   --   8.66381228E+01  9.75990050E+00  9.52222783E-02  7.79781356E+00
  25   25   13     F    9   --   8.69809021E+01  9.79823571E+00  4.50143325E-01  7.79639658E+00
  26   26   14     F    9   --   8.66954448E+01  9.77344630E+00  2.72799915E-02  7.79827614E+00
  27   27   15     Cr   24  --   4.96778232E+01  2.09367116E+01 -5.36988834E-02  1.18620800E+01
  28   28   15     Cr   24  --   4.96385199E+01  2.14269890E+01 -5.25457760E-01  1.18619165E+01
  29   29   16     Cr   24  --   4.96766212E+01  2.11996846E+01 -4.27644905E-01  1.18614576E+01
  30   30   16     Cr   24  --   4.97810356E+01  2.08476059E+01 -4.99016432E-02  1.18620056E+01
  31   31   17     Pt   78  --   1.44208796E+02  8.13445003E+01 -3.47896147E-01  1.68385611E+01
  32   32   17     Pt   78  --   1.44085984E+02  9.18017768E+01  2.06272818E-01  1.68385976E+01
  33   33   18     Pt   78  --   1.44427659E+02  7.62929175E+01  9.44307087E-01  1.68409832E+01
  34   34   18     Pt   78  --   1.44293594E+02  7.77101525E+01  7.58031380E-02  1.68409267E+01
------------------------------------------------------------------------------------------------
  Sum                            2.80863504E+03  6.48514901E+02 -1.25542771E-11  2.99999999E+02
```

critic2 took 3.4 s, reading the grids included, with 16 threads (Intel(R) Xeon(R) Processor).

The basins hold 300.000 of the cell's 300 valence electrons, and fill 416.20 of its 416.20 Å³. An atom's charge is the valence count that the calculation gives it, less the electrons N in its basin. Its radius is that of a sphere of the basin's volume.

The moments are sums of VASP's spin density in soft-edged spheres round the atoms, as large as can be without overlapping (radii Cr 0.86 Å). They miss the spin between the spheres, so they can lie below VASP's projected moments.

| Site | Atoms | Fractional position | Valence | N | Charge (e) | Volume (Å³) | Radius (Å) | Moment in a sphere (μB) |
| --- | --- | --- | --- | --- | --- | --- | --- | --- |
| Be1 | 1 | 0.408 0.500 0.000 | 2 | 0.232 | +1.768 | 1.34 | 0.68 | 0.00 |
| Be2 | 1 | 0.410 0.000 0.000 | 2 | 0.232 | +1.768 | 1.34 | 0.68 | 0.00 |
| Cr1 | 2 | 0.557 0.733 0.825 | 14 | 11.862 | +2.138 | 7.36 | 1.21 | +2.43, +2.43 |
| Cr2 | 2 | 0.085 0.233 0.825 | 14 | 11.862 | +2.138 | 7.37 | 1.21 | +2.43, +2.43 |
| Pt1 | 2 | 0.121 0.032 0.390 | 18 | 16.839 | +1.161 | 21.36 | 1.72 | 0.00, 0.00 |
| Pt2 | 2 | 0.628 0.532 0.390 | 18 | 16.841 | +1.159 | 21.39 | 1.72 | 0.00, 0.00 |
| F1 | 2 | 0.482 0.825 0.690 | 7 | 7.651 | -0.651 | 12.09 | 1.42 | +0.01, +0.01 |
| F2 | 2 | 0.963 0.111 0.527 | 7 | 7.564 | -0.564 | 11.93 | 1.42 | 0.00, 0.00 |
| F3 | 2 | 0.536 0.539 0.748 | 7 | 7.639 | -0.639 | 11.85 | 1.41 | +0.01, +0.01 |
| F4 | 2 | 0.056 0.733 0.823 | 7 | 7.732 | -0.732 | 13.02 | 1.46 | +0.03, +0.03 |
| F5 | 2 | 0.293 0.961 0.253 | 7 | 7.641 | -0.641 | 11.82 | 1.41 | +0.01, +0.01 |
| F6 | 2 | 0.136 0.425 0.906 | 7 | 7.797 | -0.797 | 12.93 | 1.46 | +0.01, +0.01 |
| F7 | 2 | 0.613 0.629 0.956 | 7 | 7.798 | -0.798 | 12.86 | 1.45 | +0.01, +0.01 |
| F8 | 2 | 0.992 0.325 0.690 | 7 | 7.649 | -0.649 | 12.12 | 1.42 | +0.01, +0.01 |
| F9 | 2 | 0.473 0.611 0.528 | 7 | 7.566 | -0.566 | 11.94 | 1.42 | 0.00, 0.00 |
| F10 | 2 | 0.583 0.232 0.823 | 7 | 7.732 | -0.732 | 12.99 | 1.46 | +0.03, +0.03 |
| F11 | 2 | 0.589 0.926 0.906 | 7 | 7.797 | -0.797 | 12.90 | 1.45 | +0.01, +0.01 |
| F12 | 2 | 0.160 0.128 0.955 | 7 | 7.798 | -0.798 | 12.84 | 1.45 | +0.01, +0.01 |

For an error bar the charges were found again in r²SCAN+U with lighter settings: 500 eV, a 3×1×1 mesh, a grid of 48×108×150 points and no rVV10.

```
* Integrated atomic properties
# Integrable properties 1 to 4
# Id   cp   ncp   Name  Z   mult     Volume            Pop             Lap          electrons
  1    1    1      Be   4   --   9.11848827E+00  2.21909350E+00  7.05224942E-02  2.33791158E-01
  2    2    2      Be   4   --   9.11249381E+00  2.22252108E+00  1.04281277E-01  2.33898318E-01
  3    3    3      F    9   --   8.17901493E+01  9.62725830E+00 -3.19380758E-01  7.65245415E+00
  4    4    3      F    9   --   8.15762389E+01  9.65221577E+00 -4.33359934E-01  7.65021531E+00
  5    5    4      F    9   --   8.09454448E+01  9.91939037E+00 -3.57610044E-01  7.56857726E+00
  6    6    4      F    9   --   8.05223162E+01  1.02683382E+01 -1.58923623E-01  7.56357838E+00
  7    7    5      F    9   --   8.00249435E+01  9.64624675E+00 -2.06749135E-01  7.63984921E+00
  8    8    6      F    9   --   8.76765912E+01  9.64377115E+00 -2.65830951E-01  7.73186612E+00
  9    9    7      F    9   --   8.00374226E+01  9.98457289E+00 -1.06499352E-01  7.64419040E+00
  10   10   6      F    9   --   8.77349972E+01  9.68548571E+00 -4.64075049E-01  7.73224144E+00
  11   11   8      F    9   --   8.72559192E+01  9.81261679E+00  8.15069196E-02  7.79651546E+00
  12   12   9      F    9   --   8.68388647E+01  9.75016186E+00 -8.99853584E-02  7.79769025E+00
  13   13   8      F    9   --   8.73870563E+01  1.02662334E+01 -9.91544188E-02  7.79744422E+00
  14   14   9      F    9   --   8.67567465E+01  9.73223909E+00 -5.93723524E-02  7.79712079E+00
  15   15   10     F    9   --   8.19336238E+01  9.56391902E+00 -2.36329844E-01  7.65090901E+00
  16   16   10     F    9   --   8.17393330E+01  9.55114563E+00 -8.40104680E-02  7.64878686E+00
  17   17   11     F    9   --   8.10665768E+01  9.68355828E+00  1.50045925E-02  7.56988825E+00
  18   18   11     F    9   --   8.06478419E+01  9.60921836E+00  1.46968980E-01  7.56499070E+00
  19   19   12     F    9   --   8.76054761E+01  9.74265711E+00 -4.16077281E-01  7.73249512E+00
  20   20   7      F    9   --   7.98182205E+01  9.96712318E+00 -1.47526386E-01  7.64199031E+00
  21   21   5      F    9   --   8.01849546E+01  9.73960931E+00 -6.56490709E-02  7.64178412E+00
  22   22   12     F    9   --   8.74115306E+01  9.63512665E+00  1.09088095E-01  7.73158540E+00
  23   23   13     F    9   --   8.71561695E+01  9.94567863E+00 -5.62036391E-02  7.79698447E+00
  24   24   14     F    9   --   8.66456522E+01  9.76299723E+00  3.84933603E-01  7.79709994E+00
  25   25   13     F    9   --   8.70210400E+01  1.00741851E+01 -3.90603120E-01  7.79603260E+00
  26   26   14     F    9   --   8.67298411E+01  9.87018414E+00  1.23548855E-01  7.79766702E+00
  27   27   15     Cr   24  --   4.96682618E+01  2.21568812E+01  7.28793254E-01  1.18622179E+01
  28   28   15     Cr   24  --   4.96190772E+01  2.34388097E+01  8.33417269E-01  1.18620469E+01
  29   29   16     Cr   24  --   4.96567162E+01  2.32642547E+01  8.73035578E-01  1.18615740E+01
  30   30   16     Cr   24  --   4.97719378E+01  2.09677055E+01  2.49745090E-01  1.18622173E+01
  31   31   17     Pt   78  --   1.43751382E+02  6.95900356E+01  2.26577984E-01  1.68344768E+01
  32   32   17     Pt   78  --   1.43594874E+02  6.96509672E+01 -2.97633570E-02  1.68343255E+01
  33   33   18     Pt   78  --   1.44012637E+02  6.96173835E+01  9.23933961E-02  1.68369407E+01
  34   34   18     Pt   78  --   1.43822225E+02  6.95457343E+01 -5.27132452E-02  1.68365832E+01
------------------------------------------------------------------------------------------------
  Sum                            2.80863504E+03  6.07807319E+02 -1.78412840E-12  3.00000028E+02
```

critic2 took 3.6 s, reading the grids included, with 16 threads (AMD EPYC).

Then they were found with those settings in the hybrid HSE06, with no U.

```
       N       E                     dE             d eps       ncg     rms          rms(c)
DAV:   1    -0.245808831822E+03   -0.24581E+03   -0.34903E+00  2272   0.172E+01    0.452E+00
DAV:   2    -0.245880889998E+03   -0.72058E-01   -0.36415E-01  2760   0.440E+00    0.511E+00
DAV:   3    -0.245878571081E+03    0.23189E-02   -0.30337E-02  2584   0.131E+00    0.391E+00
DAV:   4    -0.245875840722E+03    0.27304E-02   -0.27088E-03  1312   0.671E-01    0.280E+00
DAV:   5    -0.245874506036E+03    0.13347E-02   -0.38439E-03  1552   0.510E-01    0.216E+00
DAV:   6    -0.245873774992E+03    0.73104E-03   -0.81325E-04   888   0.372E-01    0.155E+00
DAV:   7    -0.245873389162E+03    0.38583E-03   -0.76701E-04   824   0.360E-01    0.111E+00
DAV:   8    -0.245873198411E+03    0.19075E-03   -0.62198E-04   800   0.344E-01    0.788E-01
DAV:   9    -0.245873113925E+03    0.84486E-04   -0.54129E-04   800   0.317E-01    0.556E-01
DAV:  10    -0.245873085354E+03    0.28570E-04   -0.47566E-04   800   0.294E-01    0.385E-01
DAV:  11    -0.245873083903E+03    0.14513E-05   -0.39633E-04   800   0.276E-01    0.265E-01
DAV:  12    -0.245873096357E+03   -0.12454E-04   -0.34722E-04   800   0.246E-01    0.180E-01
DAV:  13    -0.245873113577E+03   -0.17220E-04   -0.28998E-04   800   0.237E-01    0.120E-01
DAV:  14    -0.245873132640E+03   -0.19064E-04   -0.25130E-04   800   0.204E-01
   1 F= -.24587313E+03 E0= -.24587313E+03  d E =-.232023E-29  mag=    12.0000
```

```
* Integrated atomic properties
# Integrable properties 1 to 4
# Id   cp   ncp   Name  Z   mult     Volume            Pop             Lap          electrons
  1    1    1      Be   4   --   9.20175476E+00  2.22462797E+00  6.92287332E-02  2.39089315E-01
  2    2    2      Be   4   --   9.19573176E+00  2.22806911E+00  1.04340519E-01  2.39211213E-01
  3    3    3      F    9   --   8.20837976E+01  9.63719038E+00 -3.14856016E-01  7.66220353E+00
  4    4    3      F    9   --   8.18797566E+01  9.66214774E+00 -4.31654522E-01  7.65997344E+00
  5    5    4      F    9   --   8.17810499E+01  9.94180816E+00 -3.20387653E-01  7.59099455E+00
  6    6    4      F    9   --   8.13456684E+01  1.02905788E+01 -1.72657939E-01  7.58601479E+00
  7    7    5      F    9   --   8.02384370E+01  9.65562381E+00 -1.99474124E-01  7.64905104E+00
  8    8    6      F    9   --   8.77069394E+01  9.64413020E+00 -2.24312490E-01  7.73211774E+00
  9    9    7      F    9   --   8.02495661E+01  9.99369465E+00 -9.34147309E-02  7.65328892E+00
  10   10   6      F    9   --   8.77646126E+01  9.68582842E+00 -4.32296132E-01  7.73248544E+00
  11   11   8      F    9   --   8.71908780E+01  9.81115222E+00  9.33374057E-02  7.79506781E+00
  12   12   9      F    9   --   8.67929099E+01  9.74879221E+00 -8.84420370E-02  7.79634818E+00
  13   13   8      F    9   --   8.73204311E+01  1.02645900E+01 -9.50195563E-02  7.79598224E+00
  14   14   9      F    9   --   8.67020592E+01  9.73086272E+00 -5.65384029E-02  7.79575894E+00
  15   15   10     F    9   --   8.22278986E+01  9.57394849E+00 -2.21252872E-01  7.66072522E+00
  16   16   10     F    9   --   8.20395951E+01  9.56118129E+00 -7.12359259E-02  7.65860352E+00
  17   17   11     F    9   --   8.19177537E+01  9.70603997E+00  2.77397727E-02  7.59224545E+00
  18   18   11     F    9   --   8.14745701E+01  9.63168913E+00  1.65013809E-01  7.58731070E+00
  19   19   12     F    9   --   8.76358471E+01  9.74298054E+00 -3.84327162E-01  7.73275088E+00
  20   20   7      F    9   --   8.00305065E+01  9.97632830E+00 -1.47761144E-01  7.65116652E+00
  21   21   5      F    9   --   8.04070967E+01  9.74890022E+00 -6.01280584E-02  7.65094123E+00
  22   22   12     F    9   --   8.74390546E+01  9.63550431E+00  1.26070943E-01  7.73185965E+00
  23   23   13     F    9   --   8.70912694E+01  9.94416491E+00 -4.31019860E-02  7.79552251E+00
  24   24   14     F    9   --   8.65929348E+01  9.76155818E+00  4.14494145E-01  7.79569079E+00
  25   25   13     F    9   --   8.69558150E+01  1.00726249E+01 -3.83576852E-01  7.79459314E+00
  26   26   14     F    9   --   8.66825216E+01  9.86871283E+00  1.08793558E-01  7.79626814E+00
  27   27   15     Cr   24  --   4.98216923E+01  2.21558331E+01  6.68277047E-01  1.18609224E+01
  28   28   15     Cr   24  --   4.97732424E+01  2.34378162E+01  7.49730776E-01  1.18607752E+01
  29   29   16     Cr   24  --   4.98070642E+01  2.32631752E+01  8.00894904E-01  1.18602218E+01
  30   30   16     Cr   24  --   4.99312159E+01  2.09666433E+01  2.40440187E-01  1.18609229E+01
  31   31   17     Pt   78  --   1.42295457E+02  6.95486968E+01  2.12238689E-01  1.67943312E+01
  32   32   17     Pt   78  --   1.42098867E+02  6.96094801E+01 -3.35503151E-02  1.67940876E+01
  33   33   18     Pt   78  --   1.42593271E+02  6.95761182E+01  4.86144425E-02  1.67969602E+01
  34   34   18     Pt   78  --   1.42365779E+02  6.95045971E+01 -5.52270099E-02  1.67965422E+01
------------------------------------------------------------------------------------------------
  Sum                            2.80863504E+03  6.07805089E+02 -2.98450847E-12  3.00000028E+02
```

The error bar is the root of the sum of the squares of the two changes in each element's mean. It covers the settings and the choice between these two functionals, and not the choice of how to divide space.

| Element | First run (e) | Lighter settings (e) | HSE06 (e) | ± |
| --- | --- | --- | --- | --- |
| Be | +1.768 | +1.766 | +1.761 | 0.006 |
| Cr | +2.138 | +2.138 | +2.139 | 0.001 |
| Pt | +1.160 | +1.164 | +1.205 | 0.040 |
| F | -0.697 | -0.698 | -0.704 | 0.006 |

Hirshfeld's rule divides space otherwise. It shares the density at each point among the atoms in proportion to their free, neutral densities, and usually gives smaller charges. Here it was applied to the smooth valence density of the first run.

```
* Integrated atomic properties
# Integrable properties 1 to 4
# Id   cp   ncp   Name  Z   mult     Volume            Pop             Lap          electrons
  1    1    1      Be   4   --   8.06282591E+01  3.74838198E+00  5.69524233E+00  1.79438808E+00
  2    2    2      Be   4   --   8.04134191E+01  3.74903998E+00  5.69567630E+00  1.79458447E+00
  3    3    3      F    9   --   6.11585365E+01  9.16872443E+00 -1.84600107E+00  7.20301869E+00
  4    4    3      F    9   --   6.11585372E+01  9.13396383E+00 -1.84332380E+00  7.20301974E+00
  5    5    4      F    9   --   6.31927665E+01  9.18255250E+00 -1.74908693E+00  7.14542713E+00
  6    6    4      F    9   --   6.31927677E+01  9.20965069E+00 -1.75018490E+00  7.14542691E+00
  7    7    5      F    9   --   6.00036708E+01  9.21619917E+00 -1.88076825E+00  7.18871613E+00
  8    8    6      F    9   --   6.11257438E+01  9.24817189E+00 -1.96932035E+00  7.24559551E+00
  9    9    7      F    9   --   5.97673552E+01  9.14554052E+00 -1.87964079E+00  7.19072291E+00
  10   10   6      F    9   --   6.11257434E+01  9.32901594E+00 -1.97311512E+00  7.24559481E+00
  11   11   8      F    9   --   5.90114435E+01  9.19324009E+00 -2.32791656E+00  7.18399001E+00
  12   12   9      F    9   --   5.83088464E+01  9.16536423E+00 -2.34637392E+00  7.18020938E+00
  13   13   8      F    9   --   5.90114432E+01  9.18460416E+00 -2.32766757E+00  7.18399010E+00
  14   14   9      F    9   --   5.83088464E+01  9.14304012E+00 -2.34381811E+00  7.18020969E+00
  15   15   10     F    9   --   6.12957641E+01  9.13066075E+00 -1.84173350E+00  7.20157112E+00
  16   16   10     F    9   --   6.12957648E+01  9.16344091E+00 -1.84425686E+00  7.20157012E+00
  17   17   11     F    9   --   6.31766223E+01  9.15791126E+00 -1.74949925E+00  7.14620661E+00
  18   18   11     F    9   --   6.31766237E+01  9.19095122E+00 -1.75147121E+00  7.14620626E+00
  19   19   12     F    9   --   6.10344728E+01  9.27136743E+00 -1.97141275E+00  7.24560145E+00
  20   20   7      F    9   --   5.97673561E+01  9.14685498E+00 -1.87968889E+00  7.19072289E+00
  21   21   5      F    9   --   6.00036702E+01  9.20939632E+00 -1.87992597E+00  7.18871689E+00
  22   22   12     F    9   --   6.10344735E+01  9.21072409E+00 -1.96802424E+00  7.24560218E+00
  23   23   13     F    9   --   5.88977805E+01  9.15079095E+00 -2.32483457E+00  7.18359841E+00
  24   24   14     F    9   --   5.82663288E+01  9.14826705E+00 -2.34461346E+00  7.18018240E+00
  25   25   13     F    9   --   5.88977808E+01  9.19144181E+00 -2.32796228E+00  7.18359773E+00
  26   26   14     F    9   --   5.82663289E+01  9.16136673E+00 -2.34605478E+00  7.18018222E+00
  27   27   15     Cr   24  --   1.23658689E+02  2.23774696E+01  5.82924104E+00  1.32964555E+01
  28   28   15     Cr   24  --   1.23658689E+02  2.28679110E+01  5.82954433E+00  1.32964552E+01
  29   29   16     Cr   24  --   1.23735268E+02  2.26407372E+01  5.82722924E+00  1.32961482E+01
  30   30   16     Cr   24  --   1.23735268E+02  2.22881106E+01  5.82703278E+00  1.32961484E+01
  31   31   17     Pt   78  --   1.75517776E+02  8.21547647E+01  3.44283163E+00  1.76578835E+01
  32   32   17     Pt   78  --   1.75517778E+02  9.26120050E+01  3.44370207E+00  1.76578832E+01
  33   33   18     Pt   78  --   1.75645614E+02  7.71029743E+01  3.43844864E+00  1.76601866E+01
  34   34   18     Pt   78  --   1.75645616E+02  7.85202660E+01  3.43774676E+00  1.76601866E+01
------------------------------------------------------------------------------------------------
  Sum                            2.80863504E+03  6.48514901E+02  3.18766347E-10  2.99999999E+02
```

critic2 took 7.8 s, reading the grids included, with 16 threads (Intel(R) Xeon(R) Processor).

| Element | Valence | Mean N | Hirshfeld charge (e) | Bader charge (e) |
| --- | --- | --- | --- | --- |
| Be | 2 | 1.794 | +0.206 | +1.768 |
| Cr | 14 | 13.296 | +0.704 | +2.138 |
| Pt | 18 | 17.659 | +0.341 | +1.160 |
| F | 7 | 7.191 | -0.191 | -0.697 |

The nominal charges are oxidation states that were assumed with the composition, and not calculated, so they need not be this structure's. Against them the mean Bader charges are Be +1.77 for +2 (88%), Cr +2.14 for +3 (71%), Pt +1.16 for +2 (58%) and F -0.70 for -1 (70%).

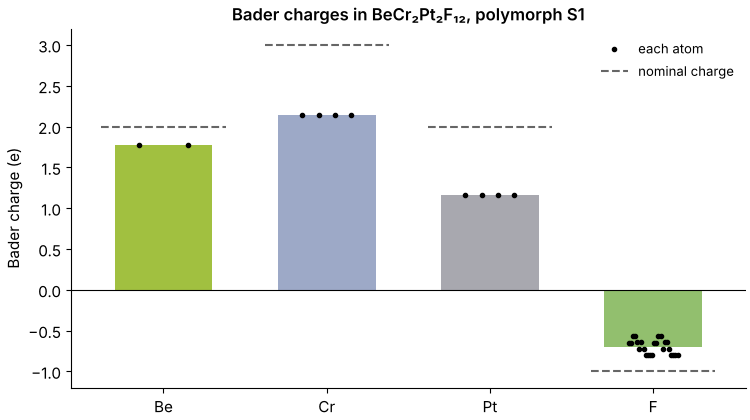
The Bader charge of each atom (dots) and each element's mean (bars), with the assumed nominal charges (dashed).

Neighbours are pairs with no third atom in the sphere that they span, and within 1.2 times either atom's nearest distance, with each distance scaled by the two covalent radii. A contact with under a fifth of the density of the densest one between the same elements is left out, as is one whose line dips twice. Along each pair's straight line the density of all electrons was interpolated, and its least value found. That lies close to the bond critical point of an unbent bond. It is low where closed shells touch, and higher where electrons are shared. Its place divides the distance into two radii.

| Pair | Distance (Å) | In the cell | Least density (e/Å³) | First radius (Å) | Second radius (Å) |
| --- | --- | --- | --- | --- | --- |
| Pt1–F2 | 1.983 | 2 | 0.749 | 1.03 | 0.95 |
| Pt2–F9 | 1.984 | 2 | 0.747 | 1.03 | 0.95 |
| Pt2–F3 | 1.984 | 2 | 0.736 | 1.03 | 0.95 |
| Pt1–F2 | 1.986 | 2 | 0.742 | 1.03 | 0.95 |
| Pt2–F9 | 1.986 | 2 | 0.741 | 1.03 | 0.95 |
| Pt2–F8 | 1.987 | 2 | 0.725 | 1.03 | 0.95 |
| Pt1–F5 | 1.989 | 2 | 0.725 | 1.03 | 0.95 |
| Pt1–F1 | 1.990 | 2 | 0.717 | 1.03 | 0.96 |
| Cr1–F1 | 1.902 | 2 | 0.606 | 0.93 | 0.97 |
| Cr2–F8 | 1.903 | 2 | 0.606 | 0.93 | 0.97 |
| Cr2–F10 | 1.907 | 2 | 0.580 | 0.93 | 0.97 |
| Cr1–F7 | 1.908 | 2 | 0.597 | 0.93 | 0.97 |
| Cr1–F3 | 1.908 | 2 | 0.603 | 0.93 | 0.97 |
| Cr2–F12 | 1.908 | 2 | 0.597 | 0.93 | 0.97 |
| Cr2–F5 | 1.909 | 2 | 0.602 | 0.94 | 0.97 |
| Cr1–F4 | 1.911 | 2 | 0.573 | 0.94 | 0.97 |
| Cr1–F11 | 1.911 | 2 | 0.593 | 0.94 | 0.97 |
| Cr1–F4 | 1.912 | 2 | 0.572 | 0.94 | 0.98 |
| Cr2–F6 | 1.913 | 2 | 0.589 | 0.94 | 0.98 |
| Cr2–F10 | 1.915 | 2 | 0.565 | 0.94 | 0.98 |
| Be1–F6 | 1.558 | 2 | 0.548 | 0.55 | 1.01 |
| Be2–F11 | 1.558 | 2 | 0.549 | 0.55 | 1.01 |
| Be1–F7 | 1.559 | 2 | 0.546 | 0.55 | 1.01 |
| Be2–F12 | 1.559 | 2 | 0.546 | 0.55 | 1.01 |

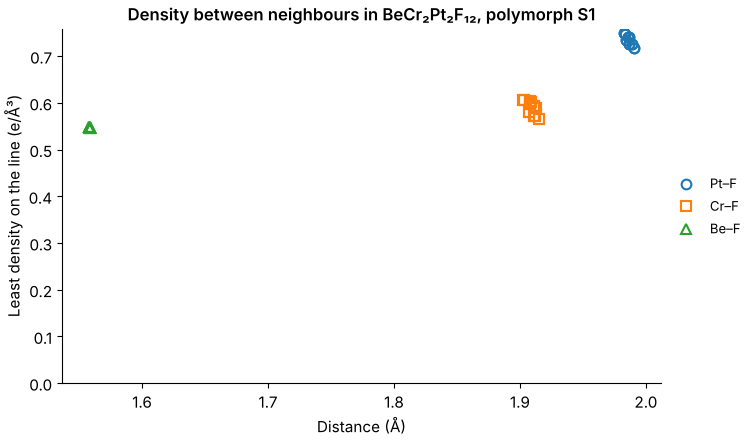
The least electron density on the straight line between each pair of neighbours, against their distance.

This is the density in e/Å³ along the densest contact of each pair of elements, against the share of the way from the first atom to the second.

| Share | Pt–F, 1.98 Å | Cr–F, 1.90 Å | Be–F, 1.56 Å |
| --- | --- | --- | --- |
| 0.15 | 87.6 | 16.6 | 8.16 |
| 0.20 | 24.9 | 11.6 | 2.95 |
| 0.25 | 11.3 | 6.95 | 1.22 |
| 0.30 | 5.82 | 3.65 | 0.669 |
| 0.35 | 2.97 | 1.86 | 0.549 |
| 0.40 | 1.59 | 1.01 | 0.603 |
| 0.45 | 0.976 | 0.672 | 0.762 |
| 0.50 | 0.764 | 0.61 | 1.02 |
| 0.55 | 0.781 | 0.73 | 1.43 |
| 0.60 | 0.985 | 1.03 | 2.04 |
| 0.65 | 1.43 | 1.58 | 2.96 |
| 0.70 | 2.23 | 2.51 | 4.35 |
| 0.75 | 3.6 | 4.06 | 6.34 |
| 0.80 | 5.86 | 6.48 | 8.94 |
| 0.85 | 9.05 | 9.78 | 12.3 |

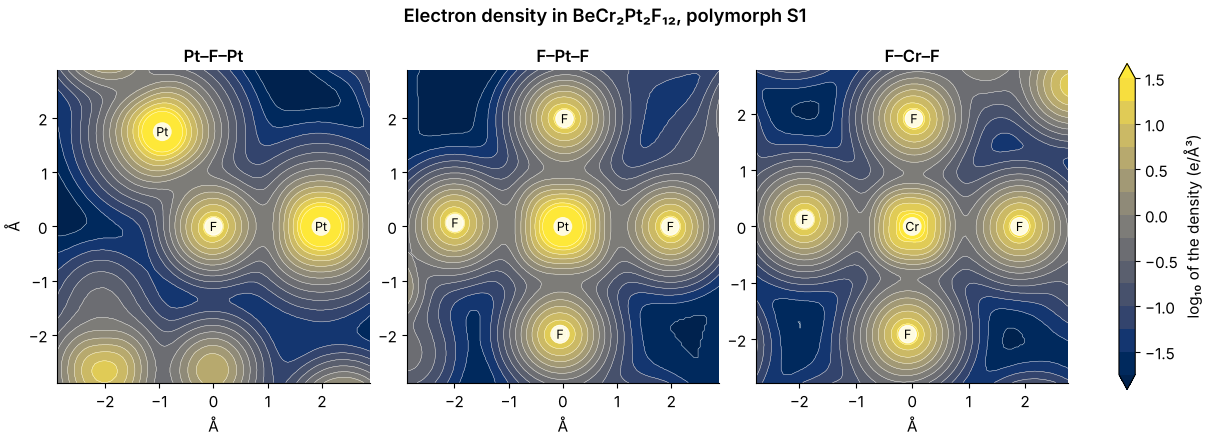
The density of all electrons in planes through Pt–F–Pt, F–Pt–F and F–Cr–F, with contours a quarter of a decade apart. Atoms within 0.35 Å of a plane are labelled.

The electron localisation function, ELF, is near 1 where electrons pair, 0.5 in a uniform gas, and near 0 between closed shells. It was found from the smooth valence orbitals, as the mean of the two spins', on a grid of 24×54×80 points, so it is only qualitative near a nucleus, and means nothing inside the cores. These are its values along the same lines.

| Share | Pt–F | Cr–F | Be–F |
| --- | --- | --- | --- |
| 0.25 | 0.69 | 0.66 | 0.17 |
| 0.30 | 0.53 | 0.57 | 0.37 |
| 0.35 | 0.33 | 0.38 | 0.57 |
| 0.40 | 0.17 | 0.18 | 0.71 |
| 0.45 | 0.10 | 0.08 | 0.78 |
| 0.50 | 0.12 | 0.13 | 0.82 |
| 0.55 | 0.25 | 0.34 | 0.84 |
| 0.60 | 0.52 | 0.62 | 0.85 |
| 0.65 | 0.75 | 0.79 | 0.84 |
| 0.70 | 0.82 | 0.83 | 0.82 |
| 0.75 | 0.81 | 0.81 | 0.78 |

| Pair | Mean ELF where the density is least |
| --- | --- |
| Pt–F | 0.14 |
| Cr–F | 0.10 |
| Be–F | 0.57 |

Only the outer shell of Be counts in this ELF, which raises it beside that element even where a bond is ionic. A high value there doesn't show covalent bonding.

Its maxima above 0.6 that lie over 0.45 Å from every nucleus mark bonding pairs, lone pairs, or the closed outer shell of an anion or a cation. One this close to a heavy atom can lie inside its core. In a void with almost no density the function is unreliable. Those over 0.5 Å beyond the nearest atom's covalent radius aren't listed. This is the highest beside each site.

| Nearest site | ELF | Fractional position | Distance (Å) | Next nearest | Its distance (Å) |
| --- | --- | --- | --- | --- | --- |
| F2 | 0.88 | 0.333 0.852 0.488 | 0.57 | Pt1 | 2.16 |
| F9 | 0.88 | 0.375 0.648 0.512 | 0.52 | Pt2 | 2.14 |
| F5 | 0.87 | 0.000 0.000 0.775 | 0.54 | Cr2 | 2.12 |
| F3 | 0.87 | 0.500 0.500 0.775 | 0.53 | Cr1 | 2.12 |
| F1 | 0.86 | 0.667 0.167 0.325 | 0.55 | Cr1 | 2.18 |
| F8 | 0.86 | 0.875 0.296 0.662 | 0.57 | Cr2 | 2.18 |
| F11 | 0.86 | 0.792 0.037 0.112 | 0.56 | Be2 | 1.88 |
| F6 | 0.86 | 0.042 0.463 0.888 | 0.53 | Be1 | 1.84 |
| F7 | 0.86 | 0.708 0.333 0.012 | 0.56 | Be1 | 1.87 |
| F12 | 0.86 | 0.125 0.833 0.012 | 0.56 | Be2 | 1.86 |
| F10 | 0.85 | 0.750 0.815 0.150 | 0.55 | Cr2 | 1.98 |
| F4 | 0.85 | 0.208 0.315 0.150 | 0.55 | Cr1 | 1.95 |
| Cr1 | 0.79 | 0.667 0.222 0.188 | 0.51 | F1 | 1.61 |
| Cr2 | 0.79 | 0.333 0.722 0.188 | 0.51 | F8 | 1.63 |

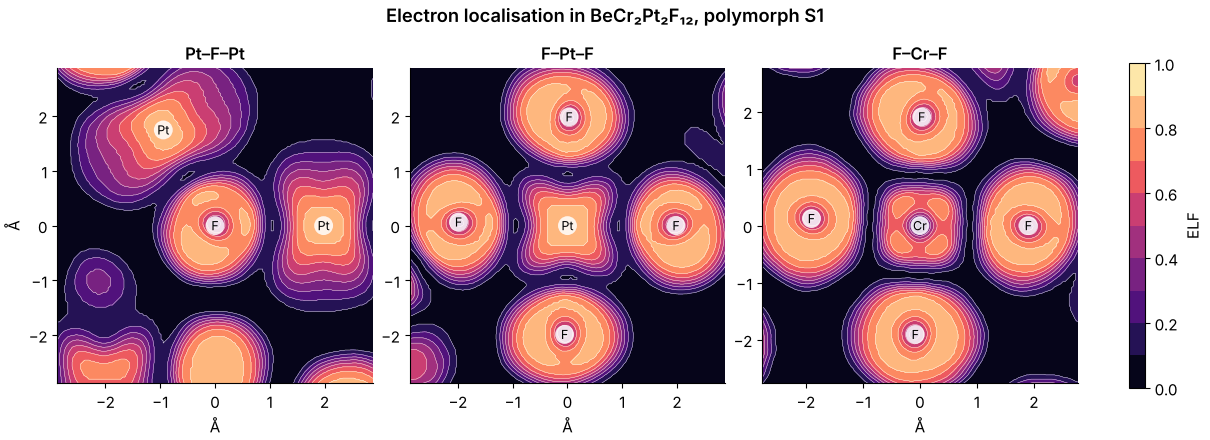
The electron localisation function of the valence electrons in planes through Pt–F–Pt, F–Pt–F and F–Cr–F. Atoms within 0.35 Å of a plane are labelled, and values inside their cores mean nothing. Any specks or ragged edges where the density is low are numerical noise.

VASP averages an electron's electrostatic energy in the smooth density over a small sphere round each nucleus. Between atoms of one element, a lower energy tends to bind the core electrons more tightly. It isn't a core level, which also feels exchange and correlation, and the true shape of the atom's own shells inside its sphere. So calculated core levels can split by more or less. These are VASP's values in eV, with the atoms in order of atomic number.

```
 average (electrostatic) potential at core
       1 -36.7300       2 -36.7304       3-120.2863       4-120.2863       5-120.7221
       6-120.7221       7-120.3577       8-120.0385       9-120.3334      10-120.0385
      11-120.0250      12-120.0523      13-120.0250      14-120.0523      15-120.3095
      16-120.3095      17-120.7080      18-120.7080      19-120.0405      20-120.3334
      21-120.3577      22-120.0405      23-120.0292      24-120.0520      25-120.0292
      26-120.0520      27-101.9678      28-101.9676      29-101.9741      30-101.9742
      31 -98.1964      32 -98.1964      33 -98.1945      34 -98.1945
```

| Site | Energy at the core (eV) | Below the element's mean (eV) | Madelung potential of the Bader charges (V) | Of the nominal charges (V) |
| --- | --- | --- | --- | --- |
| Be1 | -36.730 | 0.00 | -22.06 | -26.77 |
| Be2 | -36.730 | 0.00 | -22.07 | -26.78 |
| Cr1 | -101.968 | 0.00 | -22.08 | -31.12 |
| Cr2 | -101.974 | 0.00 | -22.07 | -31.11 |
| Pt1 | -98.196 | 0.00 | -12.00 | -19.89 |
| Pt2 | -98.195 | 0.00 | -11.95 | -19.83 |
| F1 | -120.286 | +0.04 | +8.09 | +12.65 |
| F2 | -120.722 | +0.48 | +6.27 | +11.69 |
| F3 | -120.358 | +0.11 | +8.02 | +12.57 |
| F4 | -120.038 | -0.21 | +10.20 | +13.87 |
| F5 | -120.333 | +0.09 | +8.04 | +12.56 |
| F6 | -120.025 | -0.22 | +11.62 | +13.67 |
| F7 | -120.052 | -0.19 | +11.74 | +13.78 |
| F8 | -120.309 | +0.06 | +8.09 | +12.68 |
| F9 | -120.708 | +0.46 | +6.29 | +11.73 |
| F10 | -120.040 | -0.21 | +10.21 | +13.89 |
| F11 | -120.029 | -0.22 | +11.62 | +13.69 |
| F12 | -120.052 | -0.19 | +11.73 | +13.78 |

The Madelung potentials are Ewald sums over point charges at the other nuclei. A higher one binds electrons more tightly, but it leaves out the atom's own charge and the shapes of its neighbours, so it need not follow small shifts. Their energy, E = ½ Σ qV, is -7.10 eV per atom with the Bader charges and -14.01 with the nominal ones.

## Elastic constants of BeCr2Pt2F12, polymorph S1

The elastic tensor says how hard the crystal is to deform in each way, and so whether it is mechanically stable, how stiff a polycrystal or a film of it would be, and how fast sound travels in it. It is found here by straining the cell a little, relaxing the atoms and reading the stress.

The runs' final points are from VASP's build patched-r9.

### The set-up

The calculations are in VASP, with the projector augmented-wave method, plane waves up to 600 eV and r²SCAN+rVV10 with a Hubbard U of 2.5 eV on Cr's d shell (fitted to HSE06's moment in polymorph S10). The cell has 34 atoms, and its k-mesh is 5×2×2, centred on Γ. There is no spin–orbit coupling. Every distorted cell keeps that mesh and the same Fourier grids, of which the finer is 60×128×180, so that the errors of the grids cancel between cells. VASP calculates one fixed geometry at a time, which is called a point, and a quasi-Newton optimiser outside it moves the atoms between points, with a first guess at the curvatures that it corrects as it goes. The U comes from a separate calculation on this compound, and is held fixed as the cell is strained. No error bar here covers its uncertainty. The spins are in the lowest collinear order that fits this cell. A larger cell may hold a lower one. The cell's moment is 12.00 μB, and the moments within the atoms' spheres are 2.44, 2.44, 2.44, 2.44 μB on Cr.

The U and these settings move the minimum a little, so the cell was relaxed again, from where an earlier relaxation had ended, and then the atoms alone. The points' volumes were 416.20, 424.57, 419.89, 419.89, 419.89, 419.89, 419.89, 419.89, 419.89, 419.89, 419.89, 419.89 and 419.89 Å³. The second is a deliberate change, which tests the stress against the energy. A soft crystal's stress depends strongly on where its atoms sit, so the limit on forces is 3 meV/Å, or 6 after eight points. VASP's input for the last of these points was:

```
ENCUT = 600
PREC = Normal
LASPH = True
GGA_COMPAT = False
LMAXMIX = 6
LREAL = False
ISIF = 2
ALGO = Normal
EDIFF = 1.7e-06
NELM = 100
NELMIN = 14
NBANDS = 186
ISMEAR = 0
SIGMA = 0.03
NGXF = 60
NGYF = 128
NGZF = 180
NGX = 24
NGY = 60
NGZ = 80
AMIX = 0.2
AMIX_MAG = 0.6
BMIX_MAG = 0.3
AMIN = 0.03
ISPIN = 2
MAGMOM = 0.0 0.0 0.0 0.0 0.0 0.0 0.0 0.0 0.0 0.0 0.0 0.0 0.0 0.0 0.0 0.0 0.0 0.0 0.0 0.0 0.0 0.0 0.0 0.0 0.0 0.0 2.687 2.687 2.687 2.687 0.0 0.0 0.0 0.0
LDAU = True
LDAUTYPE = 2
LDAUL = -1 -1 2 -1
LDAUU = 0.0 0.0 2.5 0.0
LDAUJ = 0 0 0 0
METAGGA = R2SCAN
LUSE_VDW = True
IVDW_NL = 2
BPARAM = 11.95
CPARAM = 0.0093
```

At the first point the electrons settled in these cycles, whose columns are the step, the energy in eV, its change, the change of the band energy, the number of evaluations, and the residuals of the orbitals and of the density:

```
DAV:   1     0.889536961961E+04    0.88954E+04   -0.15169E+05  9810   0.224E+03
DAV:   2     0.129109989369E+04   -0.76043E+04   -0.72937E+04 12363   0.124E+03
DAV:   3    -0.309675529464E+03   -0.16008E+04   -0.15020E+04 16317   0.653E+02
DAV:   4    -0.553993017997E+03   -0.24432E+03   -0.22557E+03 17802   0.318E+02
DAV:   5    -0.587635007912E+03   -0.33642E+02   -0.31530E+02 17757   0.961E+01
DAV:   6    -0.593674024231E+03   -0.60390E+01   -0.56685E+01 17793   0.461E+01    0.132E+02
DAV:   7    -0.429931906175E+03    0.16374E+03   -0.92290E+01 15939   0.716E+01    0.866E+01
DAV:   8    -0.424021697556E+03    0.59102E+01   -0.71521E+01 16857   0.733E+01    0.487E+01
DAV:   9    -0.426580259933E+03   -0.25586E+01   -0.11709E+01 17622   0.285E+01    0.394E+01
DAV:  10    -0.426549377165E+03    0.30883E-01   -0.14185E+00 17145   0.108E+01    0.214E+01
DAV:  11    -0.425398886443E+03    0.11505E+01   -0.42822E+00 16119   0.359E+01    0.516E+00
DAV:  12    -0.425414890481E+03   -0.16004E-01   -0.84987E-01 17199   0.576E+00    0.262E+00
DAV:  13    -0.425398661950E+03    0.16229E-01   -0.12864E-01 17118   0.284E+00    0.231E+00
DAV:  14    -0.425400179698E+03   -0.15177E-02   -0.24345E-02 17028   0.101E+00    0.119E+00
DAV:  15    -0.425397551601E+03    0.26281E-02   -0.37223E-03 16704   0.108E+00    0.849E-01
DAV:  16    -0.425396642410E+03    0.90919E-03   -0.43899E-03 16452   0.567E-01    0.384E-01
DAV:  17    -0.425396532026E+03    0.11038E-03   -0.64919E-04 17361   0.170E-01    0.289E-01
DAV:  18    -0.425396225443E+03    0.30658E-03   -0.31039E-04 17010   0.282E-01    0.226E-01
DAV:  19    -0.425396137193E+03    0.88250E-04   -0.36734E-04 16128   0.155E-01    0.968E-02
DAV:  20    -0.425396122351E+03    0.14842E-04   -0.16494E-04 16083   0.132E-01    0.603E-02
DAV:  21    -0.425396114127E+03    0.82238E-05   -0.36863E-05 15417   0.595E-02    0.400E-02
DAV:  22    -0.425396115384E+03   -0.12567E-05   -0.24586E-05 12303   0.403E-02    0.240E-02
DAV:  23    -0.425396110100E+03    0.52842E-05   -0.14827E-06  6804   0.224E-02    0.139E-02
DAV:  24    -0.425396111480E+03   -0.13804E-05   -0.16690E-06  6111   0.167E-02
```

For each point the next listing has VASP's last cycle, its energy in eV and its stress, and then the largest force. The stress is in kbar, in the order xx, yy, zz, xy, yz, zx, and is positive in compression. Below, stresses are multiplied by −0.1, to be in GPa and positive in tension, and are put in the order xx, yy, zz, yz, xz, xy.

```
point 1
DAV:  24    -0.425396111480E+03   -0.13804E-05   -0.16690E-06  6111   0.167E-02
   1 F= -.42539611E+03 E0= -.42539611E+03  d E =-.241592E-22  mag=    12.0000
  in kB       1.79416    -0.29325     1.08835    -0.00000     0.00000     0.04343
  largest force 138.3 meV/Å
point 2
DAV:  17    -0.425391201068E+03   -0.93279E-06   -0.12305E-06  5778   0.161E-02
   1 F= -.42539120E+03 E0= -.42539120E+03  d E =-.499795E-44  mag=    12.0000
  in kB     -10.00157   -11.65286    -9.98619     0.00000    -0.00000     0.08967
  largest force 136.0 meV/Å
point 3
DAV:  12    -0.425411932343E+03   -0.38519E-06   -0.11051E-05  9549   0.542E-02
   1 F= -.42541193E+03 E0= -.42541193E+03  d E =-.991091E-46  mag=    12.0000
  in kB      -8.48972    -8.43425    -8.66879    -0.00000    -0.00000    -0.07978
  largest force 9.4 meV/Å
point 4
DAV:   5    -0.425411948127E+03    0.40470E-06   -0.20158E-06  5706   0.161E-02
   1 F= -.42541195E+03 E0= -.42541195E+03  d E =-.111520E-45  mag=    12.0000
  in kB      -8.39094    -8.32128    -8.48043    -0.00000    -0.00000    -0.09488
  largest force 11.5 meV/Å
point 5
DAV:   7    -0.425411929963E+03   -0.78067E-06   -0.39082E-06  7704   0.220E-02
   1 F= -.42541193E+03 E0= -.42541193E+03  d E =-.958820E-47  mag=    12.0000
  in kB      -8.70789    -8.39277    -8.84375    -0.00000    -0.00000    -0.21832
  largest force 8.7 meV/Å
point 6
DAV:   7    -0.425412023437E+03   -0.14748E-06   -0.15154E-06  6183   0.166E-02
   1 F= -.42541202E+03 E0= -.42541202E+03  d E =-.124593E-46  mag=    12.0000
  in kB      -8.57262    -8.31210    -8.70570    -0.00000    -0.00000    -0.32549
  largest force 6.3 meV/Å
point 7
DAV:  13    -0.425405732154E+03   -0.50561E-07   -0.24791E-06  5913   0.191E-02
   1 F= -.42540573E+03 E0= -.42540573E+03  d E =-.839230E-47  mag=    12.0000
  in kB      -6.79675    -7.51360    -6.68492    -0.00000    -0.00000    -2.62159
  largest force 35.0 meV/Å
point 8
DAV:  14    -0.425411995682E+03   -0.21925E-06   -0.98286E-07  5517   0.168E-02
   1 F= -.42541200E+03 E0= -.42541200E+03  d E =-.630341E-46  mag=    12.0000
  in kB      -8.20698    -8.21903    -8.31576    -0.00000    -0.00000    -0.58154
  largest force 8.1 meV/Å
point 9
DAV:  14    -0.425412045319E+03   -0.38468E-07   -0.44285E-07  4977   0.850E-03
   1 F= -.42541205E+03 E0= -.42541205E+03  d E =-.296781E-46  mag=    12.0000
  in kB      -8.36123    -8.27098    -8.48309    -0.00000    -0.00000    -0.38112
  largest force 5.5 meV/Å
point 10
DAV:  14    -0.425412032163E+03   -0.32953E-07   -0.30595E-07  4896   0.755E-03
   1 F= -.42541203E+03 E0= -.42541203E+03  d E =-.225350E-46  mag=    12.0000
  in kB      -8.39217    -8.28384    -8.50586    -0.00000    -0.00000    -0.43684
  largest force 6.5 meV/Å
point 11
DAV:  14    -0.425412029755E+03   -0.28791E-07   -0.36175E-07  4914   0.832E-03
   1 F= -.42541203E+03 E0= -.42541203E+03  d E =-.204595E-46  mag=    12.0000
  in kB      -8.35230    -8.27499    -8.45401    -0.00000    -0.00000    -0.50326
  largest force 4.1 meV/Å
point 12
DAV:  14    -0.425412038436E+03   -0.28303E-07   -0.22510E-07  4896   0.663E-03
   1 F= -.42541204E+03 E0= -.42541204E+03  d E =-.484158E-46  mag=    12.0000
  in kB      -8.34482    -8.25992    -8.44720    -0.00000    -0.00000    -0.41028
  largest force 4.1 meV/Å
point 13
DAV:  14    -0.425412038505E+03   -0.20227E-08   -0.24891E-08  4860   0.192E-03
   1 F= -.42541204E+03 E0= -.42541204E+03  d E =-.475872E-46  mag=    12.0000
  in kB      -8.34793    -8.26230    -8.44906    -0.00000    -0.00000    -0.40990
  largest force 2.1 meV/Å
```

The last point's cell, and its atoms' positions in Å and forces in eV/Å, follow. The atoms are in the order 2 Be, 24 F, 4 Cr and 4 Pt.

```
  volume of cell :      419.89
      direct lattice vectors                 reciprocal lattice vectors
    -0.000000000  3.836279199  0.000000000     0.040354551  0.260669244  0.002708955
    -0.593009897  0.000000000  8.833903904    -0.000034010 -0.000000000  0.113197952
    12.389926382 -1.918139599  0.003722525     0.080709102 -0.000000000  0.005417910

 POSITION                                       TOTAL-FORCE (eV/Angst)
 -----------------------------------------------------------------------------------
     -0.29650      1.56507      4.41695         0.000000     -0.000332     -0.000000
      0.00000      1.57395      0.00000         0.000000     -0.000073     -0.000000
      8.05920      0.53067      7.29560         0.000346     -0.000684      0.000083
      3.73771      2.44881      1.54202        -0.000346     -0.000684     -0.000083
      6.45745      2.68084      0.97919         0.000737      0.000653      0.000231
      5.33946      0.76270      7.85844        -0.000737      0.000653     -0.000231
      8.93914      0.62080      4.76259        -0.000672     -0.000533     -0.000293
      9.76742     -1.36501      6.47684        -0.000698      0.000120     -0.000182
      2.57129      0.63838      8.49520        -0.000839     -0.001264      0.000317
      2.02950      0.55313      2.36079         0.000698      0.000120      0.000182
     10.97575     -1.21391      3.75875         0.000677      0.000319      0.000060
     11.46362      0.51495      5.55152         0.000259      0.000273     -0.000492
      0.82117      0.70423      5.07888        -0.000677      0.000319     -0.000060
      0.33330      2.43309      3.28610        -0.000259      0.000273      0.000492
      8.35606      2.48385      2.87599         0.000804     -0.000820     -0.000794
      3.44086      0.56571      5.96163        -0.000804     -0.000820      0.000794
      6.17030      0.79564      5.39943         0.000670     -0.000063     -0.000215
      5.62662      2.71378      3.43820        -0.000670     -0.000063      0.000215
     10.06144      0.65936      2.05159         0.000427     -0.000171     -0.000506
      9.22563     -1.27976      0.34243         0.000839     -0.001264     -0.000317
      2.85777      2.53894      4.07504         0.000672     -0.000533      0.000293
      1.73547      2.57750      6.78604        -0.000427     -0.000171      0.000506
     10.68163      0.52130      8.17929        -0.000136      0.000095      0.000166
     11.75850     -1.21423      1.13194         0.000676      0.000082     -0.000044
      1.11529      2.43944      0.65833         0.000136      0.000095     -0.000166
      0.03841      0.70391      7.70569        -0.000676      0.000082      0.000044
      9.78857      0.55344      6.48088        -0.000075      0.000352     -0.000348
      2.00835      2.47158      2.35675         0.000075      0.000352      0.000348
     10.08228     -1.25556      2.05886         0.000282      0.000388      0.000044
      1.71463      0.66257      6.77877        -0.000282      0.000388     -0.000044
      4.81495     -0.28219      0.28511        -0.001754      0.001081      0.000448
      6.98196      1.63595      8.55252         0.001754      0.001081     -0.000448
      4.52277      1.65759      4.70291         0.000414      0.000373      0.001127
      7.27414     -0.26055      4.13472        -0.000414      0.000373     -0.001127
 -----------------------------------------------------------------------------------
    total drift:                               -0.000010     -0.002014     -0.000004
```

This is the unstrained structure of polymorph S1. Reduced by its symmetry, with the conventional cell in Å and degrees and one atom of each site, it is:

```
C2; a 24.780, b 3.836, c 8.854, α 90.0, β 93.8, γ 90.0
Be 2b 0.000 0.408 0.500
Be 2a 0.000 0.410 0.000
Cr 4c 0.413 0.144 0.733
Cr 4c 0.412 0.673 0.233
Pt 4c 0.195 0.926 0.032
Pt 4c 0.195 0.432 0.532
F 4c 0.345 0.138 0.826
F 4c 0.263 0.699 0.111
F 4c 0.374 0.162 0.539
F 4c 0.412 0.644 0.733
F 4c 0.127 0.166 0.962
F 4c 0.453 0.684 0.425
F 4c 0.478 0.134 0.628
F 4c 0.345 0.647 0.325
F 4c 0.264 0.207 0.611
F 4c 0.412 0.172 0.232
F 4c 0.453 0.136 0.926
F 4c 0.478 0.683 0.128
Be has 4 F at 1.56 Å; Cr has 6 F at 1.91–1.92 Å; Pt has 4 F at 1.98–1.99 Å.
```

Tensors and directions refer to the frame that has x along a and y along b. In it the conventional cell's vectors, in Å, are:

```
a = 24.7799 0.0000 0.0074
b = 0.0000 3.8363 0.0000
c = -0.5930 0.0000 8.8339
```

### The strained cells

Hooke's law in Voigt's notation is σ = C ε, where the indices 1 to 6 stand for xx, yy, zz, yz, xz and xy, and a shear is the engineering strain, twice the tensor's entry. The symmetry of this cell leaves 13 independent constants. Each strain gives six stresses, and 4 strains fix them all. Each is taken with both signs, and half the difference of the two stresses is used, which cancels the stress at rest and the term of second order. In each run the first point has the atoms carried along by the strain, and the later ones relax them at a fixed cell. The last geometry is calculated again, from its own orbitals, since the stress settles later than the energy. The forces' change between such repeats is their noise, and can take them a little over the limit.

Strain 1 is ε₁ = 1%.

```
point 1
DAV:  24    -0.425375824500E+03   -0.31507E-06   -0.14872E-06  6280   0.173E-02
   1 F= -.42537582E+03 E0= -.42537582E+03  d E =-.117404E-83  mag=    12.0001
  in kB     -35.34180   -15.81883   -19.54806    -0.00000     0.00000     0.65602
  largest force 174.2 meV/Å
point 2
DAV:  13    -0.425395544434E+03    0.28371E-06   -0.66307E-06  7224   0.255E-02
   1 F= -.42539554E+03 E0= -.42539554E+03  d E =-.450383E-59  mag=    12.0000
  in kB     -20.00619   -10.87581   -12.13959    -0.00000     0.00000     0.00801
  largest force 12.6 meV/Å
point 3
DAV:  10    -0.425395499511E+03    0.21033E-06   -0.24869E-06  5952   0.175E-02
   1 F= -.42539550E+03 E0= -.42539550E+03  d E =-.411119E-44  mag=    12.0000
  in kB     -19.74686   -10.77301   -12.00880     0.00000     0.00000    -0.22569
  largest force 18.6 meV/Å
point 4
DAV:  10    -0.425395610791E+03   -0.12296E-06   -0.22446E-06  6104   0.156E-02
   1 F= -.42539561E+03 E0= -.42539561E+03  d E =-.143747E-38  mag=    12.0000
  in kB     -20.12791   -10.85138   -12.31527    -0.00000     0.00000     0.01093
  largest force 9.6 meV/Å
point 5
DAV:  14    -0.425395662286E+03   -0.11674E-06   -0.83123E-07  5184   0.117E-02
   1 F= -.42539566E+03 E0= -.42539566E+03  d E =-.898818E-41  mag=    12.0000
  in kB     -20.58662   -11.03475   -12.62991    -0.00000     0.00000     0.17875
  largest force 5.3 meV/Å
point 6
DAV:  14    -0.425395679841E+03   -0.21610E-07   -0.41709E-07  5088   0.831E-03
   1 F= -.42539568E+03 E0= -.42539568E+03  d E =-.345740E-40  mag=    12.0000
  in kB     -20.51283   -11.03167   -12.59517    -0.00000     0.00000     0.07835
  largest force 5.9 meV/Å
point 7
DAV:  14    -0.425395674388E+03    0.22381E-07   -0.28811E-07  5112   0.707E-03
   1 F= -.42539567E+03 E0= -.42539567E+03  d E =-.208324E-39  mag=    12.0000
  in kB     -20.56290   -11.03014   -12.65835    -0.00000     0.00000     0.20662
  largest force 6.6 meV/Å
point 8
DAV:  14    -0.425395680049E+03   -0.29919E-07   -0.21719E-07  4896   0.631E-03
   1 F= -.42539568E+03 E0= -.42539568E+03  d E =-.696018E-40  mag=    12.0000
  in kB     -20.51770   -11.02852   -12.61001    -0.00000     0.00000     0.11969
  largest force 5.9 meV/Å
point 9
DAV:  14    -0.425395686686E+03   -0.19616E-07   -0.17975E-07  4776   0.577E-03
   1 F= -.42539569E+03 E0= -.42539569E+03  d E =-.586054E-40  mag=    12.0000
  in kB     -20.56477   -11.03866   -12.63441    -0.00000     0.00000     0.18285
  largest force 1.7 meV/Å
point 10
DAV:  14    -0.425395686764E+03   -0.28158E-08   -0.21222E-08  4608   0.191E-03
   1 F= -.42539569E+03 E0= -.42539569E+03  d E =-.619574E-40  mag=    12.0000
  in kB     -20.56270   -11.03707   -12.63328    -0.00000     0.00000     0.18279
  largest force 2.6 meV/Å
```

The last point's cell, positions and forces are:

```
  volume of cell :      424.09
      direct lattice vectors                 reciprocal lattice vectors
    -0.000000000  3.836279200 -0.000000000     0.039955001  0.260669244  0.002708955
    -0.598940000 -0.000000000  8.833903900    -0.000033673  0.000000000  0.113197952
    12.513825700 -1.918139600  0.003722500     0.079910002  0.000000000  0.005417910

 POSITION                                       TOTAL-FORCE (eV/Angst)
 -----------------------------------------------------------------------------------
     -0.29947      1.56964      4.41695        -0.000000     -0.000107      0.000000
      0.00000      1.57710     -0.00000        -0.000000      0.000177     -0.000000
      8.15236      0.53957      7.30814        -0.000006      0.000232     -0.000358
      3.76253      2.45771      1.52949         0.000006      0.000232      0.000358
      6.50863      2.67200      0.97429         0.000388     -0.000094     -0.000255
      5.40625      0.75386      7.86334        -0.000388     -0.000094      0.000255
      9.00678      0.61596      4.77212         0.000021      0.000057     -0.000543
      9.86426     -1.36487      6.47736        -0.000912     -0.000178     -0.000458
      2.61522      0.63958      8.48739         0.000292      0.000409      0.000137
      2.05063      0.55327      2.36027         0.000912     -0.000178      0.000458
     11.09968     -1.20654      3.74412         0.000225     -0.000432     -0.000201
     11.55463      0.51541      5.54012        -0.000628     -0.000832     -0.000383
      0.81521      0.71160      5.09351        -0.000225     -0.000432      0.000201
      0.36025      2.43355      3.29750         0.000628     -0.000832      0.000383
      8.45423      2.49195      2.88530        -0.000210      0.000580      0.000008
      3.46066      0.57381      5.95232         0.000210      0.000580     -0.000008
      6.21476      0.77132      5.39718         0.000423      0.000606     -0.000189
      5.70013      2.68946      3.44045        -0.000423      0.000606      0.000189
     10.16382      0.66704      2.05175        -0.000533      0.000248      0.000046
      9.29966     -1.27856      0.35024        -0.000292      0.000409     -0.000137
      2.90811      2.53410      4.06551        -0.000021      0.000057      0.000543
      1.75106      2.58518      6.78587         0.000533      0.000248     -0.000046
     10.80163      0.52125      8.16556        -0.000550      0.000014     -0.000107
     11.85514     -1.20808      1.12082        -0.000510      0.000205      0.000357
      1.11326      2.43939      0.67207         0.000550      0.000014      0.000107
      0.05974      0.71006      7.71680         0.000510      0.000205     -0.000357
      9.88138      0.55342      6.48019         0.000512     -0.000124      0.000123
      2.03350      2.47156      2.35743        -0.000512     -0.000124     -0.000123
     10.18030     -1.24773      2.05688         0.000740     -0.000225      0.000352
      1.73458      0.67041      6.78074        -0.000740     -0.000225     -0.000352
      4.86564     -0.28429      0.27981         0.002108     -0.001425      0.000268
      7.04924      1.63384      8.55782        -0.002108     -0.001425     -0.000268
      4.57126      1.64611      4.69748         0.000966      0.000924      0.000262
      7.34363     -0.27203      4.14015        -0.000966      0.000924     -0.000262
 -----------------------------------------------------------------------------------
    total drift:                               -0.000000     -0.002366      0.000157
```

Strain 1 reversed is ε₁ = −1%.

```
point 1
DAV:  22    -0.425375161419E+03    0.79422E-06   -0.16771E-05 11360   0.354E-02
   1 F= -.42537516E+03 E0= -.42537516E+03  d E =-.193717E-22  mag=    11.9999
  in kB      20.72973     0.12175     3.72248     0.00000     0.00000    -1.56693
  largest force 193.2 meV/Å
point 2
DAV:  15    -0.425396001025E+03   -0.89431E-06   -0.18823E-06  5624   0.180E-02
   1 F= -.42539600E+03 E0= -.42539600E+03  d E =-.333886E-54  mag=    12.0000
  in kB       2.62230    -5.84121    -5.76169     0.00000     0.00000     0.13622
  largest force 19.6 meV/Å
point 3
DAV:  11    -0.425396876386E+03   -0.10772E-05   -0.14276E-06  5400   0.153E-02
   1 F= -.42539688E+03 E0= -.42539688E+03  d E =-.340880E-54  mag=    12.0000
  in kB       3.46493    -5.39260    -4.30193     0.00000     0.00000    -0.34633
  largest force 5.5 meV/Å
point 4
DAV:   9    -0.425396922888E+03    0.45326E-06   -0.39067E-06  6176   0.215E-02
   1 F= -.42539692E+03 E0= -.42539692E+03  d E =-.100986E-52  mag=    12.0000
  in kB       3.75936    -5.25073    -4.08490     0.00000     0.00000    -0.43530
  largest force 14.1 meV/Å
point 5
DAV:  14    -0.425396867060E+03   -0.62719E-07   -0.50229E-07  5136   0.984E-03
   1 F= -.42539687E+03 E0= -.42539687E+03  d E =-.355166E-51  mag=    12.0000
  in kB       3.87579    -5.21629    -4.06950     0.00000     0.00000    -0.43304
  largest force 6.3 meV/Å
point 6
DAV:  14    -0.425396891885E+03   -0.94573E-07   -0.60638E-07  5152   0.101E-02
   1 F= -.42539689E+03 E0= -.42539689E+03  d E =-.156269E-52  mag=    12.0000
  in kB       3.72652    -5.28326    -4.08400     0.00000     0.00000    -0.51863
  largest force 10.3 meV/Å
point 7
DAV:  14    -0.425396920305E+03   -0.32778E-07   -0.56212E-07  4992   0.101E-02
   1 F= -.42539692E+03 E0= -.42539692E+03  d E =-.678947E-52  mag=    12.0000
  in kB       3.78478    -5.26287    -4.09480     0.00000     0.00000    -0.49406
  largest force 8.4 meV/Å
point 8
DAV:  14    -0.425396921171E+03   -0.20897E-07   -0.34916E-07  4848   0.847E-03
   1 F= -.42539692E+03 E0= -.42539692E+03  d E =-.568670E-52  mag=    12.0000
  in kB       3.86038    -5.23982    -4.02658     0.00000     0.00000    -0.52054
  largest force 6.8 meV/Å
point 9
DAV:  14    -0.425396918846E+03   -0.20147E-07   -0.22847E-07  4872   0.667E-03
   1 F= -.42539692E+03 E0= -.42539692E+03  d E =-.271032E-52  mag=    12.0000
  in kB       3.88776    -5.23650    -3.97684     0.00000     0.00000    -0.61345
  largest force 5.8 meV/Å
point 10
DAV:  14    -0.425396918958E+03   -0.49404E-08   -0.24119E-08  4602   0.192E-03
   1 F= -.42539692E+03 E0= -.42539692E+03  d E =-.276759E-52  mag=    12.0000
  in kB       3.88816    -5.23861    -3.97842     0.00000     0.00000    -0.61312
  largest force 2.5 meV/Å
```

The last point's cell, positions and forces are:

```
  volume of cell :      415.70
      direct lattice vectors                 reciprocal lattice vectors
     0.000000000  3.836279200 -0.000000000     0.040762173  0.260669244  0.002708955
    -0.587079800 -0.000000000  8.833903900    -0.000034353  0.000000000  0.113197952
    12.266027100 -1.918139600  0.003722500     0.081524346  0.000000000  0.005417910

 POSITION                                       TOTAL-FORCE (eV/Angst)
 -----------------------------------------------------------------------------------
     -0.29354      1.56115      4.41695         0.000000     -0.000077     -0.000000
      0.00000      1.56907      0.00000         0.000000     -0.000026     -0.000000
      7.96656      0.52083      7.28617        -0.000467      0.000579     -0.000469
      3.71239      2.43896      1.55145         0.000467      0.000579      0.000469
      6.40711      2.69285      0.98349         0.000526      0.001037      0.000031
      5.27184      0.77471      7.85414        -0.000526      0.001037     -0.000031
      8.87108      0.62612      4.75528         0.000627     -0.002390     -0.000578
      9.66990     -1.36534      6.47730        -0.000448     -0.000548     -0.000301
      2.52659      0.63624      8.50127        -0.001358     -0.001261      0.000127
      2.00905      0.55280      2.36033         0.000448     -0.000548      0.000301
     10.85233     -1.22147      3.77394        -0.000454      0.000722     -0.000223
     11.37254      0.51459      5.56275         0.000048     -0.000395      0.000888
      0.82662      0.69667      5.06369         0.000454      0.000722      0.000223
      0.30640      2.43273      3.27487        -0.000048     -0.000395     -0.000888
      8.25863      2.47541      2.86914        -0.000291     -0.000161     -0.000518
      3.42031      0.55727      5.96849         0.000291     -0.000161      0.000518
      6.12600      0.82146      5.40127         0.000642      0.000553     -0.000103
      5.55294      2.73960      3.43636        -0.000642      0.000553      0.000103
      9.95895      0.65093      2.05222        -0.001400      0.000450     -0.000211
      9.15236     -1.28190      0.33636         0.001358     -0.001261     -0.000127
      2.80787      2.54426      4.08234        -0.000627     -0.002390      0.000578
      1.72000      2.56907      6.78541         0.001400      0.000450      0.000211
     10.56197      0.52045      8.19368         0.000034      0.000221     -0.000177
     11.66251     -1.22161      1.14324        -0.000900      0.000857      0.000320
      1.11697      2.43858      0.64394        -0.000034      0.000221      0.000177
      0.01644      0.69653      7.69439         0.000900      0.000857     -0.000320
      9.69599      0.55324      6.48296        -0.000473     -0.000250      0.000389
      1.98296      2.47138      2.35466         0.000473     -0.000250     -0.000389
      9.98487     -1.26415      2.06208        -0.000509      0.000496     -0.000161
      1.69408      0.65399      6.77555         0.000509      0.000496      0.000161
      4.76403     -0.27907      0.28947         0.001450      0.001706     -0.000669
      6.91492      1.63907      8.54816        -0.001450      0.001706      0.000669
      4.47415      1.66985      4.70767         0.000691     -0.001563      0.000188
      7.20480     -0.24829      4.12996        -0.000691     -0.001563     -0.000188
 -----------------------------------------------------------------------------------
    total drift:                               -0.000021     -0.001202     -0.000025
```

Strain 2 is ε₂ = 1%.

```
point 1
DAV:  22    -0.425383047544E+03    0.99739E-06   -0.13054E-05 10688   0.326E-02
   1 F= -.42538305E+03 E0= -.42538305E+03  d E =-.294196E-91  mag=    11.9999
  in kB     -15.96748   -29.63577   -14.09053    -0.00000     0.00000     0.53232
  largest force 97.6 meV/Å
point 2
DAV:  13    -0.425388107689E+03   -0.29017E-06   -0.37415E-06  6096   0.179E-02
   1 F= -.42538811E+03 E0= -.42538811E+03  d E =-.159511E-54  mag=    12.0000
  in kB     -11.05856   -25.88536   -10.56644    -0.00000     0.00000     0.31060
  largest force 7.0 meV/Å
point 3
DAV:   7    -0.425388148995E+03   -0.23860E-06   -0.28425E-06  6576   0.183E-02
   1 F= -.42538815E+03 E0= -.42538815E+03  d E =-.292089E-52  mag=    12.0000
  in kB     -11.06795   -25.82485   -10.56821    -0.00000     0.00000     0.33589
  largest force 4.2 meV/Å
point 4
DAV:   9    -0.425388095095E+03    0.94204E-06   -0.57568E-06  7288   0.221E-02
   1 F= -.42538810E+03 E0= -.42538810E+03  d E =-.112266E-50  mag=    12.0000
  in kB     -11.13167   -25.82705   -10.64250    -0.00000     0.00000     0.37261
  largest force 15.6 meV/Å
point 5
DAV:  14    -0.425388152370E+03   -0.72243E-07   -0.51056E-07  5136   0.993E-03
   1 F= -.42538815E+03 E0= -.42538815E+03  d E =-.234106E-51  mag=    12.0000
  in kB     -11.14125   -25.87564   -10.64770    -0.00000     0.00000     0.34259
  largest force 4.0 meV/Å
point 6
DAV:  14    -0.425388139523E+03   -0.40003E-07   -0.25884E-07  5112   0.743E-03
   1 F= -.42538814E+03 E0= -.42538814E+03  d E =-.298408E-52  mag=    12.0000
  in kB     -11.15701   -25.89169   -10.63547    -0.00000     0.00000     0.35367
  largest force 5.2 meV/Å
point 7
DAV:  14    -0.425388155755E+03   -0.17739E-07   -0.21918E-07  4992   0.656E-03
   1 F= -.42538816E+03 E0= -.42538816E+03  d E =-.125490E-51  mag=    12.0000
  in kB     -11.19390   -25.90220   -10.69233    -0.00000     0.00000     0.38198
  largest force 3.3 meV/Å
point 8
DAV:  14    -0.425388148483E+03   -0.20569E-07   -0.21835E-07  4872   0.677E-03
   1 F= -.42538815E+03 E0= -.42538815E+03  d E =-.113648E-51  mag=    12.0000
  in kB     -11.11158   -25.87894   -10.61383    -0.00000     0.00000     0.27271
  largest force 4.5 meV/Å
point 9
DAV:  14    -0.425388151947E+03   -0.24440E-07   -0.20484E-07  4728   0.652E-03
   1 F= -.42538815E+03 E0= -.42538815E+03  d E =-.787418E-52  mag=    12.0000
  in kB     -11.15852   -25.89131   -10.65273    -0.00000     0.00000     0.37856
  largest force 2.6 meV/Å
point 10
DAV:  14    -0.425388152047E+03   -0.21610E-08   -0.22729E-08  4632   0.188E-03
   1 F= -.42538815E+03 E0= -.42538815E+03  d E =-.843430E-52  mag=    12.0000
  in kB     -11.15733   -25.89114   -10.65241    -0.00000     0.00000     0.37829
  largest force 1.9 meV/Å
```

The last point's cell, positions and forces are:

```
  volume of cell :      424.09
      direct lattice vectors                 reciprocal lattice vectors
    -0.000000000  3.874642000 -0.000000000     0.040354551  0.258088360  0.002708955
    -0.593009900 -0.000000000  8.833903900    -0.000034010  0.000000000  0.113197952
    12.389926400 -1.937321000  0.003722500     0.080709102  0.000000000  0.005417910

 POSITION                                       TOTAL-FORCE (eV/Angst)
 -----------------------------------------------------------------------------------
     -0.29650      1.58229      4.41695        -0.000000     -0.000024      0.000000
      0.00000      1.58991     -0.00000         0.000000      0.000008     -0.000000
      8.06077      0.53756      7.31011        -0.000163      0.000166     -0.000568
      3.73614      2.47488      1.52752         0.000163      0.000166      0.000568
      6.45715      2.71279      0.97334         0.000111     -0.000541      0.000114
      5.33976      0.77547      7.86429        -0.000111     -0.000541     -0.000114
      8.93030      0.62471      4.76779        -0.000271     -0.000309     -0.000110
      9.76467     -1.38070      6.47840         0.000042      0.000038      0.000157
      2.57693      0.64559      8.49152         0.000305      0.000260      0.000089
      2.03225      0.55662      2.35922        -0.000042      0.000038     -0.000157
     10.98169     -1.22112      3.75437        -0.000093     -0.000008     -0.000440
     11.45604      0.51594      5.54591         0.000123      0.000079      0.000051
      0.81523      0.71620      5.08325         0.000093     -0.000008      0.000440
      0.34087      2.45326      3.29172        -0.000123      0.000079     -0.000051
      8.35931      2.50893      2.88766        -0.000379     -0.000025     -0.000088
      3.43761      0.57161      5.94997         0.000379     -0.000025      0.000088
      6.16700      0.79601      5.39571         0.000053     -0.000078      0.000080
      5.62992      2.73333      3.44192        -0.000053     -0.000078     -0.000080
     10.06096      0.66833      2.05265        -0.000193      0.000134     -0.000545
      9.21999     -1.29173      0.34610        -0.000305      0.000260     -0.000089
      2.86661      2.56203      4.06983         0.000271     -0.000309      0.000110
      1.73596      2.60565      6.78498         0.000193      0.000134      0.000545
     10.68709      0.52305      8.17537         0.000236      0.000194     -0.000389
     11.75315     -1.22135      1.12659        -0.000080      0.000173     -0.000234
      1.10983      2.46037      0.66225        -0.000236      0.000194      0.000389
      0.04377      0.71597      7.71104         0.000080      0.000173      0.000234
      9.78510      0.55687      6.48277         0.000069      0.000107     -0.000002
      2.01181      2.49419      2.35486        -0.000069      0.000107      0.000002
     10.08073     -1.26510      2.05972         0.000359      0.000184      0.000097
      1.71619      0.67222      6.77791        -0.000359      0.000184     -0.000097
      4.81633     -0.28256      0.28148         0.001462     -0.000845      0.000892
      6.98059      1.65476      8.55615        -0.001462     -0.000845     -0.000892
      4.52484      1.66932      4.69938         0.001032      0.000480      0.000116
      7.27207     -0.26800      4.13825        -0.001032      0.000480     -0.000116
 -----------------------------------------------------------------------------------
    total drift:                               -0.000004     -0.001739     -0.000073
```

Strain 2 reversed is ε₂ = −1%.

```
point 1
DAV:  24    -0.425381661022E+03   -0.38726E-06   -0.31081E-06  6720   0.195E-02
   1 F= -.42538166E+03 E0= -.42538166E+03  d E =-.414170E-67  mag=    12.0001
  in kB      -0.11758    15.35571    -2.23577    -0.00000     0.00000    -1.44568
  largest force 100.7 meV/Å
point 2
DAV:  12    -0.425386827478E+03   -0.14505E-06   -0.30686E-06  6144   0.175E-02
   1 F= -.42538683E+03 E0= -.42538683E+03  d E =-.193419E-44  mag=    12.0000
  in kB      -5.86567    11.13750    -6.54778    -0.00000     0.00000    -0.93721
  largest force 6.2 meV/Å
point 3
DAV:   7    -0.425386919119E+03    0.50512E-06   -0.27879E-06  6288   0.190E-02
   1 F= -.42538692E+03 E0= -.42538692E+03  d E =-.503136E-42  mag=    12.0000
  in kB      -5.59444    11.19465    -6.28854    -0.00000     0.00000    -1.04831
  largest force 2.5 meV/Å
point 4
DAV:   5    -0.425386918778E+03   -0.18750E-07   -0.82388E-07  5184   0.123E-02
   1 F= -.42538692E+03 E0= -.42538692E+03  d E =-.121441E-40  mag=    12.0000
  in kB      -5.60532    11.17531    -6.30557    -0.00000     0.00000    -1.05340
  largest force 7.2 meV/Å
```

The last point's cell, positions and forces are:

```
  volume of cell :      415.70
      direct lattice vectors                 reciprocal lattice vectors
     0.000000000  3.797916400  0.000000000     0.040354551  0.263302268  0.002708955
    -0.593009900  0.000000000  8.833903900    -0.000034010 -0.000000000  0.113197952
    12.389926400 -1.898958200  0.003722500     0.080709102 -0.000000000  0.005417910

 POSITION                                       TOTAL-FORCE (eV/Angst)
 -----------------------------------------------------------------------------------
     -0.29650      1.54758      4.41695        -0.000000      0.000104      0.000000
      0.00000      1.55765      0.00000        -0.000000     -0.000774     -0.000000
      8.05731      0.52484      7.28292        -0.002401      0.000848      0.002118
      3.73960      2.42379      1.55470         0.002401      0.000848     -0.002118
      6.46006      2.65723      0.98384         0.002759      0.005121     -0.003361
      5.33686      0.75827      7.85379        -0.002759      0.005121      0.003361
      8.94720      0.61573      4.75797         0.000909     -0.002840      0.001899
      9.76908     -1.34967      6.47538         0.000710     -0.003847      0.001987
      2.56240      0.63073      8.49946        -0.003087     -0.005929      0.000626
      2.02783      0.54928      2.36224        -0.000710     -0.003847     -0.001987
     10.97010     -1.20745      3.76363        -0.000222      0.002334      0.004752
     11.47069      0.51327      5.55730         0.001308     -0.002386      0.001624
      0.82682      0.69151      5.07400         0.000222      0.002334     -0.004752
      0.32623      2.41223      3.28033        -0.001308     -0.002386     -0.001624
      8.35415      2.45789      2.86348        -0.002217      0.003856      0.000244
      3.44277      0.55893      5.97415         0.002217      0.003856     -0.000244
      6.17274      0.79128      5.40360         0.000027      0.003321     -0.002992
      5.62418      2.69024      3.43402        -0.000027      0.003321      0.002992
     10.06386      0.64968      2.05063         0.000916     -0.001695      0.002948
      9.23452     -1.26823      0.33816         0.003087     -0.005929     -0.000626
      2.84971      2.51468      4.07965        -0.000909     -0.002840     -0.001899
      1.73305      2.54864      6.78700        -0.000916     -0.001695     -0.002948
     10.67566      0.51895      8.18385        -0.000297     -0.004424      0.004494
     11.76595     -1.20776      1.13813         0.002738     -0.000470      0.002141
      1.12125      2.41791      0.65377         0.000297     -0.004424     -0.004494
      0.03097      0.69120      7.69949        -0.002738     -0.000470     -0.002141
      9.79149      0.54960      6.47959        -0.002004     -0.000547     -0.000093
      2.00543      2.44856      2.35804         0.002004     -0.000547      0.000093
     10.08558     -1.24656      2.05807        -0.003075      0.000066      0.000419
      1.71134      0.65240      6.77956         0.003075      0.000066     -0.000419
      4.81307     -0.27744      0.28866        -0.006055      0.003150     -0.002367
      6.98385      1.62152      8.54897         0.006055      0.003150      0.002367
      4.52060      1.64355      4.70674        -0.001447      0.003777     -0.001726
      7.27632     -0.25541      4.13088         0.001447      0.003777      0.001726
 -----------------------------------------------------------------------------------
    total drift:                               -0.000213      0.013407      0.000030
```

Strain 3 is ε₃ = 1%, ε₄ = 1.5%.

```
point 1
DAV:  22    -0.425368666467E+03   -0.38280E-06   -0.16078E-05 11592   0.345E-02
   1 F= -.42536867E+03 E0= -.42536867E+03  d E =-.129929E-18  mag=    11.9999
  in kB     -19.28211   -13.75805   -26.88783     1.26374    -8.87210    -0.78007
  largest force 277.5 meV/Å
point 2
DAV:  14    -0.425393471011E+03   -0.89074E-06   -0.30311E-06  6128   0.264E-02
   1 F= -.42539347E+03 E0= -.42539347E+03  d E =-.102505E-76  mag=    12.0000
  in kB     -12.05930   -10.20122   -15.66974     0.25055    -3.66340    -0.82445
  largest force 16.3 meV/Å
point 3
DAV:   9    -0.425393386837E+03    0.10840E-05   -0.66506E-06  7888   0.223E-02
   1 F= -.42539339E+03 E0= -.42539339E+03  d E =-.964707E-52  mag=    12.0000
  in kB     -11.90029   -10.14245   -15.27245     0.41544    -3.42280    -0.66156
  largest force 24.7 meV/Å
point 4
DAV:   9    -0.425393584884E+03    0.15783E-05   -0.11949E-05 10672   0.236E-02
   1 F= -.42539358E+03 E0= -.42539358E+03  d E =-.112507E-38  mag=    12.0000
  in kB     -12.17021   -10.24054   -15.57393     0.38470    -3.49740    -0.49370
  largest force 9.4 meV/Å
point 5
DAV:  14    -0.425393668026E+03   -0.70766E-07   -0.66954E-07  5160   0.102E-02
   1 F= -.42539367E+03 E0= -.42539367E+03  d E =-.347576E-36  mag=    12.0000
  in kB     -12.54061   -10.37550   -16.09138     0.37547    -3.64958    -0.34930
  largest force 6.6 meV/Å
point 6
DAV:  14    -0.425393658040E+03   -0.35492E-07   -0.46359E-07  5088   0.857E-03
   1 F= -.42539366E+03 E0= -.42539366E+03  d E =-.260639E-36  mag=    12.0000
  in kB     -12.41990   -10.35148   -15.95119     0.36032    -3.62884    -0.52282
  largest force 9.0 meV/Å
point 7
DAV:  14    -0.425393678369E+03   -0.12587E-07   -0.35113E-07  5040   0.769E-03
   1 F= -.42539368E+03 E0= -.42539368E+03  d E =-.602366E-36  mag=    12.0000
  in kB     -12.44501   -10.35797   -15.94145     0.35279    -3.60793    -0.39799
  largest force 6.2 meV/Å
point 8
DAV:  14    -0.425393671052E+03   -0.83237E-08   -0.25474E-07  4920   0.695E-03
   1 F= -.42539367E+03 E0= -.42539367E+03  d E =-.640977E-36  mag=    12.0000
  in kB     -12.51847   -10.38017   -16.04303     0.40830    -3.62129    -0.40178
  largest force 7.0 meV/Å
point 9
DAV:  14    -0.425393670995E+03   -0.30414E-07   -0.24864E-07  4896   0.703E-03
   1 F= -.42539367E+03 E0= -.42539367E+03  d E =-.248003E-36  mag=    12.0000
  in kB     -12.48316   -10.38190   -16.02110     0.32553    -3.65413    -0.53228
  largest force 9.8 meV/Å
point 10
DAV:  14    -0.425393674919E+03   -0.25408E-07   -0.26692E-07  5040   0.715E-03
   1 F= -.42539367E+03 E0= -.42539367E+03  d E =-.721475E-36  mag=    12.0000
  in kB     -12.47045   -10.36095   -15.96515     0.36805    -3.61188    -0.36637
  largest force 5.5 meV/Å
point 11
DAV:  14    -0.425393675017E+03   -0.33106E-08   -0.28922E-08  4602   0.209E-03
   1 F= -.42539368E+03 E0= -.42539368E+03  d E =-.700829E-36  mag=    12.0000
  in kB     -12.47467   -10.36281   -15.96728     0.36818    -3.61174    -0.36589
  largest force 2.9 meV/Å
```

The last point's cell, positions and forces are:

```
  volume of cell :      424.07
      direct lattice vectors                 reciprocal lattice vectors
     0.000000000  3.836279200  0.028772100     0.040354551  0.260663645  0.000746512
    -0.593009900  0.066254300  8.922242900    -0.000034010 -0.000840626  0.112083423
    12.389926400 -1.918111700 -0.010626300     0.080709102 -0.000040234  0.005364566

 POSITION                                       TOTAL-FORCE (eV/Angst)
 -----------------------------------------------------------------------------------
     12.08498     -0.31536      4.46209         0.000471     -0.000316     -0.000305
      0.00487      1.57770      0.01206        -0.000699      0.000376      0.000394
      8.06705      0.60385      7.38989         0.000194      0.000596      0.000243
      3.73332      2.45069      1.56210        -0.000377      0.001046      0.000342
      6.45895      2.66287      1.00699        -0.000487      0.000624      0.000088
      5.35961      0.81863      7.94486        -0.000614      0.000138     -0.000162
      8.92028      0.66648      4.83613         0.000406     -0.000991     -0.000780
      9.76532     -1.31153      6.53259         0.000178      0.000588      0.000673
      2.58538      0.69889      8.56445         0.000022      0.001179      0.000639
      2.02601      0.56439      2.37764         0.000532      0.000661      0.001206
     10.97767     -1.17881      3.78026         0.000251     -0.000726     -0.000208
     11.44594      0.55568      5.58952         0.000306     -0.000841      0.000186
      0.80790      0.75053      5.15740        -0.000622     -0.000573     -0.000320
      0.34119      2.45806      3.33827        -0.000597     -0.000150      0.000492
      8.35986      2.52677      2.93850         0.000157     -0.001111     -0.000927
      3.43039      0.60367      6.01553        -0.000476     -0.000745      0.001364
      6.16193      0.80353      5.45730         0.000445      0.000240     -0.000676
      5.64148      2.72704      3.48988        -0.000815     -0.000442      0.000035
     10.06029      0.68858      2.08651         0.000772     -0.000958     -0.000895
      9.21714     -1.26455      0.36167         0.000418      0.000778     -0.000884
      2.86515      2.55933      4.10604         0.000481     -0.000231      0.001246
      1.73039      2.63080      6.87391        -0.001683      0.000226     -0.000886
     10.69136      0.58284      8.24338         0.000648      0.000402      0.000773
     11.74883     -1.19830      1.13335         0.000117      0.000117     -0.000959
      1.11017      2.44633      0.68899         0.000168      0.000340      0.000649
      0.05094      0.76977      7.80969        -0.000335      0.000718     -0.000462
      9.78526      0.60659      6.54897        -0.000415      0.000618      0.000118
      2.00740      2.48268      2.38886         0.000128      0.000735     -0.000513
     10.08040     -1.22634      2.07818        -0.000655     -0.000453     -0.000014
      1.71278      0.71597      6.85390         0.001150      0.000705      0.000720
      4.82356     -0.29003      0.27724        -0.001626      0.000239     -0.000610
      6.99074      1.70021      8.66069         0.000877     -0.001063      0.000150
      4.52395      1.67826      4.75103         0.000064     -0.000362      0.001293
      7.27360     -0.23368      4.18218         0.001618     -0.001363     -0.002011
 -----------------------------------------------------------------------------------
    total drift:                               -0.004271     -0.005987     -0.004280
```

Strain 3 reversed is ε₃ = −1%, ε₄ = −1.5%.

```
point 1
DAV:  24    -0.425367288921E+03    0.90440E-08   -0.22390E-06  6200   0.217E-02
   1 F= -.42536729E+03 E0= -.42536729E+03  d E =-.962289E-23  mag=    12.0000
  in kB       3.88864    -1.94538    11.80080    -1.55859     9.40570     0.00676
  largest force 309.5 meV/Å
point 2
DAV:  14    -0.425393337633E+03   -0.16057E-05   -0.42872E-06  6816   0.187E-02
   1 F= -.42539334E+03 E0= -.42539334E+03  d E =-.313572E-89  mag=    12.0000
  in kB      -5.36555    -6.13530    -0.92321    -0.47405     4.01367     0.65300
  largest force 30.3 meV/Å
point 3
DAV:  11    -0.425394048803E+03   -0.63775E-06   -0.20082E-06  5600   0.164E-02
   1 F= -.42539405E+03 E0= -.42539405E+03  d E =-.875604E-76  mag=    12.0000
  in kB      -3.75702    -5.85008    -0.30158    -0.25075     3.65720    -0.13937
  largest force 10.4 meV/Å
point 4
DAV:   7    -0.425394149379E+03    0.72990E-06   -0.41232E-06  7168   0.203E-02
   1 F= -.42539415E+03 E0= -.42539415E+03  d E =-.108253E-61  mag=    12.0000
  in kB      -3.87560    -5.80478    -0.27572    -0.31198     3.74689     0.07519
  largest force 2.9 meV/Å
point 5
DAV:  14    -0.425394142507E+03   -0.33731E-07   -0.39086E-07  5112   0.848E-03
   1 F= -.42539414E+03 E0= -.42539414E+03  d E =-.455862E-57  mag=    12.0000
  in kB      -3.99058    -5.84576    -0.37759    -0.32672     3.77203     0.15898
  largest force 9.1 meV/Å
point 6
DAV:  14    -0.425394147987E+03   -0.32407E-07   -0.34387E-07  5064   0.810E-03
   1 F= -.42539415E+03 E0= -.42539415E+03  d E =-.634836E-57  mag=    12.0000
  in kB      -3.95012    -5.83910    -0.35035    -0.31448     3.76036     0.09028
  largest force 5.9 meV/Å
point 7
DAV:  14    -0.425394140196E+03   -0.28187E-07   -0.33633E-07  5040   0.782E-03
   1 F= -.42539414E+03 E0= -.42539414E+03  d E =-.744718E-57  mag=    12.0000
  in kB      -3.87549    -5.82923    -0.29010    -0.30370     3.73313     0.01766
  largest force 7.5 meV/Å
point 8
DAV:  14    -0.425394146165E+03   -0.24171E-07   -0.33770E-07  4920   0.770E-03
   1 F= -.42539415E+03 E0= -.42539415E+03  d E =-.103384E-56  mag=    12.0000
  in kB      -4.00080    -5.84748    -0.39648    -0.31905     3.75857     0.15945
  largest force 6.4 meV/Å
point 9
DAV:  14    -0.425394147458E+03   -0.34612E-07   -0.27760E-07  4848   0.749E-03
   1 F= -.42539415E+03 E0= -.42539415E+03  d E =-.588590E-57  mag=    12.0000
  in kB      -3.93050    -5.84829    -0.33068    -0.30810     3.76034    -0.00815
  largest force 5.5 meV/Å
point 10
DAV:  14    -0.425394147594E+03   -0.23356E-08   -0.27662E-08  4632   0.213E-03
   1 F= -.42539415E+03 E0= -.42539415E+03  d E =-.582856E-57  mag=    12.0000
  in kB      -3.93107    -5.84890    -0.33219    -0.30826     3.75969    -0.00859
  largest force 2.1 meV/Å
```

The last point's cell, positions and forces are:

```
  volume of cell :      415.67
      direct lattice vectors                 reciprocal lattice vectors
    -0.000000000  3.836279200 -0.028772100     0.040354551  0.260704579  0.004711353
    -0.593009900 -0.066254300  8.745564900    -0.000034010  0.000857609  0.114347862
    12.389926400 -1.918167500  0.018071300     0.080709102  0.000041047  0.005472947

 POSITION                                       TOTAL-FORCE (eV/Angst)
 -----------------------------------------------------------------------------------
     -0.28772      1.52869      4.36124         0.000205      0.000149     -0.000030
     11.79140     -0.41553      8.75042        -0.000013     -0.000396      0.000154
      8.05220      0.45913      7.20420         0.000486     -0.000194      0.000660
      3.74338      2.44359      1.51828         0.000102      0.000040     -0.000995
      6.45958      2.70604      0.95206        -0.000702      0.000038      0.000374
      5.31917      0.71313      7.77532        -0.000626      0.000444     -0.000424
      8.95545      0.57696      4.69048         0.000611      0.001187      0.000532
      9.76925     -1.41585      6.42005         0.000248     -0.001265      0.000201
      2.55560      0.57286      8.42500         0.000605      0.000401     -0.000188
      2.03420      0.53703      2.33933        -0.000401      0.000040     -0.000776
     10.97383     -1.24776      3.73898         0.000999     -0.000723      0.000905
     11.48046      0.47657      5.51212        -0.000068     -0.000633     -0.000031
      0.83319      0.65815      5.00082        -0.000419     -0.000440     -0.000991
      0.32693      2.40566      3.23190         0.000021     -0.000342      0.000115
      8.35250      2.44224      2.81536         0.000375      0.000845     -0.000023
      3.44967      0.52591      5.90702        -0.000038      0.000145     -0.000311
      6.17787      0.78726      5.34330        -0.000588      0.000381      0.000689
      5.61208      2.69893      3.38801        -0.000213      0.000279     -0.000173
     10.06272      0.63324      2.01985         0.000369     -0.000432      0.000850
      9.23584     -1.29294      0.32503         0.000422     -0.000062      0.000208
      2.85030      2.51376      4.04010         0.000781      0.001032     -0.000654
      1.73933      2.52097      6.69878        -0.000367      0.000083     -0.000786
     10.67253      0.45948      8.11409         0.000279     -0.000769      0.000933
     11.76803     -1.22839      1.13176         0.000191     -0.000691      0.000300
      1.12085      2.43075      0.62444        -0.000583     -0.000494     -0.000546
      0.02453      0.63527      7.60156         0.000275     -0.000776      0.000071
      9.79145      0.50285      6.41276         0.000418     -0.001518      0.000286
      2.01009      2.45564      2.32053        -0.000187     -0.000521      0.000035
     10.08450     -1.28171      2.04184         0.000403     -0.000703      0.000424
      1.71504      0.60600      6.70331        -0.000401     -0.000255     -0.000017
      4.80738     -0.27306      0.29313        -0.001385      0.001048     -0.000025
      6.97471      1.57561      8.44626         0.000360      0.000855     -0.000249
      4.52097      1.63477      4.65482        -0.000252      0.001304     -0.000548
      7.27378     -0.28731      4.08878        -0.000907      0.001942      0.000031
 -----------------------------------------------------------------------------------
    total drift:                               -0.000550      0.001050     -0.000622
```

Strain 4 is ε₅ = 1.5%, ε₆ = 1.5%.

```
point 1
DAV:  24    -0.425352925100E+03    0.38391E-06   -0.17408E-06  6456   0.180E-02
   1 F= -.42535293E+03 E0= -.42535293E+03  d E =-.104668E-28  mag=    12.0000
  in kB      -5.78001    -6.38607    -8.34035   -11.78593     1.67984   -17.88381
  largest force 286.5 meV/Å
point 2
DAV:  13    -0.425392501209E+03   -0.98776E-06   -0.70178E-06  7664   0.239E-02
   1 F= -.42539250E+03 E0= -.42539250E+03  d E =-.295285E-79  mag=    12.0000
  in kB      -8.34947    -6.96444    -9.08592    -4.13614     0.83247    -4.38579
  largest force 39.1 meV/Å
point 3
DAV:  11    -0.425393429165E+03   -0.34816E-06   -0.15323E-06  5768   0.161E-02
   1 F= -.42539343E+03 E0= -.42539343E+03  d E =-.119249E-69  mag=    12.0000
  in kB      -7.32055    -6.81660    -8.20459    -4.21012     0.21483    -5.24303
  largest force 11.4 meV/Å
point 4
DAV:   7    -0.425393591555E+03   -0.79230E-06   -0.83956E-06 10232   0.271E-02
   1 F= -.42539359E+03 E0= -.42539359E+03  d E =-.235915E-57  mag=    12.0000
  in kB      -7.65091    -6.81848    -8.38991    -4.27975     0.30591    -5.12828
  largest force 4.4 meV/Å
point 5
DAV:  14    -0.425393587504E+03   -0.24134E-07   -0.33338E-07  5184   0.786E-03
   1 F= -.42539359E+03 E0= -.42539359E+03  d E =-.253186E-44  mag=    12.0000
  in kB      -7.78235    -6.85012    -8.53669    -4.26581     0.33751    -4.91687
  largest force 6.3 meV/Å
point 6
DAV:  14    -0.425393596180E+03   -0.18037E-07   -0.25647E-07  5064   0.725E-03
   1 F= -.42539360E+03 E0= -.42539360E+03  d E =-.341431E-44  mag=    12.0000
  in kB      -7.68360    -6.84973    -8.44928    -4.26183     0.32065    -5.06176
  largest force 5.9 meV/Å
point 7
DAV:  14    -0.425393597531E+03   -0.17659E-07   -0.20377E-07  4944   0.596E-03
   1 F= -.42539360E+03 E0= -.42539360E+03  d E =-.712966E-44  mag=    12.0000
  in kB      -7.71691    -6.85429    -8.46346    -4.26192     0.31531    -4.99695
  largest force 6.6 meV/Å
point 8
DAV:  14    -0.425393591378E+03   -0.34110E-07   -0.36529E-07  4920   0.827E-03
   1 F= -.42539359E+03 E0= -.42539359E+03  d E =-.969544E-44  mag=    12.0000
  in kB      -7.75986    -6.86015    -8.50715    -4.24246     0.32345    -4.95917
  largest force 7.0 meV/Å
point 9
DAV:  14    -0.425393596723E+03   -0.29628E-07   -0.30711E-07  4872   0.751E-03
   1 F= -.42539360E+03 E0= -.42539360E+03  d E =-.430967E-44  mag=    12.0000
  in kB      -7.71380    -6.84789    -8.48185    -4.25178     0.32604    -5.02278
  largest force 5.4 meV/Å
point 10
DAV:  14    -0.425393596840E+03   -0.96261E-08   -0.24234E-08  4608   0.211E-03
   1 F= -.42539360E+03 E0= -.42539360E+03  d E =-.429446E-44  mag=    12.0000
  in kB      -7.71340    -6.84778    -8.48195    -4.25154     0.32567    -5.02303
  largest force 1.9 meV/Å
```

The last point's cell, positions and forces are:

```
  volume of cell :      419.85
      direct lattice vectors                 reciprocal lattice vectors
     0.028772100  3.836279200 -0.000000000     0.038383533  0.260381368  0.002421079
    -0.526755600 -0.004447600  8.829456300    -0.000883093  0.000006623  0.113204576
    12.375568300 -1.825215200  0.096646900     0.080677544 -0.000605082  0.004812828

 POSITION                                       TOTAL-FORCE (eV/Angst)
 -----------------------------------------------------------------------------------
     -0.25035      1.54198      4.40204        -0.000187      0.000014     -0.000038
     11.85979     -0.26394      8.92082         0.000023     -0.000005      0.000131
      8.11263      0.59427      7.38300        -0.000044     -0.000016     -0.000021
      3.77337      2.44639      1.53263         0.000016      0.000799      0.000390
      6.48843      2.79102      1.06340        -0.000781     -0.001041      0.000303
      5.40229      0.87102      7.93632         0.000637     -0.000962     -0.000104
      8.98058      0.68448      4.85307         0.000336      0.000490      0.000275
      9.80389     -1.29595      6.56370        -0.000129      0.000085      0.000573
      2.62444      0.63610      8.48040         0.000382     -0.000026     -0.000258
      2.05145      0.54344      2.34312        -0.000419     -0.000197     -0.000067
     11.00011     -1.14073      3.84198        -0.000135      0.000095      0.000573
     11.50884      0.58600      5.63461         0.000643     -0.000031      0.000150
      0.87452      0.68816      5.06145         0.000261     -0.000142     -0.000418
      0.36875      2.41850      3.27214        -0.000682     -0.000360     -0.000199
      8.39753      2.54909      2.96635        -0.000683      0.000500     -0.000169
      3.50191      0.56278      5.95087         0.000308      0.000663     -0.000699
      6.22127      0.90506      5.47724        -0.000299      0.001183     -0.000014
      5.67177      2.82490      3.51422        -0.000229      0.000886     -0.000144
     10.08464      0.72772      2.14036        -0.000509      0.000012      0.000132
      9.22104     -1.21492      0.43620        -0.000115     -0.000063      0.000535
      2.89163      2.53631      4.06136        -0.001013      0.000252     -0.000372
      1.81093      2.56999      6.76627         0.000462     -0.000073     -0.000299
     10.73827      0.59719      8.26597         0.000171     -0.000267      0.000675
     11.76384     -1.14052      1.21561        -0.000391     -0.000332     -0.000002
      1.13442      2.42559      0.64922        -0.000099     -0.000754     -0.000650
      0.09967      0.69275      7.68740         0.000150     -0.000503     -0.000166
      9.83932      0.62239      6.56872         0.000398      0.000205      0.000119
      2.04201      2.46176      2.34275        -0.000805     -0.000588     -0.000587
     10.09220     -1.18735      2.14730         0.000449      0.000051      0.000018
      1.77345      0.65488      6.76074        -0.000783     -0.000016     -0.000247
      4.81303     -0.22419      0.32286         0.000763      0.001201      0.000724
      7.05930      1.71711      8.63994         0.001932      0.000087      0.000169
      4.57004      1.71515      4.73547         0.000132     -0.000114     -0.001218
      7.30516     -0.17669      4.22095         0.000241     -0.001035      0.000904
 -----------------------------------------------------------------------------------
    total drift:                                0.007260      0.019066     -0.002150
```

Strain 4 reversed is ε₅ = −1.5%, ε₆ = −1.5%.

```
point 1
DAV:  22    -0.425355818844E+03    0.45545E-06   -0.15035E-05 11384   0.343E-02
   1 F= -.42535582E+03 E0= -.42535582E+03  d E =-.145157E-31  mag=    11.9999
  in kB      -9.03027    -9.21350    -7.07296    11.81728    -1.14279    16.94748
  largest force 307.4 meV/Å
point 2
DAV:  13    -0.425393999537E+03   -0.14914E-05   -0.78605E-06  7832   0.223E-02
   1 F= -.42539400E+03 E0= -.42539400E+03  d E =-.149639E-13  mag=    12.0000
  in kB      -8.39597    -8.85005    -7.21648     4.21719     0.08656     3.79800
  largest force 39.1 meV/Å
point 3
DAV:  11    -0.425394892163E+03   -0.37572E-06   -0.22907E-06  6032   0.174E-02
   1 F= -.42539489E+03 E0= -.42539489E+03  d E =-.613937E-68  mag=    12.0000
  in kB      -9.06453    -8.90349    -8.12805     4.22082    -0.30279     4.65922
  largest force 12.0 meV/Å
point 4
DAV:   8    -0.425395017774E+03    0.16929E-05   -0.27868E-06  5840   0.215E-02
   1 F= -.42539502E+03 E0= -.42539502E+03  d E =-.163540E-58  mag=    12.0000
  in kB      -8.95642    -8.89567    -7.94738     4.31426    -0.33459     4.59034
  largest force 13.4 meV/Å
point 5
DAV:  14    -0.425394975437E+03   -0.21035E-07   -0.43713E-07  5112   0.916E-03
   1 F= -.42539498E+03 E0= -.42539498E+03  d E =-.860898E-50  mag=    12.0000
  in kB      -9.12185    -8.98628    -8.08301     4.28356    -0.34063     4.88453
  largest force 9.5 meV/Å
point 6
DAV:  14    -0.425395001893E+03   -0.26797E-07   -0.33550E-07  5088   0.731E-03
   1 F= -.42539500E+03 E0= -.42539500E+03  d E =-.191920E-47  mag=    12.0000
  in kB      -9.04206    -8.94606    -8.03245     4.27853    -0.31175     4.66507
  largest force 5.6 meV/Å
point 7
DAV:  14    -0.425395023405E+03   -0.61045E-07   -0.45746E-07  5040   0.944E-03
   1 F= -.42539502E+03 E0= -.42539502E+03  d E =-.174897E-46  mag=    12.0000
  in kB      -8.94564    -8.91136    -7.92415     4.24872    -0.32685     4.62821
  largest force 5.9 meV/Å
point 8
DAV:  14    -0.425395012924E+03   -0.57567E-07   -0.49589E-07  5032   0.946E-03
   1 F= -.42539501E+03 E0= -.42539501E+03  d E =-.149902E-45  mag=    12.0000
  in kB      -8.99433    -8.92964    -7.95644     4.28149    -0.33768     4.72410
  largest force 6.6 meV/Å
point 9
DAV:  14    -0.425395015157E+03   -0.40345E-07   -0.47576E-07  4992   0.906E-03
   1 F= -.42539502E+03 E0= -.42539502E+03  d E =-.531615E-45  mag=    12.0000
  in kB      -9.03275    -8.94220    -8.00757     4.29437    -0.32561     4.68015
  largest force 7.3 meV/Å
point 10
DAV:  14    -0.425395027198E+03   -0.29977E-07   -0.23471E-07  4896   0.677E-03
   1 F= -.42539503E+03 E0= -.42539503E+03  d E =-.492617E-45  mag=    12.0000
  in kB      -8.93839    -8.90988    -7.91374     4.23520    -0.32982     4.61325
  largest force 5.0 meV/Å
point 11
DAV:  14    -0.425395027297E+03   -0.18917E-08   -0.21226E-08  4602   0.182E-03
   1 F= -.42539503E+03 E0= -.42539503E+03  d E =-.865973E-45  mag=    12.0000
  in kB      -8.93933    -8.91263    -7.91663     4.23621    -0.33019     4.61379
  largest force 3.1 meV/Å
```

The last point's cell, positions and forces are:

```
  volume of cell :      419.85
      direct lattice vectors                 reciprocal lattice vectors
    -0.028772100  3.836279200 -0.000000000     0.042334649  0.260986754  0.003026464
    -0.659264200  0.004447600  8.838351500     0.000815066  0.000006113  0.113204065
    12.404284500 -2.011064000 -0.089201900     0.080758822  0.000605691  0.006023601

 POSITION                                       TOTAL-FORCE (eV/Angst)
 -----------------------------------------------------------------------------------
     12.06060     -0.42030      4.34292         0.000128     -0.000120      0.000049
     -0.01149      1.57966      0.00580        -0.000149      0.000169     -0.000053
      8.00667      0.46666      7.21411         0.000181     -0.000352     -0.000106
      3.69923      2.45279      1.54308         0.000277     -0.001061     -0.000466
      6.42335      2.57128      0.89511        -0.000375      0.000738      0.000652
      5.28002      0.65115      7.78248        -0.000576      0.000400      0.000828
      8.89698      0.55871      4.67677        -0.000651      0.000984     -0.000084
      9.73104     -1.43307      6.39440        -0.000047      0.001666     -0.000307
      2.52128      0.63918      8.50306        -0.000020     -0.001148      0.000274
      2.00685      0.56231      2.37346        -0.000095     -0.000280     -0.000138
     10.95059     -1.28607      3.67862        -0.000435      0.001244     -0.000286
     11.41785      0.44481      5.47023         0.000473      0.000755      0.000015
      0.76646      0.72104      5.09329         0.000244      0.000569      0.000032
      0.29825      2.44821      3.29976        -0.000030      0.000565     -0.000209
      8.31554      2.41668      2.79130         0.000152      0.000355     -0.000652
      3.37785      0.57099      5.96523        -0.000546     -0.001224     -0.000243
      6.11827      0.68725      5.32200        -0.000245     -0.000340      0.000890
      5.58617      2.59803      3.36434        -0.000413     -0.001160      0.000467
     10.03797      0.59136      1.96716        -0.000016      0.001067     -0.000325
      9.22932     -1.34361      0.25328         0.000584     -0.000122     -0.000491
      2.82772      2.53782      4.08283         0.000708     -0.000815     -0.000088
      1.65895      2.58735      6.79983        -0.000070     -0.000174     -0.000317
     10.62451      0.44474      8.09599        -0.000140      0.000310     -0.000349
     11.75277     -1.28879      1.05014         0.000524      0.000435     -0.000113
      1.09466      2.45310      0.66545         0.001227     -0.000135     -0.000176
     -0.02227      0.71522      7.72325        -0.000152      0.000027     -0.000068
      9.73785      0.48556      6.39705        -0.000543      0.000535     -0.000184
      1.97411      2.48094      2.36686         0.000364      0.000355      0.000025
     10.07217     -1.32345      1.97413         0.000079      0.000098     -0.000683
      1.65525      0.67269      6.79167         0.000015      0.000210      0.000711
      4.81683     -0.34044      0.24418        -0.000999     -0.002208      0.001929
      6.90482      1.55508      8.46862         0.001015     -0.001395     -0.000668
      4.47689      1.59932      4.66809         0.000330      0.000023      0.000349
      7.24424     -0.34470      4.05189        -0.000799      0.000028     -0.000216
 -----------------------------------------------------------------------------------
    total drift:                               -0.001752      0.008971     -0.027689
```

### From the stresses to their changes

With a finite basis, VASP's normal stresses carry an offset, which its energies don't, and which falls as one over the volume. It can be read from any strain that changes the volume, provided that both its cells settled and stayed in the same state. Between the two signs, Simpson's rule gives the work per volume as (σ₊ + 4σ₀ + σ₋)·ε/3, and the excess of that over the rise in energy per volume, divided by the change in relative volume, is the offset.

| strain | work (MPa) | rise in energy (MPa) | change in relative volume | offset (GPa) |
| --- | --- | --- | --- | --- |
| 1 | 16.69 | 0.47 | 0.020 | 0.811 |
| 2 | 15.92 | -0.47 | 0.020 | 0.820 |
| 3 | 16.62 | 0.18 | 0.020 | 0.822 |

Their median, 0.820 GPa, times the unstrained volume over the cell's own, is taken off every normal stress from here on. The values span 0.011 GPa. That leaves the unstrained cell with a stress of 0.015 0.007 0.025 0.000 0.041 0.000 GPa.

Strain 1. Less the offset, the relaxed stress is 1.245 0.292 0.452 0.000 -0.018 0.000 GPa, and the opposite strain's -1.217 -0.304 -0.430 0.000 0.061 0.000. Half their difference is 1.231 0.298 0.441 0.000 -0.040 0.000 GPa. From the first points, with the atoms clamped, it is 2.812 0.805 1.172 0.000 -0.111 0.000 GPa. The atoms relaxed away from where the strain put them. Taking half the difference between the two signs, the root mean square and the largest shift of each element are, in mÅ: Be 4.1 and 4.2; F 20.7 and 30.5; Cr 7.5 and 9.2; Pt 10.4 and 13.3.

Strain 2. Less the offset, the relaxed stress is 0.304 1.778 0.254 0.000 -0.038 0.000 GPa, and the opposite strain's -0.267 -1.945 -0.197 0.000 0.105 0.000. Half their difference is 0.286 1.862 0.226 0.000 -0.072 0.000 GPa. From the first points, with the atoms clamped, it is 0.801 2.258 0.601 0.000 -0.099 0.000 GPa. The atoms relaxed away from where the strain put them. Taking half the difference between the two signs, the root mean square and the largest shift of each element are, in mÅ: Be 1.2 and 1.7; F 9.0 and 13.7; Cr 4.1 and 4.2; Pt 4.9 and 5.6.

Strain 3. Less the offset, the relaxed stress is 0.436 0.225 0.785 0.361 0.037 -0.037 GPa, and the opposite strain's -0.435 -0.243 -0.795 -0.376 0.001 0.031. Half their difference is 0.435 0.234 0.790 0.369 0.018 -0.034 GPa. From the first points, with the atoms clamped, it is 1.167 0.599 1.943 0.914 0.039 -0.141 GPa. The atoms relaxed away from where the strain put them. Taking half the difference between the two signs, the root mean square and the largest shift of each element are, in mÅ: Be 8.3 and 9.5; F 21.5 and 33.5; Cr 9.1 and 14.2; Pt 14.1 and 17.7.

Strain 4. Less the offset, the relaxed stress is -0.048 -0.135 0.028 -0.033 0.502 0.425 GPa, and the opposite strain's 0.074 0.072 -0.028 0.033 -0.461 -0.424. Half their difference is -0.061 -0.103 0.028 -0.033 0.482 0.424 GPa. From the first points, with the atoms clamped, it is -0.163 -0.141 0.063 -0.141 1.742 1.180 GPa. The atoms relaxed away from where the strain put them. Taking half the difference between the two signs, the root mean square and the largest shift of each element are, in mÅ: Be 19.2 and 25.7; F 40.5 and 79.1; Cr 27.4 and 36.7; Pt 34.5 and 43.9.

### Checks

The energies give a second estimate of each strain's stiffness, ε·Cε/|ε|², which owes nothing to the stresses. It can be much noisier, since the number of plane waves changes in steps with the cell, and so is only a check against gross errors. The sag is the work done on a cell, by the trapezoid rule, less its rise in energy, as a mean over the two signs. It is near zero if the response is linear, and large if the atoms or electrons fell into another state.

| strain | stiffness from the stresses (GPa) | from the energies (GPa) | mean sag (meV/atom) | largest shift of an atom (mÅ) | largest stress that the fit misses (GPa) |
| --- | --- | --- | --- | --- | --- |
| 1 | 123.1 | 120.1 | 0.012 | 31.2 | 0.006 |
| 2 | 186.2 | 187.0 | -0.003 | 14.7 | 0.006 |
| 3 | 41.3 | 42.6 | -0.016 | 33.7 | 0.004 |
| 4 | 30.2 | 30.1 | 0.003 | 80.3 | 0.001 |

To test the k-mesh, strain 1's relaxed cells were calculated again on a 7×3×2 mesh, without relaxing further. Less the offset, the stress came out, in GPa, as:

```
strain 1          1.2439 0.2914 0.4515 0.0000 -0.0189 0.0000
strain 1 reversed -1.2189 -0.3052 -0.4305 0.0000 0.0613 0.0000
```

Divided by the strain's smallest component, 1%, the change in half their difference moves a constant by at most 0.06 GPa.

To test the strain's size, strain 4 was repeated at half of it.

For ε₅ = 0.75%, ε₆ = 0.75%, the points were:

```
point 1
DAV:  24    -0.425396543854E+03   -0.57661E-06   -0.28265E-06  6440   0.204E-02
   1 F= -.42539654E+03 E0= -.42539654E+03  d E =-.377078E-12  mag=    12.0001
  in kB      -7.23530    -7.36896    -8.50806    -5.89782     0.77225    -9.11847
  largest force 139.6 meV/Å
point 2
DAV:  11    -0.425406619260E+03   -0.82346E-06   -0.20384E-06  6232   0.164E-02
   1 F= -.42540662E+03 E0= -.42540662E+03  d E =-.204468E-53  mag=    12.0000
  in kB      -8.47991    -7.77761    -8.97088    -2.04479     0.31103    -2.38617
  largest force 17.6 meV/Å
point 3
DAV:   9    -0.425406837909E+03    0.45962E-07   -0.14832E-05 10872   0.236E-02
   1 F= -.42540684E+03 E0= -.42540684E+03  d E =-.712271E-47  mag=    12.0000
  in kB      -7.89434    -7.63206    -8.40043    -2.04475     0.11303    -2.75831
  largest force 14.6 meV/Å
point 4
DAV:   8    -0.425406912165E+03    0.76219E-06   -0.21762E-06  5808   0.196E-02
   1 F= -.42540691E+03 E0= -.42540691E+03  d E =-.125504E-45  mag=    12.0000
  in kB      -8.06034    -7.64059    -8.50937    -2.04139     0.15748    -2.63535
  largest force 16.5 meV/Å
point 5
DAV:  14    -0.425406889703E+03   -0.30705E-07   -0.25569E-07  5136   0.667E-03
   1 F= -.42540689E+03 E0= -.42540689E+03  d E =-.864413E-46  mag=    12.0000
  in kB      -8.02654    -7.63556    -8.49007    -2.13255     0.14222    -2.74665
  largest force 6.3 meV/Å
point 6
DAV:  14    -0.425406903764E+03   -0.23305E-07   -0.18387E-07  5088   0.594E-03
   1 F= -.42540690E+03 E0= -.42540690E+03  d E =-.796215E-46  mag=    12.0000
  in kB      -8.00354    -7.62414    -8.46491    -2.06176     0.15849    -2.71935
  largest force 3.3 meV/Å
point 7
DAV:  14    -0.425406912720E+03   -0.87894E-08   -0.20327E-07  5016   0.599E-03
   1 F= -.42540691E+03 E0= -.42540691E+03  d E =-.114243E-45  mag=    12.0000
  in kB      -8.07390    -7.63027    -8.52437    -2.10286     0.15200    -2.62422
  largest force 6.8 meV/Å
point 8
DAV:  14    -0.425406911271E+03   -0.18568E-07   -0.17851E-07  4896   0.567E-03
   1 F= -.42540691E+03 E0= -.42540691E+03  d E =-.117676E-45  mag=    12.0000
  in kB      -8.05289    -7.62992    -8.50669    -2.08455     0.15455    -2.68370
  largest force 4.6 meV/Å
point 9
DAV:  14    -0.425406909288E+03   -0.11511E-07   -0.25949E-07  4824   0.678E-03
   1 F= -.42540691E+03 E0= -.42540691E+03  d E =-.157204E-45  mag=    12.0000
  in kB      -8.03610    -7.62400    -8.48999    -2.06006     0.15672    -2.67620
  largest force 5.8 meV/Å
point 10
DAV:  14    -0.425406909371E+03   -0.22483E-08   -0.30928E-08  4602   0.228E-03
   1 F= -.42540691E+03 E0= -.42540691E+03  d E =-.156181E-45  mag=    12.0000
  in kB      -8.03776    -7.62466    -8.49042    -2.06017     0.15721    -2.67594
  largest force 2.9 meV/Å
```

For ε₅ = −0.75%, ε₆ = −0.75%, the points were:

```
point 1
DAV:  22    -0.425397734781E+03    0.13960E-05   -0.12189E-05 10552   0.323E-02
   1 F= -.42539773E+03 E0= -.42539773E+03  d E =-.429909E-17  mag=    11.9999
  in kB      -8.88671    -8.78148    -7.86944     5.88897    -0.63596     8.27673
  largest force 149.5 meV/Å
point 2
DAV:  11    -0.425407335999E+03   -0.15943E-05   -0.32134E-06  6920   0.176E-02
   1 F= -.42540734E+03 E0= -.42540734E+03  d E =-.186879E-68  mag=    12.0000
  in kB      -8.56069    -8.78237    -8.05850     2.15247    -0.06588     1.82222
  largest force 13.4 meV/Å
point 3
DAV:  10    -0.425407312082E+03   -0.68054E-06   -0.43343E-06  7152   0.178E-02
   1 F= -.42540731E+03 E0= -.42540731E+03  d E =-.684479E-55  mag=    12.0000
  in kB      -8.95145    -8.74410    -8.51756     2.16852    -0.12030     2.52279
  largest force 8.1 meV/Å
point 4
DAV:   8    -0.425407478874E+03    0.15752E-05   -0.49279E-06  6688   0.254E-02
   1 F= -.42540748E+03 E0= -.42540748E+03  d E =-.373901E-51  mag=    12.0000
  in kB      -8.74339    -8.69179    -8.31698     2.19116    -0.15467     2.27421
  largest force 8.1 meV/Å
point 5
DAV:  14    -0.425407420947E+03   -0.62719E-08   -0.24491E-07  5136   0.704E-03
   1 F= -.42540742E+03 E0= -.42540742E+03  d E =-.359343E-45  mag=    12.0000
  in kB      -8.83974    -8.72816    -8.40193     2.19392    -0.14497     2.41973
  largest force 6.8 meV/Å
point 6
DAV:  14    -0.425407456790E+03   -0.20766E-07   -0.19878E-07  5088   0.600E-03
   1 F= -.42540746E+03 E0= -.42540746E+03  d E =-.454021E-45  mag=    12.0000
  in kB      -8.79546    -8.71781    -8.36293     2.16910    -0.14761     2.32379
  largest force 3.9 meV/Å
point 7
DAV:  14    -0.425407472216E+03   -0.58833E-07   -0.42299E-07  5064   0.904E-03
   1 F= -.42540747E+03 E0= -.42540747E+03  d E =-.356433E-45  mag=    12.0000
  in kB      -8.73406    -8.69959    -8.30318     2.16725    -0.14964     2.21493
  largest force 4.7 meV/Å
point 8
DAV:  14    -0.425407471587E+03   -0.31177E-07   -0.36548E-07  4968   0.854E-03
   1 F= -.42540747E+03 E0= -.42540747E+03  d E =-.358991E-45  mag=    12.0000
  in kB      -8.76550    -8.71340    -8.33095     2.17157    -0.14822     2.26503
  largest force 7.0 meV/Å
point 9
DAV:  14    -0.425407479165E+03   -0.20293E-07   -0.26486E-07  4800   0.689E-03
   1 F= -.42540748E+03 E0= -.42540748E+03  d E =-.481154E-45  mag=    12.0000
  in kB      -8.75358    -8.70927    -8.31766     2.15524    -0.14975     2.21134
  largest force 7.0 meV/Å
point 10
DAV:  14    -0.425407478124E+03   -0.28194E-07   -0.23826E-07  4632   0.655E-03
   1 F= -.42540748E+03 E0= -.42540748E+03  d E =-.254087E-45  mag=    12.0000
  in kB      -8.72140    -8.69758    -8.29409     2.18559    -0.14835     2.18841
  largest force 6.5 meV/Å
point 11
DAV:  14    -0.425407485258E+03   -0.22046E-07   -0.16638E-07  4602   0.558E-03
   1 F= -.42540749E+03 E0= -.42540749E+03  d E =-.313630E-45  mag=    12.0000
  in kB      -8.73367    -8.70653    -8.29911     2.13973    -0.15206     2.20489
  largest force 3.9 meV/Å
point 12
DAV:  14    -0.425407485329E+03   -0.21391E-08   -0.21468E-08  4596   0.196E-03
   1 F= -.42540749E+03 E0= -.42540749E+03  d E =-.315178E-45  mag=    12.0000
  in kB      -8.73415    -8.70716    -8.30003     2.14020    -0.15232     2.20471
  largest force 2.7 meV/Å
```

Less the offset, the relaxed stress is -0.016 -0.057 0.029 -0.016 0.268 0.206 GPa, and the opposite strain's 0.054 0.051 0.010 0.015 -0.220 -0.214. Half their difference is -0.035 -0.054 0.010 -0.015 0.244 0.210 GPa. Doubled, that is -0.070 -0.108 0.019 -0.031 0.488 0.420 GPa, against the whole strain's -0.061 -0.103 0.028 -0.033 0.482 0.424. The difference has a part of 0.0075 GPa that is common to the three normal stresses, and at most 0.0062 GPa besides. The first is read as noise in the pressure, which any strain would have, and over a normal strain of 1% it is 0.75 GPa in a constant. The second holds noise as well as any curvature, and over the whole strain's smallest component, 1.5%, it is 0.41 GPa.

### The tensor

A least-squares fit of a tensor with the crystal's symmetry to all these stresses has 7 to spare. It leaves at most 0.62 GPa unexplained in a constant, and a standard deviation of 0.43 GPa. With the atoms relaxed it is, in GPa:

```
   123.1     29.2     43.8      0.0     -4.1      0.0
    29.2    186.2     23.0      0.0     -7.0      0.0
    43.8     23.0     79.0      0.0      1.9      0.0
     0.0      0.0      0.0     24.6      0.0     -2.2
    -4.1     -7.0      1.9      0.0     32.1      0.0
     0.0      0.0      0.0     -2.2      0.0     28.3
```

With the atoms clamped it is:

```
   281.2     80.3    116.9      0.0    -10.9      0.0
    80.3    225.8     60.0      0.0     -9.6      0.0
   116.9     60.0    194.3      0.0      4.1      0.0
     0.0      0.0      0.0     60.9      0.0     -9.4
   -10.9     -9.6      4.1      0.0    116.1      0.0
     0.0      0.0      0.0     -9.4      0.0     78.7
```

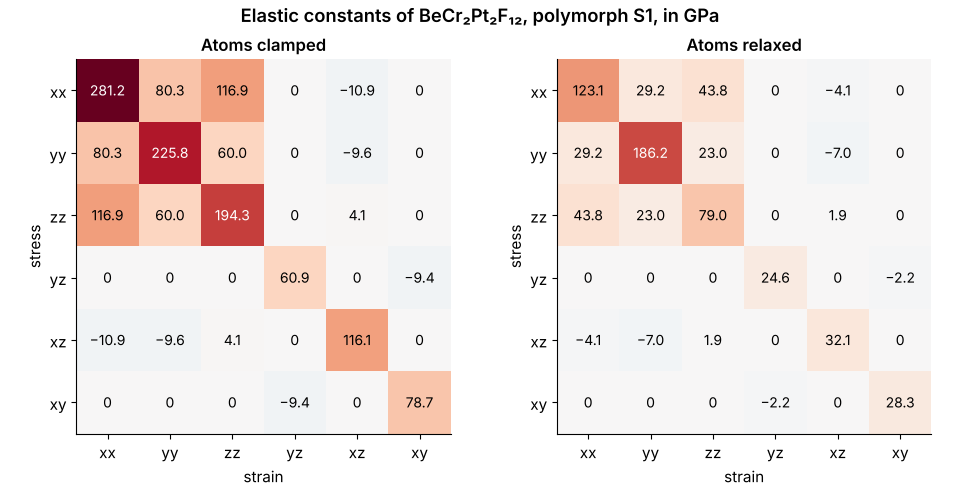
The elastic constants of polymorph S1 in GPa, with the atoms carried along by the strain (left) and after they relax (right). The atoms' own relaxation lowers the six diagonal constants by 18 to 72%.

The error bar of a constant is taken as the root of the summed squares of the fit's scatter, the change with the mesh and the change with the size of the strain, which is √(0.43² + 0.06² + 0.41²) = 0.60 GPa. A constant with an index of 1, 2 or 3 also has the noise in the pressure, which makes √(0.60² + 0.75²) = 0.97 GPa. It covers those alone, as far as the runs here test them. It leaves out the cutoff, the Fourier grids, the limit on forces, the stress left in the unstrained cell, the functional's error and the effect of temperature.

A crystal is mechanically stable if every strain costs energy, which needs all six eigenvalues to be positive in Kelvin's form, where each shear's row and column is multiplied by √2. They are 47.1, 49.6, 58.7, 65.7, 127.2 and 210.0 GPa. It is mechanically stable, since the tensor's least eigenvalue is 47.1 GPa, for a strain in the proportions ε₄ = 1, ε₆ = 0.47. This tests uniform strains only. The atoms relax within each strained cell's own size and symmetry, so an unstable vibration need not show.

### A polycrystal's moduli

The compliance is the tensor's inverse. In 1/TPa it is:

```
   10.35    -0.89    -5.51     0.00     1.43     0.00
   -0.89     5.70    -1.19     0.00     1.19     0.00
   -5.51    -1.19    16.11     0.00    -1.88     0.00
    0.00     0.00     0.00    40.99     0.00     3.22
    1.43     1.19    -1.88     0.00    31.68     0.00
    0.00     0.00     0.00     3.22     0.00    35.60
```

Voigt's bound gives every grain the same strain. With A = C₁₁ + C₂₂ + C₃₃ = 388.2, B = C₁₂ + C₁₃ + C₂₃ = 96.0 and D = C₄₄ + C₅₅ + C₆₆ = 85.0 GPa, the bulk modulus is (A + 2B)/9 = 64.5 GPa and the shear modulus (A − B + 3D)/15 = 36.5 GPa. Reuss's bound gives every grain the same stress. The same sums of the compliance are A′ = 32.16, B′ = -7.60 and D′ = 108.26 per TPa, so the bulk modulus is 1/(A′ + 2B′) = 58.9 GPa and the shear modulus 15/(4A′ − 4B′ + 3D′) = 31.0 GPa.

Hill's means of the two bounds are K = 61.7 GPa and G = 33.7 GPa. Young's modulus is then 9KG/(3K + G) = 85.6 GPa, and Poisson's ratio (3K − 2G)/(6K + 2G) = 0.269. The universal index of anisotropy comes from the ratios of the bounds, as 5 × 36.480/31.004 + 64.465/58.942 − 6 = 0.98, where an isotropic solid has 0.

Pugh's ratio K/G is 1.83. The larger it is, the more easily the crystal shears for its resistance to compression.

### How it depends on direction

Written with four indices, C_ijkl is the entry of Voigt's matrix, and S_ijkl is that of the compliance above, halved for each of its two pairs of indices that is a shear. Along a unit vector n, Young's modulus is 1/(S_ijkl n_i n_j n_k n_l), and the linear compressibility, by which a pressure shortens that direction, is S_ijkk n_i n_j. The shear modulus and Poisson's ratio also depend on a second direction at right angles, so the table has their ranges. The squares of the three sound speeds are the eigenvalues of C_ijkl n_j n_l over the density. The directions are those of the conventional cell.

| direction | Young's modulus (GPa) | linear compressibility (1/TPa) | shear modulus (GPa) | Poisson's ratio | sound speeds (km/s) |
| --- | --- | --- | --- | --- | --- |
| [1 0 0] | 96.6 | 3.94 | 28.1 to 31.6 | 0.09 to 0.53 | 2.21, 2.35, 4.62 |
| [0 1 0] | 175.3 | 3.62 | 23.5 to 29.3 | 0.07 to 0.29 | 2.02, 2.25, 5.67 |
| [0 0 1] | 61.3 | 9.33 | 24.7 to 32.4 | 0.08 to 0.35 | 2.07, 2.38, 3.69 |
| [1 1 0] | 93.9 | 3.94 | 29.4 to 31.4 | 0.12 to 0.51 | 2.29, 2.37, 4.59 |
| [1 0 1] | 90.1 | 4.83 | 26.1 to 32.4 | 0.05 to 0.52 | 2.14, 2.39, 4.47 |
| [1 0 −1] | 102.6 | 4.30 | 26.9 to 29.3 | 0.13 to 0.43 | 2.19, 2.25, 4.63 |
| [0 1 1] | 59.7 | 8.43 | 29.1 to 34.0 | 0.19 to 0.31 | 2.32, 2.66, 3.74 |
| [1 1 1] | 87.6 | 4.80 | 27.3 to 32.3 | 0.08 to 0.50 | 2.24, 2.39, 4.45 |
| [1 1 −1] | 100.2 | 4.29 | 26.8 to 30.4 | 0.16 to 0.41 | 2.18, 2.34, 4.61 |

Over all directions, given as Cartesian unit vectors, Young's modulus runs from 59.7 GPa along (-0.07, -0.41, 0.91) to 175.3 GPa along (0.00, 1.00, 0.00), and the linear compressibility runs from 3.62 per TPa along (0.00, 1.00, 0.00) to 9.43 per TPa along (0.07, 0.00, 1.00). The shear modulus runs from 23.5 to 56.2 GPa, and Poisson's ratio from 0.04 to 0.54.

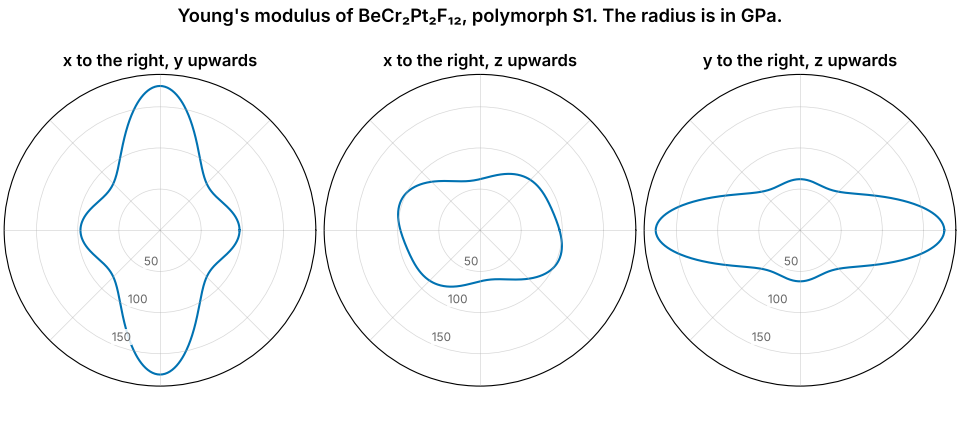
Young's modulus of polymorph S1 along each direction in the three Cartesian planes. An isotropic solid would give three equal circles. Over all directions, in these planes or not, it runs from 59.7 to 175.3 GPa.

### Sound and the Debye temperature

With the standard atomic masses, the cell's 1462.31 u in 419.89 Å³ make a density ρ of 5.783 g/cm³. In a polycrystal the longitudinal speed is √((K + 4G/3)/ρ) = 4.295 km/s and the transverse √(G/ρ) = 2.416 km/s. With these as v_l and v_t, Debye's mean speed is v = [(2/v_t³ + 1/v_l³)/3]^(−1/3) = 2.688 km/s. Averaging the single crystal's own 1/v³ over directions gives 2.621 km/s instead. With 34 atoms in the cell, Debye's wave number is k_D = (6π² N/V)^(1/3) = 1.6863 per Å, and the Debye temperature is ħ k_D v/k_B = 346 K. It governs the lattice's heat capacity at low temperatures, and ignores the optical branches.

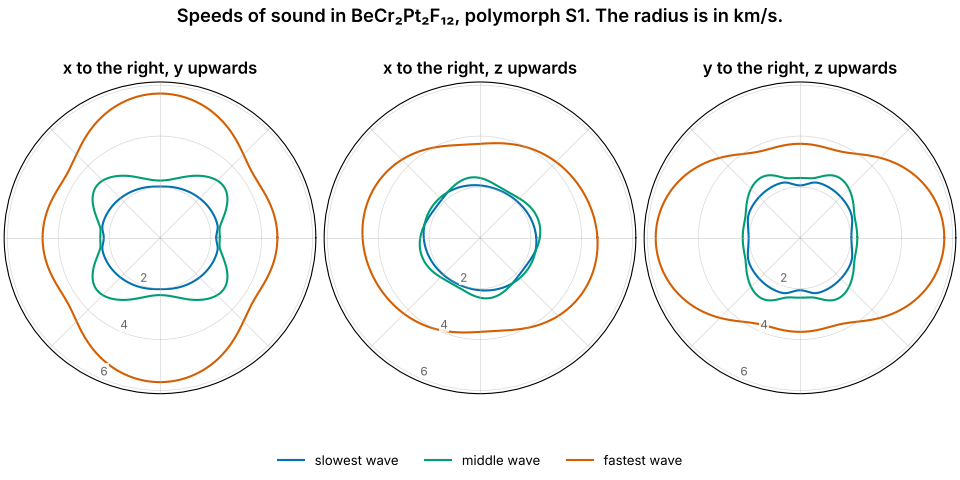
The phase speeds of the three sound waves of polymorph S1 along each direction in the three Cartesian planes. In these planes the slowest falls to 2.02 km/s, and the fastest reaches 5.67 km/s.

For error bars, the working above was repeated on 1,000 tensors. In each, every independent constant was shifted by a Gaussian draw with a standard deviation of 0.60 GPa. The noise in the pressure, 0.75 GPa, was drawn once for all the constants whose indices are both at most 3, and separately for each that has one such index. Half the range that holds the middle 68% of the results gives K = 61.7 ± 0.8 GPa, G = 33.7 ± 0.3 GPa, a Young's modulus of 85.6 ± 0.6 GPa, a Poisson's ratio of 0.269 ± 0.003, a longitudinal speed of 4.30 ± 0.02 km/s, a transverse speed of 2.42 ± 0.01 km/s and a Debye temperature of 346 ± 1 K. These leave out the uncertainty of Hill's mean itself, which the bounds put within ±2.8 GPa for K and ±2.7 GPa for G.

### Films

A film that is held to a substrate has an equal strain e in its plane and no stress on its faces. Its energy per volume is M e², where M is the plane's biaxial modulus, and its strain along the normal is proportional to e. The tensor gives these for the low-index planes:

| plane | biaxial modulus (GPa) | normal strain over e | energy at a misfit of 2% (meV/atom) |
| --- | --- | --- | --- |
| (1 0 0) | 134.3 | -0.59 | 4.1 |
| (0 1 0) | 137.5 | -0.28 | 4.2 |
| (0 0 1) | 153.1 | -0.85 | 4.7 |
| (1 1 0) | 132.1 | -0.34 | 4.1 |
| (1 0 1) | 167.3 | -0.70 | 5.2 |
| (1 0 −1) | 141.9 | -0.85 | 4.4 |
| (0 1 1) | 122.3 | -0.58 | 3.8 |
| (1 1 1) | 118.3 | -0.63 | 3.6 |
| (1 1 −1) | 121.6 | -0.57 | 3.7 |

### How far to trust it

These are the constants of a perfect crystal at 0 K without vibrations. Warming usually softens a crystal, and pores soften a polycrystal much more. No error bar here covers the functional's own error. The cell has no centre of inversion, so a strain may polarise it. These constants are at zero electric field, and the sound speeds leave out the stiffening that such a polarisation would bring.

## Compression and biaxial strain of BeCr2Pt2F12, polymorph S1

The elastic constants hold for small strains. These calculations go further, to see how the crystal stiffens under pressure, which of its bonds give way, and what it would cost to hold it to a substrate. They also follow its gap.

The runs' final points are from VASP's build patched-r9.

### The set-up

The settings and the unstrained structure are those of the elastic constants: VASP with plane waves up to 600 eV and r²SCAN+rVV10 with a Hubbard U of 2.5 eV on Cr's d shell (fitted to HSE06's moment in polymorph S10), in a cell of 34 atoms with a 5×2×2 k-mesh. There is no spin–orbit coupling. The spins are in the lowest collinear order that fits this cell. A larger cell may hold a lower one. Normal stresses first have the finite basis's offset taken off, which the strained cells put at 0.820 GPa, with tension positive, times the unstrained volume over the cell's own. The unstrained cell keeps a stress of 0.015 0.007 0.025 0.000 0.041 0.000 GPa, with tension positive and in the order xx, yy, zz, yz, xz, xy. All pressures, stresses and energies here are counted from the unstrained cell's. A gap is the least over the k-mesh and the two k-points at which an earlier k-mesh had its band edges, so an edge that moved elsewhere, or to another k-point that was equivalent before the strain, would be missed. That earlier run had no U, so the true gap may be smaller even at rest. The k-points are in the calculated cell's reciprocal vectors. A relaxation starts from a guess in the open learned potential PET-OMat, as far as that stays near the start, and DFT takes it to forces under 10 meV/Å, or 20 after eight points. One that doesn't get there may end by repeating its best geometry. For each point the listings have VASP's last cycle, its energy in eV and its stress, and then the largest force. The stress is in kbar, in the order xx, yy, zz, xy, yz, zx, and is positive in compression, so a tenth of the mean of the first three is a pressure in GPa. The unstrained cell's last point was:

```
DAV:  14    -0.425412038505E+03   -0.20227E-08   -0.24891E-08  4860   0.192E-03
   1 F= -.42541204E+03 E0= -.42541204E+03  d E =-.475872E-46  mag=    12.0000
  in kB      -8.34793    -8.26230    -8.44906    -0.00000    -0.00000    -0.40990
```

The levels, in eV, are:

```
on the mesh  k = 0.4000 0.5000 0.5000  spin 1  highest filled 2.0542  lowest empty 4.3678
on the mesh  k = 0.0000 0.0000 0.5000  spin 1  highest filled 1.8841  lowest empty 3.9411
at an edge   k = 0.5000 0.3333 0.0000  spin 1  highest filled 2.0704  lowest empty 4.4396
at an edge   k = 0.0000 0.0000 0.5000  spin 1  highest filled 1.8841  lowest empty 3.9411
at an edge   k = 0.5000 0.3333 0.0000  spin 2  highest filled 2.0678  lowest empty 4.5720
at an edge   k = 0.0000 0.0000 0.5000  spin 2  highest filled 1.8620  lowest empty 4.1604
```

The gap is 3.9411 − 2.0704 = 1.8707 eV.

### Under pressure

At each pressure the cell and the atoms relax to the least enthalpy, E + PV. The cell keeps its atoms and whatever symmetry it has, so a transition that needs a larger or less symmetric one would not show. Space groups are those found within 0.01 Å.

At a target of 2.00 GPa the points were:

```
point 1
DAV:  24    -0.425341320746E+03    0.12064E-05   -0.14108E-06  6064   0.186E-02
   1 F= -.42534132E+03 E0= -.42534132E+03  d E =-.786864E-87  mag=    12.0000
  in kB       9.05362     8.95803     9.06786    -0.00000     0.00000    -0.70581
  largest force 17.7 meV/Å
point 2
DAV:  12    -0.425338923700E+03    0.10035E-05   -0.39843E-06  6568   0.213E-02
   1 F= -.42533892E+03 E0= -.42533892E+03  d E =-.199005E-87  mag=    12.0000
  in kB      11.10112    11.22644    11.15215     0.00000     0.00000    -0.43657
  largest force 10.7 meV/Å
point 3
DAV:  14    -0.425337064976E+03   -0.59299E-08   -0.88368E-08  5160   0.416E-03
   1 F= -.42533706E+03 E0= -.42533706E+03  d E =-.123031E-67  mag=    12.0000
  in kB      11.56684    11.77510    11.51364     0.00000     0.00000    -0.39443
  largest force 9.3 meV/Å
point 4
DAV:  10    -0.425336392585E+03   -0.37959E-06   -0.20575E-06  5456   0.190E-02
   1 F= -.42533639E+03 E0= -.42533639E+03  d E =-.337198E-65  mag=    12.0000
  in kB      11.62068    11.67322    11.45069     0.00000     0.00000    -0.44320
  largest force 6.7 meV/Å
```

The last point's cell, positions and forces are:

```
  volume of cell :      407.07
      direct lattice vectors                 reciprocal lattice vectors
     0.000000008  3.811058337  0.000000001     0.040658591  0.262394304  0.002746666
    -0.586760241  0.000000000  8.685747584    -0.000055825 -0.000000000  0.115127366
    12.297121308 -1.905529193  0.005962806     0.081317181 -0.000000000  0.005493331

 POSITION                                       TOTAL-FORCE (eV/Angst)
 -----------------------------------------------------------------------------------
     -0.29338      1.54756      4.34287        -0.000000     -0.000623     -0.000000
      0.00000      1.55092      0.00000        -0.000000     -0.001222     -0.000000
      7.98033      0.50978      7.14376         0.002844     -0.002555     -0.002761
      3.73003      2.41531      1.54795        -0.002844     -0.002555      0.002761
      6.43923      2.71086      0.97142        -0.001384     -0.006305      0.001695
      5.27113      0.80533      7.72030         0.001384     -0.006305     -0.001695
      8.91130      0.61948      4.64381        -0.001640      0.000452     -0.000708
      9.69319     -1.35616      6.36499         0.002202      0.003054     -0.000852
      2.51418      0.62221      8.39238         0.001845      0.001362     -0.000658
      2.01717      0.54937      2.32672        -0.002202      0.003054      0.000852
     10.87036     -1.22514      3.73860        -0.000478      0.001250     -0.002125
     11.41805      0.51528      5.49117         0.000615      0.002404      0.000449
      0.84000      0.68038      4.95311         0.000478      0.001250      0.002125
      0.29232      2.42081      3.20054        -0.000615      0.002404     -0.000449
      8.27365      2.44650      2.80165         0.002298     -0.002068     -0.001974
      3.43671      0.54097      5.89006        -0.002298     -0.002068      0.001974
      6.15475      0.84405      5.31449        -0.000841     -0.001935      0.000380
      5.55561      2.74958      3.37722         0.000841     -0.001935     -0.000380
      9.98317      0.63385      2.01611         0.000638      0.003299     -0.001142
      9.19618     -1.28332      0.29933        -0.001845      0.001362      0.000658
      2.79906      2.52501      4.04790         0.001640      0.000452      0.000708
      1.72719      2.53938      6.67560        -0.000638      0.003299      0.001142
     10.57927      0.51613      8.08333        -0.000563      0.001977     -0.001672
     11.70905     -1.22875      1.14657        -0.000714      0.001447      0.000079
      1.13109      2.42166      0.60838         0.000563      0.001977      0.001672
      0.00131      0.67678      7.54514         0.000714      0.001447     -0.000079
      9.72294      0.55009      6.37333        -0.000583      0.001777     -0.003832
      1.98742      2.45561      2.31838         0.000583      0.001777      0.003832
     10.01317     -1.26903      2.02781         0.001102      0.001699     -0.004568
      1.69719      0.63650      6.66390        -0.001102      0.001699      0.004568
      4.77563     -0.26365      0.29900        -0.002186     -0.004395      0.000440
      6.93474      1.64188      8.39271         0.002186     -0.004395     -0.000440
      4.48477      1.66880      4.64280        -0.000217     -0.000542      0.001580
      7.22559     -0.23673      4.04891         0.000217     -0.000542     -0.001580
 -----------------------------------------------------------------------------------
    total drift:                               -0.000121      0.006088     -0.000027
```

The levels, in eV, are:

```
on the mesh  k = 0.4000 0.5000 0.5000  spin 1  highest filled 2.3764  lowest empty 4.7496
on the mesh  k = 0.0000 0.0000 0.5000  spin 1  highest filled 2.1962  lowest empty 4.3318
at an edge   k = 0.5000 0.3333 0.0000  spin 1  highest filled 2.3913  lowest empty 4.8220
at an edge   k = 0.0000 0.0000 0.5000  spin 1  highest filled 2.1961  lowest empty 4.3317
at an edge   k = 0.5000 0.3333 0.0000  spin 2  highest filled 2.3890  lowest empty 4.9287
at an edge   k = 0.0000 0.0000 0.5000  spin 2  highest filled 2.1717  lowest empty 4.5233
```

The gap is 4.3317 − 2.3913 = 1.9404 eV.

At a target of 5.00 GPa the points were:

```
point 1
DAV:  24    -0.425038708131E+03    0.69692E-06   -0.20790E-06  6296   0.188E-02
   1 F= -.42503871E+03 E0= -.42503871E+03  d E =-.194733E-29  mag=    12.0000
  in kB      36.03527    35.22898    36.06130    -0.00000     0.00000    -0.98341
  largest force 29.8 meV/Å
point 2
DAV:  14    -0.425013190106E+03   -0.44478E-07   -0.10836E-07  5184   0.380E-03
   1 F= -.42501319E+03 E0= -.42501319E+03  d E =-.163652E-16  mag=    12.0000
  in kB      40.68387    40.89411    40.79143     0.00000     0.00000    -0.48985
  largest force 14.8 meV/Å
point 3
DAV:  14    -0.425007999261E+03   -0.68976E-08   -0.42905E-08  5104   0.263E-03
   1 F= -.42500800E+03 E0= -.42500800E+03  d E =-.266494E-14  mag=    12.0000
  in kB      41.19839    41.25079    41.07969     0.00000     0.00000    -0.42804
  largest force 2.2 meV/Å
```

The last point's cell, positions and forces are:

```
  volume of cell :      391.69
      direct lattice vectors                 reciprocal lattice vectors
     0.000000008  3.781017526  0.000000000     0.041041206  0.264479070  0.002736453
    -0.566964461  0.000000000  8.503307907    -0.000244865 -0.000000000  0.117584966
    12.181186571 -1.890508788  0.025366749     0.082082412 -0.000000000  0.005472907

 POSITION                                       TOTAL-FORCE (eV/Angst)
 -----------------------------------------------------------------------------------
     -0.28348      1.52256      4.25165        -0.000000     -0.000545     -0.000000
      0.00000      1.51581      0.00000        -0.000000     -0.000014     -0.000000
      7.89636      0.47871      6.97957         0.000376     -0.001429     -0.000752
      3.71786      2.36922      1.54911        -0.000376     -0.001429      0.000752
      6.41219      2.74903      0.97024         0.000296      0.001639      0.001473
      5.20204      0.85852      7.55843        -0.000296      0.001639     -0.001473
      8.88426      0.61828      4.51921        -0.000850      0.000151     -0.000672
      9.60819     -1.34932      6.24501        -0.000167     -0.000365      0.000525
      2.46056      0.59860      8.25846        -0.000025      0.000744      0.000531
      2.00603      0.54119      2.28367         0.000167     -0.000365     -0.000525
     10.75002     -1.24200      3.72655        -0.001078      0.000133     -0.000028
     11.36618      0.51224      5.43046         0.000282     -0.000617      0.000206
      0.86420      0.64850      4.80213         0.001078      0.000133      0.000028
      0.24805      2.40275      3.09822        -0.000282     -0.000617     -0.000206
      8.17610      2.40346      2.73835        -0.000651     -0.000414      0.000544
      3.43812      0.51295      5.79033         0.000651     -0.000414     -0.000544
      6.14690      0.93834      5.21230        -0.000468      0.000995      0.000214
      5.46732      2.82885      3.31637         0.000468      0.000995     -0.000214
      9.88327      0.59739      1.98773        -0.000731     -0.000390      0.000513
      9.15367     -1.29190      0.27022         0.000025      0.000744     -0.000531
      2.72996      2.50879      4.00947         0.000850      0.000151      0.000672
      1.73095      2.48790      6.54095         0.000731     -0.000390     -0.000513
     10.46951      0.50313      7.97783        -0.000940     -0.000525     -0.000051
     11.64219     -1.25387      1.17667         0.000667      0.000191      0.000018
      1.14471      2.39363      0.55084         0.000940     -0.000525      0.000051
     -0.02796      0.63664      7.35201        -0.000667      0.000191     -0.000018
      9.65128      0.54231      6.25876        -0.001644      0.000532     -0.000672
      1.96294      2.43281      2.26992         0.001644      0.000532      0.000672
      9.92768     -1.29123      2.00809        -0.000973     -0.000440     -0.001314
      1.68655      0.59928      6.52058         0.000973     -0.000440      0.001314
      4.72691     -0.24279      0.31672         0.000048      0.000251      0.000676
      6.88731      1.64772      8.21195        -0.000048      0.000251     -0.000676
      4.44344      1.70023      4.57096         0.001928     -0.000174      0.000321
      7.17078     -0.19028      3.95772        -0.001928     -0.000174     -0.000321
 -----------------------------------------------------------------------------------
    total drift:                               -0.000067      0.005764     -0.000080
```

The levels, in eV, are:

```
on the mesh  k = 0.4000 0.5000 0.5000  spin 1  highest filled 2.8008  lowest empty 5.2344
on the mesh  k = 0.0000 0.0000 0.5000  spin 1  highest filled 2.6134  lowest empty 4.8299
at an edge   k = 0.5000 0.3333 0.0000  spin 1  highest filled 2.8134  lowest empty 5.3080
at an edge   k = 0.0000 0.0000 0.5000  spin 1  highest filled 2.6137  lowest empty 4.8300
at an edge   k = 0.5000 0.3333 0.0000  spin 2  highest filled 2.8116  lowest empty 5.3857
at an edge   k = 0.0000 0.0000 0.5000  spin 2  highest filled 2.5890  lowest empty 4.9910
```

The gap is 4.8299 − 2.8134 = 2.0165 eV.

At a target of 10.00 GPa the points were:

```
point 1
DAV:  25    -0.424209271760E+03   -0.93491E-06   -0.17034E-06  5792   0.173E-02
   1 F= -.42420927E+03 E0= -.42420927E+03  d E =-.183122E-36  mag=    12.0000
  in kB      80.96453    79.44869    80.57342    -0.00000     0.00000    -1.21048
  largest force 62.4 meV/Å
point 2
DAV:  14    -0.424118196248E+03   -0.33077E-06   -0.97640E-06  9496   0.239E-02
   1 F= -.42411820E+03 E0= -.42411820E+03  d E =-.648009E-25  mag=    12.0000
  in kB      90.15567    90.18113    90.23376    -0.00000     0.00000    -0.77357
  largest force 28.2 meV/Å
point 3
DAV:  14    -0.424101555014E+03   -0.70140E-08   -0.78318E-08  5184   0.366E-03
   1 F= -.42410156E+03 E0= -.42410156E+03  d E =-.154011E-21  mag=    12.0000
  in kB      91.08536    91.06831    90.88600    -0.00000     0.00000    -0.36401
  largest force 8.4 meV/Å
point 4
DAV:  10    -0.424106547797E+03    0.45326E-06   -0.27950E-06  5616   0.204E-02
   1 F= -.42410655E+03 E0= -.42410655E+03  d E =-.433629E-21  mag=    12.0000
  in kB      90.70519    90.80514    90.55117    -0.00000     0.00000    -0.37338
  largest force 16.3 meV/Å
point 5
DAV:  10    -0.424111006162E+03    0.45916E-06   -0.30262E-06  5656   0.192E-02
   1 F= -.42411101E+03 E0= -.42411101E+03  d E =-.456717E-21  mag=    12.0000
  in kB      90.51502    90.58763    90.37330    -0.00000     0.00000    -0.39015
  largest force 16.8 meV/Å
point 6
DAV:  14    -0.424118978218E+03   -0.81200E-08   -0.87141E-08  4992   0.417E-03
   1 F= -.42411898E+03 E0= -.42411898E+03  d E =-.141755E-20  mag=    12.0000
  in kB      89.86345    90.00561    89.76055    -0.00000     0.00000    -0.35858
  largest force 10.0 meV/Å
point 7
DAV:  10    -0.424109736932E+03   -0.23647E-08   -0.11784E-06  5184   0.156E-02
   1 F= -.42410974E+03 E0= -.42410974E+03  d E =-.587753E-21  mag=    12.0000
  in kB      90.37234    90.53973    90.26565    -0.00000     0.00000    -0.37136
  largest force 5.1 meV/Å
point 8
DAV:  11    -0.424091016532E+03    0.10887E-05   -0.10388E-06  5336   0.162E-02
   1 F= -.42409102E+03 E0= -.42409102E+03  d E =-.897687E-22  mag=    12.0000
  in kB      91.68269    91.62661    91.49906    -0.00000     0.00000    -0.36142
  largest force 17.2 meV/Å
point 9
DAV:   9    -0.424105649644E+03    0.16360E-05   -0.13358E-06  5744   0.195E-02
   1 F= -.42410565E+03 E0= -.42410565E+03  d E =-.200191E-21  mag=    12.0000
  in kB      90.74706    90.74883    90.63454    -0.00000     0.00000    -0.40163
  largest force 8.7 meV/Å
```

The last point's cell, positions and forces are:

```
  volume of cell :      372.05
      direct lattice vectors                 reciprocal lattice vectors
     0.000000000  3.742902320  0.000000000     0.041622573  0.267172348  0.002681155
    -0.533027264  0.000000000  8.274780430    -0.000608351 -0.000000000  0.120809941
    12.008817000 -1.871451160  0.060471680     0.083245147 -0.000000000  0.005362309

 POSITION                                       TOTAL-FORCE (eV/Angst)
 -----------------------------------------------------------------------------------
     -0.26651      1.49211      4.13739        -0.000000      0.000039      0.000000
      0.00000      1.47259      0.00000        -0.000000     -0.000266     -0.000000
      7.77436      0.43846      6.79873        -0.001281     -0.001429     -0.000019
      3.70143      2.30992      1.53652         0.001281     -0.001429      0.000019
      6.37610     -0.90705      0.96748        -0.000690     -0.002503      0.001472
      5.09969      0.96440      7.36777         0.000690     -0.002503     -0.001472
      8.82486      0.60963      4.38326        -0.000359     -0.000535     -0.001351
      9.47247     -1.34309      6.10063        -0.001503     -0.001000      0.001007
      2.39284      0.56727      8.08611         0.000156     -0.000428      0.000344
      2.00332      0.52836      2.23462         0.001503     -0.001000     -0.001007
     10.58601     -1.26317      3.71672        -0.000935     -0.000433      0.000399
     11.27239      0.50741      5.35938        -0.000123     -0.001466      0.000536
      0.88978      0.60829      4.61853         0.000935     -0.000433     -0.000399
      0.20340      2.37886      2.97588         0.000123     -0.001466     -0.000536
      8.03878      2.34074      2.67469        -0.001594      0.000869      0.001629
      3.43701      0.46929      5.66056         0.001594      0.000869     -0.001629
      6.12472      1.04216      5.09174         0.002701      0.004997     -0.000671
      5.35107     -0.82929      3.24351        -0.002701      0.004997      0.000671
      9.73060      0.54814      1.95871        -0.001174     -0.001006     -0.000869
      9.08295     -1.30418      0.24914        -0.000156     -0.000428     -0.000344
      2.65093      2.48108      3.95199         0.000359     -0.000535      0.001351
      1.74519      2.41959      6.37654         0.001174     -0.001006      0.000869
     10.32225      0.48781      7.85142        -0.001322     -0.001934      0.000279
     11.53248     -1.28510      1.22041         0.000681     -0.000549     -0.000673
      1.15354      2.35926      0.48383         0.001322     -0.001934     -0.000279
     -0.05669      0.58635      7.11485        -0.000681     -0.000549      0.000673
      9.53910      0.52969      6.12955         0.002681      0.000356      0.002720
      1.93669      2.40114      2.20570        -0.002681      0.000356     -0.002720
      9.80090     -1.32224      1.99527        -0.001013      0.000924      0.001692
      1.67489      0.54922      6.33998         0.001013      0.000924     -0.001692
      4.65723     -0.19960      0.33923         0.000182     -0.004273     -0.001561
      6.81856      1.67185      7.99602        -0.000182     -0.004273      0.001561
      4.38857      1.72695      4.48042        -0.000085      0.008523     -0.001692
      7.08722     -0.14451      3.85483         0.000085      0.008523      0.001692
 -----------------------------------------------------------------------------------
    total drift:                                0.000057      0.017568      0.000014
```

The levels, in eV, are:

```
on the mesh  k = 0.4000 0.5000 0.5000  spin 1  highest filled 3.4203  lowest empty 5.9010
on the mesh  k = 0.0000 0.0000 0.5000  spin 1  highest filled 3.2430  lowest empty 5.5258
at an edge   k = 0.5000 0.3333 0.0000  spin 1  highest filled 3.4283  lowest empty 5.9845
at an edge   k = 0.0000 0.0000 0.5000  spin 1  highest filled 3.2432  lowest empty 5.5259
at an edge   k = 0.5000 0.3333 0.0000  spin 2  highest filled 3.4275  lowest empty 6.0282
at an edge   k = 0.0000 0.0000 0.5000  spin 2  highest filled 3.2137  lowest empty 5.6596
```

The gap is 5.5258 − 3.4283 = 2.0975 eV.

Together, the points are:

| pressure (GPa) | volume (Å³/atom) | energy (meV/atom) | a, b, c (Å) | space group | gap (eV) | cell's moment (μB) | largest atom's moment (μB) | Be–F (Å) | Cr–F (Å) | Pt–F (Å) |
| --- | --- | --- | --- | --- | --- | --- | --- | --- | --- | --- |
| 0.000 | 12.350 | 0.00 | 24.7799, 3.8363, 8.8538 | C2 | 1.871 | 12.00 | 2.44 | 1.5582 | 1.9171 | 1.9862 |
| 2.019 | 11.973 | 2.22 | 24.5942, 3.8111, 8.7055 | C2 | 1.940 | 12.00 | 2.43 | 1.5523 | 1.9090 | 1.9811 |
| 5.012 | 11.520 | 11.88 | 24.3624, 3.7810, 8.5222 | C2 | 2.017 | 12.00 | 2.42 | 1.5448 | 1.8990 | 1.9748 |
| 10.012 | 10.943 | 38.42 | 24.0179, 3.7429, 8.2919 | C2 | 2.098 | 12.00 | 2.40 | 1.5342 | 1.8856 | 1.9657 |

By 10.01 GPa the crystal's lengths have changed by -3.95% on average, and its mean bond lengths by -1.54% for Be–F, -1.64% for Cr–F and -1.04% for Pt–F. The columns of bonds follow the same pairs of atoms at every pressure, those that at rest are within 1.2 times an atom's nearest distance and under 1 Å longer than the sum of the covalent radii, or else under 1.1 times that sum, counting only a cation's distances to anions. No kind of bond shortens nearly as much as the cell, so the volume is lost largely by bending or from the spaces between the polyhedra.

The Birch–Murnaghan equation of third order is P = (3K/2)(x⁷ − x⁵)[1 + (3/4)(K′ − 4)(x² − 1)], with x = (V₀/V)^(1/3). With V₀ held at 12.350 Å³/atom, a fit to 4 points gives K = 59.9 ± 0.1 GPa and K′ = 5.35 ± 0.02, where the error bars are the standard errors of the fit. It returns the pressures 0.000 2.017 5.013 10.011 GPa, and misses none by more than 0.002. A single crystal under pressure has the same stress everywhere, so K should equal Reuss's bound from the elastic tensor, which is 58.9 GPa.

The parabola through the three points nearest to zero pressure gives the gap a slope of +38.2 ± 2.4 meV/GPa. Against the logarithm of the volume the slope, which is the gap's deformation potential, is -2.37 ± 0.02 eV. The error bar is the largest change as further points join the fit.

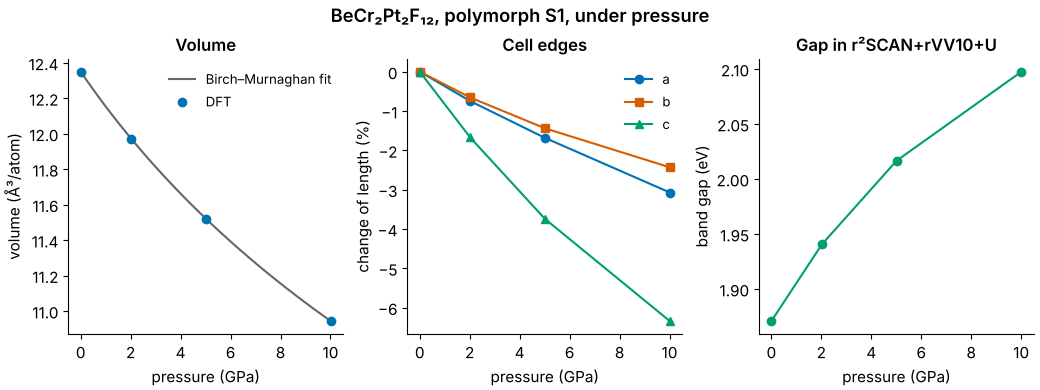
The volume of polymorph S1 against pressure (left), and the change in its cell's edges (middle) and its gap in DFT (right). That is the conventional C2 cell of these runs, whose a, b and c at rest are 24.78, 3.84 and 8.85 Å. At 10.01 GPa the volume is 11.4% smaller than at rest.

### As a strained film

The (1 0 0) planes are the lattice's most widely spaced, with the normal (1.00, 0.00, 0.07), and are the one orientation tried for a film. That plane is stretched or squeezed equally in all directions, as a substrate would hold it, with a positive misfit for a stretch, while the atoms, the thickness and the tilt of the cell's third axis relax. The cell is bulk crystal, with no surface or interface.

At a misfit of -2.0% the points were:

```
point 1
DAV:  24    -0.425261622910E+03   -0.55919E-06   -0.27441E-06  6432   0.203E-02
   1 F= -.42526162E+03 E0= -.42526162E+03  d E =-.498609E-17  mag=    12.0001
  in kB     -11.81504    33.69364     6.04289     0.00000    -0.00000    -1.44681
  largest force 27.0 meV/Å
point 2
DAV:  14    -0.425263147086E+03   -0.21028E-08   -0.55379E-08  5184   0.303E-03
   1 F= -.42526315E+03 E0= -.42526315E+03  d E =-.271779E-61  mag=    12.0000
  in kB      -8.61426    34.67959     7.98289     0.00000    -0.00000    -1.49658
  largest force 11.4 meV/Å
point 3
DAV:   9    -0.425263234198E+03   -0.82509E-06   -0.13264E-06  5264   0.150E-02
   1 F= -.42526323E+03 E0= -.42526323E+03  d E =-.116172E-51  mag=    12.0000
  in kB      -8.32081    34.85862     8.10909     0.00000    -0.00000    -1.55296
  largest force 10.1 meV/Å
point 4
DAV:  14    -0.425263174131E+03   -0.10812E-07   -0.75242E-08  5064   0.394E-03
   1 F= -.42526317E+03 E0= -.42526317E+03  d E =-.140257E-46  mag=    12.0000
  in kB      -8.45469    34.76101     8.00477     0.00000    -0.00000    -1.57300
  largest force 6.8 meV/Å
```

The last point's cell, positions and forces are:

```
  volume of cell :      408.21
      direct lattice vectors                 reciprocal lattice vectors
     0.000000000  3.759553600 -0.000000000     0.039863310  0.265989026  0.002715932
    -0.589787036 -0.000000000  8.656647754    -0.000166065  0.000000000  0.115506843
    12.541633628 -1.879776800  0.018031199     0.079726620  0.000000000  0.005431863

 POSITION                                       TOTAL-FORCE (eV/Angst)
 -----------------------------------------------------------------------------------
     -0.29489      1.52643      4.32832        -0.000000      0.000768     -0.000000
      0.00000      1.53443     -0.00000        -0.000000     -0.000380      0.000000
      8.16509      0.51493      7.12377        -0.000989     -0.000073      0.000757
      3.78676      2.39471      1.55091         0.000989     -0.000073     -0.000757
      6.54210      2.65128      0.97527         0.000196      0.001247     -0.000528
      5.40975      0.77150      7.69941        -0.000196      0.001247      0.000528
      9.06904      0.60418      4.63939         0.000267      0.000433      0.000313
      9.89619     -1.33721      6.35245        -0.002280     -0.000643     -0.001738
      2.59898      0.61195      8.36455        -0.001387      0.000363      0.000825
      2.05565      0.54257      2.32223         0.002280     -0.000643      0.001738
     11.10540     -1.20566      3.71976        -0.002140     -0.001576     -0.000527
     11.62018      0.51109      5.47579        -0.002643     -0.000388      0.000559
      0.84645      0.67412      4.95492         0.002140     -0.001576      0.000527
      0.33167      2.39087      3.19889         0.002643     -0.000388     -0.000559
      8.45900      2.42968      2.79627         0.000065     -0.001141     -0.000634
      3.49285      0.54991      5.87841        -0.000065     -0.001141      0.000634
      6.25897      0.81836      5.30345         0.000350     -0.000560     -0.000598
      5.69287      2.69813      3.37123        -0.000350     -0.000560      0.000598
     10.18722      0.63424      2.01797        -0.001704     -0.000137     -0.000578
      9.35286     -1.26782      0.31013         0.001387      0.000363     -0.000825
      2.88281      2.48396      4.03529        -0.000267      0.000433     -0.000313
      1.76463      2.51402      6.65671         0.001704     -0.000137      0.000578
     10.81213      0.51079      8.05098        -0.001070      0.000474     -0.001238
     11.91235     -1.21053      1.14541        -0.001941     -0.000356      0.001158
      1.13971      2.39057      0.62370         0.001070      0.000474      0.001238
      0.03949      0.66924      7.52927         0.001941     -0.000356     -0.001158
      9.91782      0.54309      6.35646         0.004911     -0.000476      0.000690
      2.03403      2.42287      2.31822        -0.004911     -0.000476     -0.000690
     10.20896     -1.24317      2.02509         0.006816      0.000551     -0.000294
      1.74289      0.63661      6.64959        -0.006816      0.000551      0.000294
      4.87409     -0.26836      0.30001         0.002502      0.004758      0.000888
      7.07776      1.61141      8.37467        -0.002502      0.004758     -0.000888
      4.58234      1.64244      4.62997         0.003031     -0.002672      0.002264
      7.36951     -0.23734      4.04471        -0.003031     -0.002672     -0.002264
 -----------------------------------------------------------------------------------
    total drift:                                0.000025      0.009280     -0.000162
```

The levels, in eV, are:

```
on the mesh  k = 0.4000 0.5000 0.5000  spin 1  highest filled 2.3606  lowest empty 4.6545
on the mesh  k = 0.0000 0.0000 0.5000  spin 1  highest filled 2.1363  lowest empty 4.2893
at an edge   k = 0.5000 0.3333 0.0000  spin 1  highest filled 2.3810  lowest empty 4.7327
at an edge   k = 0.0000 0.0000 0.5000  spin 1  highest filled 2.1360  lowest empty 4.2893
at an edge   k = 0.5000 0.3333 0.0000  spin 2  highest filled 2.3783  lowest empty 4.8471
at an edge   k = 0.0000 0.0000 0.5000  spin 2  highest filled 2.1175  lowest empty 4.4243
```

The gap is 4.2893 − 2.3810 = 1.9083 eV.

At a misfit of +2.0% the points were:

```
point 1
DAV:  14    -0.425274069849E+03   -0.25415E-07   -0.73250E-08  5184   0.354E-03
   1 F= -.42527407E+03 E0= -.42527407E+03  d E =-.294027E-66  mag=    12.0000
  in kB      -5.85066   -42.03073   -20.51084    -0.00000     0.00000     0.60428
  largest force 26.2 meV/Å
point 2
DAV:  13    -0.425276451140E+03   -0.47676E-06   -0.20369E-06  5928   0.209E-02
   1 F= -.42527645E+03 E0= -.42527645E+03  d E =-.241763E-44  mag=    12.0000
  in kB      -8.46327   -42.79293   -22.78903    -0.00000     0.00000     0.68312
  largest force 19.5 meV/Å
point 3
DAV:  13    -0.425273243076E+03   -0.68374E-06   -0.32150E-06  6680   0.209E-02
   1 F= -.42527324E+03 E0= -.42527324E+03  d E =-.784814E-42  mag=    12.0000
  in kB      -9.91806   -43.01563   -24.24433    -0.00000     0.00000     0.65936
  largest force 24.0 meV/Å
point 4
DAV:  14    -0.425274858284E+03   -0.86002E-08   -0.10844E-07  5040   0.400E-03
   1 F= -.42527486E+03 E0= -.42527486E+03  d E =-.307771E-41  mag=    12.0000
  in kB      -8.56233   -42.52087   -23.12420    -0.00000     0.00000     0.58955
  largest force 15.1 meV/Å
point 5
DAV:  13    -0.425267205232E+03   -0.11916E-05   -0.16766E-05 10688   0.410E-02
   1 F= -.42526721E+03 E0= -.42526721E+03  d E =-.983969E-41  mag=    12.0000
  in kB      -3.91649   -40.86560   -18.25631     0.00000     0.00000    -0.12707
  largest force 53.7 meV/Å
point 6
DAV:  14    -0.425276158237E+03   -0.62804E-06   -0.25006E-06  6000   0.213E-02
   1 F= -.42527616E+03 E0= -.42527616E+03  d E =-.510268E-41  mag=    12.0000
  in kB      -7.36154   -42.14689   -21.95473    -0.00000     0.00000     0.47628
  largest force 17.7 meV/Å
point 7
DAV:   9    -0.425275867938E+03    0.27384E-06   -0.63683E-06  8376   0.240E-02
   1 F= -.42527587E+03 E0= -.42527587E+03  d E =-.118214E-41  mag=    12.0000
  in kB      -7.92968   -42.41083   -22.47193    -0.00000     0.00000     0.47202
  largest force 14.7 meV/Å
point 8
DAV:   9    -0.425276146555E+03    0.30977E-06   -0.35002E-06  6216   0.223E-02
   1 F= -.42527615E+03 E0= -.42527615E+03  d E =-.146306E-42  mag=    12.0000
  in kB      -7.90417   -42.44398   -22.33746    -0.00000     0.00000     0.57191
  largest force 7.6 meV/Å
point 9
DAV:  14    -0.425276027174E+03   -0.60318E-08   -0.70744E-08  4896   0.335E-03
   1 F= -.42527603E+03 E0= -.42527603E+03  d E =-.118686E-42  mag=    12.0000
  in kB      -8.68163   -42.77565   -22.78590    -0.00000     0.00000     0.61771
  largest force 14.2 meV/Å
```

The last point's cell, positions and forces are:

```
  volume of cell :      431.83
      direct lattice vectors                 reciprocal lattice vectors
    -0.000000000  3.913004800 -0.000000000     0.040828962  0.255558082  0.002668194
    -0.588913402 -0.000000000  9.011609769     0.000009398  0.000000000  0.110968579
    12.246276598 -1.956502400 -0.001037130     0.081657925  0.000000000  0.005336388

 POSITION                                       TOTAL-FORCE (eV/Angst)
 -----------------------------------------------------------------------------------
     -0.29446      1.60192      4.50580         0.000000      0.000037      0.000000
      0.00000      1.60986     -0.00000         0.000000     -0.000320      0.000000
      7.96798      0.54436      7.47945        -0.003550      0.004523      0.002434
      3.68939      2.50086      1.53113         0.003550      0.004523     -0.002434
      6.37299      2.70880      0.98824        -0.001790      0.001648     -0.005605
      5.28438      0.75230      8.02234         0.001790      0.001648      0.005605
      8.81987      0.63582      4.90044        -0.012374     -0.004797     -0.004952
      9.65276     -1.39564      6.61508        -0.001657      0.001556     -0.001499
      2.55653      0.66271      8.62050         0.005583     -0.002152      0.003220
      2.00460      0.56086      2.39549         0.001657      0.001556      0.001499
     10.85795     -1.22305      3.80798        -0.000922      0.001229     -0.000476
     11.31957      0.51595      5.63838        -0.001537      0.000792     -0.000479
      0.79941      0.73345      5.20259         0.000922      0.001229      0.000476
      0.33779      2.47245      3.37219         0.001537      0.000792      0.000479
      8.26144      2.54061      2.96801        -0.004974      0.005952      0.003283
      3.39592      0.58411      6.04256         0.004974      0.005952     -0.003283
      6.09062      0.78793      5.49955        -0.004181     -0.000392     -0.010800
      5.56674      2.74443      3.51102         0.004181     -0.000392      0.010800
      9.94344      0.68448      2.09829        -0.001711      0.001870     -0.001438
      9.10083     -1.29379      0.39007        -0.005583     -0.002152     -0.003220
      2.83750      2.59232      4.11014         0.012374     -0.004797      0.004952
      1.71392      2.64098      6.91228         0.001711      0.001870      0.001438
     10.56745      0.52832      8.31840        -0.001008      0.001719     -0.000961
     11.61133     -1.21955      1.12883         0.000290      0.000956     -0.001807
      1.08992      2.48483      0.69217         0.001008      0.001719      0.000961
      0.04604      0.73696      7.88175        -0.000290      0.000956      0.001807
      9.67317      0.56077      6.61828         0.002977     -0.000330      0.001699
      1.98419      2.51727      2.39230        -0.002977     -0.000330     -0.001699
      9.96338     -1.26720      2.10535         0.001863     -0.000973      0.002892
      1.69398      0.68931      6.90522        -0.001863     -0.000973     -0.002892
      4.75863     -0.29764      0.27004         0.000891     -0.005831      0.000739
      6.89873      1.65886      8.74053        -0.000891     -0.005831     -0.000739
      4.46994      1.68078      4.77694        -0.000035     -0.005630     -0.000544
      7.18742     -0.27572      4.23363         0.000035     -0.005630      0.000544
 -----------------------------------------------------------------------------------
    total drift:                                0.000040      0.003251      0.000046
```

The levels, in eV, are:

```
on the mesh  k = 0.4000 0.5000 0.0000  spin 1  highest filled 1.7631  lowest empty 4.0696
on the mesh  k = 0.0000 0.0000 0.5000  spin 1  highest filled 1.6287  lowest empty 3.5662
at an edge   k = 0.5000 0.3333 0.0000  spin 1  highest filled 1.7762  lowest empty 4.1417
at an edge   k = 0.0000 0.0000 0.5000  spin 1  highest filled 1.6289  lowest empty 3.5661
at an edge   k = 0.5000 0.3333 0.0000  spin 2  highest filled 1.7736  lowest empty 4.2921
at an edge   k = 0.0000 0.0000 0.5000  spin 2  highest filled 1.6086  lowest empty 3.8926
```

The gap is 3.5661 − 1.7762 = 1.7899 eV.

The stress that the unstrained cell keeps does work on any strain, which would favour one sign. So the strain energy is the energy less V₀ σ₀:ε, where ε is the whole strain of the relaxed cell. Together, the points are:

| misfit (%) | energy (meV/atom) | strain energy (meV/atom) | from the elastic tensor (meV/atom) | mean tension in the plane (GPa) | strain along the normal (%) | space group | gap (eV) | cell's moment (μB) | largest atom's moment (μB) |
| --- | --- | --- | --- | --- | --- | --- | --- | --- | --- |
| -2.0 | 4.38 | 4.41 | 4.14 | -3.001 | 1.23 | C2 | 1.908 | 12.00 | 2.41 |
| 0.0 | 0.00 | 0.00 | 0.00 | 0.000 | 0.00 | C2 | 1.871 | 12.00 | 2.44 |
| 2.0 | 4.00 | 3.97 | 4.14 | 2.469 | -1.15 | C2 | 1.790 | 12.00 | 2.44 |

The elastic tensor gives this plane a biaxial modulus M of 134.3 GPa, an energy of M e² per volume, and a strain along the normal of -0.59 e. The strain energies depart from that as the response stops being linear.

A strain can split a band edge or change which band it is, so the gap's slope is given for each side, from the unstrained point and the nearest other. For each 1% by which the misfit rises it is -19 meV when squeezed and -40 meV when stretched.

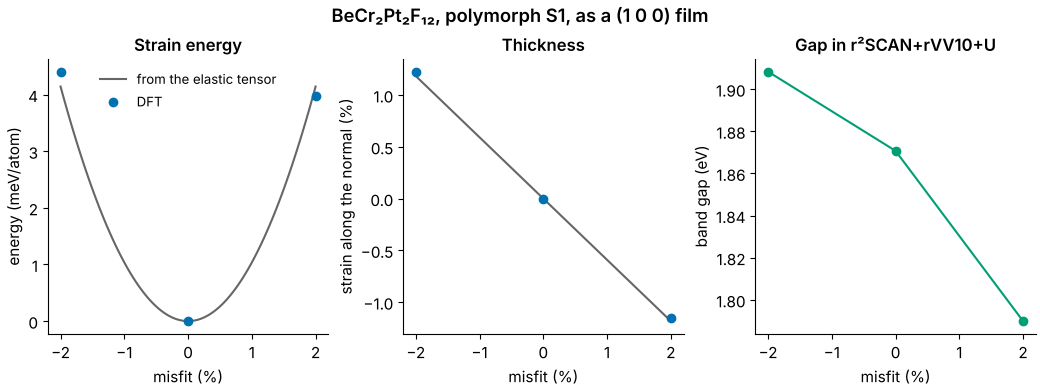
The strain energy of polymorph S1 when its (1 0 0) plane is stretched or squeezed equally in all directions (left), and its strain along the normal (middle) and its gap in DFT (right). The grey lines are what the elastic tensor predicts.

### How far to trust it

The error bars are those of the fits, and leave out the functional's error and the effect of temperature. These runs follow this polymorph alone, in its own cell and symmetry, so they would miss most transitions. These gaps are those of r²SCAN+rVV10+U, which are usually too small, so their changes mean more than their sizes.

## Ideal strength of BeCr2Pt2F12, polymorph S1

The ideal strength is the highest stress that a perfect crystal bears before it gives way. A real one fails at its flaws far sooner, but the ideal strength sets the limit, and shows which bonds go first and whether shear or tension is the easier way to fail.

The runs' final points are from VASP's builds patched-r9 and patched-r10.

The settings and the unstrained structure are those of the elastic constants: VASP with plane waves up to 600 eV and r²SCAN+rVV10 with a Hubbard U of 2.5 eV on Cr's d shell (fitted to HSE06's moment in polymorph S10), in a cell of 34 atoms with a 5×2×2 k-mesh. There is no spin–orbit coupling. The spins are in the lowest collinear order that fits this cell. A larger cell may hold a lower one. A load is applied in steps, each to the last one's relaxed cell. One strain is imposed, and the other five and the atoms relax until those stresses match the unstrained cell's, to forces under 10 meV/Å, or 20 after eight points. A relaxation starts from a guess in the open learned potential PET-OMat, where that stays near the start. That guess could break a bond too soon, so where the stress falls by over 3% straight after its highest, the step is done again without it. A load ends once its stress has fallen by about 2% from its highest, or after twelve steps, or at a step that doesn't settle. So only the first peak is found, which may be a slip or a change of structure rather than a fracture. The first pull is across the most widely spaced planes. The shear slides the most widely spaced planes along their shortest repeat, in one sense only. The cell keeps whatever symmetry the load leaves it, so a weaker way of failing that breaks that symmetry, or needs a larger cell, would be missed. The numbers of k-points and of points in the Fourier grids stay as they were, so along a stretch the k-mesh gets finer and the grids coarser.

For each point the listings have VASP's last cycle, its energy in eV and its stress, and then the largest force. The stress is in kbar, in the order xx, yy, zz, xy, yz, zx, and is positive in compression. In the tables it is multiplied by −0.1 and resolved on the load. It is the true stress, and the strain is the engineering one. Normal stresses first have the finite basis's offset taken off, which is 0.820 GPa, with tension positive, times the unstrained volume over the cell's own. The unstrained cell keeps a stress of 0.015 0.007 0.025 0.000 0.041 0.000 GPa, with tension positive and in the order xx, yy, zz, yz, xz, xy. Indices are the conventional cell's, and Cartesian directions refer to the frame that has x along a and y along b. The unstrained cell's last point was:

```
DAV:  14    -0.425412038505E+03   -0.20227E-08   -0.24891E-08  4860   0.192E-03
   1 F= -.42541204E+03 E0= -.42541204E+03  d E =-.475872E-46  mag=    12.0000
  in kB      -8.34793    -8.26230    -8.44906    -0.00000    -0.00000    -0.40990
```

Gaps are followed on the k-mesh alone, whose points are in the calculated cell's reciprocal vectors, so the true one may be smaller.

The levels, in eV, are:

```
on the mesh  k = 0.4000 0.5000 0.5000  spin 1  highest filled 2.0542  lowest empty 4.3678
on the mesh  k = 0.0000 0.0000 0.5000  spin 1  highest filled 1.8841  lowest empty 3.9411
```

The gap is 3.9411 − 2.0542 = 1.8869 eV.

### The pull across (1 0 0)

In Cartesian axes the pull is along (1.00, 0.00, 0.07). Each step adds a strain of 4% to the last cell.

Step 1:

```
point 1
DAV:  24    -0.425209005502E+03    0.15993E-05   -0.16224E-06  6000   0.232E-02
   1 F= -.42520901E+03 E0= -.42520901E+03  d E =-.324003E-59  mag=    12.0000
  in kB     -42.42083    -7.13828    -5.23758     0.00000     0.00000    -3.47150
  largest force 41.7 meV/Å
point 2
DAV:  13    -0.425211178708E+03    0.29334E-06   -0.18960E-06  5800   0.190E-02
   1 F= -.42521118E+03 E0= -.42521118E+03  d E =-.224881E-38  mag=    12.0000
  in kB     -46.88982    -8.19813    -8.78619     0.00000     0.00000    -2.93475
  largest force 13.2 meV/Å
point 3
DAV:   9    -0.425211096562E+03   -0.19689E-06   -0.38538E-06  6576   0.239E-02
   1 F= -.42521110E+03 E0= -.42521110E+03  d E =-.400494E-37  mag=    12.0000
  in kB     -46.22816    -8.04872    -8.44296     0.00000     0.00000    -2.92218
  largest force 8.0 meV/Å
point 4
DAV:  10    -0.425211178516E+03    0.18527E-06   -0.14121E-06  5352   0.153E-02
   1 F= -.42521118E+03 E0= -.42521118E+03  d E =-.302158E-37  mag=    12.0000
  in kB     -46.60029    -8.20459    -8.52418     0.00000     0.00000    -2.98322
  largest force 13.2 meV/Å
point 5
DAV:  14    -0.425211034364E+03   -0.30923E-08   -0.84695E-08  5088   0.402E-03
   1 F= -.42521103E+03 E0= -.42521103E+03  d E =-.120868E-38  mag=    12.0000
  in kB     -46.05656    -8.02283    -8.09242     0.00000     0.00000    -2.95342
  largest force 16.2 meV/Å
point 6
DAV:   7    -0.425211177929E+03    0.52415E-06   -0.26741E-06  5952   0.240E-02
   1 F= -.42521118E+03 E0= -.42521118E+03  d E =-.236056E-37  mag=    12.0000
  in kB     -46.35222    -8.17330    -8.40412     0.00000     0.00000    -2.96084
  largest force 4.2 meV/Å
point 7
DAV:  10    -0.425210831468E+03   -0.56911E-06   -0.16880E-06  5648   0.185E-02
   1 F= -.42521083E+03 E0= -.42521083E+03  d E =-.206144E-32  mag=    12.0000
  in kB     -47.14391    -7.99196    -8.98894     0.00000     0.00000    -2.92050
  largest force 26.5 meV/Å
point 8
DAV:  10    -0.425211222107E+03   -0.17203E-06   -0.41089E-06  6544   0.212E-02
   1 F= -.42521122E+03 E0= -.42521122E+03  d E =-.384842E-36  mag=    12.0000
  in kB     -46.49629    -8.03900    -8.42239     0.00000     0.00000    -2.98263
  largest force 15.0 meV/Å
point 9
DAV:   9    -0.425211064719E+03   -0.14679E-05   -0.30702E-06  5792   0.223E-02
   1 F= -.42521106E+03 E0= -.42521106E+03  d E =-.123660E-34  mag=    12.0000
  in kB     -46.90158    -7.98376    -8.70810     0.00000     0.00000    -3.01176
  largest force 12.9 meV/Å
```

The last point's cell, positions and forces are:

```
  volume of cell :      426.91
      direct lattice vectors                 reciprocal lattice vectors
     0.000000000  3.825215595 -0.000000000     0.038813418  0.261423173  0.002452227
    -0.547354270 -0.000000000  8.663425688    -0.000914795  0.000000000  0.115369984
    12.875692769 -1.912607797  0.102094358     0.077626835  0.000000000  0.004904455

 POSITION                                       TOTAL-FORCE (eV/Angst)
 -----------------------------------------------------------------------------------
     -0.27368      1.54712      4.33171        -0.000000      0.000631      0.000000
      0.00000      1.56666     -0.00000        -0.000000     -0.002203      0.000000
      8.46657      0.53710      7.27094        -0.004228     -0.002819      0.010413
      3.86177      2.44971      1.49458         0.004228     -0.002819     -0.010413
      6.68076      2.71210      0.99764        -0.003268      0.003849      0.006487
      5.64758      0.79950      7.76788         0.003268      0.003849     -0.006487
      9.28226      0.59013      4.76357        -0.008767      0.005005      0.005081
     10.19488     -1.37510      6.44748         0.001081      0.001928     -0.003752
      2.78223      0.61701      8.33654         0.004908      0.007629     -0.004430
      2.13345      0.53751      2.31804        -0.001081      0.001928      0.003752
     11.47013     -1.21252      3.75959         0.010522     -0.002920     -0.003000
     11.89661      0.50009      5.52373        -0.005429      0.001685     -0.007515
      0.85821      0.70009      5.00593        -0.010522     -0.002920      0.003000
      0.43173      2.41270      3.24179         0.005429      0.001685      0.007515
      8.74161      2.48577      2.93536         0.001487     -0.007273      0.009393
      3.58673      0.57316      5.83016        -0.001487     -0.007273     -0.009393
      6.41525      0.82693      5.33384        -0.001287     -0.002616      0.005061
      5.91309      2.73953      3.43168         0.001287     -0.002616     -0.005061
     10.46609      0.65845      2.10912         0.006285     -0.000587     -0.003586
      9.54610     -1.29560      0.42898        -0.004908      0.007629      0.004430
      3.04608      2.50274      4.00195         0.008767      0.005005     -0.005081
      1.86224      2.57106      6.65640        -0.006285     -0.000587      0.003586
     11.19725      0.50525      8.09586         0.012366      0.003232     -0.001418
     12.17018     -1.21456      1.18955        -0.004416     -0.001245     -0.009509
      1.13109      2.41786      0.66966        -0.012366      0.003232      0.001418
      0.15816      0.69805      7.57597         0.004416     -0.001245      0.009509
     10.20904      0.53768      6.44782        -0.003183     -0.000353     -0.004151
      2.11930      2.45028      2.31770         0.003183     -0.000353      0.004151
     10.48109     -1.25066      2.11079        -0.007085     -0.000728     -0.007084
      1.84725      0.66195      6.65473         0.007085     -0.000728      0.007084
      5.01367     -0.26602      0.29768        -0.000545      0.006732     -0.002599
      7.31467      1.64659      8.46784         0.000545      0.006732      0.002599
      4.74482      1.66413      4.63054         0.005272     -0.010732     -0.000136
      7.58351     -0.24848      4.13498        -0.005272     -0.010732      0.000136
 -----------------------------------------------------------------------------------
    total drift:                                0.000033     -0.000881     -0.000057
```

The levels, in eV, are:

```
on the mesh  k = 0.4000 0.5000 0.5000  spin 1  highest filled 1.9005  lowest empty 4.0682
on the mesh  k = 0.0000 0.0000 0.5000  spin 1  highest filled 1.7070  lowest empty 3.6730
```

The gap is 3.6730 − 1.9005 = 1.7725 eV.

Step 2:

```
point 1
DAV:  24    -0.424581015668E+03   -0.49394E-06   -0.13964E-06  6592   0.177E-02
   1 F= -.42458102E+03 E0= -.42458102E+03  d E =-.177583E-46  mag=    12.0000
  in kB     -77.59860    -5.03676    -4.17807     0.00000     0.00000    -6.37526
  largest force 39.2 meV/Å
point 2
DAV:  16    -0.424587658150E+03   -0.11359E-05   -0.58866E-06  7208   0.300E-02
   1 F= -.42458766E+03 E0= -.42458766E+03  d E =-.373276E-18  mag=    12.0000
  in kB     -90.80750    -8.99749   -10.84435     0.00000     0.00000    -5.76178
  largest force 48.8 meV/Å
point 3
DAV:  15    -0.424593424182E+03   -0.90687E-06   -0.23460E-06  5816   0.246E-02
   1 F= -.42459342E+03 E0= -.42459342E+03  d E =-.237126E-16  mag=    12.0000
  in kB     -84.89914    -7.88298    -8.47511     0.00000     0.00000    -5.37706
  largest force 9.9 meV/Å
point 4
DAV:  11    -0.424593971327E+03    0.23400E-06   -0.61172E-06  7408   0.234E-02
   1 F= -.42459397E+03 E0= -.42459397E+03  d E =-.151937E-14  mag=    12.0000
  in kB     -85.73759    -7.93564    -8.41624     0.00000     0.00000    -5.44853
  largest force 11.6 meV/Å
point 5
DAV:   9    -0.424593387662E+03    0.14913E-05   -0.31229E-06  6112   0.240E-02
   1 F= -.42459339E+03 E0= -.42459339E+03  d E =-.584044E-14  mag=    12.0000
  in kB     -85.35574    -7.89992    -8.39948     0.00000     0.00000    -5.47701
  largest force 14.4 meV/Å
point 6
DAV:   9    -0.424593950549E+03   -0.60665E-06   -0.19916E-06  5552   0.200E-02
   1 F= -.42459395E+03 E0= -.42459395E+03  d E =-.150039E-13  mag=    12.0000
  in kB     -85.58600    -7.94482    -8.45346     0.00000     0.00000    -5.41829
  largest force 8.5 meV/Å
point 7
DAV:   9    -0.424593544966E+03    0.71266E-06   -0.29436E-06  5648   0.211E-02
   1 F= -.42459354E+03 E0= -.42459354E+03  d E =-.270214E-13  mag=    12.0000
  in kB     -85.53968    -7.98782    -8.47420     0.00000     0.00000    -5.35804
  largest force 20.3 meV/Å
point 8
DAV:   9    -0.424593834956E+03   -0.13403E-05   -0.15591E-06  5352   0.178E-02
   1 F= -.42459383E+03 E0= -.42459383E+03  d E =-.345675E-13  mag=    12.0000
  in kB     -85.52754    -7.86022    -8.40428     0.00000     0.00000    -5.44426
  largest force 5.2 meV/Å
```

The last point's cell, positions and forces are:

```
  volume of cell :      436.62
      direct lattice vectors                 reciprocal lattice vectors
     0.000000007  3.818492681  0.000000000     0.037341109  0.261883440  0.002112796
    -0.483174636  0.000000000  8.539524337    -0.002011140 -0.000000000  0.116988749
    13.377057056 -1.909246366  0.229963405     0.074682216 -0.000000000  0.004225593

 POSITION                                       TOTAL-FORCE (eV/Angst)
 -----------------------------------------------------------------------------------
     -0.24159      1.53558      4.26976        -0.000000     -0.000487     -0.000000
      0.00000      1.56740      0.00000        -0.000000     -0.000329     -0.000000
      8.91782      0.54206      7.35689        -0.000134     -0.000060     -0.000643
      3.97606      2.45131      1.41259         0.000134     -0.000060      0.000643
      6.89425      2.73491      1.03338         0.000473      0.000632      0.000305
      5.99963      0.82567      7.73611        -0.000473      0.000632     -0.000305
      9.62079      0.57073      4.85610         0.001178     -0.000453      0.000272
     10.64412     -1.38256      6.48517         0.000613     -0.000566      0.000426
      3.03844      0.60816      8.18810        -0.000683     -0.000179     -0.000574
      2.24976      0.52669      2.28432        -0.000613     -0.000566     -0.000426
     12.00604     -1.21062      3.78617        -0.001122     -0.001073      0.000344
     12.33480      0.49106      5.52904         0.001285     -0.000676      0.000872
      0.88784      0.69863      4.98332         0.001122     -0.001073     -0.000344
      0.55908      2.40030      3.24045        -0.001285     -0.000676     -0.000872
      9.16435      2.48262      3.08229        -0.000039     -0.000096     -0.000431
      3.72953      0.57338      5.68719         0.000039     -0.000096      0.000431
      6.65652      0.83481      5.30980         0.000583      0.000696     -0.000303
      6.23736      2.74406      3.45969        -0.000583      0.000696      0.000303
     10.88604      0.66063      2.20864         0.000293     -0.000730      0.000233
      9.85544     -1.30109      0.58139         0.000683     -0.000179      0.000574
      3.27309      2.47998      3.91339        -0.001178     -0.000453     -0.000272
      2.00784      2.56987      6.56084        -0.000293     -0.000730     -0.000233
     11.76491      0.50010      8.06178        -0.001111     -0.001113      0.000156
     12.57821     -1.21168      1.25586         0.000937     -0.001673      0.001248
      1.12897      2.40934      0.70771         0.001111     -0.001113     -0.000156
      0.31568      0.69757      7.51363        -0.000937     -0.001673     -0.001248
     10.65429      0.52625      6.48510         0.000418     -0.000654      0.001604
      2.23959      2.43550      2.28439        -0.000418     -0.000654     -0.001604
     10.89599     -1.24480      2.20794         0.000615     -0.001206      0.001827
      1.99789      0.66444      6.56155        -0.000615     -0.001206     -0.001827
      5.21922     -0.25421      0.30132        -0.000499      0.003307     -0.002487
      7.67466      1.65504      8.46817         0.000499      0.003307      0.002487
      4.98259      1.65988      4.57166         0.000009      0.004251     -0.002909
      7.91129     -0.24937      4.19783        -0.000009      0.004251      0.002909
 -----------------------------------------------------------------------------------
    total drift:                                0.000028     -0.027674     -0.000089
```

The levels, in eV, are:

```
on the mesh  k = 0.4000 0.5000 0.0000  spin 1  highest filled 1.6898  lowest empty 3.6850
on the mesh  k = 0.0000 0.0000 0.5000  spin 1  highest filled 1.4736  lowest empty 3.3152
```

The gap is 3.3152 − 1.6898 = 1.6254 eV.

Step 3:

```
point 1
DAV:  24    -0.423218168438E+03   -0.83620E-06   -0.33624E-06  6928   0.249E-02
   1 F= -.42321817E+03 E0= -.42321817E+03  d E =-.123838E-33  mag=    12.0000
  in kB    -176.30950   -31.82210   -44.11119     0.00000     0.00000    -6.76087
  largest force 516.2 meV/Å
point 2
DAV:  15    -0.423474444403E+03   -0.10729E-05   -0.37702E-06  6464   0.265E-02
   1 F= -.42347444E+03 E0= -.42347444E+03  d E =-.235250E-21  mag=    12.0000
  in kB    -143.83539   -10.84615   -18.07145     0.00000     0.00000    -7.29136
  largest force 74.0 meV/Å
point 3
DAV:  17    -0.423515618583E+03   -0.80036E-10   -0.23195E-06  5816   0.159E-02
   1 F= -.42351562E+03 E0= -.42351562E+03  d E =-.287171E-14  mag=    12.0000
  in kB    -130.69565    -7.98004    -9.54868     0.00000     0.00000    -8.40332
  largest force 46.9 meV/Å
point 4
DAV:  15    -0.423519156343E+03    0.58630E-06   -0.22772E-06  6088   0.191E-02
   1 F= -.42351916E+03 E0= -.42351916E+03  d E =-.190114E-11  mag=    12.0000
  in kB    -128.49362    -7.99370    -8.61271     0.00000     0.00000    -8.97982
  largest force 25.5 meV/Å
point 5
DAV:  14    -0.423519753999E+03   -0.13779E-05   -0.38845E-06  6272   0.274E-02
   1 F= -.42351975E+03 E0= -.42351975E+03  d E =-.401779E-70  mag=    12.0000
  in kB    -126.32939    -7.91088    -8.58335     0.00000     0.00000    -8.93283
  largest force 14.3 meV/Å
point 6
DAV:  18    -0.423504120974E+03   -0.15595E-05   -0.21331E-06  5976   0.183E-02
   1 F= -.42350412E+03 E0= -.42350412E+03  d E =-.382437E-74  mag=    12.0000
  in kB    -122.03492    -8.83303   -10.21994     0.00000     0.00000    -8.51049
  largest force 55.8 meV/Å
point 7
DAV:  17    -0.423518391175E+03    0.88470E-06   -0.39183E-06  6376   0.229E-02
   1 F= -.42351839E+03 E0= -.42351839E+03  d E =-.280620E-65  mag=    12.0000
  in kB    -123.49088    -7.52969    -8.19349     0.00000     0.00000    -9.15009
  largest force 10.6 meV/Å
point 8
DAV:  10    -0.423519493620E+03   -0.12866E-05   -0.27174E-06  6168   0.219E-02
   1 F= -.42351949E+03 E0= -.42351949E+03  d E =-.653182E-63  mag=    12.0000
  in kB    -124.30578    -7.72122    -8.57768     0.00000     0.00000    -9.07445
  largest force 7.8 meV/Å
```

The last point's cell, positions and forces are:

```
  volume of cell :      449.85
      direct lattice vectors                 reciprocal lattice vectors
     0.000000007  3.815505900  0.000000000     0.035952438  0.262088443  0.001510598
    -0.356199533 -0.000000000  8.477596197    -0.003931691 -0.000000000  0.117792769
    13.887786116 -1.907752975  0.463547023     0.071904876 -0.000000000  0.003021196

 POSITION                                       TOTAL-FORCE (eV/Angst)
 -----------------------------------------------------------------------------------
     -0.17810      1.52957      4.23880        -0.000000     -0.000292     -0.000000
      0.00000      1.56619      0.00000        -0.000000     -0.000598     -0.000000
      9.47527      0.54623      7.68654         0.001906     -0.000580      0.000762
      4.05632      2.45398      1.25461        -0.001906     -0.000580     -0.000762
      7.06852      2.74512      1.12414        -0.003950      0.001456      0.000041
      6.46307      0.83736      7.81700         0.003950      0.001456     -0.000041
      9.96613      0.56552      5.16617         0.000310     -0.000058      0.004009
     11.14626     -1.38854      6.70025         0.000957     -0.000917      0.001819
      3.39224      0.60590      8.01890         0.000557     -0.000366     -0.003069
      2.38533      0.51921      2.24089        -0.000957     -0.000917     -0.001819
     12.60195     -1.20954      3.92567         0.003497     -0.000411      0.002322
     12.79956      0.48321      5.65391        -0.000950     -0.001772     -0.000427
      0.92964      0.69822      5.01547        -0.003497     -0.000411     -0.002322
      0.73202      2.39096      3.28723         0.000950     -0.001772      0.000427
      9.66136     -1.33318      3.44412         0.001421      0.000323      0.002180
      3.87023      0.57457      5.49703        -0.001421      0.000323     -0.002180
      6.89098      0.83637      5.36993        -0.003966      0.001511      0.000282
      6.64060      2.74412      3.57121         0.003966      0.001511     -0.000282
     11.32584      0.66323      2.45525         0.001416     -0.001187      0.002491
     10.13935     -1.30185      0.92224        -0.000557     -0.000366      0.003069
      3.56545      2.47327      3.77497        -0.000310     -0.000058     -0.004009
      2.20575      2.57098      6.48590        -0.001416     -0.001187     -0.002491
     12.42406      0.49525      8.16971         0.003702     -0.002332      0.003126
     12.97980     -1.20992      1.41050        -0.001358     -0.000813     -0.000185
      1.10752      2.40301      0.77144        -0.003702     -0.002332     -0.003126
      0.55179      0.69783      7.53065         0.001358     -0.000813      0.000185
     11.15983      0.51792      6.69666         0.003633     -0.000658      0.006829
      2.37175      2.42567      2.24448        -0.003633     -0.000658     -0.006829
     11.33922     -1.24025      2.45065         0.002518     -0.000492      0.003406
      2.19237      0.66750      6.49049        -0.002518     -0.000492     -0.003406
      5.42706     -0.24686      0.29361         0.000764      0.003117     -0.001955
      8.10453      1.66089      8.64754        -0.000764      0.003117      0.001955
      5.25314      1.65886      4.53252        -0.000056      0.003625     -0.001390
      8.27845     -0.24889      4.40862         0.000056      0.003625      0.001390
 -----------------------------------------------------------------------------------
    total drift:                                0.000939     -0.020289      0.000319
```

The levels, in eV, are:

```
on the mesh  k = 0.4000 0.5000 0.0000  spin 1  highest filled 1.3996  lowest empty 3.2115
on the mesh  k = 0.0000 0.5000 0.0000  spin 1  highest filled 1.1453  lowest empty 2.8514
```

The gap is 2.8514 − 1.3996 = 1.4518 eV.

Step 4:

```
point 1
DAV:  23    -0.421676505903E+03   -0.42601E-06   -0.45532E-06  7464   0.318E-02
   1 F= -.42167651E+03 E0= -.42167651E+03  d E =-.360043E-30  mag=    11.9995
  in kB    -211.65495   -29.86876   -40.25415     0.00000     0.00000   -11.58464
  largest force 461.4 meV/Å
point 2
DAV:  15    -0.421880718027E+03    0.12046E-05   -0.76153E-06  8344   0.348E-02
   1 F= -.42188072E+03 E0= -.42188072E+03  d E =-.131867E-29  mag=    12.0000
  in kB    -188.84933    -9.91971   -16.85709     0.00000     0.00000   -11.31349
  largest force 54.4 meV/Å
point 3
DAV:  18    -0.421920836036E+03   -0.89004E-06   -0.15477E-06  5512   0.197E-02
   1 F= -.42192084E+03 E0= -.42192084E+03  d E =-.391970E-36  mag=    12.0000
  in kB    -180.34025    -8.14524   -10.74631     0.00000     0.00000   -11.40092
  largest force 42.7 meV/Å
point 4
DAV:  17    -0.421922374905E+03   -0.96090E-06   -0.19418E-06  5792   0.167E-02
   1 F= -.42192237E+03 E0= -.42192237E+03  d E =-.164059E-55  mag=    12.0000
  in kB    -178.79276    -7.70375    -8.57554     0.00000     0.00000   -12.48070
  largest force 22.2 meV/Å
point 5
DAV:  15    -0.421924677675E+03   -0.88274E-06   -0.41204E-06  6736   0.249E-02
   1 F= -.42192468E+03 E0= -.42192468E+03  d E =-.452741E-56  mag=    12.0000
  in kB    -177.92733    -7.87305    -8.85235     0.00000     0.00000   -12.62542
  largest force 22.1 meV/Å
point 6
DAV:  17    -0.421927879299E+03   -0.10871E-05   -0.11176E-05  8064   0.303E-02
   1 F= -.42192788E+03 E0= -.42192788E+03  d E =-.577200E-64  mag=    12.0000
  in kB    -178.87232    -9.94632   -12.08206     0.00000     0.00000   -12.93830
  largest force 82.2 meV/Å
point 7
DAV:  17    -0.421943153088E+03   -0.15280E-05   -0.15549E-06  5624   0.224E-02
   1 F= -.42194315E+03 E0= -.42194315E+03  d E =-.129892E-54  mag=    12.0000
  in kB    -180.31301   -11.37872   -14.70889     0.00000     0.00000   -13.75623
  largest force 72.4 meV/Å
point 8
DAV:  18    -0.421960005140E+03    0.96348E-07   -0.20965E-06  5800   0.231E-02
   1 F= -.42196001E+03 E0= -.42196001E+03  d E =-.197672E-39  mag=    12.0000
  in kB    -180.82788    -9.69253   -12.29229     0.00000     0.00000   -14.21553
  largest force 63.6 meV/Å
point 9
DAV:  17    -0.421955744878E+03   -0.74162E-06   -0.40421E-06  6384   0.192E-02
   1 F= -.42195574E+03 E0= -.42195574E+03  d E =-.379062E-53  mag=    12.0000
  in kB    -173.77590    -4.97908    -4.74538     0.00000     0.00000   -13.53182
  largest force 73.6 meV/Å
point 10
DAV:  16    -0.421964404929E+03   -0.92675E-06   -0.76437E-06  6840   0.239E-02
   1 F= -.42196440E+03 E0= -.42196440E+03  d E =-.667840E-49  mag=    12.0000
  in kB    -179.62046    -7.72619   -10.13170     0.00000     0.00000   -13.96037
  largest force 19.7 meV/Å
point 11
DAV:  12    -0.421963896529E+03    0.15807E-05   -0.19525E-06  6016   0.176E-02
   1 F= -.42196390E+03 E0= -.42196390E+03  d E =-.129408E-53  mag=    12.0000
  in kB    -178.88109    -7.46904    -8.65326     0.00000     0.00000   -13.60253
  largest force 20.9 meV/Å
point 12
DAV:  14    -0.421965259669E+03   -0.13224E-05   -0.35453E-06  6016   0.207E-02
   1 F= -.42196526E+03 E0= -.42196526E+03  d E =-.214511E-55  mag=    12.0000
  in kB    -179.55196    -7.35281    -8.09173     0.00000     0.00000   -13.67913
  largest force 18.6 meV/Å
point 13
DAV:  16    -0.421964510143E+03   -0.17135E-07   -0.43329E-06  6544   0.214E-02
   1 F= -.42196451E+03 E0= -.42196451E+03  d E =-.222457E-49  mag=    12.0000
  in kB    -182.70830    -7.84892    -8.44995     0.00000     0.00000   -14.05573
  largest force 33.6 meV/Å
point 14
DAV:  15    -0.421967434250E+03    0.26404E-06   -0.22074E-06  5760   0.184E-02
   1 F= -.42196743E+03 E0= -.42196743E+03  d E =-.200698E-48  mag=    12.0000
  in kB    -180.65695    -7.64138    -9.13647     0.00000     0.00000   -13.98329
  largest force 20.8 meV/Å
point 15
DAV:  14    -0.421967111214E+03   -0.32000E-07   -0.10476E-07  4992   0.438E-03
   1 F= -.42196711E+03 E0= -.42196711E+03  d E =-.596082E-51  mag=    12.0000
  in kB    -180.63651    -7.48635    -8.62949     0.00000     0.00000   -13.86797
  largest force 7.3 meV/Å
```

The last point's cell, positions and forces are:

```
  volume of cell :      457.39
      direct lattice vectors                 reciprocal lattice vectors
     0.000000007  3.803117073  0.000000000     0.034660533  0.262942208  0.000641673
    -0.154345138 -0.000000000  8.337085165    -0.006822534  0.000000000  0.119819692
    14.410438805 -1.901558561  0.820530531     0.069321066 -0.000000000  0.001283347

 POSITION                                       TOTAL-FORCE (eV/Angst)
 -----------------------------------------------------------------------------------
     -0.07717      1.58404      4.16854         0.000000      0.000175      0.000000
      0.00000      1.59050      0.00000        -0.000000     -0.000121     -0.000000
     10.32496      0.63625      8.37601        -0.005054      0.001638     -0.003891
      3.93113      2.53781      0.78161         0.005054      0.001638      0.003891
      7.04777      2.45626      1.26202         0.003244     -0.002964      0.001159
      7.20833      0.55470      7.89560        -0.003244     -0.002964     -0.001159
     10.10486      0.63564      5.86087         0.002575      0.001371      0.000901
     11.71107     -1.33800      7.00476        -0.003813     -0.000007      0.000168
      4.07976      0.66288      7.47130         0.000136      0.000349      0.000749
      2.54503      0.56356      2.15286         0.003813     -0.000007     -0.000168
     13.36178     -1.15371      4.03989        -0.002296     -0.000941     -0.000538
     13.19428      0.52653      5.73012         0.000109      0.000771     -0.001371
      0.89432      0.74785      5.11773         0.002296     -0.000941      0.000538
      1.06181      2.42809      3.42750        -0.000109      0.000771      0.001371
     10.40462     -1.22846      4.19997        -0.004418     -0.000527     -0.002150
      3.85147      0.67310      4.95764         0.004418     -0.000527      0.002150
      6.97240      0.56475      5.43720         0.001186     -0.003749      0.006213
      7.28369      2.46631      3.72042        -0.001186     -0.003749     -0.006213
     11.78752      0.71185      2.83427        -0.000412     -0.000406      0.000264
     10.17634     -1.23868      1.68632        -0.000136      0.000349     -0.000749
      4.15123      2.53720      3.29674        -0.002575      0.001371     -0.000901
      2.46857      2.61340      6.32334         0.000412     -0.000406     -0.000264
     13.28597      0.53208      8.21365        -0.002405      0.000207      0.000262
     13.27179     -1.16196      1.55542         0.000410     -0.000628     -0.000636
      0.97013      2.43364      0.94397         0.002405      0.000207     -0.000262
      0.98431      0.73960      7.60220        -0.000410     -0.000628      0.000636
     11.72217      0.55974      7.01417         0.001747      0.000077     -0.000125
      2.53392      2.46130      2.14345        -0.001747      0.000077      0.000125
     11.79940     -1.18771      2.83810         0.001674      0.000518     -0.002257
      2.45670      0.71385      6.31952        -0.001674      0.000518      0.002257
      5.49680     -0.34353      8.53423        -0.003230      0.001573     -0.002437
      8.75929      1.55803      0.62339         0.003230      0.001573      0.002437
      5.57757      1.56420      4.36585        -0.003889      0.002688     -0.004411
      8.67853     -0.33735      4.79176         0.003889      0.002688      0.004411
 -----------------------------------------------------------------------------------
    total drift:                               -0.000269     -0.007750     -0.000167
```

The levels, in eV, are:

```
on the mesh  k = 0.4000 0.5000 0.0000  spin 1  highest filled 1.2432  lowest empty 2.8102
on the mesh  k = 0.0000 0.5000 0.0000  spin 1  highest filled 0.9492  lowest empty 2.4344
```

The gap is 2.4344 − 1.2432 = 1.1912 eV.

Step 5:

```
point 1
DAV:  27    -0.419468710696E+03    0.89715E-06   -0.24509E-06  6032   0.349E-02
   1 F= -.41946871E+03 E0= -.41946871E+03  d E =-.527681E-72  mag=    12.0001
  in kB    -263.19170   -26.70861   -35.29012     0.00000     0.00000   -18.16596
  largest force 371.8 meV/Å
point 2
DAV:  17    -0.419621153315E+03   -0.78603E-06   -0.10475E-05  9112   0.244E-02
   1 F= -.41962115E+03 E0= -.41962115E+03  d E =-.285678E-18  mag=    12.0000
  in kB    -248.36312    -8.59693   -14.25155     0.00000     0.00000   -16.99489
  largest force 71.3 meV/Å
point 3
DAV:  18    -0.419637617398E+03   -0.89058E-08   -0.12542E-06  5544   0.225E-02
   1 F= -.41963762E+03 E0= -.41963762E+03  d E =-.190834E-15  mag=    12.0000
  in kB    -245.45517    -7.74257   -10.28413     0.00000     0.00000   -16.15922
  largest force 32.5 meV/Å
point 4
DAV:  15    -0.419642775546E+03    0.52023E-08   -0.13741E-05  9352   0.274E-02
   1 F= -.41964278E+03 E0= -.41964278E+03  d E =-.226357E-25  mag=    12.0000
  in kB    -243.76973    -7.50476    -8.50194     0.00000     0.00000   -15.23428
  largest force 17.0 meV/Å
point 5
DAV:  19    -0.419642610417E+03   -0.13765E-05   -0.21480E-06  6296   0.152E-02
   1 F= -.41964261E+03 E0= -.41964261E+03  d E =-.340172E-93  mag=    12.0000
  in kB    -241.48440    -9.03100    -8.53413     0.00000     0.00000   -13.24271
  largest force 118.2 meV/Å
point 6
DAV:  17    -0.419645297568E+03    0.11649E-05   -0.44423E-06  6960   0.231E-02
   1 F= -.41964530E+03 E0= -.41964530E+03  d E =-.148689E-20  mag=    12.0000
  in kB    -242.47757    -7.33667    -7.67970     0.00000     0.00000   -15.01083
  largest force 17.1 meV/Å
point 7
DAV:  16    -0.419647998903E+03   -0.48073E-06   -0.76320E-06  7344   0.260E-02
   1 F= -.41964800E+03 E0= -.41964800E+03  d E =-.211692E-17  mag=    12.0000
  in kB    -241.99454    -7.56550    -8.60827     0.00000     0.00000   -14.84204
  largest force 26.5 meV/Å
point 8
DAV:  13    -0.419648173685E+03   -0.54434E-06   -0.19077E-06  5784   0.160E-02
   1 F= -.41964817E+03 E0= -.41964817E+03  d E =-.227860E-17  mag=    12.0000
  in kB    -241.80763    -7.32584    -8.34946     0.00000     0.00000   -14.98195
  largest force 5.3 meV/Å
point 9
DAV:  18    -0.419631514477E+03    0.82218E-08   -0.14646E-06  5448   0.223E-02
   1 F= -.41963151E+03 E0= -.41963151E+03  d E =-.287507E-20  mag=    12.0000
  in kB    -244.38245    -6.97042    -8.75070     0.00000     0.00000   -16.15049
  largest force 178.7 meV/Å
point 10
DAV:  14    -0.419647369801E+03   -0.36292E-07   -0.11106E-07  5112   0.465E-03
   1 F= -.41964737E+03 E0= -.41964737E+03  d E =-.434061E-17  mag=    12.0000
  in kB    -241.86135    -7.07175    -7.99897     0.00000     0.00000   -15.17868
  largest force 24.0 meV/Å
point 11
DAV:  10    -0.419647729238E+03   -0.17534E-06   -0.42060E-06  6616   0.196E-02
   1 F= -.41964773E+03 E0= -.41964773E+03  d E =-.385191E-16  mag=    12.0000
  in kB    -241.79999    -7.16925    -8.24432     0.00000     0.00000   -15.09375
  largest force 14.2 meV/Å
```

The last point's cell, positions and forces are:

```
  volume of cell :      468.07
      direct lattice vectors                 reciprocal lattice vectors
     0.000000006  3.793776558  0.000000000     0.033299680  0.263589588  0.000838781
    -0.206975241  0.000000000  8.216931095    -0.005862258  0.000000000  0.121552274
    14.996940927 -1.896888304  0.723276786     0.066599359 -0.000000000  0.001677563

 POSITION                                       TOTAL-FORCE (eV/Angst)
 -----------------------------------------------------------------------------------
     -0.10349      1.56379      4.10847         0.000000      0.001375      0.000000
      0.00000      1.58103      0.00000        -0.000000     -0.001229     -0.000000
     10.58004      0.62221      8.01267         0.004161      0.000577      0.006971
      4.20993      2.51910      0.92754        -0.004161      0.000577     -0.006971
      7.43405      2.54073      1.18903        -0.003194     -0.002743      0.004627
      7.35591      0.64384      7.75118         0.003194     -0.002743     -0.004627
     10.58766      0.59594      5.53249        -0.000376      0.002356      0.002178
     12.13519     -1.35418      6.78662         0.001596      0.001552     -0.000031
      4.09913      0.63083      7.52405        -0.000355      0.000888     -0.000048
      2.65478      0.54271      2.15359        -0.001596      0.001552      0.000031
     13.79702     -1.15242      3.94742        -0.003863     -0.001170     -0.003330
     13.75158      0.50216      5.62229        -0.003663      0.001525      0.000121
      0.99295      0.74447      4.99279         0.003863     -0.001170      0.003330
      1.03838      2.39904      3.31792         0.003663      0.001525     -0.000121
     10.69063     -1.24482      3.89671         0.004032      0.000889      0.006928
      4.09934      0.65207      5.04350        -0.004032      0.000889     -0.006928
      7.32459      0.62638      5.30321        -0.003750     -0.001000      0.002557
      7.46537      2.52326      3.63699         0.003750     -0.001000     -0.002557
     12.24125      0.70439      2.67984        -0.000431      0.000917     -0.001074
     10.69083     -1.26606      1.41615         0.000355      0.000888      0.000048
      4.20231      2.49282      3.40772         0.000376      0.002356     -0.002178
      2.54872      2.60128      6.26037         0.000431      0.000917      0.001074
     13.69203      0.50991      8.06221        -0.003210      0.001559     -0.002906
     13.85820     -1.16003      1.50800        -0.004090     -0.001052      0.000312
      1.09794      2.40680      0.87800         0.003210      0.001559      0.002906
      0.93177      0.73686      7.43221         0.004090     -0.001052     -0.000312
     12.14838      0.53980      6.79551         0.012308      0.002247      0.006820
      2.64158      2.43669      2.14470        -0.012308      0.002247     -0.006820
     12.25485     -1.18941      2.67937         0.008521     -0.000132      0.010759
      2.53511      0.70748      6.26084        -0.008521     -0.000132     -0.010759
      5.68063     -0.30913      8.45759        -0.003112     -0.006351     -0.003447
      9.10934      1.58776      0.48261         0.003112     -0.006351      0.003447
      5.78656      1.57943      4.34872        -0.002282     -0.000135     -0.004496
      9.00340     -0.31746      4.59149         0.002282     -0.000135      0.004496
 -----------------------------------------------------------------------------------
    total drift:                                0.000030     -0.010401      0.000130
```

The levels, in eV, are:

```
on the mesh  k = 0.4000 0.5000 0.0000  spin 1  highest filled 1.0231  lowest empty 2.3392
on the mesh  k = 0.0000 0.5000 0.0000  spin 1  highest filled 0.6991  lowest empty 1.9606
```

The gap is 1.9606 − 1.0231 = 0.9375 eV.

Step 6:

```
point 1
DAV:  33    -0.416517335709E+03    0.12195E-05   -0.40829E-06  6712   0.187E-02
   1 F= -.41651734E+03 E0= -.41651734E+03  d E =-.179110E-54  mag=    11.9994
  in kB    -307.38860    -4.57090    -4.67183     0.00000     0.00000   -20.55436
  largest force 62.9 meV/Å
point 2
DAV:  19    -0.416482371761E+03   -0.12559E-05   -0.17917E-06  5904   0.240E-02
   1 F= -.41648237E+03 E0= -.41648237E+03  d E =-.230568E-59  mag=    12.0000
  in kB    -310.18713   -10.71216   -10.77478     0.00000     0.00000   -19.71795
  largest force 115.4 meV/Å
point 3
DAV:  20    -0.416524952413E+03    0.17964E-06   -0.82447E-07  5256   0.140E-02
   1 F= -.41652495E+03 E0= -.41652495E+03  d E =-.992063E-56  mag=    12.0000
  in kB    -307.08287    -6.69423    -8.18507     0.00000     0.00000   -20.79435
  largest force 47.3 meV/Å
point 4
DAV:  13    -0.416524208718E+03    0.82800E-06   -0.10331E-05  8920   0.504E-02
   1 F= -.41652421E+03 E0= -.41652421E+03  d E =-.641403E-41  mag=    12.0000
  in kB    -306.42917    -8.25207    -9.87523     0.00000     0.00000   -20.39591
  largest force 29.3 meV/Å
point 5
DAV:  11    -0.416522051541E+03    0.16041E-05   -0.11843E-05  9120   0.384E-02
   1 F= -.41652205E+03 E0= -.41652205E+03  d E =-.773875E-28  mag=    12.0000
  in kB    -305.62155    -7.90918    -9.25876     0.00000     0.00000   -19.78175
  largest force 77.5 meV/Å
point 6
DAV:  12    -0.416525963017E+03    0.15216E-05   -0.40620E-06  6616   0.268E-02
   1 F= -.41652596E+03 E0= -.41652596E+03  d E =-.194532E-34  mag=    12.0000
  in kB    -306.19342    -7.20948    -8.63741     0.00000     0.00000   -20.05418
  largest force 14.4 meV/Å
point 7
DAV:  11    -0.416526614326E+03   -0.16711E-05   -0.37254E-06  6512   0.222E-02
   1 F= -.41652661E+03 E0= -.41652661E+03  d E =-.983752E-33  mag=    12.0000
  in kB    -306.38328    -7.00991    -8.46941     0.00000     0.00000   -20.04744
  largest force 15.1 meV/Å
point 8
DAV:  11    -0.416526936152E+03   -0.87944E-07   -0.15407E-06  5376   0.186E-02
   1 F= -.41652694E+03 E0= -.41652694E+03  d E =-.427934E-29  mag=    12.0000
  in kB    -306.22016    -7.20604    -8.75820     0.00000     0.00000   -20.10759
  largest force 14.6 meV/Å
point 9
DAV:  14    -0.416526734424E+03   -0.26776E-08   -0.95220E-08  4800   0.438E-03
   1 F= -.41652673E+03 E0= -.41652673E+03  d E =-.415785E-25  mag=    12.0000
  in kB    -306.21401    -7.19617    -8.68634     0.00000     0.00000   -20.12818
  largest force 6.0 meV/Å
```

The last point's cell, positions and forces are:

```
  volume of cell :      478.10
      direct lattice vectors                 reciprocal lattice vectors
    -0.000000000  3.781363881 -0.000000000     0.032026914  0.264454845  0.000707256
    -0.178845440 -0.000000000  8.098717195    -0.006163013  0.000000000  0.123340246
    15.594661834 -1.890681940  0.779227417     0.064053827  0.000000000  0.001414512

 POSITION                                       TOTAL-FORCE (eV/Angst)
 -----------------------------------------------------------------------------------
     -0.08942      1.55119      4.04936        -0.000000     -0.000670      0.000000
      0.00000      1.57159      0.00000         0.000000     -0.001365      0.000000
     10.98305      0.62348      7.90463         0.003007     -0.001228      0.001505
      4.43277      2.51417      0.97332        -0.003007     -0.001228     -0.001505
      7.75790      2.56762      1.18980        -0.002071     -0.001371     -0.000655
      7.65791      0.67694      7.68814         0.002071     -0.001371      0.000655
     11.03335      0.56829      5.46728         0.005014      0.001152      0.000692
     12.63516     -1.36346      6.73446        -0.001311      0.000995     -0.000450
      4.29076      0.60544      7.47134         0.005492     -0.001466     -0.001779
      2.78066      0.52722      2.14349         0.001311      0.000995      0.000450
     14.34240     -1.14740      3.95005        -0.002948      0.000893      0.000610
     14.31319      0.48908      5.60635         0.003604      0.000183      0.000387
      1.07342      0.74328      4.92789         0.002948      0.000893     -0.000610
      1.10263      2.37977      3.27159        -0.003604      0.000183     -0.000387
     11.07688     -1.23707      3.84457         0.002871     -0.000097     -0.000422
      4.33894      0.65361      5.03337        -0.002871     -0.000097      0.000422
      7.66472      0.66343      5.24515        -0.000132      0.000950      0.000353
      7.75110      2.55411      3.63280         0.000132      0.000950     -0.000353
     12.72706      0.70156      2.69228        -0.003153      0.000420     -0.000235
     11.12506     -1.28524      1.40660        -0.005492     -0.001466      0.001779
      4.38246      2.45897      3.41066        -0.005014      0.001152     -0.000692
      2.68875      2.59225      6.18566         0.003153      0.000420      0.000235
     14.25137      0.49468      8.00574         0.000884      0.000110     -0.000376
     14.40497     -1.15685      1.55105        -0.002410      0.000527      0.000669
      1.16444      2.38536      0.87220        -0.000884      0.000110      0.000376
      1.01084      0.73383      7.32690         0.002410      0.000527     -0.000669
     12.64402      0.52487      6.74345        -0.002252      0.000362     -0.001108
      2.77180      2.41555      2.13449         0.002252      0.000362      0.001108
     12.73640     -1.18617      2.68693        -0.002344      0.000713      0.000352
      2.67941      0.70451      6.19101         0.002344      0.000713     -0.000352
      5.95448     -0.29533      8.37944         0.000820     -0.003359     -0.000507
      9.46134      1.59535      0.49850        -0.000820     -0.003359      0.000507
      6.04624      1.58749      4.32945         0.000424      0.002235     -0.002575
      9.36957     -0.30320      4.54849        -0.000424      0.002235      0.002575
 -----------------------------------------------------------------------------------
    total drift:                                0.000076     -0.071998     -0.000270
```

The levels, in eV, are:

```
on the mesh  k = 0.4000 0.5000 0.0000  spin 2  highest filled 0.8389  lowest empty 2.1327
on the mesh  k = 0.0000 0.5000 0.0000  spin 1  highest filled 0.5126  lowest empty 1.5127
```

The gap is 1.5127 − 0.8389 = 0.6738 eV.

Step 7:

```
point 1
DAV:  46    -0.412541972882E+03   -0.11496E-05   -0.23780E-06  6376   0.173E-02
   1 F= -.41254197E+03 E0= -.41254197E+03  d E =-.310156E-13  mag=    11.9999
  in kB    -362.91051   -17.79730   -20.34566    -0.00000    -0.00000   -20.80057
  largest force 294.0 meV/Å
point 2
DAV:  21    -0.412545189875E+03   -0.13533E-05   -0.19706E-06  5560   0.144E-02
   1 F= -.41254519E+03 E0= -.41254519E+03  d E =-.413720E-24  mag=    12.0000
  in kB    -357.00894    -7.16241    -8.17129    -0.00000    -0.00000   -23.18485
  largest force 305.2 meV/Å
point 3
DAV:  19    -0.412470690909E+03   -0.80850E-07   -0.12723E-05  9928   0.289E-02
   1 F= -.41247069E+03 E0= -.41247069E+03  d E =-.278561E-18  mag=    12.0000
  in kB    -355.08616     2.86444     0.87451    -0.00000    -0.00000   -28.87704
  largest force 439.0 meV/Å
point 4
DAV:  19    -0.412592806093E+03    0.11701E-05   -0.40174E-06  6576   0.199E-02
   1 F= -.41259281E+03 E0= -.41259281E+03  d E =-.285349E-15  mag=    12.0000
  in kB    -357.53719    -6.77465    -8.38024    -0.00000    -0.00000   -24.33253
  largest force 133.0 meV/Å
point 5
DAV:  25    -0.412592921349E+03   -0.66089E-06   -0.20804E-06  5952   0.122E-02
   1 F= -.41259292E+03 E0= -.41259292E+03  d E =-.359362E-17  mag=    12.0000
  in kB    -357.18342    -7.80385    -9.36283    -0.00000    -0.00000   -23.87654
  largest force 187.0 meV/Å
point 6
DAV:  14    -0.412601611677E+03    0.18423E-07   -0.58177E-06  7616   0.258E-02
   1 F= -.41260161E+03 E0= -.41260161E+03  d E =-.971762E-25  mag=    12.0000
  in kB    -357.07495    -6.83390    -8.68223    -0.00000    -0.00000   -24.12748
  largest force 88.2 meV/Å
point 7
DAV:  16    -0.412608824072E+03   -0.90223E-06   -0.25054E-06  6240   0.149E-02
   1 F= -.41260882E+03 E0= -.41260882E+03  d E =-.359793E-22  mag=    12.0000
  in kB    -355.97822    -6.72700    -8.77012    -0.00000    -0.00000   -24.24264
  largest force 83.3 meV/Å
point 8
DAV:  16    -0.412622309508E+03   -0.13227E-05   -0.13415E-06  5656   0.172E-02
   1 F= -.41262231E+03 E0= -.41262231E+03  d E =-.207337E-30  mag=    12.0000
  in kB    -354.55680    -6.92568    -8.70909    -0.00000    -0.00000   -24.35876
  largest force 63.8 meV/Å
point 9
DAV:  14    -0.412623248652E+03    0.38499E-06   -0.31280E-06  6600   0.182E-02
   1 F= -.41262325E+03 E0= -.41262325E+03  d E =-.345122E-14  mag=    12.0000
  in kB    -353.02663    -6.72518    -8.36587    -0.00000    -0.00000   -24.50465
  largest force 34.5 meV/Å
point 10
DAV:  35    -0.412611525470E+03    0.10270E-05   -0.18434E-07  5288   0.551E-03
   1 F= -.41261153E+03 E0= -.41261153E+03  d E =-.563679E-14  mag=    12.0000
  in kB    -348.12712    -6.72932    -7.64287    -0.00000    -0.00000   -22.53721
  largest force 180.4 meV/Å
point 11
DAV:  16    -0.412623549157E+03    0.21232E-06   -0.43949E-06  6952   0.163E-02
   1 F= -.41262355E+03 E0= -.41262355E+03  d E =-.528391E-14  mag=    12.0000
  in kB    -351.39776    -7.05006    -8.63749    -0.00000    -0.00000   -24.27297
  largest force 24.9 meV/Å
point 12
DAV:  20    -0.412622955117E+03    0.40561E-06   -0.13128E-06  5384   0.109E-02
   1 F= -.41262296E+03 E0= -.41262296E+03  d E =-.496683E-11  mag=    12.0000
  in kB    -348.34582    -6.96580    -8.23922    -0.00000    -0.00000   -23.87573
  largest force 48.6 meV/Å
point 13
DAV:  17    -0.412622917989E+03    0.12785E-05   -0.33789E-06  6416   0.137E-02
   1 F= -.41262292E+03 E0= -.41262292E+03  d E =-.213671E-17  mag=    12.0000
  in kB    -345.72424    -7.16250    -8.51959    -0.00000    -0.00000   -23.90141
  largest force 36.2 meV/Å
point 14
DAV:  19    -0.412624528730E+03    0.70508E-06   -0.25887E-06  5704   0.129E-02
   1 F= -.41262453E+03 E0= -.41262453E+03  d E =-.429493E-09  mag=    12.0000
  in kB    -338.55620    -7.07077    -8.81843    -0.00000    -0.00000   -23.58990
  largest force 105.5 meV/Å
point 15
DAV:  21    -0.412638933597E+03   -0.48124E-06   -0.86978E-07  5296   0.119E-02
   1 F= -.41263893E+03 E0= -.41263857E+03  d E =-.732837E-03  mag=    12.0033
  in kB    -328.92291    -6.92906    -8.67069    -0.00000    -0.00000   -22.11511
  largest force 268.4 meV/Å
point 16
DAV:  30    -0.412746632950E+03    0.35650E-06   -0.48056E-07  5264   0.891E-03
   1 F= -.41274663E+03 E0= -.41274458E+03  d E =-.410519E-02  mag=    12.0001
  in kB    -306.69199    -6.58308    -5.55620    -0.00000    -0.00000   -18.60796
  largest force 364.8 meV/Å
point 17
DAV:  28    -0.412981589770E+03   -0.15909E-05   -0.48126E-07  5360   0.996E-03
   1 F= -.41298159E+03 E0= -.41297791E+03  d E =-.736024E-02  mag=    12.5003
  in kB    -277.52175    -6.70028    -4.35193    -0.00000    -0.00000   -15.38046
  largest force 319.0 meV/Å
point 18
DAV:  66    -0.412976955980E+03   -0.13784E-05   -0.30889E-07  5248   0.653E-03
   1 F= -.41297696E+03 E0= -.41297276E+03  d E =-.838893E-02  mag=    12.2426
  in kB    -277.67923    -6.61759    -4.38497     0.00000     0.00000   -15.21605
  largest force 309.5 meV/Å
point 19
DAV:  23    -0.413183841890E+03   -0.16903E-05   -0.41958E-06  6648   0.159E-02
   1 F= -.41318384E+03 E0= -.41317981E+03  d E =-.806118E-02  mag=    12.8448
  in kB    -261.50521    -8.12568    -5.61244     0.00000     0.00000   -12.07631
  largest force 290.6 meV/Å
```

The last point's cell, positions and forces are:

```
  volume of cell :      498.56
      direct lattice vectors                 reciprocal lattice vectors
    -0.000000000  3.766071823 -0.000000000     0.030930413  0.265528659 -0.000309135
     0.081847088 -0.000000000  8.189186434    -0.009994792  0.000000000  0.122212146
    16.178543301 -1.883035912  1.323118752     0.061860826 -0.000000000 -0.000618270

 POSITION                                       TOTAL-FORCE (eV/Angst)
 -----------------------------------------------------------------------------------
      0.04092      1.69353      4.09459        -0.000000     -0.037848      0.000000
      0.00000      1.68261     -0.00000        -0.000000      0.030466      0.000000
     11.64135      0.58043      8.39852        -0.179447      0.041890      0.089181
      4.61904      2.46347      1.11379         0.179447      0.041890     -0.089181
      8.05567      2.39647      1.50856         0.033761     -0.180917     -0.003622
      8.20472      0.51344      8.00375        -0.033761     -0.180917      0.003622
     11.68003      0.56432      5.94309         0.145819      0.007675      0.078419
     13.24290     -1.35345      7.23094         0.043413      0.019982      0.037863
      5.24646      0.53827      7.72152         0.281072     -0.062406      0.039074
      3.01749      0.52959      2.28137        -0.043413      0.019982     -0.037863
     14.98889     -1.11480      4.55490         0.150872      0.019139      0.042445
     15.02841      0.53007      6.17307        -0.043194      0.030120      0.024139
      1.27150      0.76824      4.95741        -0.150872      0.019139     -0.042445
      1.23198      2.41311      3.33924         0.043194      0.030120     -0.024139
     11.76347     -1.14443      4.18902         0.156000      0.021148     -0.098058
      4.49692      0.73861      5.32328        -0.156000      0.021148      0.098058
      8.08641      0.63926      5.53074        -0.078029     -0.005068      0.011811
      8.17398      2.52229      3.98156         0.078029     -0.005068     -0.011811
     13.38333      0.75847      3.12564        -0.058347      0.039704      0.089974
     11.01393      2.42131      1.79079        -0.281072     -0.062406     -0.039074
      4.58036      2.44736      3.56921        -0.145819      0.007675     -0.078419
      2.87706      2.64151      6.38666         0.058347      0.039704     -0.089974
     15.09193      0.46612      8.62528         0.083826      0.004094      0.031533
     15.03295     -1.13581      2.14243         0.031560      0.005508      0.037920
      1.16846      2.34915      0.88702        -0.083826      0.004094     -0.031533
      1.22744      0.74723      7.36988        -0.031560      0.005508     -0.037920
     13.16556      0.52939      7.22111         0.136996      0.023088     -0.077748
      3.09483      2.41243      2.29119        -0.136996      0.023088      0.077748
     13.52792     -1.11803      3.33059         0.174502      0.038908      0.101356
      2.73247      0.76500      6.18172        -0.174502      0.038908     -0.101356
      6.48763     -0.42990      0.53226        -0.088183      0.002778     -0.105863
      9.77276      1.45313      8.98004         0.088183      0.002778      0.105863
      6.41141      1.59041      4.61812         0.069889     -0.001952      0.011129
      9.84899     -0.29263      4.89419        -0.069889     -0.001952     -0.011129
 -----------------------------------------------------------------------------------
    total drift:                               -0.002202      0.022273     -0.000905
```

Its bands cross the Fermi level, so it has no gap.

The table follows the longest of each kind of bond that the unstrained crystal has, which are the contacts within 1.2 times an atom's nearest distance and under 1 Å longer than the sum of the covalent radii, or else under 1.1 times that sum, counting only a cation's distances to anions. Together, the steps are:

| strain (%) | stress (GPa) | energy (meV/atom) | volume (Å³/atom) | space group | gap on the mesh (eV) | cell's moment (μB) | largest atom's moment (μB) | longest Be–F (Å) | longest Cr–F (Å) | longest Pt–F (Å) |
| --- | --- | --- | --- | --- | --- | --- | --- | --- | --- | --- |
| 0.00 | 0.021 | 0.00 | 12.350 | C2 | 1.887 | 12.00 | 2.44 | 1.558 | 1.921 | 1.990 |
| 4.00 | 3.907 | 5.91 | 12.556 | C2 | 1.772 | 12.00 | 2.44 | 1.566 | 1.927 | 2.001 |
| 8.16 | 7.803 | 24.06 | 12.842 | C2 | 1.625 | 12.00 | 2.44 | 1.576 | 1.943 | 2.013 |
| 12.50 | 11.735 | 55.66 | 13.231 | C2 | 1.452 | 12.00 | 2.44 | 1.588 | 1.954 | 2.028 |
| 17.06 | 17.419 | 101.32 | 13.453 | C2 | 1.191 | 12.00 | 2.43 | 1.600 | 1.991 | 2.037 |
| 21.69 | 23.542 | 169.54 | 13.767 | C2 | 0.938 | 12.00 | 2.43 | 1.630 | 2.012 | 2.063 |
| 26.56 | 30.037 | 261.33 | 14.062 | C2 | 0.674 | 12.00 | 2.44 | 1.667 | 2.060 | 2.099 |
| 31.77 | 25.507 | 359.77 | 14.663 | C2 | none | 12.85 | 2.45 | 1.765 | 2.957 | 2.278 |

At step 7 the atoms were still moving when the relaxation stopped, with a force of 291 meV/Å, so that row is no relaxed state. In the relaxed steps the other five stresses stay within 0.183 GPa of the unstrained cell's. The first step's rise in stress over its strain is 97.2 GPa, where the elastic tensor, calculated separately, gives 94.9 for a very small one. The work of a step is the mean of stress times volume at its two ends, times its logarithmic strain, summed over the components. Up to step 6 that comes to 263.1 meV per atom, against a rise in energy of 261.3.

The stress was at its highest in the last relaxed step, and the next step did not settle, so that stress, 30.04 GPa at a strain of 26.6%, is only a lower bound on this path's strength.

### The shear on (−1 0 0) along [0 1 0]

In Cartesian axes the plane's normal is (-1.00, 0.00, -0.07), and the side that it faces slides along (0.00, 1.00, 0.00). Each step adds a strain of 5.3% to the last cell.

Step 1:

```
point 1
DAV:  22    -0.425306699060E+03    0.11336E-05   -0.14293E-05 11096   0.346E-02
   1 F= -.42530670E+03 E0= -.42530670E+03  d E =-.286152E-15  mag=    11.9999
  in kB      -7.73853    -7.71897    -8.49720    13.41842     1.30040    -0.26321
  largest force 59.0 meV/Å
point 2
DAV:  12    -0.425308587177E+03    0.86120E-06   -0.31948E-06  6304   0.214E-02
   1 F= -.42530859E+03 E0= -.42530859E+03  d E =-.305784E-19  mag=    12.0000
  in kB      -8.66046    -8.27828    -8.75587    14.90481     1.07183    -0.26978
  largest force 15.6 meV/Å
point 3
DAV:  14    -0.425308358214E+03   -0.48312E-08   -0.10099E-07  5144   0.440E-03
   1 F= -.42530836E+03 E0= -.42530836E+03  d E =-.163899E-40  mag=    12.0000
  in kB      -8.46448    -8.35166    -8.49236    14.93407     1.00344    -0.39631
  largest force 8.7 meV/Å
```

The last point's cell, positions and forces are:

```
  volume of cell :      420.22
      direct lattice vectors                 reciprocal lattice vectors
     0.000645838  3.837349573 -0.009978091     0.054198742  0.260598515  0.004269847
    -0.585358409 -0.023122269  8.841374329    -0.000128481  0.000294102  0.113096851
    12.384438436 -2.576030266  0.020767866     0.080737596  0.000000311  0.005345372

 POSITION                                       TOTAL-FORCE (eV/Angst)
 -----------------------------------------------------------------------------------
     -0.29382      1.55237      4.46175         0.000361      0.000887      0.000308
     12.38308     -1.00544      0.03412         0.000176      0.000219     -0.000268
      8.06074     -0.00313      7.33731        -0.002341      0.001051      0.000676
      3.73496      2.30772      1.54243         0.000794      0.000902      0.000981
      6.44288      2.36050      0.85300        -0.001155     -0.001872     -0.001520
      5.33769      0.41732      7.74385         0.001706     -0.002353     -0.002614
      8.96700      0.07938      4.80765        -0.001465      0.000330     -0.001165
      9.77317     -1.95801      6.53851        -0.001763      0.000554     -0.001638
      2.60352      0.47917      8.50563         0.004587     -0.000398      0.000480
      2.03647      0.45853      2.38903        -0.002147      0.004843      0.000309
     10.94912     -1.84315      3.81416        -0.001946      0.001063     -0.000530
     11.47737     -0.13138      5.60594        -0.001952      0.001059      0.000400
      0.79949      0.65207      5.11621         0.000472      0.003266      0.000622
      0.35572      2.39112      3.32167         0.000488      0.004231      0.001748
      8.33389      1.96162      2.90613        -0.002004      0.001509      0.000899
      3.42084      0.41320      5.96959         0.002458      0.003419      0.002232
      6.16523      0.46271      5.29889        -0.002224     -0.002723     -0.002979
      5.62617      2.38091      3.33195         0.001719     -0.003261     -0.001198
     10.04472      0.08454      2.09956        -0.000140      0.000825      0.000230
      9.23923     -1.80387      0.38132         0.000341      0.000006     -0.000299
      2.89451      2.39008      4.08436         0.005675      0.000068      0.000943
      1.72672      2.47367      6.80871         0.001198      0.002339      0.000827
     10.70489     -0.12821      8.22234        -0.002739      0.001287     -0.000776
     11.74307     -1.84226      1.18163        -0.001062      0.001529      0.000657
      1.13671      2.40072      0.67407        -0.000362      0.004278      0.002336
      0.03791      0.64752      7.74433         0.000626      0.004005      0.000927
      9.79865     -0.03959      6.53025         0.001670      0.001707     -0.000017
      2.02039      2.37812      2.37508         0.001178     -0.002413      0.003349
     10.06711     -1.83146      2.10863         0.000765      0.000908      0.000923
      1.70863      0.55890      6.80611        -0.000829     -0.000672      0.001046
      4.80942     -0.52194      0.22085         0.002514     -0.007925     -0.001093
      6.98304      1.20438      8.50568        -0.005623     -0.006645     -0.000114
      4.52462      1.40332      4.65115         0.003277     -0.006678     -0.003564
      7.27431     -0.67996      4.10303        -0.002252     -0.005342     -0.002121
 -----------------------------------------------------------------------------------
    total drift:                                0.000795     -0.002479      0.020497
```

The levels, in eV, are:

```
on the mesh  k = 0.4000 0.5000 0.0000  spin 1  highest filled 2.0963  lowest empty 4.3294
on the mesh  k = 0.0000 0.0000 0.5000  spin 1  highest filled 1.8964  lowest empty 3.9199
```

The gap is 3.9199 − 2.0963 = 1.8236 eV.

Step 2:

```
point 1
DAV:  24    -0.424998883224E+03   -0.35008E-06   -0.11665E-06  6304   0.193E-02
   1 F= -.42499888E+03 E0= -.42499888E+03  d E =-.714206E-29  mag=    12.0001
  in kB      -8.01400    -8.49873    -8.28174    27.32642     2.35642    -0.26133
  largest force 60.9 meV/Å
point 2
DAV:  14    -0.425000580349E+03   -0.23654E-07   -0.11582E-07  5184   0.463E-03
   1 F= -.42500058E+03 E0= -.42500058E+03  d E =-.172235E-19  mag=    12.0000
  in kB      -8.93130    -8.71447    -9.01085    29.29174     1.94671    -0.22591
  largest force 19.9 meV/Å
point 3
DAV:  12    -0.425001664550E+03   -0.10901E-05   -0.13683E-06  5464   0.155E-02
   1 F= -.42500166E+03 E0= -.42500166E+03  d E =-.130692E-18  mag=    12.0000
  in kB      -8.28360    -8.23769    -8.38890    28.90415     1.93486    -0.39591
  largest force 10.0 meV/Å
```

The last point's cell, positions and forces are:

```
  volume of cell :      420.90
      direct lattice vectors                 reciprocal lattice vectors
     0.001375414  3.838800635 -0.020879106     0.068105545  0.260506452  0.006035005
    -0.599008214 -0.048743740  8.863926422     0.000070183  0.000613626  0.112824938
    12.369486468 -3.234047842  0.009894742     0.080839926  0.000000749  0.005463021

 POSITION                                       TOTAL-FORCE (eV/Angst)
 -----------------------------------------------------------------------------------
     -0.30025      1.55496      4.51399        -0.000027      0.000708      0.000293
     12.36611     -1.64949      0.03990        -0.000400      0.000868     -0.000054
      8.04439     -0.54173      7.37203        -0.002060     -0.000057      0.001568
      3.72313      2.19563      1.54339        -0.000024      0.000334      0.001065
      6.39857      1.98497      0.70517        -0.002612     -0.000925      0.000308
      5.32661      0.00130      7.61779         0.001002     -0.003011     -0.004516
      8.95395     -0.46554      4.84050        -0.000757      0.001627     -0.001203
      9.75612     -2.54826      6.57920        -0.002732     -0.000534     -0.000753
      2.63508      0.32619      8.52571         0.002107      0.001188     -0.000968
      2.03344      0.38328      2.42569         0.002759     -0.000199      0.000838
     10.91154     -2.45744      3.83908        -0.002251     -0.000013      0.000803
     11.46010     -0.76648      5.63595         0.000515     -0.001090      0.000234
      0.76544      0.62186      5.17178         0.001381      0.001149     -0.000117
      0.38024      2.36558      3.37299         0.001368      0.000334      0.000890
      8.30820      1.43525      2.92335        -0.003914     -0.000544      0.000659
      3.38351      0.29267      5.98958        -0.001135     -0.001265      0.001082
      6.12389      0.07646      5.18518         0.000072     -0.000672     -0.002028
      5.62906      1.97957      3.20581         0.001660     -0.002495     -0.002068
     10.01654     -0.48612      2.11855        -0.001094      0.001513      0.000732
      9.21927     -2.32904      0.40074         0.003001      0.001530     -0.001522
      2.94249      2.24831      4.09371         0.002803     -0.000559      0.000482
      1.69994      2.39343      6.84870         0.002459      0.000024     -0.000426
     10.69852     -0.76908      8.24726        -0.000467     -0.000449      0.000045
     11.70895     -2.45726      1.19829         0.000819     -0.000105      0.001044
      1.14817      2.38198      0.70280         0.002053      0.002251      0.001047
      0.02849      0.61028      7.80542         0.001495      0.002198      0.000859
      9.78222     -0.62974      6.55998         0.000967     -0.001082      0.002365
      2.02896      2.30352      2.40197        -0.002578     -0.002525     -0.000714
     10.03740     -2.40362      2.12955        -0.000421      0.003225      0.000415
      1.68996      0.47835      6.85108         0.000277      0.003762      0.000337
      4.79945     -0.78242      0.14070        -0.000251     -0.002735     -0.003796
      6.95199      0.73976      8.45172        -0.004548     -0.008151      0.003617
      4.51301      1.12772      4.59075         0.001489      0.007355     -0.003514
      7.25530     -1.13108      4.05822        -0.000957     -0.001652      0.002996
 -----------------------------------------------------------------------------------
    total drift:                               -0.006227     -0.025277     -0.020746
```

The levels, in eV, are:

```
on the mesh  k = 0.4000 0.5000 0.0000  spin 2  highest filled 2.1600  lowest empty 4.3470
on the mesh  k = 0.0000 0.0000 0.5000  spin 1  highest filled 1.9589  lowest empty 3.8620
```

The gap is 3.8620 − 2.1600 = 1.7020 eV.

Step 3:

```
point 1
DAV:  22    -0.424498080615E+03   -0.71761E-06   -0.12505E-05  9904   0.347E-02
   1 F= -.42449808E+03 E0= -.42449808E+03  d E =-.328199E-83  mag=    11.9998
  in kB      -7.27262    -7.66897    -8.09450    40.87834     2.79884    -0.34106
  largest force 42.9 meV/Å
point 2
DAV:  16    -0.424500798154E+03   -0.57567E-06   -0.39340E-06  6744   0.170E-02
   1 F= -.42450080E+03 E0= -.42450080E+03  d E =-.641410E-20  mag=    12.0000
  in kB      -9.48373    -8.57667    -9.03668    42.68318     3.00402    -0.20940
  largest force 50.8 meV/Å
point 3
DAV:  13    -0.424502511743E+03   -0.16466E-06   -0.20136E-06  6056   0.193E-02
   1 F= -.42450251E+03 E0= -.42450251E+03  d E =-.773274E-25  mag=    12.0000
  in kB      -8.40401    -8.24803    -8.30450    42.50062     3.02047    -0.31849
  largest force 23.4 meV/Å
point 4
DAV:  14    -0.424502597421E+03   -0.98516E-08   -0.10261E-07  5088   0.409E-03
   1 F= -.42450260E+03 E0= -.42450260E+03  d E =-.549220E-16  mag=    12.0000
  in kB      -7.99374    -8.18418    -8.24625    42.10801     2.78396    -0.50036
  largest force 14.0 meV/Å
point 5
DAV:  10    -0.424502731376E+03   -0.62167E-06   -0.14556E-06  5328   0.163E-02
   1 F= -.42450273E+03 E0= -.42450273E+03  d E =-.194502E-15  mag=    12.0000
  in kB      -8.35229    -8.29511    -8.44365    42.24800     2.87225    -0.43268
  largest force 9.0 meV/Å
```

The last point's cell, positions and forces are:

```
  volume of cell :      421.24
      direct lattice vectors                 reciprocal lattice vectors
     0.002223169  3.842831863 -0.033314027     0.082189323  0.260245839  0.007916316
    -0.611602004 -0.077320290  8.891691563     0.000288325  0.000975049  0.112492851
    12.328755115 -3.893660910  0.002149709     0.081110673  0.000001441  0.005579092

 POSITION                                       TOTAL-FORCE (eV/Angst)
 -----------------------------------------------------------------------------------
     -0.30317      1.55689      4.56778         0.000411      0.000297      0.000325
     -0.00129      1.59931      0.04451         0.000324      0.000076     -0.000046
      8.00958     -1.08425      7.42938         0.002686     -0.001883      0.002434
      3.71754      2.11041      1.54732        -0.000374      0.002984      0.002019
      6.33179      1.61122      0.55300        -0.001437     -0.002702     -0.000036
      5.30106     -0.43378      7.49537         0.001006     -0.004180     -0.001502
      8.90591     -1.01717      4.88917        -0.002299      0.001464      0.001570
      9.71514     -3.14687      6.63130         0.000760      0.000744      0.000628
      2.66622      0.16537      8.54517         0.000809     -0.000045     -0.000187
      2.03220      0.31181      2.45353        -0.001107      0.004508     -0.001462
     10.85450     -3.07104      3.86508         0.001915      0.000033     -0.001088
     11.41281     -1.40715      5.66882        -0.001218      0.001694     -0.002355
      0.73306      0.59091      5.22912        -0.000227      0.002205      0.000814
      0.41217      2.33820      3.42809        -0.000323      0.001976     -0.000101
      8.26646      0.90937      2.95673         0.001775     -0.001079      0.002388
      3.35307      0.19141      6.01466         0.001172      0.003923      0.001897
      6.05905     -0.31553      5.07087        -0.001877     -0.001373     -0.000856
      5.61743      1.55941      3.07905         0.000975     -0.002714     -0.000830
      9.96584     -1.05124      2.14364         0.000924      0.000796      0.001105
      9.16290     -2.85109      0.43181        -0.001698      0.001384      0.002522
      2.99075      2.10076      4.10010         0.000059      0.000968     -0.000603
      1.67349      2.31726      6.87860        -0.001054      0.004073     -0.001311
     10.67238     -1.41457      8.27857         0.001129      0.001316     -0.001930
     11.64673     -3.07046      1.21265        -0.001558      0.001410     -0.001651
      1.16305      2.36261      0.72983        -0.001047      0.001908      0.000849
      0.02523      0.57176      7.86938         0.000754      0.001329      0.001043
      9.74045     -1.22671      6.60112         0.000989      0.000605      0.000228
      2.04014      2.23311      2.42755         0.000327      0.001926      0.000324
      9.98416     -2.97064      2.15615         0.000178      0.000230      0.000936
      1.67483      0.39916      6.89598         0.000859      0.001744      0.000914
      4.77762     -1.04100      0.05908         0.001288     -0.005904     -0.001896
      6.89945      0.26932      8.40635        -0.000864     -0.008969      0.000093
      4.48995      0.85119      4.53023        -0.000286     -0.002219     -0.003235
      7.21398     -1.59049      4.02042        -0.002974     -0.006524     -0.000998
 -----------------------------------------------------------------------------------
    total drift:                               -0.002134      0.003635      0.021698
```

The levels, in eV, are:

```
on the mesh  k = 0.4000 0.5000 0.0000  spin 2  highest filled 2.2586  lowest empty 4.2456
on the mesh  k = 0.0000 0.0000 0.5000  spin 1  highest filled 2.1206  lowest empty 3.7848
```

The gap is 3.7848 − 2.2586 = 1.5262 eV.

Step 4:

```
point 1
DAV:  22    -0.423801415018E+03   -0.19405E-06   -0.10720E-05  9024   0.430E-02
   1 F= -.42380142E+03 E0= -.42380142E+03  d E =-.157290E-66  mag=    11.9997
  in kB      -7.62830    -8.11910    -8.85618    53.58146     3.91250     0.01209
  largest force 92.0 meV/Å
point 2
DAV:  17    -0.423806621751E+03   -0.13258E-05   -0.31383E-06  6488   0.173E-02
   1 F= -.42380662E+03 E0= -.42380662E+03  d E =-.256873E-53  mag=    12.0000
  in kB      -9.89840    -8.90394    -9.96375    56.52565     3.90841     0.22584
  largest force 81.6 meV/Å
point 3
DAV:  14    -0.423811187491E+03   -0.13894E-05   -0.31092E-06  6040   0.228E-02
   1 F= -.42381119E+03 E0= -.42381119E+03  d E =-.761184E-52  mag=    12.0000
  in kB      -8.19941    -8.29140    -8.41090    55.92670     3.83572    -0.25245
  largest force 18.0 meV/Å
point 4
DAV:  13    -0.423810175681E+03   -0.34462E-06   -0.17352E-06  5656   0.200E-02
   1 F= -.42381018E+03 E0= -.42381018E+03  d E =-.849604E-50  mag=    12.0000
  in kB      -8.36986    -8.17174    -8.39295    55.55647     3.86576    -0.33420
  largest force 16.4 meV/Å
point 5
DAV:  10    -0.423810933329E+03   -0.93345E-06   -0.17167E-06  5688   0.214E-02
   1 F= -.42381093E+03 E0= -.42381093E+03  d E =-.305696E-50  mag=    12.0000
  in kB      -8.45753    -8.31478    -8.56976    55.79682     3.87357    -0.37522
  largest force 5.9 meV/Å
```

The last point's cell, positions and forces are:

```
  volume of cell :      419.66
      direct lattice vectors                 reciprocal lattice vectors
     0.003293340  3.848517850 -0.048955582     0.096655234  0.259887313  0.010198635
    -0.636338486 -0.112932231  8.908554901     0.000711177  0.001428180  0.112320556
    12.244161262 -4.552981129 -0.019633847     0.081682543  0.000004321  0.005834643

 POSITION                                       TOTAL-FORCE (eV/Angst)
 -----------------------------------------------------------------------------------
     -0.30563      1.55561      4.61125         0.000316      0.000218      0.000537
      0.00131      1.61715      0.05396         0.000246      0.000094      0.000534
      7.92417     -1.62974      7.45494         0.000256     -0.001107      0.001247
      3.72890      2.06430      1.57070         0.001019     -0.002039      0.000226
      6.24120      1.23723      0.39359         0.000423      0.001099      0.001582
      5.22250     -0.89851      7.36269        -0.001026     -0.000114     -0.002076
      8.81224     -1.57229      4.90736        -0.001155     -0.001944      0.001235
      9.62559     -3.74987      6.65465        -0.002106     -0.000642      0.000411
      2.66727     -0.01475      8.56570         0.000568      0.001395      0.001016
      2.02279      0.24744      2.46241         0.002037      0.002982      0.000783
     10.75389     -3.68572      3.86783         0.002590     -0.000896      0.000266
     11.31811     -2.05290      5.67775        -0.002075     -0.000167     -0.000849
      0.70139      0.55497      5.27155         0.000278      0.001075     -0.000689
      0.44349      2.30846      3.47362        -0.000852      0.000468      0.000400
      8.18331      0.38143      2.96720         0.000549     -0.001185      0.002656
      3.33317      0.12266      6.05992         0.003962     -0.001060     -0.004147
      5.96568     -0.71495      4.94682        -0.001002      0.002282     -0.000183
      5.56078      1.11040      2.94764         0.000555      0.001273      0.000161
      9.87361     -1.61945      2.14540        -0.001159     -0.001703      0.000651
      9.06240     -3.37250      0.44171        -0.002598      0.000642      0.002634
      3.02095      1.93862      4.10935         0.001551      0.002302     -0.000761
      1.63300      2.24660      6.88046         0.000451      0.001200      0.001839
     10.58951     -2.06288      8.28397         0.000633     -0.000160      0.001544
     11.53998     -3.68261      1.20444        -0.002921      0.000282     -0.002762
      1.18376      2.33906      0.74916        -0.002550      0.000095      0.000423
      0.00731      0.53278      7.91217         0.000120      0.000592      0.000484
      9.64942     -1.82707      6.61242         0.000625     -0.000372      0.002645
      2.05281      2.16804      2.44771        -0.001274      0.000103     -0.002243
      9.88812     -3.54162      2.16039         0.000370     -0.001671      0.002060
      1.65124      0.32096      6.93193         0.000326     -0.001217     -0.002367
      4.09908     -1.41388      8.89495         0.002623      0.003572     -0.000468
      6.79855     -0.21425      8.33412        -0.002434     -0.003967     -0.003632
      4.44180      0.56860      4.47419         0.000390      0.001116     -0.002495
      7.13201     -2.06190      3.96464         0.001263     -0.002546     -0.000662
 -----------------------------------------------------------------------------------
    total drift:                                0.022431      0.000912     -0.013561
```

The levels, in eV, are:

```
on the mesh  k = 0.4000 0.5000 0.0000  spin 2  highest filled 2.4120  lowest empty 4.1636
on the mesh  k = 0.0000 0.0000 0.5000  spin 1  highest filled 2.3616  lowest empty 3.7239
```

The gap is 3.7239 − 2.4120 = 1.3119 eV.

Step 5:

```
point 1
DAV:  23    -0.422919560961E+03   -0.99048E-07   -0.23371E-06  6360   0.258E-02
   1 F= -.42291956E+03 E0= -.42291956E+03  d E =-.241639E-75  mag=    12.0001
  in kB      -8.92916    -9.36319    -9.98214    68.68371     5.37380    -0.23762
  largest force 88.8 meV/Å
point 2
DAV:  15    -0.422926956896E+03   -0.12972E-05   -0.17384E-06  6240   0.269E-02
   1 F= -.42292696E+03 E0= -.42292696E+03  d E =-.492439E-41  mag=    12.0000
  in kB      -8.72125    -8.65122    -9.45301    70.92738     4.83175     0.38742
  largest force 48.3 meV/Å
point 3
DAV:  11    -0.422928034626E+03    0.35913E-06   -0.22099E-06  6088   0.197E-02
   1 F= -.42292803E+03 E0= -.42292803E+03  d E =-.231380E-25  mag=    12.0000
  in kB      -8.40015    -8.37641    -8.48135    70.75312     4.81641    -0.36998
  largest force 10.0 meV/Å
point 4
DAV:  10    -0.422928012272E+03   -0.10629E-06   -0.13559E-06  5280   0.163E-02
   1 F= -.42292801E+03 E0= -.42292801E+03  d E =-.143570E-16  mag=    12.0000
  in kB      -8.38781    -8.27993    -8.46298    70.65405     4.82524    -0.34958
  largest force 15.7 meV/Å
point 5
DAV:  10    -0.422928061825E+03   -0.17482E-06   -0.10608E-06  5184   0.161E-02
   1 F= -.42292806E+03 E0= -.42292806E+03  d E =-.307829E-30  mag=    12.0000
  in kB      -8.34670    -8.25463    -8.45862    70.69104     4.80820    -0.39954
  largest force 13.1 meV/Å
point 6
DAV:  10    -0.422928053939E+03   -0.27144E-06   -0.12273E-06  5256   0.151E-02
   1 F= -.42292805E+03 E0= -.42292805E+03  d E =-.570231E-25  mag=    12.0000
  in kB      -8.51341    -8.35357    -8.58910    70.64068     4.83707    -0.33033
  largest force 13.9 meV/Å
point 7
DAV:   8    -0.422928005851E+03   -0.15947E-05   -0.19825E-06  5480   0.208E-02
   1 F= -.42292801E+03 E0= -.42292801E+03  d E =-.977833E-26  mag=    12.0000
  in kB      -8.39223    -8.30477    -8.53058    70.69766     4.83698    -0.39687
  largest force 6.1 meV/Å
point 8
DAV:  10    -0.422927188041E+03    0.93423E-06   -0.14689E-06  5728   0.223E-02
   1 F= -.42292719E+03 E0= -.42292719E+03  d E =-.193528E-30  mag=    12.0000
  in kB      -8.21403    -8.48032    -8.30031    70.98882     4.85195    -0.37009
  largest force 47.9 meV/Å
point 9
DAV:  11    -0.422927987740E+03   -0.52803E-06   -0.95621E-07  5544   0.152E-02
   1 F= -.42292799E+03 E0= -.42292799E+03  d E =-.167196E-26  mag=    12.0000
  in kB      -8.38996    -8.33568    -8.47020    70.75774     4.82176    -0.38063
  largest force 4.8 meV/Å
```

The last point's cell, positions and forces are:

```
  volume of cell :      415.00
      direct lattice vectors                 reciprocal lattice vectors
     0.004588597  3.854639693 -0.064788751     0.111766093  0.259511761  0.012921752
    -0.685445804 -0.148049303  8.902054066     0.001513518  0.001888788  0.112481576
    12.103764550 -5.209075116 -0.075393985     0.082662264  0.000008581  0.006365022

 POSITION                                       TOTAL-FORCE (eV/Angst)
 -----------------------------------------------------------------------------------
     -0.31833      1.55091      4.63733        -0.000864     -0.000034     -0.000551
      0.00929      1.63697      0.05673        -0.001438     -0.000213      0.000385
      7.75534     -2.16011      7.38783        -0.004601      0.000397      0.001308
      3.75805      2.03625      1.62264         0.002822     -0.001228     -0.002893
      6.14210      0.87380      0.24401        -0.001327      0.001633     -0.001473
      5.04828     -1.36826      7.22637        -0.000253     -0.000655      0.003401
      8.67708     -2.12954      4.84686        -0.002133      0.000439      0.001088
      9.46488     -4.34634      6.61043        -0.002173     -0.000234      0.000938
      2.61835     -0.21271      8.58702         0.004263      0.001387      0.000440
      2.00536      0.17925      2.45230         0.002896     -0.001541     -0.001955
     10.57979     -4.28445      3.81779        -0.001162     -0.000556      0.000908
     11.16064     -2.69800      5.63702         0.001041     -0.000520      0.000688
      0.66230      0.51341      5.29049         0.003886     -0.000203      0.000870
      0.46338      2.27316      3.50078         0.003610      0.000090      0.000018
      8.02337     -0.12832      2.88933        -0.003971      0.000000      0.000234
      3.31898      0.06518      6.12268         0.002010     -0.000628      0.000999
      5.84940     -1.11466      4.82510        -0.000834      0.001260     -0.000856
      5.42045      0.65011      2.82273         0.000282     -0.000265      0.002348
      9.71522     -2.17111      2.08576        -0.002029     -0.001549     -0.001632
      8.93905     -0.02751      0.31304        -0.001991     -0.001394     -0.002517
      3.01407      1.74647      4.13185         0.001605      0.000183      0.000512
      1.57662      2.18081      6.84859         0.001733     -0.000944      0.000712
     10.43022     -2.70291      8.23122        -0.000622     -0.000523     -0.000654
     11.38155     -4.28215      1.15757         0.001743     -0.000823     -0.001770
      1.21960      2.29982      0.75840         0.003441      0.000322     -0.000922
     -0.03619      0.49844      7.91882         0.002716      0.000428      0.000491
      9.48993     -2.42085      6.56009         0.000795      0.000513     -0.000289
      2.06309      2.09479      2.46734        -0.002447      0.000989      0.002399
      9.73035     -4.09634      2.10646        -0.000134      0.000831      0.003029
      1.61308      0.24315      6.95220        -0.002661      0.001504      0.000512
      3.98378     -1.70949      8.85011         0.001033     -0.001463     -0.002267
      6.63254     -0.69190      8.20616        -0.002653     -0.000019      0.001722
      4.35689      0.27515      4.43883        -0.000955      0.001342     -0.004419
      6.99497     -2.53229      3.86681        -0.001630      0.001473     -0.000805
 -----------------------------------------------------------------------------------
    total drift:                                0.003486      0.008979     -0.000330
```

The levels, in eV, are:

```
on the mesh  k = 0.0000 0.0000 0.5000  spin 1  highest filled 2.6594  lowest empty 3.7149
```

The gap is 3.7149 − 2.6594 = 1.0555 eV.

Step 6:

```
point 1
DAV:  23    -0.421822958423E+03    0.16284E-06   -0.20215E-06  6992   0.246E-02
   1 F= -.42182296E+03 E0= -.42182296E+03  d E =-.119804E-11  mag=    12.0004
  in kB      -7.31803    -8.91339    -9.65031    87.51894     5.87696    -1.23898
  largest force 130.7 meV/Å
point 2
DAV:  16    -0.421828711214E+03   -0.55850E-06   -0.16156E-06  5616   0.164E-02
   1 F= -.42182871E+03 E0= -.42182871E+03  d E =-.252676E-59  mag=    12.0000
  in kB      -9.03510    -8.39263    -8.92273    88.29669     5.78729    -0.72391
  largest force 30.9 meV/Å
point 3
DAV:  12    -0.421829153211E+03    0.18976E-06   -0.13929E-06  5568   0.176E-02
   1 F= -.42182915E+03 E0= -.42182915E+03  d E =-.257175E-58  mag=    12.0000
  in kB      -8.89753    -8.40864    -8.72984    88.34843     5.71564    -0.43001
  largest force 13.2 meV/Å
point 4
DAV:  14    -0.421829516721E+03   -0.94078E-08   -0.10048E-07  5136   0.417E-03
   1 F= -.42182952E+03 E0= -.42182952E+03  d E =-.306046E-53  mag=    12.0000
  in kB      -8.19794    -8.32297    -8.33456    88.21741     5.77459    -0.25100
  largest force 18.9 meV/Å
point 5
DAV:  10    -0.421829393947E+03   -0.52658E-06   -0.19642E-06  5920   0.203E-02
   1 F= -.42182939E+03 E0= -.42182939E+03  d E =-.241888E-53  mag=    12.0000
  in kB      -8.23591    -8.33966    -8.46468    88.15169     5.78237    -0.39718
  largest force 14.3 meV/Å
point 6
DAV:  14    -0.421829488539E+03   -0.63374E-08   -0.79830E-08  5064   0.388E-03
   1 F= -.42182949E+03 E0= -.42182949E+03  d E =-.481847E-55  mag=    12.0000
  in kB      -8.55439    -8.48082    -8.70663    88.21247     5.77624    -0.44252
  largest force 6.3 meV/Å
```

The last point's cell, positions and forces are:

```
  volume of cell :      412.22
      direct lattice vectors                 reciprocal lattice vectors
     0.005492955  3.859378740 -0.076678767     0.126555535  0.259223996  0.014850845
    -0.694330995 -0.171176170  8.904839906     0.001805253  0.002232244  0.112482151
    12.006006105 -5.857062513 -0.076452028     0.083338145  0.000010496  0.006498270

 POSITION                                       TOTAL-FORCE (eV/Angst)
 -----------------------------------------------------------------------------------
     -0.31475      1.54312      4.66982        -0.000146      0.000122     -0.000120
      0.01720      1.64073      0.06049         0.000224      0.000031      0.000362
      7.65617     -2.65985      7.39739        -0.001812      0.000031      0.001279
      3.77880     -1.94152      1.71062        -0.000714     -0.001722     -0.001804
      6.07490      0.55096      0.13309        -0.000069      0.000671     -0.000325
      4.93820     -1.71538      7.14919         0.001898      0.000578     -0.000739
      8.60918     -2.69477      4.86696        -0.001123     -0.001132      0.001121
      9.37634     -4.93381      6.63685        -0.002338     -0.002710      0.001438
      2.60724     -0.40730      8.59338         0.000955      0.001385     -0.000385
      2.00828      0.08380      2.43280         0.000521     -0.000438      0.000960
     10.45801     -4.86138      3.83035        -0.001031     -0.000399      0.000434
     11.06853     -3.34251      5.66787        -0.000345     -0.001032      0.001422
      0.63791      0.46199      5.30614        -0.000224     -0.000861     -0.000067
      0.50768      2.22217      3.53275        -0.000400     -0.000836     -0.000153
      7.91177     -0.59784      2.87893        -0.001299      0.002166      0.001287
      3.31296     -0.06710      6.14614        -0.000307     -0.001649     -0.001629
      5.78800     -1.45884      4.75080         0.002170      0.001781     -0.000183
      5.32913      0.31916      2.76018         0.001849      0.002323      0.000181
      9.60412     -2.70713      2.08924        -0.001006     -0.000275     -0.000107
      8.85666     -0.53940      0.30364        -0.004084     -0.000510      0.000996
      3.02250      1.54743      4.14247         0.000590      0.001193     -0.001011
      1.54932      2.10020      6.81820         0.002424      0.001044      0.000768
     10.34911     -3.33761      8.25251        -0.000293     -0.000218      0.000746
     11.26835     -4.87909      1.17300        -0.000367     -0.000630      0.000319
      1.25977      2.23250      0.76454         0.000057     -0.000312     -0.000586
     -0.04502      0.46085      7.92901         0.000908     -0.000630     -0.000403
      9.39962     -3.00602      6.58668         0.004050      0.001548      0.000880
      2.08755      1.99296      2.47767        -0.001828     -0.001656     -0.001780
      9.62198     -4.63451      2.11762         0.002734     -0.001737     -0.000064
      1.60087      0.15161      6.96281        -0.004464     -0.003007     -0.003362
      3.91999     -1.97264      8.82158        -0.002731     -0.000469     -0.003327
      6.54582     -1.12341      8.15161         0.003888     -0.000961      0.000603
      4.30472      0.01347      4.42060        -0.000016      0.005166     -0.000725
      6.92295     -2.95091      3.84077         0.002329      0.003147      0.003975
 -----------------------------------------------------------------------------------
    total drift:                                0.006740      0.001472      0.014481
```

The levels, in eV, are:

```
on the mesh  k = 0.0000 0.0000 0.5000  spin 1  highest filled 2.8792  lowest empty 3.6458
```

The gap is 3.6458 − 2.8792 = 0.7666 eV.

Step 7:

```
point 1
DAV:  25    -0.420392840963E+03    0.12902E-05   -0.16296E-05 11736   0.324E-02
   1 F= -.42039284E+03 E0= -.42039284E+03  d E =-.115520E-13  mag=    12.0002
  in kB      -8.05802   -19.45034    -8.36494   119.62557     7.97737     1.35714
  largest force 441.6 meV/Å
point 2
DAV:  17    -0.420492846593E+03   -0.15050E-05   -0.42369E-06  6744   0.195E-02
   1 F= -.42049285E+03 E0= -.42049285E+03  d E =-.131697E-21  mag=    12.0000
  in kB      -9.74842    -6.50029    -8.99424   103.26971     6.35612    -0.93824
  largest force 123.1 meV/Å
point 3
DAV:  18    -0.420498627599E+03    0.13954E-05   -0.49723E-07  5328   0.745E-03
   1 F= -.42049863E+03 E0= -.42049863E+03  d E =-.104103E-19  mag=    12.0000
  in kB      -6.84685    -6.45406    -8.27472   101.91318     7.20531    -0.34528
  largest force 89.7 meV/Å
point 4
DAV:  64    -0.420525635490E+03    0.36979E-06   -0.15340E-05  8536   0.123E-02
   1 F= -.42052564E+03 E0= -.42052564E+03  d E =-.101393E-11  mag=    12.0000
  in kB      -6.36435    -5.63463    -8.62905    95.88373     7.64307    -0.25637
  largest force 204.9 meV/Å
point 5
DAV:  35    -0.420629159119E+03    0.56294E-07   -0.56822E-06  7776   0.168E-02
   1 F= -.42062916E+03 E0= -.42062916E+03  d E =-.955878E-11  mag=    12.0000
  in kB      -6.48761    -4.37674    -7.69213    82.39460     7.63113    -1.48843
  largest force 740.7 meV/Å
point 6
DAV:  39    -0.420757615127E+03   -0.80525E-06   -0.14072E-05  7472   0.134E-02
   1 F= -.42075762E+03 E0= -.42075762E+03  d E =-.527865E-15  mag=    12.0000
  in kB      -9.66018   -14.43178    -8.09258    77.03302     3.17356     0.37258
  largest force 836.8 meV/Å
point 7
DAV:  26    -0.420942119631E+03    0.54576E-06   -0.11450E-06  5600   0.106E-02
   1 F= -.42094212E+03 E0= -.42094212E+03  d E =-.124400E-30  mag=    12.0000
  in kB     -10.15326   -17.29516    -6.96457    69.58981     1.68195     1.02395
  largest force 1009.9 meV/Å
point 8
DAV:  63    -0.421219936973E+03    0.66318E-06   -0.48949E-06  7848   0.123E-02
   1 F= -.42121994E+03 E0= -.42121994E+03  d E =-.107385E-30  mag=    12.0000
  in kB      -7.05258   -10.08319    -7.66282    62.16846     4.75033    -0.52183
  largest force 967.1 meV/Å
point 9
DAV:  15    -0.421474577394E+03   -0.21132E-06   -0.11527E-06  5896   0.153E-02
   1 F= -.42147458E+03 E0= -.42147458E+03  d E =-.540118E-29  mag=    12.0000
  in kB      -2.79439    -6.98390    -6.47734    59.45626     6.15756    -1.09058
  largest force 1221.4 meV/Å
point 10
DAV:  12    -0.421654114491E+03   -0.77736E-06   -0.78280E-06  9392   0.447E-02
   1 F= -.42165411E+03 E0= -.42165411E+03  d E =-.220185E-27  mag=    12.0000
  in kB       1.59970    -5.30107    -6.30766    60.07871     6.71423    -2.13471
  largest force 969.6 meV/Å
point 11
DAV:  14    -0.421725680895E+03   -0.10986E-05   -0.33251E-06  6752   0.230E-02
   1 F= -.42172568E+03 E0= -.42172568E+03  d E =-.257456E-24  mag=    12.0000
  in kB       3.58503    -2.23652    -8.61923    68.87847     6.01325     1.50033
  largest force 1701.1 meV/Å
point 12
DAV:  17    -0.421845085910E+03   -0.87261E-06   -0.55849E-06  7704   0.198E-02
   1 F= -.42184509E+03 E0= -.42184509E+03  d E =-.245410E-24  mag=    12.0000
  in kB     -16.44826   -21.04242   -17.42441    63.14045     0.87960     1.84436
  largest force 1227.2 meV/Å
point 13
DAV:  27    -0.421934857194E+03   -0.66472E-06   -0.63916E-07  5944   0.806E-03
   1 F= -.42193486E+03 E0= -.42193486E+03  d E =-.838925E-29  mag=    12.0000
  in kB      -3.16565   -10.49077   -10.96636    61.90597     5.18523     0.31915
  largest force 2075.6 meV/Å
point 14
DAV:  41    -0.421961960953E+03    0.14118E-06   -0.35811E-06  5856   0.106E-02
   1 F= -.42196196E+03 E0= -.42196196E+03  d E =-.248763E-19  mag=    12.0000
  in kB      -8.21778    -1.20343    -8.71808    60.70339     6.14752     0.12817
  largest force 749.6 meV/Å
point 15
DAV:  30    -0.422057070729E+03    0.64321E-06   -0.85762E-06  6472   0.126E-02
   1 F= -.42205707E+03 E0= -.42205707E+03  d E =-.201584E-12  mag=    12.0000
  in kB      -9.49801    -5.60032    -8.01700    59.63131     3.44613    -1.08198
  largest force 1790.2 meV/Å
point 16
DAV:  26    -0.422237292617E+03   -0.13194E-05   -0.24703E-06  6872   0.149E-02
   1 F= -.42223729E+03 E0= -.42223729E+03  d E =-.150538E-11  mag=    12.0000
  in kB      -4.23698    -3.08895   -10.60198    49.79590     3.11687     0.73372
  largest force 598.4 meV/Å
point 17
DAV:  29    -0.422404095178E+03   -0.47079E-06   -0.47659E-06  6016   0.128E-02
   1 F= -.42240410E+03 E0= -.42240410E+03  d E =-.330249E-18  mag=    12.0000
  in kB      -3.20481    -3.00352    -6.91577    39.08861     5.40972    -0.34175
  largest force 1385.5 meV/Å
point 18
DAV:  41    -0.422582922673E+03   -0.13008E-05   -0.49279E-06  7616   0.151E-02
   1 F= -.42258292E+03 E0= -.42258292E+03  d E =-.370793E-23  mag=    12.0000
  in kB      -5.92670   -10.52482    -9.34002    33.16340     3.35938     0.97073
  largest force 1279.1 meV/Å
```

The last point's cell, positions and forces are:

```
  volume of cell :      421.79
      direct lattice vectors                 reciprocal lattice vectors
     0.003446548  3.864334085 -0.047190334     0.136757551  0.258819223  0.013462181
    -0.684885323 -0.098805644  8.857111441     0.001527568  0.001379020  0.113037131
    12.332188700 -6.511671769 -0.087214999     0.081135222  0.000004252  0.006273913

 POSITION                                       TOTAL-FORCE (eV/Angst)
 -----------------------------------------------------------------------------------
     -0.34154      1.67421      4.58005         0.058598     -0.019721      0.006980
     -0.00143      1.73491      0.08829         0.056020     -0.009311     -0.003676
      7.96164     -3.53401      7.23443         0.176157     -0.005622     -0.101323
      3.83708     -1.61122      1.76093         0.094452     -0.028833     -0.259293
      6.31790     -0.92515      0.37714         0.079191      0.406112      0.168855
      5.16672     -2.63458      7.30473         0.099305     -0.076246      0.064722
      8.92248     -3.44893      4.76506         0.036916     -0.120088     -0.018994
      9.69106     -1.73344      6.48130         0.003766     -0.026874      0.006000
      2.46874      0.43219      8.58072         0.651487      0.433127      0.249547
      2.07465      0.27198      2.48649         0.027236      0.117035      0.053780
     10.74047     -5.43906      3.79553        -0.015087     -0.035947     -0.060457
     11.42147     -3.88323      5.59488        -0.110331      0.013988      0.016666
      0.66238      0.65385      5.22008         0.000893      0.080508      0.009285
      0.44828      2.37680      3.44569        -0.006566      0.018915     -0.015129
      8.12871     -1.22622      2.76123        -0.107775     -0.022852      0.043297
      3.27078      0.09271      6.13314         0.066082      0.186150     -0.026697
      6.34759     -1.99253      4.67565         0.044216     -0.464104      0.028612
      5.45717      0.21256      2.80154         0.136663     -0.064450      0.135402
      9.88623     -3.36319      2.03495        -0.025352     -0.068755     -0.003764
      9.20755     -1.44739      0.25021         0.054293      0.011938      0.004092
      3.07083      1.98934      4.11589        -0.018898      0.567046      0.081574
      1.52269      2.41667      6.91755         0.030441     -0.025574      0.020165
     10.63269     -3.88198      8.19139        -0.052334      0.001703     -0.030066
     11.59558     -5.46692      1.19158        -0.016522     -0.010194     -0.006298
      1.23977      2.37764      0.77419        -0.065793      0.045554     -0.031671
     -0.10183      0.66322      7.85848        -0.052880      0.051890      0.038140
      9.73212     -3.66753      6.49106        -0.016045     -0.052189      0.065836
      2.09666      2.19574      2.48711        -0.124868      0.127149     -0.151397
      9.89551     -5.29293      2.07194         0.151234     -0.086918      0.041336
      1.56593      0.48493      6.91715        -0.353309      0.050095     -0.195870
      4.75441     -2.10355      0.06882        -1.151587     -0.528619      0.174894
      6.88135     -2.17744      8.21731         0.296949     -0.365568     -0.182727
      4.33342      0.12508      4.45064         0.134037     -0.148963     -0.067096
      7.18635     -3.54688      3.81402        -0.080588      0.049617     -0.054724
 -----------------------------------------------------------------------------------
    total drift:                               -0.008635     -0.007286      0.009079
```

The levels, in eV, are:

```
on the mesh  k = 0.0000 0.0000 0.0000  spin 2  highest filled 2.4703  lowest empty 3.2149
on the mesh  k = 0.0000 0.5000 0.5000  spin 1  highest filled 2.4528  lowest empty 2.9583
```

The gap is 2.9583 − 2.4703 = 0.4880 eV.

The table follows the longest of each kind of bond that the unstrained crystal has, which are the contacts within 1.2 times an atom's nearest distance and under 1 Å longer than the sum of the covalent radii, or else under 1.1 times that sum, counting only a cation's distances to anions. Together, the steps are:

| strain (%) | stress (GPa) | energy (meV/atom) | volume (Å³/atom) | space group | gap on the mesh (eV) | cell's moment (μB) | largest atom's moment (μB) | longest Be–F (Å) | longest Cr–F (Å) | longest Pt–F (Å) |
| --- | --- | --- | --- | --- | --- | --- | --- | --- | --- | --- |
| 0.00 | 0.000 | 0.00 | 12.350 | C2 | 1.887 | 12.00 | 2.44 | 1.558 | 1.921 | 1.990 |
| 5.33 | 1.497 | 3.05 | 12.359 | P1 | 1.824 | 12.00 | 2.44 | 1.560 | 1.923 | 1.999 |
| 10.67 | 2.897 | 12.07 | 12.380 | P1 | 1.702 | 12.00 | 2.43 | 1.562 | 1.929 | 2.013 |
| 16.01 | 4.235 | 26.74 | 12.389 | P1 | 1.526 | 12.00 | 2.43 | 1.565 | 1.938 | 2.029 |
| 21.35 | 5.593 | 47.09 | 12.343 | P1 | 1.312 | 12.00 | 2.43 | 1.568 | 1.953 | 2.048 |
| 26.66 | 7.092 | 73.06 | 12.206 | P1 | 1.056 | 12.00 | 2.43 | 1.572 | 1.973 | 2.076 |
| 31.90 | 8.840 | 105.37 | 12.124 | P1 | 0.767 | 12.00 | 2.43 | 1.578 | 1.996 | 2.116 |
| 37.12 | 3.331 | 83.21 | 12.406 | P1 | 0.488 | 12.00 | 2.43 | 1.571 | 1.941 | 3.126 |

At step 7 the atoms were still moving when the relaxation stopped, with a force of 1279 meV/Å, so that row is no relaxed state. In the relaxed steps the other five stresses stay within 0.014 GPa of the unstrained cell's. The first step's rise in stress over its strain is 28.1 GPa, where the elastic tensor, calculated separately, gives 27.7 for a very small one. The work of a step is the mean of stress times volume at its two ends, times its logarithmic strain, summed over the components. Up to step 6 that comes to 105.6 meV per atom, against a rise in energy of 105.4.

The stress was at its highest in the last relaxed step, and the next step did not settle, so that stress, 8.84 GPa at a strain of 31.9%, is only a lower bound on this path's strength.

### All the loads

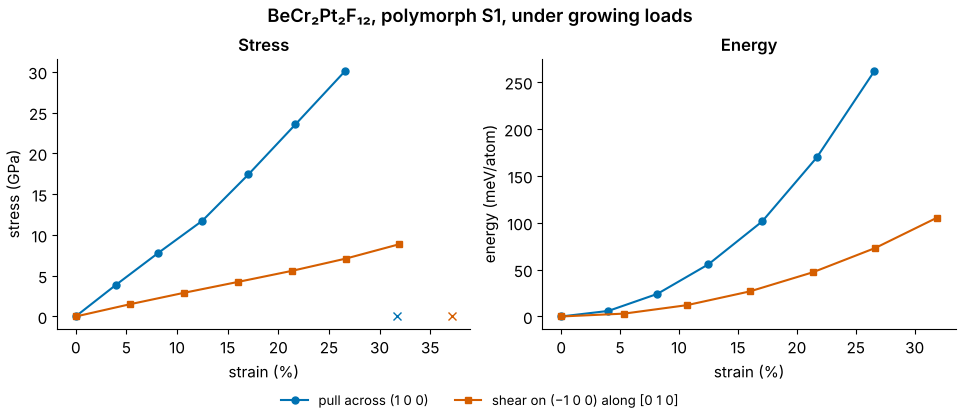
The stress (left) and the energy (right) of polymorph S1 along each load, with the other strains and the atoms relaxed at every step. A curve that ends without a peak gives only a lower bound on its strength. A cross at zero stress marks the strain of a further step, which isn't drawn since its atoms didn't settle.

In 1 of these cells the net moment differs from the unstrained one's, by up to 0.8 μB, so they aren't all in one magnetic state. In the pull across (1 0 0), the atoms were still moving when the last step stopped, with a force of 291 meV/Å. By then the volume had changed by +4.3% in that step, so the structure may have been changing into another. In the shear on (−1 0 0) along [0 1 0], the atoms were still moving when the last step stopped, with a force of 1279 meV/Å. By then one Pt–F contact had come from 3.46 Å at rest to a bond's 1.98, so the structure may have been changing into another. These strengths are for a perfect crystal at 0 K, with its symmetry kept, and along these loads alone. The weakest direction may be another, and vibrations and flaws would lower them all. Their ranges come from the steps' size alone, and leave out the k-mesh and the functional's error.

## The polymorphs of BeCr2Pt2F12 under pressure

Pressure favours the denser polymorph, since its free energy rises at a rate equal to its volume. All are counted from S10, which has the lowest free energy at 300 K in the polymorphs' ranking, though it need not have the lowest static energy. To first order, one that lies ΔF above it and differs in volume by ΔV overtakes it at P = −ΔF/ΔV, where one GPa times one Å³ is 6.2415 meV. The static energy ΔE gives a second estimate, without vibrations or the orderings' entropy.

No new runs are needed for this. A static energy is that of the polymorph's lowest state, as it was relaxed for the ranking in r²SCAN+rVV10 without a U and with spins started parallel, with no spin–orbit coupling, and a volume is the mean over its states by their shares at 300 K. The free energies are those of the polymorphs' ranking, which adds the learned potential's harmonic vibrations and the orderings' entropy to DFT's energies. A relaxation settles a volume only roughly, so a ΔV within a chosen 0.5%, here 0.059 Å³/atom, is taken to leave the crossing unresolved.

| polymorph | volume (Å³/atom) | ΔV (Å³/atom) | ΔF at 300 K (meV/atom) | static ΔE (meV/atom) | crossing at 300 K (GPa) | static crossing (GPa) |
| --- | --- | --- | --- | --- | --- | --- |
| S10 | 11.852 | 0.000 | 0.00 | 0.00 | — | — |
| S1 | 12.241 | +0.389 | +19.99 | +23.03 | none | none |
| S2 | 12.189 | +0.337 | +20.52 | +23.12 | none | none |
| S3 | 12.205 | +0.353 | +20.57 | +23.29 | none | none |
| S4 | 12.233 | +0.381 | +20.65 | +23.30 | none | none |
| S5 | 12.212 | +0.360 | +21.01 | +23.54 | none | none |
| S6 | 12.172 | +0.320 | +21.78 | +24.20 | none | none |
| F1 | 12.155 | +0.303 | +22.77 | +26.93 | none | none |
| S24 | 13.125 | +1.273 | +23.70 | +28.10 | none | none |
| S25 | 13.143 | +1.291 | +23.94 | +28.54 | none | none |
| S38 | 13.118 | +1.266 | +26.24 | +29.00 | none | none |
| S196 | 14.392 | +2.540 | +39.33 | +44.60 | none | none |
| S299 | 13.470 | +1.618 | +50.76 | +55.82 | none | none |

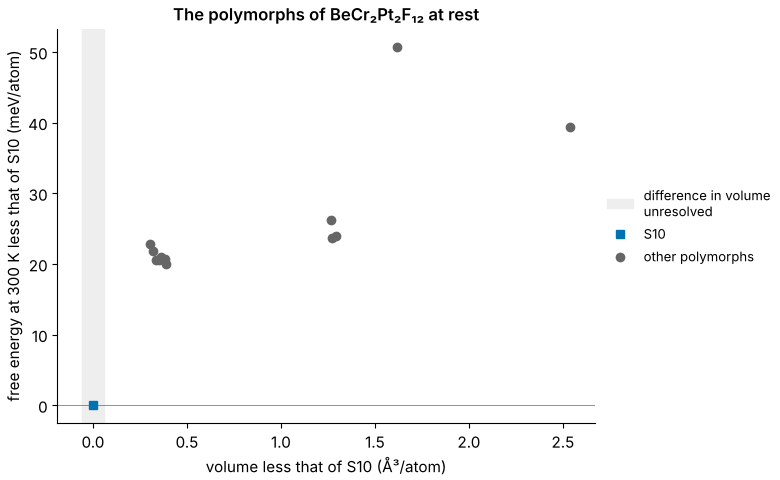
Each polymorph's free energy at 300 K against its static volume, both counted from those of S10. Pressure favours the points to the left.

First order neglects that two polymorphs may compress differently, so it holds only at a pressure that is small beside the bulk modulus. That of S10 is 61.5 GPa, and the order is followed to a fifth of it, 12.3 GPa. No polymorph that is more than 0.5% denser overtakes S10 at 300 K up to 12.3 GPa.

### Beyond first order

S10 and S1 have equations of state, so each one's static enthalpy is its energy at rest plus the integral of V over P along its fitted Birch–Murnaghan curve. Their energies were calculated again for those runs, for their main orderings, with their own k-meshes and spin orders and in r²SCAN+rVV10 with a Hubbard U of 2.5 eV on Cr's d shell (fitted to HSE06's moment in polymorph S10), so the differences need not be those of the first table. VASP's energies of the unstrained cells, in eV, are:

```
S10, 34 atoms, spins in the lowest collinear order
  of the magnetic study's first comparison, 0 μB in the cell
   1 F= -.42614891E+03 E0= -.42614880E+03  d E =-.232671E-03  mag=     0.0002
S1, 34 atoms, spins in the lowest collinear order that fits the cell, 12 μB in the cell
   1 F= -.42541204E+03 E0= -.42541204E+03  d E =-.475872E-46  mag=    12.0000
```

With the fits, they give:

| polymorph | energy relative to S10 (meV/atom) | volume (Å³/atom) | K (GPa) | K′ | fitted up to (GPa) |
| --- | --- | --- | --- | --- | --- |
| S10 | 0.00 | 11.958 | 61.54 ± 0.04 | 6.57 | 10.01 |
| S1 | +21.67 | 12.350 | 59.9 ± 0.1 | 5.35 | 10.01 |

In meV per atom, the integrals and the enthalpies are:

|  | 0 GPa | 0.25 GPa | 0.5 GPa | 1 GPa | 2 GPa | 3 GPa | 5 GPa | 7 GPa | 10 GPa |
| --- | --- | --- | --- | --- | --- | --- | --- | --- | --- |
| integral for S10 | 0.0 | 18.6 | 37.2 | 74.1 | 147.0 | 219.0 | 360.4 | 498.8 | 701.4 |
| integral for S1 | 0.0 | 19.2 | 38.4 | 76.5 | 151.8 | 226.0 | 371.6 | 513.8 | 721.7 |
| enthalpy of S1 relative to S10 | 21.7 | 22.3 | 22.9 | 24.1 | 26.4 | 28.6 | 32.8 | 36.7 | 41.9 |

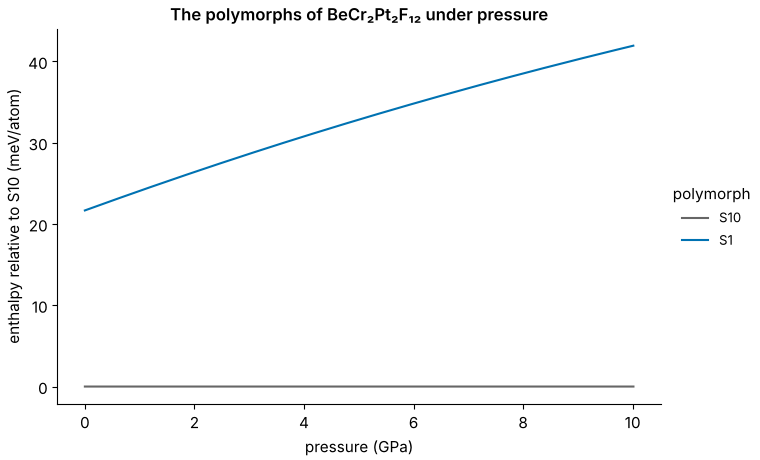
The static enthalpy of each polymorph that has an equation of state, relative to that of S10, up to the highest pressure that was fitted for both.

Without vibrations, S1 is above S10 at every pressure from 0 to 10.01 GPa. Its thermal term is its ΔF less the static difference between the two main orderings in the polymorphs' ranking, 19.99 − 23.03 = -3.04 meV per atom, which puts it at +18.63 at 300 K and zero pressure. With that term held fixed, S1 is above S10 at every pressure from 0 to 10.01 GPa.

HSE06+D4 puts S1's static energy below S10's at zero pressure. Their order depends on the method, whose error no bar here covers, so these runs say more about how the difference changes with pressure than about its sign.

### How far to trust it

The thermal terms are the learned potential's and harmonic, which is poor for a polymorph with soft modes, and nothing here measures their error. The volumes are static ones at rest, so thermal expansion is left out. Only polymorphs that were calculated in DFT are compared, so a denser one that is high at rest would be missed, and so would decomposition into other compounds. The first-order comparison has no U, and only S10 and S1 are compared with one here.

## Vibrations at the zone centre, in DFT: polymorph S1 of BeCr2Pt2F12

### The relaxed cell

A calculation with spin can converge on a state that isn't the lowest. With a U, here 3.07 eV on Cr and 2.78 eV on Pt, several fillings of a partly filled shell can each be self-consistent too. So a single point in r²SCAN+rVV10+U came before the relaxation, on a coarse k-mesh and with scf.lower_state_search set to standard. At that setting our DFT code can try other magnetic orders of the same cell and keep a lower one. It doesn't always try any, and no setting proves that a state is the lowest.

That run ended at an energy of -83278.4799 eV, with a net moment of 12.00 μB in its cell. The magnetic atoms kept the relative signs that they started with. The relaxed cell has a net moment of 12.00 μB, with parallel moments on 4 Cr. The table has each atom that was given a starting moment or ended either run with at least 0.3 μB. These moments needn't add up to the cell's.

| Atom | Start (μB) | After the single point (μB) | Relaxed (μB) |
|---|---:|---:|---:|
| Cr1 | 2.69 | 2.42 | 2.43 |
| Cr2 | 2.69 | 2.42 | 2.43 |
| Cr3 | 2.69 | 2.42 | 2.43 |
| Cr4 | 2.69 | 2.42 | 2.43 |

Frequencies are curvatures of the energy at its minimum, and a low one moves a lot with a small error in the structure. So the cell and the atoms were relaxed again with the settings that give the forces: r²SCAN+rVV10 with a Hubbard U of 3.07 eV on Cr and 2.78 eV on Pt in our DFT code, with projector-augmented waves up to 500 eV and a mesh of 6×3×2 k-points through Γ. All the runs here are without spin–orbit coupling. Our DFT code's steps follow, between which the energy can also shift slightly as the basis follows the cell. The aim was forces under 0.004 eV/Å and stresses under 0.01 GPa.

| Step | Energy above the lowest (meV/atom) | Largest force component (eV/Å) | Pressure (GPa) |
| --- | --- | --- | --- |
| 1 | 0.694 | 0.1415 | 1.254 |
| 2 | 0.079 | 0.0490 | 0.163 |
| 3 | 0.006 | 0.0174 | 0.030 |
| 4 | 0.000 | 0.0042 | 0.004 |
| 5 | 0.000 | 0.0005 | 0.000 |

The volume went from 12.241 to 12.314 Å³ per atom. The total energy at rest is -2449.3676 eV per atom, which compares only with runs of the same build and settings and the same U. The space group is C2 and the point group 2. The gap on this mesh is 2.65 eV. The primitive cell that it returned, averaged over that symmetry, has these vectors, as rows in Å. They fix the Cartesian axes x, y and z of every tensor below:

```
 0.0000   3.8339   0.0000
-0.5779   0.0000   8.8068
12.3989  -1.9169   0.0255
```

The conventional cell, to whose axes a, b and c the modes' labels refer, is:

```
24.7977   0.0000   0.0509
 0.0000   3.8339   0.0000
-0.5779   0.0000   8.8068
```

| Atom | Fractional coordinates in the primitive cell | Moment (μB) |
| --- | --- | --- |
| Be1 | 0.40568 0.50000 0.00000 | 0.00 |
| Be2 | 0.40720 0.00000 0.00000 | 0.00 |
| F1 | 0.47944 0.82504 0.69007 | 0.01 |
| F2 | 0.78937 0.17496 0.30993 | 0.01 |
| F3 | 0.97411 0.11059 0.52781 | 0.00 |
| F4 | 0.44630 0.88941 0.47219 | 0.00 |
| F5 | 0.53501 0.53889 0.74953 | 0.00 |
| F6 | 0.05360 0.73362 0.82357 | 0.03 |
| F7 | 0.28965 0.96136 0.25143 | 0.00 |
| F8 | 0.23003 0.26638 0.17643 | 0.03 |
| F9 | 0.13411 0.42690 0.90602 | 0.01 |
| F10 | 0.61006 0.62926 0.95654 | 0.01 |
| F11 | 0.22808 0.57310 0.09398 | 0.01 |
| F12 | 0.65352 0.37074 0.04346 | 0.01 |
| F13 | 0.98933 0.32493 0.68998 | 0.01 |
| F14 | 0.29935 0.67507 0.31002 | 0.01 |
| F15 | 0.48651 0.61074 0.52882 | 0.00 |
| F16 | 0.95769 0.38926 0.47118 | 0.00 |
| F17 | 0.58046 0.23268 0.82321 | 0.03 |
| F18 | 0.03823 0.03864 0.74857 | 0.00 |
| F19 | 0.78548 0.46111 0.25047 | 0.00 |
| F20 | 0.75725 0.76732 0.17679 | 0.03 |
| F21 | 0.58609 0.92724 0.90626 | 0.01 |
| F22 | 0.15899 0.12898 0.95629 | 0.01 |
| F23 | 0.67984 0.07276 0.09374 | 0.01 |
| F24 | 0.20269 0.87102 0.04371 | 0.01 |
| Cr1 | 0.55476 0.73414 0.82592 | 2.43 |
| Cr2 | 0.72885 0.26586 0.17408 | 2.43 |
| Cr3 | 0.08254 0.23368 0.82557 | 2.43 |
| Cr4 | 0.25697 0.76632 0.17443 | 2.43 |
| Pt1 | 0.12459 0.03244 0.38938 | 0.00 |
| Pt2 | 0.73521 0.96756 0.61062 | 0.00 |
| Pt3 | 0.63247 0.53258 0.38974 | 0.00 |
| Pt4 | 0.24273 0.46742 0.61026 | 0.00 |

The spins are collinear and parallel, with 12.0 μB in the cell: parallel moments on 4 Cr; the lowest order of the magnetic calculations needs a larger cell.

The U is the same as in the magnetic calculations, where it is calculated by linear response. A U belongs to its program's projectors, so this one is our DFT code's alone.

### Displaced cells and force constants

Each atom that symmetry doesn't relate to an earlier one was moved by 0.015 Å, in as many directions as its site's symmetry needs, and in both senses unless symmetry turns one into the other. That takes 102 cells, where there would be 204 without symmetry. Our DFT code returned these energies in eV (at zero smearing) and forces along x, y and z in eV/Å, with the shifts in Å:

```
at rest; energy -83278.499948
Be1 0.00000 -0.00048 0.00000
Be2 -0.00001 0.00039 0.00000
F1 -0.00031 0.00000 0.00014
F2 0.00030 -0.00001 -0.00013
F3 -0.00001 -0.00006 -0.00012
F4 0.00002 -0.00005 0.00011
F5 -0.00030 -0.00023 -0.00002
F6 0.00005 0.00017 -0.00003
F7 0.00033 -0.00016 0.00002
F8 -0.00005 0.00017 0.00003
F9 -0.00009 -0.00003 0.00013
F10 0.00012 0.00034 0.00007
F11 0.00009 -0.00003 -0.00013
F12 -0.00012 0.00034 -0.00006
F13 -0.00027 0.00011 0.00000
F14 0.00026 0.00010 0.00001
F15 -0.00012 -0.00001 -0.00018
F16 0.00012 0.00000 0.00017
F17 0.00004 -0.00005 0.00002
F18 -0.00032 -0.00016 -0.00002
F19 0.00030 -0.00024 0.00002
F20 -0.00004 -0.00005 -0.00002
F21 -0.00001 0.00001 0.00032
F22 0.00008 -0.00036 -0.00002
F23 0.00001 0.00001 -0.00032
F24 -0.00008 -0.00036 0.00002
Cr1 0.00022 -0.00005 -0.00033
Cr2 -0.00022 -0.00005 0.00032
Cr3 0.00014 0.00020 -0.00015
Cr4 -0.00015 0.00021 0.00014
Pt1 -0.00010 0.00010 0.00030
Pt2 0.00011 0.00009 -0.00030
Pt3 0.00011 0.00007 0.00014
Pt4 -0.00011 0.00007 -0.00014

Be1 moved by 0.01482 -0.00229 0.00003; energy -83278.497866
Be1 -0.27595 0.03621 -0.00461
Be2 -0.01628 0.00101 0.00067
F1 -0.00743 0.00185 0.00457
F2 -0.00513 -0.00158 0.00333
F3 -0.00559 0.00288 0.00051
F4 -0.00544 -0.00284 0.00063
F5 -0.01037 -0.00219 -0.00218
F6 -0.00229 -0.00041 0.00399
F7 -0.00765 0.00203 -0.00907
F8 -0.00226 0.00076 0.00431
F9 0.06758 0.03667 0.01345
F10 0.04291 -0.03109 -0.03275
F11 0.08583 -0.05753 0.02185
F12 0.03842 0.01667 -0.02131
F13 -0.00748 0.00189 0.00260
F14 -0.00800 -0.00180 0.00289
F15 -0.00732 0.00366 0.00042
F16 -0.00720 -0.00379 0.00084
F17 -0.00087 0.00041 -0.00489
F18 -0.00737 -0.00210 -0.00759
F19 -0.00899 0.00147 -0.00097
F20 -0.00068 -0.00060 -0.00511
F21 0.00634 -0.00194 0.00622
F22 0.01041 0.00144 -0.00544
F23 0.00617 0.00169 0.00458
F24 0.01131 -0.00261 -0.00628
Cr1 0.01993 -0.00373 -0.02433
Cr2 0.01292 0.00337 -0.02144
Cr3 0.01260 0.00208 0.03618
Cr4 0.01469 -0.00218 0.04304
Pt1 0.01136 -0.00073 -0.00076
Pt2 0.01146 0.00037 -0.00185
Pt3 0.01736 -0.00013 -0.00089
Pt4 0.01699 0.00079 -0.00063

Be1 moved by -0.01482 0.00229 -0.00003; energy -83278.497883
Be1 0.27346 -0.02904 0.00038
Be2 0.01626 -0.00024 -0.00066
F1 0.00677 -0.00184 -0.00429
F2 0.00577 0.00155 -0.00360
F3 0.00557 -0.00299 -0.00074
F4 0.00547 0.00275 -0.00042
F5 0.00984 0.00172 0.00208
F6 0.00238 0.00078 -0.00410
F7 0.00832 -0.00234 0.00915
F8 0.00217 -0.00039 -0.00420
F9 -0.07144 -0.04051 -0.01604
F10 -0.04321 0.03326 0.03521
F11 -0.07879 0.05144 -0.01718
F12 -0.03882 -0.01577 0.02086
F13 0.00691 -0.00166 -0.00257
F14 0.00855 0.00200 -0.00289
F15 0.00708 -0.00368 -0.00078
F16 0.00744 0.00380 -0.00050
F17 0.00094 -0.00053 0.00496
F18 0.00671 0.00178 0.00751
F19 0.00955 -0.00195 0.00109
F20 0.00061 0.00047 0.00504
F21 -0.00638 0.00196 -0.00559
F22 -0.01026 -0.00216 0.00538
F23 -0.00613 -0.00167 -0.00522
F24 -0.01146 0.00188 0.00630
Cr1 -0.01933 0.00373 0.02397
Cr2 -0.01360 -0.00336 0.02186
Cr3 -0.01223 -0.00177 -0.03653
Cr4 -0.01499 0.00247 -0.04261
Pt1 -0.01159 0.00092 0.00135
Pt2 -0.01123 -0.00018 0.00126
Pt3 -0.01710 0.00025 0.00119
Pt4 -0.01724 -0.00068 0.00033

Be1 moved by -0.00098 0.00000 0.01497; energy -83278.497838
Be1 0.01645 -0.00547 -0.28085
Be2 0.00168 0.00040 0.02360
F1 0.01013 -0.00172 -0.00633
F2 0.01076 0.00170 -0.00660
F3 0.00068 -0.00080 -0.00109
F4 0.00070 0.00069 -0.00086
F5 0.00583 0.00102 0.00792
F6 0.00606 0.00061 -0.00197
F7 -0.00341 0.00073 -0.00595
F8 0.00590 -0.00024 -0.00191
F9 0.02210 0.02225 0.03898
F10 -0.01971 0.05198 0.07943
F11 0.02323 -0.02289 0.03880
F12 -0.01595 -0.04580 0.07326
F13 -0.00623 0.00082 0.00260
F14 -0.00569 -0.00061 0.00262
F15 0.00085 -0.00026 0.00053
F16 0.00108 0.00025 0.00087
F17 -0.00463 0.00045 -0.00322
F18 -0.00405 -0.00104 -0.00604
F19 0.00643 -0.00148 0.00795
F20 -0.00475 -0.00058 -0.00325
F21 -0.00270 0.00182 -0.01041
F22 -0.00046 0.00106 -0.01018
F23 -0.00273 -0.00181 -0.01109
F24 -0.00070 -0.00176 -0.01016
Cr1 -0.04328 0.00242 0.01981
Cr2 -0.04356 -0.00238 0.02045
Cr3 0.02560 0.00395 0.02106
Cr4 0.02556 -0.00363 0.02114
Pt1 -0.00135 -0.00320 0.00422
Pt2 -0.00114 0.00339 0.00363
Pt3 -0.00127 0.00327 -0.00336
Pt4 -0.00146 -0.00313 -0.00363

Be2 moved by 0.01482 -0.00229 0.00003; energy -83278.497878
Be1 -0.01627 0.00014 0.00064
Be2 -0.27410 0.02910 -0.00051
F1 -0.00861 0.00215 0.00305
F2 -0.00688 -0.00199 0.00245
F3 -0.00736 0.00373 0.00054
F4 -0.00721 -0.00371 0.00069
F5 -0.00828 -0.00195 -0.00916
F6 -0.00058 -0.00018 -0.00511
F7 -0.00962 0.00281 -0.00237
F8 -0.00094 0.00052 -0.00495
F9 0.00605 0.00166 0.00502
F10 0.01149 -0.00189 -0.00621
F11 0.00647 -0.00200 0.00577
F12 0.01020 0.00213 -0.00546
F13 -0.00576 0.00140 0.00347
F14 -0.00684 -0.00134 0.00442
F15 -0.00556 0.00279 0.00033
F16 -0.00545 -0.00293 0.00077
F17 -0.00223 0.00055 0.00425
F18 -0.00938 -0.00290 -0.00139
F19 -0.00674 0.00138 -0.00750
F20 -0.00242 -0.00074 0.00405
F21 0.07908 -0.05202 0.01748
F22 0.03889 0.01590 -0.02097
F23 0.07138 0.04093 0.01590
F24 0.04343 -0.03345 -0.03515
Cr1 0.01506 -0.00201 0.04256
Cr2 0.01214 0.00170 0.03681
Cr3 0.01370 0.00325 -0.02154
Cr4 0.01959 -0.00334 -0.02400
Pt1 0.01680 -0.00074 -0.00010
Pt2 0.01708 0.00036 -0.00127
Pt3 0.01148 -0.00012 -0.00139
Pt4 0.01140 0.00080 -0.00116

Be2 moved by -0.01482 0.00229 -0.00003; energy -83278.497861
Be1 0.01628 -0.00110 -0.00066
Be2 0.27660 -0.03646 0.00476
F1 0.00796 -0.00215 -0.00276
F2 0.00752 0.00196 -0.00274
F3 0.00733 -0.00385 -0.00078
F4 0.00725 0.00362 -0.00047
F5 0.00768 0.00147 0.00910
F6 0.00068 0.00055 0.00508
F7 0.01022 -0.00310 0.00247
F8 0.00085 -0.00016 0.00497
F9 -0.00626 -0.00173 -0.00475
F10 -0.01125 0.00258 0.00636
F11 -0.00626 0.00193 -0.00603
F12 -0.01044 -0.00145 0.00534
F13 0.00518 -0.00117 -0.00345
F14 0.00741 0.00153 -0.00441
F15 0.00534 -0.00281 -0.00068
F16 0.00569 0.00294 -0.00044
F17 0.00230 -0.00068 -0.00427
F18 0.00879 0.00262 0.00129
F19 0.00737 -0.00186 0.00759
F20 0.00235 0.00062 -0.00405
F21 -0.08593 0.05810 -0.02176
F22 -0.03860 -0.01686 0.02126
F23 -0.06772 -0.03712 -0.01370
F24 -0.04302 0.03122 0.03285
Cr1 -0.01462 0.00203 -0.04337
Cr2 -0.01267 -0.00170 -0.03612
Cr3 -0.01319 -0.00295 0.02146
Cr4 -0.02006 0.00365 0.02399
Pt1 -0.01698 0.00091 0.00072
Pt2 -0.01690 -0.00019 0.00065
Pt3 -0.01129 0.00026 0.00166
Pt4 -0.01160 -0.00066 0.00089

Be2 moved by -0.00098 0.00000 0.01497; energy -83278.497841
Be1 0.00171 -0.00050 0.02360
Be2 0.01634 0.00537 -0.28039
F1 -0.00628 0.00082 0.00276
F2 -0.00566 -0.00083 0.00251
F3 0.00093 -0.00031 0.00058
F4 0.00096 0.00021 0.00081
F5 -0.00399 -0.00073 -0.00608
F6 -0.00462 -0.00028 -0.00325
F7 0.00642 -0.00172 0.00791
F8 -0.00478 0.00064 -0.00317
F9 -0.00279 -0.00184 -0.01059
F10 -0.00042 -0.00108 -0.01009
F11 -0.00264 0.00179 -0.01090
F12 -0.00075 0.00174 -0.01025
F13 0.01013 -0.00131 -0.00644
F14 0.01068 0.00152 -0.00644
F15 0.00056 -0.00076 -0.00115
F16 0.00080 0.00075 -0.00080
F17 0.00605 -0.00064 -0.00186
F18 0.00578 0.00141 0.00788
F19 -0.00339 0.00026 -0.00599
F20 0.00592 0.00051 -0.00190
F21 0.02222 -0.02235 0.03917
F22 -0.01983 -0.05194 0.07914
F23 0.02317 0.02294 0.03861
F24 -0.01597 0.04573 0.07320
Cr1 0.02577 -0.00357 0.02094
Cr2 0.02559 0.00356 0.02138
Cr3 -0.04327 -0.00244 0.01986
Cr4 -0.04341 0.00271 0.02015
Pt1 -0.00149 0.00333 -0.00322
Pt2 -0.00125 -0.00314 -0.00381
Pt3 -0.00115 -0.00321 0.00405
Pt4 -0.00137 0.00335 0.00377

F1 moved by 0.00000 0.01500 0.00000; energy -83278.499094
Be1 0.00175 -0.00143 -0.00165
Be2 0.00210 -0.00019 0.00098
F1 0.04767 -0.11405 -0.06913
F2 -0.00135 -0.00036 0.00099
F3 -0.00971 -0.00440 0.00791
F4 -0.00054 -0.00225 -0.00369
F5 0.00104 -0.00083 0.00210
F6 -0.00006 0.01275 -0.00002
F7 -0.00175 0.00062 -0.00171
F8 -0.00045 0.00017 0.00019
F9 -0.00016 0.00000 0.00080
F10 -0.00449 -0.00271 0.00233
F11 -0.00095 0.00018 -0.00067
F12 -0.00122 0.00017 0.00079
F13 0.00010 0.00022 0.00068
F14 0.00000 0.00019 -0.00030
F15 -0.00020 -0.00082 -0.00112
F16 0.00100 0.00036 0.00100
F17 0.00034 -0.00003 0.00021
F18 -0.00040 0.00661 -0.00426
F19 0.00030 -0.00028 0.00020
F20 -0.00057 -0.00005 -0.00029
F21 -0.00167 -0.00011 -0.00161
F22 -0.00009 -0.00027 -0.00032
F23 -0.00095 -0.00017 -0.00086
F24 -0.00132 -0.00019 0.00018
Cr1 0.01479 0.01821 -0.00242
Cr2 0.00241 0.00000 -0.00056
Cr3 -0.00088 0.00061 -0.00078
Cr4 0.00264 0.00016 0.00191
Pt1 0.00409 -0.00183 0.00155
Pt2 -0.04853 0.09028 0.06860
Pt3 -0.00054 0.00010 0.00023
Pt4 -0.00240 -0.00066 -0.00129

F1 moved by 0.00000 -0.01500 0.00000; energy -83278.499101
Be1 -0.00171 0.00042 0.00157
Be2 -0.00207 0.00094 -0.00094
F1 -0.04462 0.11267 0.06470
F2 0.00192 0.00032 -0.00123
F3 0.00928 0.00435 -0.00777
F4 0.00059 0.00212 0.00384
F5 -0.00159 0.00039 -0.00200
F6 0.00078 -0.01237 -0.00032
F7 0.00236 -0.00092 0.00172
F8 0.00034 0.00018 -0.00012
F9 0.00000 -0.00005 -0.00049
F10 0.00458 0.00347 -0.00209
F11 0.00110 -0.00023 0.00039
F12 0.00094 0.00050 -0.00089
F13 -0.00063 0.00001 -0.00066
F14 0.00050 0.00000 0.00032
F15 0.00001 0.00078 0.00079
F16 -0.00075 -0.00036 -0.00065
F17 -0.00025 -0.00008 -0.00017
F18 -0.00012 -0.00704 0.00456
F19 0.00030 -0.00020 -0.00015
F20 0.00047 -0.00006 0.00025
F21 0.00158 0.00015 0.00217
F22 0.00026 -0.00044 0.00025
F23 0.00094 0.00018 0.00020
F24 0.00113 -0.00052 -0.00014
Cr1 -0.01522 -0.01891 0.00220
Cr2 -0.00279 -0.00009 0.00119
Cr3 0.00109 -0.00022 0.00041
Cr4 -0.00288 0.00025 -0.00160
Pt1 -0.00418 0.00198 -0.00093
Pt2 0.04575 -0.08809 -0.06545
Pt3 0.00076 0.00005 0.00004
Pt4 0.00213 0.00076 0.00098

F1 moved by -0.00098 0.00000 0.01497; energy -83278.498716
Be1 0.00442 -0.00398 -0.00686
Be2 0.00330 -0.00086 0.00325
F1 0.13080 -0.07213 -0.15662
F2 -0.00375 -0.00123 0.00308
F3 -0.01438 0.01213 -0.00295
F4 -0.00315 -0.00371 -0.00255
F5 -0.00158 0.00187 0.01688
F6 -0.00586 0.00120 -0.00013
F7 -0.00491 0.00131 -0.00443
F8 -0.00089 0.00015 0.00055
F9 0.00112 0.00078 0.00470
F10 -0.01504 0.00279 0.00692
F11 -0.00301 0.00095 -0.00133
F12 -0.00276 -0.00014 0.00260
F13 -0.00099 0.00076 0.00319
F14 -0.00021 0.00041 -0.00092
F15 0.00672 -0.00177 0.00334
F16 0.00261 0.00109 0.00170
F17 0.00101 -0.00012 0.00167
F18 0.00806 -0.00359 0.01043
F19 0.00068 -0.00062 0.00074
F20 -0.00142 -0.00005 -0.00084
F21 0.00089 0.00089 -0.00760
F22 0.00093 0.00012 -0.00096
F23 -0.00166 -0.00030 -0.00134
F24 -0.00268 -0.00015 -0.00040
Cr1 -0.04531 0.00134 0.04109
Cr2 0.00558 0.00001 -0.00264
Cr3 -0.00558 -0.00024 -0.01074
Cr4 0.00682 0.00004 0.00530
Pt1 0.00875 -0.00053 0.00230
Pt2 -0.05928 0.06685 0.09724
Pt3 -0.00217 0.00090 0.00065
Pt4 -0.00708 -0.00418 -0.00534

F1 moved by 0.00098 0.00000 -0.01497; energy -83278.498726
Be1 -0.00441 0.00303 0.00687
Be2 -0.00327 0.00162 -0.00323
F1 -0.12963 0.06749 0.15416
F2 0.00434 0.00121 -0.00333
F3 0.01387 -0.01174 0.00272
F4 0.00327 0.00356 0.00270
F5 0.00133 -0.00233 -0.01751
F6 0.00594 -0.00088 0.00020
F7 0.00552 -0.00162 0.00445
F8 0.00078 0.00020 -0.00048
F9 -0.00131 -0.00085 -0.00444
F10 0.01546 -0.00211 -0.00677
F11 0.00319 -0.00102 0.00105
F12 0.00251 0.00081 -0.00273
F13 0.00047 -0.00053 -0.00320
F14 0.00072 -0.00021 0.00094
F15 -0.00712 0.00178 -0.00379
F16 -0.00238 -0.00110 -0.00137
F17 -0.00094 0.00001 -0.00166
F18 -0.00861 0.00306 -0.01036
F19 -0.00008 0.00014 -0.00070
F20 0.00133 -0.00006 0.00081
F21 -0.00094 -0.00088 0.00830
F22 -0.00078 -0.00083 0.00090
F23 0.00166 0.00031 0.00069
F24 0.00249 -0.00056 0.00045
Cr1 0.04820 -0.00149 -0.04257
Cr2 -0.00600 -0.00010 0.00329
Cr3 0.00588 0.00064 0.01052
Cr4 -0.00711 0.00037 -0.00502
Pt1 -0.00892 0.00069 -0.00161
Pt2 0.05526 -0.06217 -0.09392
Pt3 0.00239 -0.00076 -0.00038
Pt4 0.00691 0.00432 0.00504

F1 moved by 0.01482 -0.00229 0.00003; energy -83278.498110
Be1 -0.00659 0.00506 0.01028
Be2 -0.00808 0.00401 -0.00661
F1 -0.23967 0.06073 0.12479
F2 0.00570 0.00166 -0.00398
F3 0.00528 -0.01302 -0.01451
F4 0.00490 0.00006 -0.00224
F5 -0.01068 -0.00225 -0.01361
F6 0.00621 -0.00295 -0.00439
F7 0.00686 -0.00199 0.00486
F8 0.00148 0.00020 -0.00028
F9 -0.00182 -0.00107 -0.00532
F10 0.02000 -0.00419 -0.01643
F11 0.00494 -0.00149 0.00141
F12 0.00420 0.00105 -0.00397
F13 -0.00270 0.00041 -0.00093
F14 0.00297 0.00026 -0.00025
F15 0.00458 -0.00055 0.00690
F16 -0.00236 -0.00110 -0.00131
F17 -0.00172 -0.00001 -0.00094
F18 -0.01516 -0.00438 0.00019
F19 0.00255 -0.00074 0.00074
F20 0.00236 -0.00004 0.00079
F21 0.01323 -0.00298 0.01070
F22 -0.00128 -0.00128 0.00248
F23 0.00388 0.00072 0.00258
F24 0.00539 -0.00122 -0.00038
Cr1 0.12587 0.00401 -0.04603
Cr2 -0.01040 -0.00028 0.00159
Cr3 0.00960 0.00052 0.00713
Cr4 -0.01315 0.00055 -0.00484
Pt1 -0.01259 0.00100 0.00108
Pt2 0.08842 -0.04413 -0.05061
Pt3 -0.00282 0.00099 -0.00053
Pt4 0.01059 0.00246 0.00161

F1 moved by -0.01482 0.00229 -0.00003; energy -83278.498153
Be1 0.00651 -0.00589 -0.01007
Be2 0.00800 -0.00317 0.00650
F1 0.23161 -0.06483 -0.12309
F2 -0.00503 -0.00167 0.00369
F3 -0.00528 0.01326 0.01480
F4 -0.00498 -0.00003 0.00260
F5 0.00976 0.00177 0.01348
F6 -0.00613 0.00307 0.00427
F7 -0.00614 0.00165 -0.00475
F8 -0.00157 0.00015 0.00034
F9 0.00157 0.00097 0.00547
F10 -0.01919 0.00478 0.01610
F11 -0.00468 0.00140 -0.00167
F12 -0.00439 -0.00037 0.00377
F13 0.00214 -0.00017 0.00093
F14 -0.00241 -0.00006 0.00025
F15 -0.00494 0.00057 -0.00744
F16 0.00258 0.00109 0.00163
F17 0.00176 -0.00010 0.00094
F18 0.01451 0.00404 -0.00044
F19 -0.00191 0.00026 -0.00068
F20 -0.00240 -0.00007 -0.00082
F21 -0.01290 0.00295 -0.00977
F22 0.00139 0.00055 -0.00248
F23 -0.00383 -0.00069 -0.00318
F24 -0.00550 0.00049 0.00043
Cr1 -0.11482 -0.00375 0.03981
Cr2 0.00984 0.00018 -0.00094
Cr3 -0.00911 -0.00011 -0.00725
Cr4 0.01265 -0.00013 0.00505
Pt1 0.01232 -0.00083 -0.00049
Pt2 -0.09169 0.04781 0.05412
Pt3 0.00297 -0.00084 0.00078
Pt4 -0.01072 -0.00230 -0.00192

F3 moved by 0.00000 0.01500 0.00000; energy -83278.499042
Be1 0.00291 -0.00093 -0.00054
Be2 0.00376 -0.00002 -0.00001
F1 -0.01412 -0.00436 0.01094
F2 0.00059 -0.00221 0.00356
F3 0.11867 -0.12050 -0.03799
F4 0.00270 0.00401 -0.00072
F5 0.00065 0.00017 0.00158
F6 -0.00078 0.00024 0.00031
F7 -0.01130 -0.00745 -0.00871
F8 -0.00071 0.00015 0.00046
F9 -0.00135 -0.00026 -0.00059
F10 -0.00273 0.00077 0.00153
F11 -0.00170 0.00047 -0.00187
F12 -0.00171 0.00011 0.00071
F13 -0.00079 -0.00074 -0.00163
F14 0.00132 0.00042 -0.00102
F15 0.00120 -0.00055 0.00009
F16 0.00110 -0.00073 0.00077
F17 -0.00047 -0.00006 -0.00041
F18 -0.00140 -0.00195 -0.00450
F19 0.00088 -0.00049 0.00063
F20 -0.00057 -0.00005 -0.00057
F21 -0.00205 0.00052 -0.00083
F22 -0.00150 -0.00057 0.00044
F23 -0.00153 -0.00025 -0.00062
F24 -0.00245 0.00006 0.00046
Cr1 0.00813 0.00033 -0.00310
Cr2 0.00328 0.00010 -0.00169
Cr3 0.00269 0.00001 0.00216
Cr4 0.00291 -0.00005 0.00624
Pt1 -0.05676 0.05765 -0.02436
Pt2 -0.04409 0.07598 0.05910
Pt3 -0.00209 0.00032 0.00037
Pt4 -0.00269 -0.00015 -0.00020

F3 moved by 0.00000 -0.01500 0.00000; energy -83278.499038
Be1 -0.00290 -0.00003 0.00056
Be2 -0.00378 0.00079 0.00000
F1 0.01388 0.00439 -0.01114
F2 0.00003 0.00216 -0.00376
F3 -0.11943 0.12158 0.04223
F4 -0.00276 -0.00412 0.00081
F5 -0.00125 -0.00064 -0.00164
F6 0.00089 0.00011 -0.00038
F7 0.01156 0.00701 0.00849
F8 0.00061 0.00019 -0.00040
F9 0.00116 0.00019 0.00085
F10 0.00300 -0.00010 -0.00141
F11 0.00188 -0.00054 0.00158
F12 0.00146 0.00057 -0.00084
F13 0.00022 0.00099 0.00159
F14 -0.00079 -0.00022 0.00102
F15 -0.00143 0.00053 -0.00045
F16 -0.00084 0.00072 -0.00054
F17 0.00054 -0.00005 0.00045
F18 0.00076 0.00168 0.00453
F19 -0.00027 0.00002 -0.00058
F20 0.00050 -0.00005 0.00054
F21 0.00205 -0.00051 0.00149
F22 0.00165 -0.00015 -0.00048
F23 0.00156 0.00028 -0.00001
F24 0.00228 -0.00078 -0.00042
Cr1 -0.00776 -0.00045 0.00246
Cr2 -0.00373 -0.00019 0.00233
Cr3 -0.00236 0.00040 -0.00247
Cr4 -0.00325 0.00046 -0.00593
Pt1 0.05459 -0.05674 0.02428
Pt2 0.04715 -0.07761 -0.06266
Pt3 0.00229 -0.00020 -0.00008
Pt4 0.00250 0.00031 -0.00003

F3 moved by -0.00098 0.00000 0.01497; energy -83278.498575
Be1 0.00093 -0.00083 -0.00094
Be2 0.00108 0.00013 0.00071
F1 -0.01390 0.00824 -0.00270
F2 -0.00301 0.00370 -0.00281
F3 0.01640 -0.04549 -0.18154
F4 0.00628 0.00091 0.00253
F5 0.00179 0.00040 0.00236
F6 -0.00074 0.00033 0.00066
F7 0.00500 -0.00415 -0.01416
F8 -0.00043 0.00021 -0.00007
F9 -0.00014 0.00002 0.00009
F10 -0.00143 0.00056 0.00137
F11 -0.00057 0.00009 -0.00048
F12 -0.00088 0.00022 0.00039
F13 0.00666 -0.00053 0.00373
F14 -0.00093 -0.00065 0.00129
F15 0.00007 0.00018 0.00070
F16 -0.00461 -0.00008 0.01388
F17 0.00017 -0.00006 -0.00046
F18 -0.00216 -0.00396 -0.00500
F19 -0.00021 -0.00017 -0.00027
F20 -0.00017 -0.00005 0.00027
F21 -0.00098 0.00024 -0.00028
F22 0.00015 -0.00026 -0.00054
F23 -0.00053 -0.00022 -0.00112
F24 -0.00072 -0.00023 0.00038
Cr1 0.00552 0.00091 -0.00532
Cr2 0.00205 0.00005 0.00088
Cr3 -0.00191 0.00003 0.00338
Cr4 0.00068 0.00061 -0.00100
Pt1 0.04768 -0.02885 0.06976
Pt2 -0.06046 0.06858 0.11916
Pt3 0.00201 0.00229 -0.00172
Pt4 -0.00270 -0.00216 -0.00311

F3 moved by 0.00098 0.00000 -0.01497; energy -83278.498560
Be1 -0.00096 -0.00012 0.00095
Be2 -0.00113 0.00065 -0.00071
F1 0.01378 -0.00865 0.00292
F2 0.00366 -0.00373 0.00245
F3 -0.01987 0.05021 0.18489
F4 -0.00633 -0.00097 -0.00236
F5 -0.00236 -0.00086 -0.00238
F6 0.00086 0.00001 -0.00072
F7 -0.00454 0.00400 0.01436
F8 0.00033 0.00014 0.00013
F9 -0.00003 -0.00008 0.00018
F10 0.00172 0.00011 -0.00125
F11 0.00078 -0.00016 0.00023
F12 0.00066 0.00045 -0.00053
F13 -0.00696 0.00074 -0.00360
F14 0.00141 0.00082 -0.00123
F15 -0.00033 -0.00019 -0.00104
F16 0.00453 0.00006 -0.01282
F17 -0.00008 -0.00005 0.00049
F18 0.00141 0.00372 0.00497
F19 0.00080 -0.00030 0.00029
F20 0.00010 -0.00006 -0.00029
F21 0.00099 -0.00023 0.00094
F22 0.00002 -0.00045 0.00048
F23 0.00056 0.00024 0.00048
F24 0.00057 -0.00049 -0.00034
Cr1 -0.00517 -0.00104 0.00467
Cr2 -0.00255 -0.00013 -0.00019
Cr3 0.00213 0.00038 -0.00360
Cr4 -0.00102 -0.00020 0.00120
Pt1 -0.04868 0.02928 -0.06910
Pt2 0.06492 -0.07329 -0.12429
Pt3 -0.00169 -0.00209 0.00195
Pt4 0.00248 0.00228 0.00284

F3 moved by 0.01482 -0.00229 0.00003; energy -83278.497937
Be1 -0.00593 -0.00001 0.00042
Be2 -0.00784 0.00082 0.00044
F1 0.00570 -0.00891 -0.01560
F2 0.00507 0.00088 -0.00354
F3 -0.24904 0.13476 0.01317
F4 -0.02086 -0.00335 0.00524
F5 -0.00148 -0.00091 -0.00188
F6 0.00204 0.00000 -0.00075
F7 0.01303 -0.00849 0.01319
F8 0.00122 0.00018 -0.00087
F9 0.00283 0.00062 0.00192
F10 0.00458 -0.00035 -0.00195
F11 0.00360 -0.00089 0.00316
F12 0.00321 0.00080 -0.00157
F13 0.00467 0.00038 0.00762
F14 -0.00217 -0.00073 0.00240
F15 -0.00334 0.00136 -0.00023
F16 -0.00212 -0.00096 -0.00466
F17 0.00138 -0.00002 0.00076
F18 0.00341 -0.00120 0.00062
F19 -0.00114 0.00036 -0.00135
F20 0.00137 -0.00015 0.00161
F21 0.00392 -0.00089 0.00204
F22 0.00390 0.00023 -0.00131
F23 0.00333 0.00054 0.00008
F24 0.00445 -0.00111 -0.00106
Cr1 -0.01328 -0.00017 0.00428
Cr2 -0.00744 -0.00003 0.00500
Cr3 -0.00769 0.00004 -0.00421
Cr4 -0.00759 -0.00003 -0.01219
Pt1 0.15154 -0.05819 0.05024
Pt2 0.09903 -0.05412 -0.05981
Pt3 0.00524 -0.00042 -0.00021
Pt4 0.00639 -0.00005 -0.00100

F3 moved by -0.01482 0.00229 -0.00003; energy -83278.497894
Be1 0.00599 -0.00095 -0.00039
Be2 0.00788 -0.00005 -0.00048
F1 -0.00624 0.00849 0.01526
F2 -0.00453 -0.00091 0.00332
F3 0.25738 -0.13756 -0.00326
F4 0.02100 0.00328 -0.00480
F5 0.00085 0.00043 0.00180
F6 -0.00193 0.00035 0.00067
F7 -0.01310 0.00866 -0.01382
F8 -0.00132 0.00017 0.00095
F9 -0.00305 -0.00069 -0.00167
F10 -0.00434 0.00102 0.00209
F11 -0.00346 0.00083 -0.00350
F12 -0.00346 -0.00012 0.00144
F13 -0.00507 -0.00018 -0.00736
F14 0.00278 0.00094 -0.00245
F15 0.00313 -0.00140 -0.00013
F16 0.00241 0.00097 0.00498
F17 -0.00131 -0.00008 -0.00072
F18 -0.00392 0.00081 -0.00076
F19 0.00178 -0.00084 0.00142
F20 -0.00145 0.00004 -0.00168
F21 -0.00394 0.00091 -0.00140
F22 -0.00378 -0.00095 0.00129
F23 -0.00333 -0.00052 -0.00068
F24 -0.00466 0.00040 0.00112
Cr1 0.01369 0.00006 -0.00488
Cr2 0.00696 -0.00007 -0.00441
Cr3 0.00808 0.00036 0.00390
Cr4 0.00731 0.00047 0.01275
Pt1 -0.16375 0.06479 -0.05479
Pt2 -0.09493 0.05060 0.05489
Pt3 -0.00512 0.00053 0.00052
Pt4 -0.00655 0.00022 0.00079

F5 moved by 0.00000 0.01500 0.00000; energy -83278.499296
Be1 -0.00185 0.00029 0.00110
Be2 -0.00167 0.00067 -0.00060
F1 -0.00241 -0.00061 0.00206
F2 0.00080 -0.00005 0.00028
F3 -0.00062 0.00034 0.00046
F4 -0.00055 -0.00030 0.00001
F5 -0.07332 -0.08673 -0.01355
F6 0.00184 0.01244 0.00282
F7 0.00061 -0.00019 0.00017
F8 0.00032 0.00017 0.00015
F9 -0.00118 0.00337 0.00035
F10 0.00228 -0.00124 -0.00006
F11 0.00111 -0.00031 0.00014
F12 0.00099 0.00058 -0.00070
F13 -0.00257 0.00649 -0.00275
F14 0.00169 0.00073 -0.00110
F15 -0.00166 -0.00167 -0.00405
F16 0.00957 -0.00805 0.00510
F17 -0.00014 -0.00035 -0.00040
F18 -0.00088 -0.00038 -0.00016
F19 0.00141 -0.00043 0.00072
F20 0.00043 -0.00004 -0.00005
F21 0.00113 -0.00396 0.00231
F22 0.00026 -0.00053 0.00025
F23 0.00079 0.00020 0.00030
F24 0.00100 -0.00053 -0.00021
Cr1 -0.00282 0.01685 -0.01695
Cr2 -0.00258 -0.00015 -0.00052
Cr3 0.00082 -0.00046 0.00071
Cr4 -0.00293 0.00032 0.00042
Pt1 0.00015 0.00033 -0.00023
Pt2 0.00219 -0.00042 -0.00128
Pt3 -0.00269 -0.00207 0.00184
Pt4 0.07045 0.06569 0.02340

F5 moved by 0.00000 -0.01500 0.00000; energy -83278.499305
Be1 0.00187 -0.00128 -0.00115
Be2 0.00170 0.00007 0.00063
F1 0.00185 0.00061 -0.00187
F2 -0.00021 0.00003 -0.00055
F3 0.00061 -0.00047 -0.00071
F4 0.00059 0.00021 0.00021
F5 0.07553 0.08579 0.01554
F6 -0.00144 -0.01208 -0.00232
F7 0.00004 -0.00013 -0.00012
F8 -0.00044 0.00018 -0.00009
F9 0.00116 -0.00342 -0.00014
F10 -0.00213 0.00191 0.00020
F11 -0.00094 0.00025 -0.00040
F12 -0.00124 0.00010 0.00058
F13 0.00189 -0.00617 0.00246
F14 -0.00120 -0.00055 0.00113
F15 0.00143 0.00165 0.00374
F16 -0.00971 0.00808 -0.00489
F17 0.00023 0.00023 0.00044
F18 0.00025 0.00006 0.00009
F19 -0.00082 -0.00004 -0.00068
F20 -0.00052 -0.00007 0.00002
F21 -0.00121 0.00397 -0.00176
F22 -0.00009 -0.00017 -0.00033
F23 -0.00079 -0.00018 -0.00095
F24 -0.00118 -0.00018 0.00026
Cr1 0.00284 -0.01643 0.01534
Cr2 0.00216 0.00007 0.00118
Cr3 -0.00060 0.00086 -0.00094
Cr4 0.00266 0.00009 -0.00015
Pt1 -0.00035 -0.00014 0.00082
Pt2 -0.00201 0.00064 0.00071
Pt3 0.00296 0.00223 -0.00160
Pt4 -0.07285 -0.06570 -0.02469

F5 moved by -0.00098 0.00000 0.01497; energy -83278.498522
Be1 -0.00096 0.00296 0.00751
Be2 -0.00799 0.00539 -0.00636
F1 -0.01323 0.00199 0.01689
F2 0.00090 -0.00019 0.00061
F3 -0.00158 0.00150 0.00203
F4 -0.00121 -0.00062 -0.00022
F5 -0.09053 -0.00956 -0.19804
F6 0.00342 0.00246 0.00548
F7 0.00132 -0.00033 0.00041
F8 0.00064 0.00017 0.00051
F9 -0.00524 0.00025 -0.00154
F10 0.00892 -0.00222 -0.00816
F11 0.00196 -0.00058 -0.00057
F12 0.00083 0.00045 -0.00132
F13 0.00023 -0.00301 0.00909
F14 0.00446 0.00158 -0.00383
F15 -0.00044 -0.00440 -0.00508
F16 0.01162 0.00759 -0.01367
F17 -0.00327 -0.00017 0.00668
F18 -0.00055 -0.00026 0.00322
F19 0.00338 -0.00087 0.00209
F20 0.00138 -0.00001 -0.00027
F21 0.01480 -0.00399 0.01794
F22 -0.00232 -0.00170 0.00448
F23 0.00314 0.00051 0.00282
F24 0.00431 -0.00119 -0.00095
Cr1 0.04834 -0.00683 0.12470
Cr2 -0.00448 -0.00029 -0.00350
Cr3 0.00994 -0.00008 -0.01200
Cr4 -0.00862 0.00048 0.00215
Pt1 -0.00012 0.00075 -0.00068
Pt2 0.00685 -0.00382 -0.00488
Pt3 -0.00398 -0.00169 0.00512
Pt4 0.01809 0.01575 0.04933

F5 moved by 0.00098 0.00000 -0.01497; energy -83278.498569
Be1 0.00097 -0.00387 -0.00742
Be2 0.00782 -0.00453 0.00627
F1 0.01225 -0.00193 -0.01602
F2 -0.00029 0.00016 -0.00086
F3 0.00152 -0.00159 -0.00223
F4 0.00122 0.00051 0.00043
F5 0.08473 0.00968 0.18831
F6 -0.00326 -0.00203 -0.00555
F7 -0.00065 0.00000 -0.00036
F8 -0.00074 0.00018 -0.00044
F9 0.00505 -0.00034 0.00183
F10 -0.00863 0.00285 0.00804
F11 -0.00176 0.00051 0.00030
F12 -0.00106 0.00022 0.00118
F13 -0.00113 0.00334 -0.00917
F14 -0.00388 -0.00137 0.00380
F15 0.00027 0.00439 0.00468
F16 -0.01153 -0.00770 0.01423
F17 0.00344 0.00008 -0.00686
F18 -0.00010 -0.00006 -0.00324
F19 -0.00271 0.00038 -0.00200
F20 -0.00144 -0.00009 0.00023
F21 -0.01444 0.00393 -0.01687
F22 0.00245 0.00096 -0.00446
F23 -0.00306 -0.00048 -0.00340
F24 -0.00439 0.00045 0.00097
Cr1 -0.04232 0.00630 -0.11582
Cr2 0.00395 0.00019 0.00407
Cr3 -0.00954 0.00051 0.01153
Cr4 0.00817 -0.00007 -0.00183
Pt1 -0.00008 -0.00055 0.00125
Pt2 -0.00650 0.00394 0.00423
Pt3 0.00404 0.00182 -0.00484
Pt4 -0.01837 -0.01582 -0.05000

F5 moved by 0.01482 -0.00229 0.00003; energy -83278.498489
Be1 -0.00940 0.00213 0.00530
Be2 -0.00726 0.00335 -0.00408
F1 -0.01003 0.00138 -0.00224
F2 0.00245 -0.00001 0.00032
F3 -0.00093 0.00081 0.00178
F4 -0.00126 -0.00057 -0.00047
F5 -0.20419 -0.05781 -0.09844
F6 -0.00142 -0.00034 0.00570
F7 0.00222 -0.00053 0.00111
F8 0.00142 0.00017 0.00042
F9 0.00360 -0.00221 -0.00668
F10 0.01775 -0.00174 0.00464
F11 0.00453 -0.00118 0.00121
F12 0.00429 0.00118 -0.00287
F13 -0.01465 -0.00103 0.00728
F14 0.00627 0.00190 -0.00460
F15 0.00338 -0.00095 -0.00140
F16 0.01034 0.01175 0.00498
F17 -0.00142 0.00009 -0.00199
F18 -0.00314 -0.00080 -0.00044
F19 0.00505 -0.00131 0.00325
F20 0.00207 0.00000 -0.00002
F21 0.00554 -0.00251 0.01513
F22 -0.00107 -0.00119 0.00220
F23 0.00338 0.00066 0.00245
F24 0.00449 -0.00112 -0.00084
Cr1 0.04781 -0.00085 0.03346
Cr2 -0.00946 -0.00043 -0.00273
Cr3 0.01275 0.00109 0.00251
Cr4 -0.01211 0.00065 0.00044
Pt1 -0.00123 0.00079 -0.00095
Pt2 0.00572 -0.00079 -0.00235
Pt3 -0.00892 -0.00240 0.00496
Pt4 0.14345 0.05181 0.03292

F5 moved by -0.01482 0.00229 -0.00003; energy -83278.498462
Be1 0.00943 -0.00306 -0.00525
Be2 0.00728 -0.00258 0.00407
F1 0.00939 -0.00141 0.00248
F2 -0.00185 -0.00002 -0.00060
F3 0.00094 -0.00095 -0.00203
F4 0.00132 0.00049 0.00068
F5 0.21139 0.06312 0.10019
F6 0.00139 0.00062 -0.00585
F7 -0.00156 0.00021 -0.00105
F8 -0.00154 0.00018 -0.00036
F9 -0.00371 0.00205 0.00685
F10 -0.01684 0.00239 -0.00417
F11 -0.00435 0.00111 -0.00149
F12 -0.00455 -0.00051 0.00274
F13 0.01433 0.00130 -0.00724
F14 -0.00578 -0.00172 0.00465
F15 -0.00365 0.00090 0.00102
F16 -0.01058 -0.01232 -0.00489
F17 0.00146 -0.00020 0.00204
F18 0.00251 0.00049 0.00040
F19 -0.00445 0.00083 -0.00322
F20 -0.00215 -0.00011 -0.00002
F21 -0.00559 0.00254 -0.01435
F22 0.00121 0.00048 -0.00225
F23 -0.00338 -0.00064 -0.00310
F24 -0.00467 0.00040 0.00089
Cr1 -0.04660 0.00075 -0.03221
Cr2 0.00905 0.00034 0.00339
Cr3 -0.01237 -0.00069 -0.00287
Cr4 0.01181 -0.00023 -0.00019
Pt1 0.00099 -0.00060 0.00155
Pt2 -0.00557 0.00099 0.00177
Pt3 0.00917 0.00262 -0.00480
Pt4 -0.15249 -0.05677 -0.03684

F6 moved by 0.00000 0.01500 0.00000; energy -83278.498116
Be1 -0.00055 -0.00031 0.00042
Be2 -0.00040 0.00057 -0.00045
F1 -0.00176 0.01260 0.00129
F2 0.00027 -0.00002 -0.00011
F3 -0.00019 0.00002 0.00004
F4 0.00002 -0.00006 0.00008
F5 0.00091 0.01200 0.00199
F6 -0.00510 -0.24461 -0.00394
F7 0.00028 -0.00014 -0.00002
F8 -0.00006 0.00017 0.00003
F9 -0.00005 -0.00028 0.00000
F10 0.00121 0.01142 -0.00038
F11 0.00005 0.00001 -0.00011
F12 -0.00012 0.00032 -0.00010
F13 -0.00021 0.00013 -0.00003
F14 0.00024 0.00010 0.00001
F15 -0.00008 -0.00002 -0.00017
F16 0.00027 0.00000 0.00020
F17 0.00004 -0.00005 0.00003
F18 -0.00021 -0.00047 -0.00013
F19 0.00031 -0.00024 0.00003
F20 -0.00005 -0.00004 -0.00001
F21 0.00048 0.01120 0.00136
F22 0.00007 -0.00032 -0.00008
F23 0.00003 -0.00001 -0.00033
F24 -0.00003 -0.00070 0.00005
Cr1 0.00551 0.19761 -0.00018
Cr2 -0.00019 -0.00005 0.00031
Cr3 0.00013 0.00024 -0.00012
Cr4 -0.00004 0.00024 0.00017
Pt1 0.00000 0.00007 0.00031
Pt2 -0.00046 0.00031 -0.00016
Pt3 0.00008 0.00008 0.00014
Pt4 -0.00043 0.00023 -0.00016

F6 moved by 0.00000 -0.01500 0.00000; energy -83278.498111
Be1 0.00063 -0.00043 -0.00035
Be2 0.00031 0.00041 0.00051
F1 0.00045 -0.01251 -0.00064
F2 0.00032 -0.00001 -0.00015
F3 0.00015 -0.00010 -0.00026
F4 0.00002 -0.00003 0.00014
F5 -0.00190 -0.01251 -0.00269
F6 0.00491 0.24486 0.00387
F7 0.00035 -0.00017 0.00005
F8 -0.00005 0.00017 0.00003
F9 -0.00019 0.00018 0.00038
F10 -0.00036 -0.01088 0.00010
F11 0.00014 -0.00010 -0.00015
F12 -0.00013 0.00034 -0.00005
F13 -0.00029 0.00010 0.00001
F14 0.00025 0.00009 0.00003
F15 -0.00015 -0.00001 -0.00018
F16 -0.00006 -0.00003 0.00015
F17 0.00004 -0.00006 0.00000
F18 -0.00034 0.00016 0.00000
F19 0.00029 -0.00023 0.00001
F20 -0.00003 -0.00007 -0.00002
F21 -0.00008 -0.01132 -0.00011
F22 0.00008 -0.00042 0.00005
F23 0.00001 0.00003 -0.00030
F24 -0.00026 -0.00005 -0.00006
Cr1 -0.00461 -0.19762 -0.00036
Cr2 -0.00024 -0.00005 0.00033
Cr3 0.00012 0.00017 -0.00020
Cr4 -0.00017 0.00017 0.00007
Pt1 -0.00019 0.00011 0.00029
Pt2 0.00056 -0.00028 -0.00048
Pt3 0.00014 0.00006 0.00011
Pt4 0.00027 -0.00001 -0.00016

F6 moved by -0.00098 0.00000 0.01497; energy -83278.499609
Be1 0.00434 0.00017 -0.00207
Be2 -0.00504 0.00090 -0.00322
F1 -0.00508 0.00018 0.00001
F2 -0.00009 -0.00019 0.00041
F3 -0.00080 0.00034 0.00057
F4 -0.00091 -0.00052 -0.00003
F5 0.00591 0.00220 0.00561
F6 0.00366 -0.00341 -0.04505
F7 0.00018 -0.00008 -0.00033
F8 -0.00006 0.00017 0.00037
F9 -0.00134 -0.00028 0.00720
F10 -0.00395 -0.00095 -0.00031
F11 -0.00147 0.00031 -0.00107
F12 -0.00137 -0.00005 0.00117
F13 -0.00108 0.00025 0.00153
F14 0.00088 0.00031 -0.00068
F15 0.00046 -0.00040 -0.00063
F16 0.00164 0.00051 0.00055
F17 -0.00001 -0.00006 0.00151
F18 -0.00246 -0.00010 0.00700
F19 0.00061 -0.00033 0.00048
F20 -0.00003 -0.00004 -0.00045
F21 0.00523 0.00156 0.00473
F22 -0.00038 -0.00078 0.00243
F23 0.00124 0.00028 0.00096
F24 0.00383 -0.00065 -0.00115
Cr1 -0.00187 0.00058 0.03235
Cr2 0.00011 -0.00008 -0.00193
Cr3 -0.00070 -0.00001 -0.01045
Cr4 -0.00103 0.00024 0.00325
Pt1 0.00067 0.00028 -0.00013
Pt2 0.00460 0.00046 -0.00155
Pt3 -0.00086 -0.00020 0.00063
Pt4 -0.00483 -0.00062 -0.00170

F6 moved by 0.00098 0.00000 -0.01497; energy -83278.499610
Be1 -0.00435 -0.00116 0.00202
Be2 0.00500 -0.00013 0.00325
F1 0.00443 -0.00018 0.00019
F2 0.00069 0.00016 -0.00067
F3 0.00078 -0.00046 -0.00081
F4 0.00094 0.00042 0.00025
F5 -0.00668 -0.00271 -0.00581
F6 -0.00347 0.00373 0.04501
F7 0.00047 -0.00024 0.00038
F8 -0.00004 0.00018 -0.00030
F9 0.00125 0.00023 -0.00710
F10 0.00425 0.00165 0.00052
F11 0.00165 -0.00037 0.00081
F12 0.00113 0.00072 -0.00129
F13 0.00053 -0.00002 -0.00152
F14 -0.00036 -0.00011 0.00070
F15 -0.00069 0.00038 0.00028
F16 -0.00141 -0.00051 -0.00022
F17 0.00009 -0.00005 -0.00147
F18 0.00171 -0.00021 -0.00684
F19 0.00000 -0.00014 -0.00043
F20 -0.00006 -0.00007 0.00042
F21 -0.00508 -0.00149 -0.00396
F22 0.00054 0.00007 -0.00249
F23 -0.00121 -0.00026 -0.00159
F24 -0.00398 -0.00007 0.00116
Cr1 0.00222 -0.00067 -0.03303
Cr2 -0.00056 -0.00001 0.00257
Cr3 0.00098 0.00041 0.01015
Cr4 0.00074 0.00017 -0.00297
Pt1 -0.00088 -0.00009 0.00072
Pt2 -0.00437 -0.00025 0.00099
Pt3 0.00108 0.00034 -0.00035
Pt4 0.00466 0.00075 0.00142

F6 moved by 0.01482 -0.00229 0.00003; energy -83278.499606
Be1 -0.00217 -0.00011 0.00573
Be2 -0.00068 -0.00049 -0.00464
F1 0.00586 -0.00222 -0.00535
F2 0.00177 0.00038 -0.00086
F3 0.00187 -0.00089 -0.00081
F4 0.00118 0.00061 -0.00018
F5 -0.00161 -0.00043 0.00286
F6 -0.04104 0.03255 0.00119
F7 0.00249 -0.00074 0.00157
F8 0.00045 0.00018 0.00006
F9 -0.00203 -0.00046 -0.00451
F10 0.00397 0.00043 -0.00497
F11 0.00198 -0.00029 -0.00022
F12 0.00103 0.00062 -0.00141
F13 -0.00193 0.00036 0.00083
F14 0.00256 0.00053 -0.00119
F15 0.00115 -0.00051 0.00005
F16 0.00140 0.00052 0.00010
F17 -0.00096 -0.00003 -0.00010
F18 -0.00174 -0.00049 -0.00349
F19 0.00184 -0.00061 0.00081
F20 0.00107 -0.00004 0.00007
F21 -0.00121 -0.00074 0.00394
F22 -0.00156 -0.00080 0.00166
F23 0.00103 0.00040 0.00115
F24 0.00665 0.00034 0.00243
Cr1 0.03418 -0.02945 0.00032
Cr2 -0.00355 -0.00015 -0.00021
Cr3 0.00677 0.00044 0.00202
Cr4 -0.00763 0.00041 0.00000
Pt1 -0.00331 0.00031 0.00039
Pt2 -0.00355 0.00089 0.00348
Pt3 -0.00309 0.00004 0.00050
Pt4 -0.00120 -0.00056 -0.00124

F6 moved by -0.01482 0.00229 -0.00003; energy -83278.499605
Be1 0.00220 -0.00085 -0.00570
Be2 0.00073 0.00124 0.00464
F1 -0.00669 0.00245 0.00583
F2 -0.00117 -0.00040 0.00061
F3 -0.00190 0.00078 0.00058
F4 -0.00115 -0.00070 0.00040
F5 0.00112 0.00007 -0.00291
F6 0.04128 -0.03219 -0.00138
F7 -0.00183 0.00042 -0.00152
F8 -0.00056 0.00017 0.00001
F9 0.00182 0.00039 0.00476
F10 -0.00358 0.00012 0.00494
F11 -0.00179 0.00022 -0.00006
F12 -0.00128 0.00005 0.00128
F13 0.00140 -0.00013 -0.00083
F14 -0.00203 -0.00033 0.00121
F15 -0.00138 0.00048 -0.00040
F16 -0.00115 -0.00052 0.00023
F17 0.00104 -0.00008 0.00013
F18 0.00113 0.00019 0.00346
F19 -0.00123 0.00014 -0.00076
F20 -0.00115 -0.00007 -0.00010
F21 0.00113 0.00066 -0.00326
F22 0.00171 0.00009 -0.00171
F23 -0.00102 -0.00038 -0.00179
F24 -0.00664 -0.00103 -0.00228
Cr1 -0.03401 0.02924 -0.00102
Cr2 0.00312 0.00006 0.00086
Cr3 -0.00650 -0.00003 -0.00232
Cr4 0.00730 0.00001 0.00029
Pt1 0.00310 -0.00012 0.00020
Pt2 0.00375 -0.00072 -0.00411
Pt3 0.00330 0.00009 -0.00023
Pt4 0.00094 0.00070 0.00095

F7 moved by 0.00000 0.01500 0.00000; energy -83278.499291
Be1 0.00206 -0.00125 0.00101
Be2 0.00289 -0.00022 -0.00135
F1 -0.00203 0.00077 0.00148
F2 0.00356 0.00686 0.00357
F3 -0.00959 -0.00728 -0.00478
F4 0.00130 -0.00186 0.00402
F5 -0.00067 -0.00026 -0.00020
F6 -0.00052 0.00019 0.00001
F7 0.07594 -0.08749 0.01409
F8 0.00034 -0.00014 0.00000
F9 -0.00114 -0.00022 -0.00070
F10 -0.00120 0.00054 0.00040
F11 -0.00177 -0.00282 -0.00399
F12 -0.00018 0.00036 -0.00038
F13 -0.00087 0.00005 -0.00043
F14 0.00291 -0.00054 -0.00215
F15 0.00051 -0.00029 -0.00004
F16 0.00078 0.00046 -0.00051
F17 -0.00041 -0.00006 -0.00013
F18 -0.00166 -0.00046 -0.00089
F19 0.00099 -0.00046 0.00017
F20 -0.00010 0.01255 0.00063
F21 -0.00120 0.00029 -0.00006
F22 -0.00113 -0.00052 0.00069
F23 -0.00130 0.00355 0.00139
F24 -0.00316 -0.00090 -0.00010
Cr1 0.00355 -0.00009 -0.00067
Cr2 -0.00172 -0.00078 -0.00065
Cr3 0.00292 0.00026 0.00092
Cr4 -0.00034 0.01599 0.01195
Pt1 -0.06945 0.06610 -0.02273
Pt2 0.00325 -0.00210 -0.00224
Pt3 -0.00225 -0.00056 0.00123
Pt4 -0.00030 0.00034 0.00043

F7 moved by 0.00000 -0.01500 0.00000; energy -83278.499296
Be1 -0.00210 0.00033 -0.00104
Be2 -0.00290 0.00103 0.00140
F1 0.00143 -0.00077 -0.00122
F2 -0.00283 -0.00679 -0.00351
F3 0.00998 0.00719 0.00467
F4 -0.00127 0.00177 -0.00385
F5 0.00009 -0.00021 0.00017
F6 0.00064 0.00016 -0.00007
F7 -0.07836 0.08708 -0.01622
F8 -0.00045 0.00049 0.00005
F9 0.00098 0.00016 0.00099
F10 0.00147 0.00013 -0.00027
F11 0.00202 0.00269 0.00381
F12 -0.00008 0.00030 0.00029
F13 0.00034 0.00018 0.00044
F14 -0.00246 0.00072 0.00227
F15 -0.00074 0.00027 -0.00032
F16 -0.00054 -0.00047 0.00086
F17 0.00050 -0.00006 0.00017
F18 0.00104 0.00016 0.00086
F19 -0.00038 -0.00002 -0.00011
F20 -0.00026 -0.01272 -0.00122
F21 0.00121 -0.00027 0.00070
F22 0.00129 -0.00019 -0.00075
F23 0.00115 -0.00352 -0.00197
F24 0.00309 0.00013 0.00013
Cr1 -0.00315 -0.00001 0.00002
Cr2 0.00134 0.00069 0.00123
Cr3 -0.00267 0.00014 -0.00124
Cr4 0.00047 -0.01513 -0.01069
Pt1 0.07168 -0.06631 0.02444
Pt2 -0.00309 0.00232 0.00168
Pt3 0.00251 0.00072 -0.00098
Pt4 0.00008 -0.00020 -0.00071

F7 moved by -0.00098 0.00000 0.01497; energy -83278.498575
Be1 -0.00781 0.00436 -0.00622
Be2 -0.00129 0.00372 0.00736
F1 0.00384 -0.00156 -0.00366
F2 0.00109 0.00447 0.00982
F3 0.01165 -0.00795 -0.01405
F4 -0.00023 0.00440 -0.00475
F5 0.00068 -0.00011 0.00036
F6 0.00146 0.00015 -0.00028
F7 -0.08265 0.00991 -0.18743
F8 -0.00354 0.00025 0.00697
F9 0.00294 0.00044 0.00319
F10 0.00442 -0.00044 -0.00088
F11 0.01449 -0.00480 0.01681
F12 -0.00247 -0.00105 0.00435
F13 0.00032 0.00032 0.00073
F14 -0.01229 -0.00178 0.01643
F15 -0.00132 0.00056 -0.00052
F16 -0.00141 -0.00156 0.00233
F17 0.00073 -0.00006 0.00049
F18 0.00270 0.00062 0.00202
F19 0.00006 -0.00015 0.00324
F20 0.00321 -0.00007 0.00539
F21 0.00186 -0.00053 -0.00008
F22 0.00105 -0.00025 -0.00129
F23 -0.00472 -0.00075 -0.00232
F24 0.00864 -0.00260 -0.00793
Cr1 -0.00811 0.00004 0.00162
Cr2 0.00963 0.00048 -0.01115
Cr3 -0.00406 0.00005 -0.00387
Cr4 0.04230 0.00406 0.11490
Pt1 0.01605 -0.01531 0.04922
Pt2 -0.00388 0.00178 0.00471
Pt3 0.00680 0.00395 -0.00442
Pt4 -0.00013 -0.00058 -0.00109

F7 moved by 0.00098 0.00000 -0.01497; energy -83278.498529
Be1 0.00799 -0.00541 0.00632
Be2 0.00128 -0.00299 -0.00745
F1 -0.00453 0.00159 0.00398
F2 -0.00012 -0.00432 -0.00997
F3 -0.01152 0.00772 0.01358
F4 0.00020 -0.00448 0.00501
F5 -0.00129 -0.00036 -0.00040
F6 -0.00137 0.00020 0.00022
F7 0.08855 -0.01021 0.19703
F8 0.00334 0.00010 -0.00669
F9 -0.00319 -0.00052 -0.00298
F10 -0.00426 0.00114 0.00104
F11 -0.01468 0.00484 -0.01751
F12 0.00225 0.00174 -0.00455
F13 -0.00087 -0.00009 -0.00074
F14 0.01317 0.00203 -0.01701
F15 0.00112 -0.00059 0.00017
F16 0.00169 0.00159 -0.00203
F17 -0.00067 -0.00005 -0.00046
F18 -0.00339 -0.00095 -0.00211
F19 0.00057 -0.00033 -0.00322
F20 -0.00333 -0.00002 -0.00541
F21 -0.00190 0.00055 0.00073
F22 -0.00091 -0.00046 0.00125
F23 0.00476 0.00077 0.00166
F24 -0.00885 0.00190 0.00822
Cr1 0.00870 -0.00015 -0.00232
Cr2 -0.01019 -0.00055 0.01196
Cr3 0.00443 0.00035 0.00365
Cr4 -0.04821 -0.00357 -0.12407
Pt1 -0.01622 0.01527 -0.04820
Pt2 0.00425 -0.00161 -0.00530
Pt3 -0.00673 -0.00389 0.00474
Pt4 -0.00009 0.00073 0.00084

F7 moved by 0.01482 -0.00229 0.00003; energy -83278.498159
Be1 -0.00786 0.00270 -0.00436
Be2 -0.00999 0.00319 0.00561
F1 0.00618 -0.00216 -0.00486
F2 -0.01519 -0.00092 0.00658
F3 0.01317 -0.01055 0.00622
F4 0.00331 0.00130 -0.00205
F5 0.00169 0.00005 0.00111
F6 0.00231 0.00014 -0.00005
F7 -0.22921 0.09319 -0.10290
F8 -0.00152 0.00015 -0.00212
F9 0.00357 0.00065 0.00314
F10 0.00508 -0.00045 -0.00090
F11 0.00625 -0.00210 0.01552
F12 -0.00126 -0.00043 0.00227
F13 0.00203 0.00022 0.00058
F14 -0.01014 -0.00077 -0.00182
F15 -0.00159 0.00060 -0.00081
F16 -0.00098 -0.00102 0.00229
F17 0.00164 -0.00007 0.00045
F18 0.00476 0.00123 0.00346
F19 -0.00272 0.00036 -0.00041
F20 -0.00120 -0.00195 0.00591
F21 0.00474 -0.00122 0.00175
F22 0.00483 0.00054 -0.00301
F23 0.00355 -0.00193 -0.00713
F24 0.01730 -0.00282 0.00401
Cr1 -0.01263 0.00016 0.00009
Cr2 0.01266 0.00010 0.00323
Cr3 -0.00986 -0.00003 -0.00351
Cr4 0.04641 -0.00524 0.02805
Pt1 0.16921 -0.07649 0.04225
Pt2 -0.00981 0.00308 0.00514
Pt3 0.00644 0.00118 -0.00221
Pt4 -0.00117 -0.00070 -0.00153

F7 moved by -0.01482 0.00229 -0.00003; energy -83278.498209
Be1 0.00782 -0.00365 0.00436
Be2 0.00993 -0.00245 -0.00566
F1 -0.00675 0.00214 0.00508
F2 0.01553 0.00088 -0.00694
F3 -0.01249 0.00987 -0.00611
F4 -0.00330 -0.00141 0.00225
F5 -0.00229 -0.00052 -0.00115
F6 -0.00219 0.00021 -0.00002
F7 0.21874 -0.08622 0.09991
F8 0.00145 0.00019 0.00217
F9 -0.00373 -0.00071 -0.00285
F10 -0.00479 0.00112 0.00101
F11 -0.00600 0.00202 -0.01591
F12 0.00103 0.00111 -0.00240
F13 -0.00256 0.00002 -0.00055
F14 0.01067 0.00094 0.00189
F15 0.00133 -0.00061 0.00045
F16 0.00118 0.00100 -0.00194
F17 -0.00155 -0.00004 -0.00041
F18 -0.00538 -0.00154 -0.00349
F19 0.00332 -0.00082 0.00045
F20 0.00127 0.00193 -0.00587
F21 -0.00473 0.00124 -0.00110
F22 -0.00465 -0.00125 0.00296
F23 -0.00362 0.00206 0.00659
F24 -0.01811 0.00212 -0.00431
Cr1 0.01303 -0.00027 -0.00072
Cr2 -0.01321 -0.00021 -0.00253
Cr3 0.01008 0.00044 0.00318
Cr4 -0.04756 0.00561 -0.02975
Pt1 -0.15729 0.06976 -0.03677
Pt2 0.00996 -0.00278 -0.00557
Pt3 -0.00613 -0.00102 0.00246
Pt4 0.00099 0.00083 0.00124

F9 moved by 0.00000 0.01500 0.00000; energy -83278.499088
Be1 0.04871 0.05207 0.02677
Be2 0.00186 0.00130 -0.00171
F1 -0.00135 0.00003 0.00089
F2 0.00175 0.00019 -0.00103
F3 0.00062 -0.00028 -0.00003
F4 0.00082 0.00046 0.00004
F5 -0.00200 0.00315 0.00020
F6 -0.00041 -0.00006 -0.00032
F7 0.00098 -0.00035 0.00055
F8 0.00019 0.00022 -0.00029
F9 -0.06980 -0.11482 -0.03104
F10 0.00145 0.01831 0.01659
F11 0.00057 -0.00281 0.00036
F12 0.01917 0.02130 -0.00739
F13 0.00296 -0.00096 -0.00086
F14 0.00093 0.00026 -0.00026
F15 0.00072 -0.00054 -0.00041
F16 0.00072 0.00025 0.00008
F17 -0.00137 0.01094 -0.00243
F18 0.00222 -0.00289 0.00501
F19 0.00151 -0.00052 0.00066
F20 0.00034 -0.00007 0.00027
F21 -0.00045 -0.00016 0.00131
F22 -0.00280 -0.00194 0.00213
F23 -0.00079 -0.00027 -0.00090
F24 -0.00049 -0.00021 0.00087
Cr1 0.00591 -0.00099 -0.00270
Cr2 -0.00416 0.00074 0.00353
Cr3 -0.00027 0.01708 -0.00887
Cr4 -0.00186 0.00016 -0.00162
Pt1 -0.00153 -0.00002 0.00063
Pt2 -0.00137 -0.00099 -0.00110
Pt3 -0.00156 0.00020 0.00011
Pt4 -0.00126 0.00121 0.00098

F9 moved by 0.00000 -0.01500 0.00000; energy -83278.499095
Be1 -0.04528 -0.05170 -0.02467
Be2 -0.00185 -0.00050 0.00168
F1 0.00071 -0.00002 -0.00060
F2 -0.00112 -0.00021 0.00075
F3 -0.00064 0.00016 -0.00021
F4 -0.00077 -0.00055 0.00018
F5 0.00126 -0.00363 -0.00018
F6 0.00052 0.00041 0.00025
F7 -0.00033 0.00003 -0.00051
F8 -0.00030 0.00012 0.00036
F9 0.06515 0.11356 0.02818
F10 -0.00102 -0.01756 -0.01578
F11 -0.00050 0.00271 -0.00073
F12 -0.01858 -0.02055 0.00703
F13 -0.00343 0.00120 0.00085
F14 -0.00042 -0.00007 0.00028
F15 -0.00095 0.00051 0.00005
F16 -0.00048 -0.00026 0.00025
F17 0.00119 -0.01104 0.00198
F18 -0.00279 0.00262 -0.00498
F19 -0.00089 0.00004 -0.00060
F20 -0.00042 -0.00004 -0.00031
F21 0.00045 0.00018 -0.00065
F22 0.00291 0.00122 -0.00210
F23 0.00079 0.00029 0.00025
F24 0.00033 -0.00050 -0.00081
Cr1 -0.00539 0.00090 0.00198
Cr2 0.00365 -0.00083 -0.00283
Cr3 0.00098 -0.01702 0.00954
Cr4 0.00155 0.00026 0.00192
Pt1 0.00130 0.00020 -0.00003
Pt2 0.00155 0.00116 0.00051
Pt3 0.00177 -0.00006 0.00015
Pt4 0.00104 -0.00105 -0.00122

F9 moved by -0.00098 0.00000 0.01497; energy -83278.498523
Be1 0.01282 0.01271 0.03849
Be2 0.00499 0.00363 -0.01022
F1 -0.00555 0.00065 0.00427
F2 0.00142 0.00044 -0.00101
F3 0.00149 -0.00068 -0.00006
F4 0.00286 0.00154 -0.00001
F5 -0.00730 0.00010 -0.00185
F6 -0.00458 -0.00003 0.00697
F7 0.00296 -0.00093 0.00307
F8 -0.00027 0.00015 -0.00081
F9 -0.08777 -0.02561 -0.19488
F10 0.00218 0.01752 0.02577
F11 0.01997 -0.00052 0.00982
F12 -0.00532 -0.00282 -0.00828
F13 0.00886 -0.00157 -0.00729
F14 0.00282 0.00049 -0.00072
F15 0.00119 -0.00103 -0.00064
F16 0.00025 0.00020 -0.00056
F17 0.00385 -0.00114 0.00435
F18 0.01434 0.00357 0.01695
F19 0.00137 -0.00043 -0.00048
F20 0.00137 -0.00003 0.00127
F21 0.00043 -0.00097 0.00644
F22 -0.00833 -0.00337 0.01489
F23 -0.00177 -0.00050 0.00021
F24 -0.00148 0.00039 0.00449
Cr1 0.01824 -0.00089 -0.01706
Cr2 -0.00032 -0.00024 0.00396
Cr3 0.04042 -0.00100 0.10975
Cr4 -0.00778 0.00068 -0.01006
Pt1 -0.00367 0.00045 0.00066
Pt2 -0.00577 -0.00425 -0.00274
Pt3 -0.00277 -0.00021 0.00054
Pt4 0.00084 0.00370 0.00475

F9 moved by 0.00098 0.00000 -0.01497; energy -83278.498478
Be1 -0.01146 -0.01271 -0.03791
Be2 -0.00512 -0.00292 0.01025
F1 0.00494 -0.00064 -0.00402
F2 -0.00091 -0.00049 0.00081
F3 -0.00155 0.00058 -0.00018
F4 -0.00290 -0.00167 0.00024
F5 0.00674 -0.00055 0.00177
F6 0.00462 0.00036 -0.00689
F7 -0.00235 0.00062 -0.00305
F8 0.00013 0.00019 0.00090
F9 0.09197 0.02462 0.20368
F10 -0.00164 -0.01642 -0.02536
F11 -0.01972 0.00049 -0.01027
F12 0.00467 0.00331 0.00839
F13 -0.00945 0.00183 0.00750
F14 -0.00232 -0.00030 0.00074
F15 -0.00145 0.00102 0.00028
F16 -0.00003 -0.00021 0.00090
F17 -0.00379 0.00103 -0.00426
F18 -0.01535 -0.00396 -0.01741
F19 -0.00083 -0.00003 0.00049
F20 -0.00146 -0.00008 -0.00132
F21 -0.00042 0.00099 -0.00582
F22 0.00874 0.00271 -0.01538
F23 0.00183 0.00054 -0.00079
F24 0.00136 -0.00111 -0.00449
Cr1 -0.01784 0.00078 0.01654
Cr2 0.00012 0.00015 -0.00349
Cr3 -0.04574 0.00111 -0.11906
Cr4 0.00751 -0.00027 0.01045
Pt1 0.00355 -0.00025 -0.00010
Pt2 0.00614 0.00451 0.00217
Pt3 0.00306 0.00034 -0.00025
Pt4 -0.00106 -0.00360 -0.00506

F9 moved by 0.01482 -0.00229 0.00003; energy -83278.498830
Be1 0.07049 0.03480 0.02503
Be2 0.00601 0.00093 -0.00204
F1 -0.00186 -0.00008 0.00112
F2 0.00474 0.00097 -0.00276
F3 0.00265 -0.00127 -0.00001
F4 0.00317 0.00165 -0.00033
F5 0.00339 -0.00186 -0.00486
F6 -0.00178 0.00028 -0.00139
F7 0.00372 -0.00118 0.00323
F8 0.00179 0.00021 -0.00134
F9 -0.15891 -0.05124 -0.09606
F10 -0.01010 0.00415 0.00965
F11 0.02345 -0.00011 0.02124
F12 0.02313 0.01483 -0.01076
F13 0.01188 -0.00062 0.00183
F14 0.00386 0.00090 -0.00135
F15 0.00339 -0.00197 -0.00088
F16 0.00309 0.00149 -0.00018
F17 -0.00085 -0.00243 0.00539
F18 0.00515 0.00214 0.01400
F19 0.00471 -0.00121 0.00207
F20 0.00093 0.00002 0.00122
F21 -0.00293 0.00049 0.00039
F22 -0.00962 -0.00133 -0.00164
F23 -0.00199 -0.00073 -0.00217
F24 -0.00225 0.00021 0.00235
Cr1 0.01364 -0.00019 0.00001
Cr2 -0.01313 0.00006 0.00849
Cr3 0.04970 -0.00033 0.03806
Cr4 -0.00724 0.00090 -0.01153
Pt1 -0.00611 0.00008 0.00131
Pt2 -0.00612 -0.00199 -0.00137
Pt3 -0.00729 0.00026 0.00050
Pt4 -0.00871 0.00216 0.00277

F9 moved by -0.01482 0.00229 -0.00003; energy -83278.498845
Be1 -0.06689 -0.03196 -0.02218
Be2 -0.00598 -0.00015 0.00203
F1 0.00126 0.00008 -0.00086
F2 -0.00414 -0.00100 0.00250
F3 -0.00266 0.00115 -0.00024
F4 -0.00313 -0.00174 0.00055
F5 -0.00406 0.00149 0.00494
F6 0.00192 0.00007 0.00132
F7 -0.00306 0.00086 -0.00316
F8 -0.00189 0.00014 0.00140
F9 0.15560 0.04738 0.09563
F10 0.01022 -0.00364 -0.00976
F11 -0.02270 0.00011 -0.02099
F12 -0.02319 -0.01395 0.01053
F13 -0.01278 0.00081 -0.00205
F14 -0.00334 -0.00071 0.00137
F15 -0.00362 0.00195 0.00053
F16 -0.00285 -0.00149 0.00051
F17 0.00102 0.00239 -0.00536
F18 -0.00575 -0.00246 -0.01418
F19 -0.00411 0.00074 -0.00203
F20 -0.00102 -0.00013 -0.00125
F21 0.00292 -0.00047 0.00024
F22 0.00981 0.00061 0.00163
F23 0.00198 0.00075 0.00152
F24 0.00205 -0.00092 -0.00229
Cr1 -0.01333 0.00010 -0.00061
Cr2 0.01270 -0.00015 -0.00782
Cr3 -0.05017 0.00049 -0.04046
Cr4 0.00694 -0.00048 0.01172
Pt1 0.00589 0.00012 -0.00071
Pt2 0.00632 0.00218 0.00080
Pt3 0.00750 -0.00012 -0.00023
Pt4 0.00852 -0.00205 -0.00308

F10 moved by 0.00000 0.01500 0.00000; energy -83278.499108
Be1 -0.02358 0.05101 0.04557
Be2 -0.00202 0.00182 -0.00154
F1 -0.00529 -0.00311 0.00223
F2 -0.00039 -0.00018 0.00030
F3 -0.00063 0.00037 0.00006
F4 -0.00041 -0.00028 0.00020
F5 -0.00257 -0.00180 -0.00269
F6 0.00169 0.01132 -0.00108
F7 -0.00043 0.00004 -0.00081
F8 -0.00034 0.00016 0.00040
F9 0.00648 0.01788 0.01721
F10 0.02962 -0.11207 -0.06327
F11 -0.01732 0.02084 0.00166
F12 -0.00061 -0.00244 0.00068
F13 0.00064 0.00005 -0.00041
F14 -0.00058 -0.00010 0.00017
F15 -0.00070 0.00021 -0.00030
F16 -0.00065 -0.00040 0.00020
F17 0.00046 -0.00003 0.00046
F18 0.00044 -0.00013 0.00141
F19 -0.00058 0.00000 -0.00015
F20 0.00059 -0.00041 -0.00026
F21 0.00118 -0.00155 0.00336
F22 0.00012 -0.00069 0.00111
F23 0.00060 0.00016 0.00047
F24 0.00016 0.00200 -0.00204
Cr1 0.00988 0.01736 -0.00140
Cr2 0.00148 -0.00011 -0.00146
Cr3 -0.00365 0.00084 -0.00484
Cr4 0.00134 -0.00093 0.00505
Pt1 0.00103 0.00008 0.00014
Pt2 0.00121 -0.00083 -0.00116
Pt3 0.00171 0.00006 0.00004
Pt4 0.00111 0.00083 0.00068

F10 moved by 0.00000 -0.01500 0.00000; energy -83278.499092
Be1 0.02562 -0.05336 -0.04909
Be2 0.00205 -0.00108 0.00155
F1 0.00475 0.00306 -0.00202
F2 0.00099 0.00015 -0.00056
F3 0.00062 -0.00050 -0.00030
F4 0.00045 0.00018 0.00002
F5 0.00208 0.00134 0.00270
F6 -0.00208 -0.01098 0.00128
F7 0.00110 -0.00037 0.00088
F8 0.00024 0.00018 -0.00034
F9 -0.00687 -0.01800 -0.01767
F10 -0.03260 0.11399 0.06794
F11 0.01829 -0.02101 -0.00215
F12 0.00026 0.00314 -0.00068
F13 -0.00119 0.00018 0.00043
F14 0.00112 0.00029 -0.00015
F15 0.00048 -0.00024 -0.00005
F16 0.00090 0.00040 0.00014
F17 -0.00039 -0.00008 -0.00043
F18 -0.00110 -0.00018 -0.00149
F19 0.00120 -0.00048 0.00019
F20 -0.00069 0.00029 0.00022
F21 -0.00120 0.00157 -0.00279
F22 0.00004 -0.00002 -0.00117
F23 -0.00059 -0.00013 -0.00110
F24 -0.00029 -0.00270 0.00220
Cr1 -0.00844 -0.01711 0.00027
Cr2 -0.00191 0.00002 0.00211
Cr3 0.00399 -0.00043 0.00461
Cr4 -0.00171 0.00133 -0.00485
Pt1 -0.00127 0.00011 0.00045
Pt2 -0.00100 0.00105 0.00060
Pt3 -0.00152 0.00008 0.00023
Pt4 -0.00135 -0.00071 -0.00097

F10 moved by -0.00098 0.00000 0.01497; energy -83278.498566
Be1 -0.02871 0.03983 0.07255
Be2 -0.00663 0.00351 -0.01055
F1 -0.01774 0.00250 0.00684
F2 -0.00374 -0.00092 0.00244
F3 -0.00209 0.00160 0.00116
F4 -0.00160 -0.00092 0.00051
F5 0.00303 -0.00050 -0.00849
F6 -0.00522 -0.00011 -0.00059
F7 -0.00090 0.00027 -0.00132
F8 -0.00149 0.00020 0.00125
F9 0.01274 0.01586 0.02629
F10 0.11675 -0.06434 -0.17620
F11 -0.01360 0.00845 -0.00893
F12 -0.02151 -0.00040 0.02643
F13 0.00225 -0.00011 -0.00078
F14 -0.00049 -0.00015 -0.00029
F15 -0.00160 0.00055 -0.00080
F16 -0.00119 -0.00059 0.00048
F17 0.00181 -0.00004 0.00262
F18 0.00204 0.00017 0.00473
F19 -0.00292 0.00047 -0.00149
F20 0.00188 -0.00004 -0.00131
F21 -0.00080 -0.00227 0.01616
F22 -0.00012 -0.00150 0.00503
F23 0.00263 0.00088 0.00444
F24 0.00634 -0.00254 0.00291
Cr1 -0.05116 0.00196 0.05472
Cr2 0.01229 0.00055 -0.00843
Cr3 -0.01087 0.00020 -0.01733
Cr4 -0.00170 -0.00001 0.01224
Pt1 0.00347 0.00077 -0.00100
Pt2 0.00349 -0.00364 -0.00493
Pt3 0.00426 -0.00073 0.00073
Pt4 0.00109 0.00104 0.00090

F10 moved by 0.00098 0.00000 -0.01497; energy -83278.498541
Be1 0.03271 -0.04630 -0.07845
Be2 0.00656 -0.00269 0.01058
F1 0.01694 -0.00250 -0.00659
F2 0.00438 0.00090 -0.00271
F3 0.00207 -0.00171 -0.00139
F4 0.00162 0.00083 -0.00030
F5 -0.00350 0.00005 0.00843
F6 0.00537 0.00047 0.00041
F7 0.00154 -0.00058 0.00133
F8 0.00139 0.00015 -0.00118
F9 -0.01307 -0.01629 -0.02628
F10 -0.11705 0.07075 0.18110
F11 0.01353 -0.00841 0.00886
F12 0.02184 0.00102 -0.02726
F13 -0.00281 0.00034 0.00080
F14 0.00098 0.00034 0.00031
F15 0.00137 -0.00057 0.00044
F16 0.00144 0.00059 -0.00014
F17 -0.00174 -0.00007 -0.00258
F18 -0.00270 -0.00049 -0.00479
F19 0.00354 -0.00095 0.00157
F20 -0.00199 -0.00007 0.00124
F21 0.00056 0.00227 -0.01505
F22 0.00027 0.00078 -0.00508
F23 -0.00261 -0.00086 -0.00510
F24 -0.00642 0.00175 -0.00282
Cr1 0.04819 -0.00188 -0.05390
Cr2 -0.01287 -0.00066 0.00907
Cr3 0.01121 0.00020 0.01703
Cr4 0.00149 0.00042 -0.01183
Pt1 -0.00367 -0.00058 0.00160
Pt2 -0.00324 0.00383 0.00433
Pt3 -0.00403 0.00087 -0.00047
Pt4 -0.00132 -0.00093 -0.00119

F10 moved by 0.01482 -0.00229 0.00003; energy -83278.498326
Be1 0.04504 -0.02365 -0.02335
Be2 0.01111 -0.00320 0.00036
F1 0.01911 -0.00397 -0.01387
F2 0.00451 0.00107 -0.00252
F3 0.00408 -0.00294 -0.00143
F4 0.00316 0.00155 -0.00046
F5 0.01739 0.00217 0.01008
F6 0.00369 -0.00070 -0.00365
F7 0.00515 -0.00151 0.00475
F8 0.00114 0.00017 -0.00118
F9 -0.01096 -0.00140 -0.00101
F10 -0.21020 0.04930 0.11003
F11 0.02908 -0.02224 -0.00384
F12 0.00914 0.00118 -0.02100
F13 -0.00172 -0.00009 0.00078
F14 0.00562 0.00126 -0.00222
F15 0.00356 -0.00160 0.00014
F16 0.00442 0.00239 -0.00021
F17 -0.00163 -0.00004 -0.00060
F18 -0.00155 -0.00010 -0.00260
F19 0.00500 -0.00137 0.00127
F20 0.00653 0.00014 0.00435
F21 -0.01018 0.00308 -0.00919
F22 -0.00343 -0.00036 -0.00059
F23 -0.00230 -0.00042 -0.00199
F24 -0.00408 -0.00052 0.00639
Cr1 0.11391 -0.00171 -0.04732
Cr2 -0.01016 -0.00046 0.00706
Cr3 0.00921 0.00057 0.00460
Cr4 -0.01386 0.00137 -0.01700
Pt1 -0.00788 0.00039 0.00080
Pt2 -0.00589 0.00488 0.00501
Pt3 -0.00917 0.00003 0.00122
Pt4 -0.00788 -0.00329 -0.00285

F10 moved by -0.01482 0.00229 -0.00003; energy -83278.498283
Be1 -0.04409 0.02088 0.02068
Be2 -0.01118 0.00401 -0.00034
F1 -0.02022 0.00404 0.01448
F2 -0.00396 -0.00111 0.00229
F3 -0.00415 0.00285 0.00121
F4 -0.00315 -0.00165 0.00068
F5 -0.01855 -0.00267 -0.01040
F6 -0.00351 0.00116 0.00360
F7 -0.00453 0.00120 -0.00472
F8 -0.00127 0.00018 0.00125
F9 0.01098 0.00158 0.00175
F10 0.21900 -0.04644 -0.11335
F11 -0.02841 0.02143 0.00326
F12 -0.00957 -0.00053 0.02080
F13 0.00126 0.00031 -0.00081
F14 -0.00514 -0.00108 0.00225
F15 -0.00381 0.00158 -0.00051
F16 -0.00421 -0.00242 0.00054
F17 0.00174 -0.00007 0.00067
F18 0.00098 -0.00020 0.00264
F19 -0.00444 0.00091 -0.00125
F20 -0.00647 -0.00024 -0.00429
F21 0.01042 -0.00310 0.00987
F22 0.00360 -0.00037 0.00058
F23 0.00231 0.00043 0.00135
F24 0.00388 -0.00023 -0.00636
Cr1 -0.12292 0.00169 0.05275
Cr2 0.00986 0.00038 -0.00645
Cr3 -0.00916 -0.00017 -0.00518
Cr4 0.01370 -0.00095 0.01727
Pt1 0.00773 -0.00020 -0.00023
Pt2 0.00616 -0.00480 -0.00572
Pt3 0.00944 0.00010 -0.00095
Pt4 0.00768 0.00350 0.00263

F13 moved by 0.00000 0.01500 0.00000; energy -83278.499078
Be1 0.00188 -0.00005 0.00085
Be2 0.00139 0.00089 -0.00137
F1 0.00000 0.00011 0.00081
F2 0.00012 0.00008 -0.00045
F3 0.00016 -0.00093 -0.00073
F4 0.00081 0.00027 0.00090
F5 -0.00044 0.00604 -0.00305
F6 0.00031 0.00019 0.00013
F7 0.00041 -0.00023 0.00023
F8 -0.00050 0.00018 -0.00021
F9 -0.00102 -0.00113 -0.00166
F10 -0.00008 0.00027 -0.00018
F11 -0.00076 0.00014 -0.00059
F12 -0.00129 0.00014 0.00011
F13 0.04551 -0.11627 -0.07207
F14 -0.00123 -0.00016 0.00102
F15 -0.01005 -0.00468 0.00801
F16 -0.00033 -0.00214 -0.00368
F17 -0.00258 0.01232 0.00146
F18 0.00065 -0.00077 0.00201
F19 -0.00165 0.00041 -0.00160
F20 -0.00040 -0.00007 0.00013
F21 -0.00015 -0.00010 0.00082
F22 -0.00281 -0.00482 0.00169
F23 -0.00100 -0.00038 -0.00078
F24 -0.00100 -0.00018 0.00067
Cr1 -0.00059 0.00035 -0.00075
Cr2 0.00223 0.00009 0.00195
Cr3 0.01859 0.02000 -0.00405
Cr4 0.00216 0.00012 -0.00070
Pt1 -0.00088 0.00020 0.00037
Pt2 -0.00197 -0.00066 -0.00160
Pt3 0.00404 -0.00183 0.00147
Pt4 -0.04955 0.09258 0.07083

F13 moved by 0.00000 -0.01500 0.00000; energy -83278.499081
Be1 -0.00183 -0.00088 -0.00081
Be2 -0.00137 -0.00007 0.00130
F1 -0.00061 -0.00010 -0.00052
F2 0.00047 -0.00011 0.00019
F3 -0.00014 0.00080 0.00052
F4 -0.00077 -0.00036 -0.00067
F5 -0.00005 -0.00661 0.00334
F6 -0.00019 0.00016 -0.00018
F7 0.00024 -0.00009 -0.00019
F8 0.00038 0.00017 0.00027
F9 0.00076 0.00103 0.00186
F10 0.00034 0.00040 0.00030
F11 0.00092 -0.00020 0.00031
F12 0.00102 0.00053 -0.00023
F13 -0.04241 0.11527 0.06739
F14 0.00171 0.00034 -0.00098
F15 0.00942 0.00474 -0.00799
F16 0.00058 0.00211 0.00394
F17 0.00327 -0.01247 -0.00171
F18 -0.00126 0.00049 -0.00193
F19 0.00221 -0.00087 0.00161
F20 0.00030 -0.00004 -0.00016
F21 0.00016 0.00011 -0.00014
F22 0.00281 0.00410 -0.00164
F23 0.00098 0.00039 0.00013
F24 0.00081 -0.00053 -0.00060
Cr1 0.00096 -0.00046 0.00003
Cr2 -0.00260 -0.00018 -0.00127
Cr3 -0.01911 -0.02021 0.00417
Cr4 -0.00241 0.00029 0.00096
Pt1 0.00067 0.00000 0.00022
Pt2 0.00213 0.00081 0.00097
Pt3 -0.00371 0.00193 -0.00117
Pt4 0.04633 -0.09049 -0.06734

F13 moved by -0.00098 0.00000 0.01497; energy -83278.498699
Be1 0.00330 0.00075 0.00321
Be2 0.00440 0.00385 -0.00683
F1 -0.00099 0.00064 0.00333
F2 -0.00017 0.00028 -0.00106
F3 0.00689 -0.00162 0.00351
F4 0.00245 0.00104 0.00161
F5 0.00763 -0.00277 0.00963
F6 0.00099 0.00015 0.00160
F7 0.00068 -0.00056 0.00074
F8 -0.00142 0.00019 -0.00079
F9 0.00087 -0.00110 -0.00777
F10 0.00095 -0.00014 -0.00084
F11 -0.00157 0.00028 -0.00115
F12 -0.00271 0.00012 -0.00048
F13 0.13259 -0.07478 -0.15868
F14 -0.00378 -0.00100 0.00319
F15 -0.01472 0.01199 -0.00304
F16 -0.00298 -0.00376 -0.00255
F17 -0.00613 0.00184 0.00012
F18 -0.00174 0.00222 0.01712
F19 -0.00496 0.00098 -0.00442
F20 -0.00088 -0.00010 0.00050
F21 0.00119 -0.00074 0.00484
F22 -0.01494 -0.00367 0.00676
F23 -0.00309 -0.00102 -0.00151
F24 -0.00272 0.00015 0.00267
Cr1 -0.00544 0.00012 -0.01080
Cr2 0.00674 0.00030 0.00547
Cr3 -0.04534 0.00124 0.04150
Cr4 0.00564 -0.00003 -0.00282
Pt1 -0.00233 0.00099 0.00080
Pt2 -0.00681 -0.00429 -0.00567
Pt3 0.00902 -0.00045 0.00218
Pt4 -0.06061 0.06889 0.09959

F13 moved by 0.00098 0.00000 -0.01497; energy -83278.498713
Be1 -0.00325 -0.00169 -0.00320
Be2 -0.00441 -0.00309 0.00684
F1 0.00038 -0.00064 -0.00307
F2 0.00077 -0.00030 0.00080
F3 -0.00709 0.00152 -0.00384
F4 -0.00243 -0.00114 -0.00139
F5 -0.00815 0.00214 -0.00957
F6 -0.00089 0.00020 -0.00168
F7 -0.00003 0.00024 -0.00070
F8 0.00131 0.00016 0.00085
F9 -0.00110 0.00102 0.00809
F10 -0.00071 0.00081 0.00097
F11 0.00174 -0.00034 0.00087
F12 0.00244 0.00055 0.00036
F13 -0.13124 0.07017 0.15589
F14 0.00429 0.00119 -0.00317
F15 0.01401 -0.01151 0.00269
F16 0.00331 0.00370 0.00282
F17 0.00619 -0.00198 0.00004
F18 0.00144 -0.00254 -0.01778
F19 0.00553 -0.00144 0.00444
F20 0.00079 -0.00001 -0.00053
F21 -0.00121 0.00076 -0.00422
F22 0.01526 0.00297 -0.00679
F23 0.00310 0.00104 0.00086
F24 0.00255 -0.00087 -0.00263
Cr1 0.00590 -0.00023 0.01023
Cr2 -0.00716 -0.00038 -0.00483
Cr3 0.04806 -0.00082 -0.04263
Cr4 -0.00593 0.00044 0.00310
Pt1 0.00213 -0.00080 -0.00021
Pt2 0.00707 0.00449 0.00505
Pt3 -0.00876 0.00056 -0.00180
Pt4 0.05606 -0.06420 -0.09587

F13 moved by 0.01482 -0.00229 0.00003; energy -83278.498114
Be1 -0.00803 -0.00406 -0.00658
Be2 -0.00656 -0.00509 0.01019
F1 -0.00274 0.00035 -0.00084
F2 0.00300 0.00023 -0.00038
F3 0.00469 -0.00042 0.00695
F4 -0.00242 -0.00114 -0.00132
F5 -0.01508 -0.00342 0.00009
F6 -0.00165 0.00021 -0.00097
F7 0.00253 -0.00075 0.00073
F8 0.00232 0.00017 0.00084
F9 0.01301 0.00333 0.01044
F10 -0.00122 0.00126 0.00254
F11 0.00393 -0.00073 0.00274
F12 0.00533 0.00121 -0.00047
F13 -0.23937 0.05882 0.12665
F14 0.00562 0.00159 -0.00381
F15 0.00517 -0.01274 -0.01453
F16 0.00474 0.00026 -0.00196
F17 0.00681 -0.00495 -0.00477
F18 -0.01060 -0.00272 -0.01360
F19 0.00685 -0.00177 0.00483
F20 0.00149 0.00000 -0.00034
F21 -0.00171 0.00104 -0.00509
F22 0.01975 0.00496 -0.01636
F23 0.00482 0.00150 0.00121
F24 0.00422 -0.00110 -0.00385
Cr1 0.00961 -0.00042 0.00689
Cr2 -0.01313 -0.00049 -0.00463
Cr3 0.12395 0.00621 -0.04540
Cr4 -0.01028 0.00059 0.00142
Pt1 -0.00296 0.00105 -0.00037
Pt2 0.01070 0.00259 0.00151
Pt3 -0.01239 0.00095 0.00086
Pt4 0.08957 -0.04651 -0.05265

F13 moved by -0.01482 0.00229 -0.00003; energy -83278.498155
Be1 0.00797 0.00304 0.00647
Be2 0.00647 0.00575 -0.00998
F1 0.00208 -0.00034 0.00111
F2 -0.00235 -0.00025 0.00010
F3 -0.00485 0.00033 -0.00737
F4 0.00243 0.00104 0.00153
F5 0.01450 0.00292 -0.00032
F6 0.00173 0.00014 0.00088
F7 -0.00185 0.00043 -0.00067
F8 -0.00240 0.00017 -0.00076
F9 -0.01287 -0.00331 -0.00989
F10 0.00142 -0.00056 -0.00236
F11 -0.00372 0.00066 -0.00297
F12 -0.00552 -0.00053 0.00035
F13 0.23167 -0.06314 -0.12541
F14 -0.00505 -0.00139 0.00380
F15 -0.00538 0.01309 0.01470
F16 -0.00460 -0.00014 0.00242
F17 -0.00672 0.00456 0.00472
F18 0.00964 0.00238 0.01345
F19 -0.00618 0.00128 -0.00472
F20 -0.00156 -0.00011 0.00030
F21 0.00164 -0.00099 0.00561
F22 -0.01904 -0.00553 0.01585
F23 -0.00473 -0.00145 -0.00184
F24 -0.00434 0.00038 0.00383
Cr1 -0.00896 0.00030 -0.00737
Cr2 0.01251 0.00039 0.00521
Cr3 -0.11333 -0.00508 0.03963
Cr4 0.00985 -0.00017 -0.00114
Pt1 0.00269 -0.00084 0.00094
Pt2 -0.01041 -0.00239 -0.00214
Pt3 0.01255 -0.00084 -0.00058
Pt4 -0.09335 0.05021 0.05660

F15 moved by 0.00000 0.01500 0.00000; energy -83278.499047
Be1 0.00378 -0.00007 -0.00001
Be2 0.00290 0.00083 -0.00055
F1 -0.00101 -0.00079 -0.00170
F2 0.00137 0.00035 -0.00117
F3 0.00130 -0.00060 0.00015
F4 0.00111 -0.00077 0.00020
F5 -0.00148 -0.00188 -0.00446
F6 -0.00045 0.00017 -0.00046
F7 0.00089 -0.00044 0.00064
F8 -0.00058 0.00019 -0.00051
F9 -0.00215 -0.00056 -0.00102
F10 -0.00145 0.00056 0.00053
F11 -0.00145 0.00022 -0.00043
F12 -0.00250 -0.00007 0.00038
F13 -0.01390 -0.00458 0.01063
F14 0.00039 -0.00204 0.00378
F15 0.11708 -0.11988 -0.03874
F16 0.00283 0.00366 -0.00071
F17 -0.00082 0.00003 0.00038
F18 0.00062 0.00031 0.00160
F19 -0.01080 -0.00838 -0.00849
F20 -0.00069 -0.00008 0.00041
F21 -0.00126 0.00030 -0.00039
F22 -0.00276 -0.00094 0.00144
F23 -0.00178 -0.00050 -0.00206
F24 -0.00168 -0.00015 0.00079
Cr1 0.00276 -0.00044 0.00194
Cr2 0.00281 0.00017 0.00637
Cr3 0.00806 0.00107 -0.00298
Cr4 0.00336 0.00023 -0.00188
Pt1 -0.00230 0.00030 0.00052
Pt2 -0.00246 -0.00011 -0.00030
Pt3 -0.05585 0.05673 -0.02397
Pt4 -0.04389 0.07713 0.06005

F15 moved by 0.00000 -0.01500 0.00000; energy -83278.499040
Be1 -0.00378 -0.00089 -0.00001
Be2 -0.00291 -0.00006 0.00057
F1 0.00036 0.00082 0.00194
F2 -0.00075 -0.00037 0.00089
F3 -0.00132 0.00048 -0.00040
F4 -0.00106 0.00067 -0.00009
F5 0.00089 0.00144 0.00451
F6 0.00055 0.00018 0.00039
F7 -0.00023 0.00012 -0.00059
F8 0.00048 0.00016 0.00058
F9 0.00197 0.00049 0.00131
F10 0.00169 0.00011 -0.00038
F11 0.00165 -0.00029 0.00017
F12 0.00225 0.00074 -0.00050
F13 0.01374 0.00484 -0.01111
F14 0.00015 0.00222 -0.00370
F15 -0.11822 0.12120 0.04292
F16 -0.00268 -0.00367 0.00092
F17 0.00090 -0.00014 -0.00034
F18 -0.00127 -0.00062 -0.00168
F19 0.01102 0.00775 0.00827
F20 0.00062 -0.00003 -0.00044
F21 0.00125 -0.00028 0.00102
F22 0.00295 0.00023 -0.00151
F23 0.00180 0.00052 0.00140
F24 0.00152 -0.00057 -0.00076
Cr1 -0.00227 0.00034 -0.00260
Cr2 -0.00329 -0.00026 -0.00570
Cr3 -0.00785 -0.00068 0.00271
Cr4 -0.00369 0.00019 0.00216
Pt1 0.00207 -0.00013 0.00008
Pt2 0.00268 0.00032 -0.00025
Pt3 0.05422 -0.05590 0.02362
Pt4 0.04656 -0.07894 -0.06341

F15 moved by -0.00098 0.00000 0.01497; energy -83278.498580
Be1 0.00111 -0.00022 0.00071
Be2 0.00091 0.00073 -0.00095
F1 0.00657 -0.00095 0.00376
F2 -0.00093 -0.00080 0.00119
F3 0.00016 0.00013 0.00076
F4 -0.00480 -0.00066 0.01382
F5 -0.00238 -0.00398 -0.00500
F6 0.00020 0.00018 -0.00052
F7 -0.00021 -0.00005 -0.00029
F8 -0.00020 0.00016 0.00032
F9 -0.00107 -0.00031 -0.00046
F10 0.00020 0.00025 -0.00045
F11 -0.00046 0.00009 -0.00091
F12 -0.00077 0.00026 0.00029
F13 -0.01379 0.00853 -0.00284
F14 -0.00281 0.00386 -0.00273
F15 0.01444 -0.04601 -0.18103
F16 0.00631 0.00101 0.00226
F17 -0.00079 0.00016 0.00075
F18 0.00178 0.00057 0.00241
F19 0.00519 -0.00450 -0.01428
F20 -0.00040 -0.00002 -0.00014
F21 -0.00004 0.00004 0.00029
F22 -0.00143 -0.00082 0.00127
F23 -0.00064 -0.00021 -0.00064
F24 -0.00083 -0.00024 0.00046
Cr1 -0.00184 -0.00019 0.00325
Cr2 0.00057 0.00048 -0.00089
Cr3 0.00543 0.00135 -0.00522
Cr4 0.00209 0.00014 0.00073
Pt1 0.00189 0.00232 -0.00156
Pt2 -0.00246 -0.00209 -0.00315
Pt3 0.04835 -0.02783 0.06964
Pt4 -0.05936 0.06859 0.11916

F15 moved by 0.00098 0.00000 -0.01497; energy -83278.498566
Be1 -0.00113 -0.00074 -0.00072
Be2 -0.00095 0.00004 0.00096
F1 -0.00697 0.00094 -0.00336
F2 0.00148 0.00074 -0.00140
F3 -0.00021 -0.00023 -0.00098
F4 0.00451 0.00051 -0.01287
F5 0.00168 0.00359 0.00498
F6 -0.00009 0.00017 0.00045
F7 0.00084 -0.00026 0.00031
F8 0.00010 0.00018 -0.00024
F9 0.00090 0.00025 0.00076
F10 0.00006 0.00042 0.00058
F11 0.00067 -0.00016 0.00065
F12 0.00054 0.00042 -0.00042
F13 0.01375 -0.00871 0.00280
F14 0.00338 -0.00368 0.00264
F15 -0.01801 0.05095 0.18423
F16 -0.00615 -0.00098 -0.00197
F17 0.00088 -0.00028 -0.00071
F18 -0.00240 -0.00088 -0.00244
F19 -0.00479 0.00420 0.01448
F20 0.00033 -0.00009 0.00009
F21 0.00005 -0.00003 0.00035
F22 0.00162 0.00011 -0.00134
F23 0.00068 0.00023 0.00002
F24 0.00069 -0.00049 -0.00044
Cr1 0.00222 0.00009 -0.00382
Cr2 -0.00104 -0.00058 0.00145
Cr3 -0.00525 -0.00098 0.00492
Cr4 -0.00245 0.00028 -0.00040
Pt1 -0.00200 -0.00207 0.00210
Pt2 0.00267 0.00226 0.00257
Pt3 -0.04891 0.02818 -0.06928
Pt4 0.06328 -0.07343 -0.12398

F15 moved by 0.01482 -0.00229 0.00003; energy -83278.497934
Be1 -0.00780 -0.00093 0.00046
Be2 -0.00594 -0.00008 0.00041
F1 0.00461 0.00000 0.00772
F2 -0.00216 -0.00092 0.00232
F3 -0.00323 0.00132 -0.00016
F4 -0.00224 -0.00089 -0.00455
F5 0.00323 -0.00156 0.00047
F6 0.00139 0.00021 0.00069
F7 -0.00110 0.00049 -0.00136
F8 0.00133 0.00001 0.00170
F9 0.00384 0.00087 0.00186
F10 0.00394 -0.00028 -0.00122
F11 0.00338 -0.00067 0.00027
F12 0.00442 0.00116 -0.00115
F13 0.00568 -0.00899 -0.01595
F14 0.00481 0.00087 -0.00336
F15 -0.24956 0.13337 0.01125
F16 -0.02068 -0.00327 0.00523
F17 0.00205 -0.00030 -0.00070
F18 -0.00145 -0.00088 -0.00189
F19 0.01352 -0.00832 0.01319
F20 0.00121 -0.00003 -0.00092
F21 0.00291 -0.00063 0.00210
F22 0.00452 0.00043 -0.00204
F23 0.00353 0.00104 0.00299
F24 0.00324 -0.00085 -0.00148
Cr1 -0.00760 0.00027 -0.00430
Cr2 -0.00764 -0.00109 -0.01209
Cr3 -0.01336 -0.00052 0.00447
Cr4 -0.00729 0.00050 0.00482
Pt1 0.00503 -0.00039 -0.00007
Pt2 0.00654 0.00001 -0.00118
Pt3 0.15348 -0.05663 0.05090
Pt4 0.09741 -0.05335 -0.05838

F15 moved by -0.01482 0.00229 -0.00003; energy -83278.497892
Be1 0.00787 -0.00002 -0.00049
Be2 0.00597 0.00086 -0.00038
F1 -0.00509 -0.00003 -0.00719
F2 0.00285 0.00092 -0.00264
F3 0.00323 -0.00145 -0.00008
F4 0.00233 0.00080 0.00475
F5 -0.00370 0.00100 -0.00061
F6 -0.00130 0.00014 -0.00075
F7 0.00179 -0.00082 0.00142
F8 -0.00143 0.00035 -0.00166
F9 -0.00404 -0.00094 -0.00159
F10 -0.00373 0.00096 0.00139
F11 -0.00321 0.00060 -0.00050
F12 -0.00471 -0.00049 0.00104
F13 -0.00612 0.00879 0.01534
F14 -0.00434 -0.00069 0.00342
F15 0.25802 -0.13603 -0.00151
F16 0.02103 0.00330 -0.00468
F17 -0.00197 0.00019 0.00073
F18 0.00078 0.00056 0.00180
F19 -0.01365 0.00830 -0.01382
F20 -0.00128 -0.00008 0.00090
F21 -0.00295 0.00066 -0.00148
F22 -0.00438 -0.00114 0.00199
F23 -0.00356 -0.00103 -0.00370
F24 -0.00340 0.00013 0.00151
Cr1 0.00815 -0.00038 0.00364
Cr2 0.00724 0.00103 0.01301
Cr3 0.01361 0.00093 -0.00471
Cr4 0.00694 -0.00009 -0.00459
Pt1 -0.00534 0.00055 0.00071
Pt2 -0.00627 0.00020 0.00065
Pt3 -0.16540 0.06312 -0.05583
Pt4 -0.09393 0.04982 0.05391

F17 moved by 0.00000 0.01500 0.00000; energy -83278.498115
Be1 0.00047 -0.00038 0.00058
Be2 0.00069 0.00049 -0.00050
F1 -0.00025 0.00003 0.00007
F2 0.00027 -0.00001 -0.00013
F3 0.00002 -0.00006 -0.00012
F4 0.00010 -0.00006 0.00012
F5 -0.00015 -0.00052 -0.00018
F6 0.00008 0.00018 -0.00003
F7 0.00031 -0.00016 0.00002
F8 -0.00007 0.00018 0.00002
F9 -0.00063 0.01102 -0.00070
F10 0.00014 0.00038 0.00010
F11 0.00003 -0.00004 -0.00016
F12 -0.00032 0.00001 -0.00011
F13 -0.00351 0.01255 0.00191
F14 0.00020 0.00008 0.00005
F15 -0.00036 0.00009 0.00004
F16 0.00010 -0.00002 0.00013
F17 0.00759 -0.24438 0.00154
F18 -0.00051 0.01245 -0.00033
F19 0.00023 -0.00022 -0.00003
F20 -0.00006 -0.00005 -0.00001
F21 -0.00009 -0.00025 0.00059
F22 -0.00103 0.01087 0.00028
F23 -0.00001 0.00005 -0.00036
F24 -0.00014 -0.00036 0.00008
Cr1 0.00008 -0.00001 -0.00043
Cr2 -0.00011 0.00000 0.00035
Cr3 -0.00301 0.19727 -0.00295
Cr4 -0.00004 0.00020 0.00012
Pt1 -0.00010 0.00011 0.00030
Pt2 0.00020 0.00031 -0.00011
Pt3 0.00026 0.00005 0.00015
Pt4 -0.00041 0.00020 -0.00029

F17 moved by 0.00000 -0.01500 0.00000; energy -83278.498113
Be1 -0.00054 -0.00079 -0.00052
Be2 -0.00062 0.00007 0.00057
F1 -0.00034 -0.00002 0.00018
F2 0.00030 -0.00002 -0.00012
F3 -0.00004 -0.00005 -0.00012
F4 -0.00009 -0.00006 0.00012
F5 -0.00036 0.00007 0.00006
F6 0.00003 0.00016 -0.00003
F7 0.00034 -0.00016 0.00003
F8 -0.00004 0.00016 0.00005
F9 0.00085 -0.01094 0.00158
F10 0.00010 0.00032 0.00006
F11 0.00018 -0.00002 -0.00010
F12 -0.00005 0.00070 -0.00006
F13 0.00228 -0.01223 -0.00153
F14 0.00031 0.00011 -0.00003
F15 0.00011 -0.00008 -0.00037
F16 0.00015 0.00003 0.00020
F17 -0.00780 0.24499 -0.00155
F18 -0.00053 -0.01281 -0.00038
F19 0.00035 -0.00025 0.00006
F20 -0.00003 -0.00005 -0.00002
F21 0.00002 0.00030 0.00016
F22 0.00179 -0.01144 -0.00075
F23 0.00003 0.00000 -0.00028
F24 -0.00002 -0.00035 -0.00007
Cr1 0.00034 -0.00009 -0.00024
Cr2 -0.00024 -0.00009 0.00025
Cr3 0.00374 -0.19760 0.00283
Cr4 -0.00025 0.00021 0.00016
Pt1 -0.00010 0.00009 0.00027
Pt2 0.00006 -0.00003 -0.00052
Pt3 -0.00002 0.00009 0.00013
Pt4 0.00009 -0.00022 -0.00004

F17 moved by -0.00098 0.00000 0.01497; energy -83278.499608
Be1 -0.00500 -0.00102 -0.00325
Be2 0.00434 -0.00028 -0.00201
F1 -0.00113 0.00017 0.00169
F2 0.00092 0.00022 -0.00082
F3 0.00059 -0.00045 -0.00056
F4 0.00150 0.00047 0.00050
F5 -0.00237 -0.00065 0.00694
F6 0.00000 0.00019 0.00146
F7 0.00063 -0.00028 0.00047
F8 -0.00004 0.00017 -0.00040
F9 0.00514 -0.00219 0.00459
F10 -0.00034 0.00075 0.00252
F11 0.00132 -0.00029 0.00114
F12 0.00377 0.00062 -0.00122
F13 -0.00525 0.00189 0.00008
F14 -0.00014 -0.00007 0.00055
F15 -0.00091 0.00040 0.00055
F16 -0.00081 -0.00047 0.00002
F17 0.00387 0.00096 -0.04511
F18 0.00575 -0.00105 0.00548
F19 0.00015 -0.00017 -0.00033
F20 -0.00005 -0.00006 0.00031
F21 -0.00134 0.00027 0.00748
F22 -0.00403 0.00114 -0.00045
F23 -0.00154 -0.00033 -0.00126
F24 -0.00133 0.00003 0.00124
Cr1 -0.00061 0.00008 -0.01064
Cr2 -0.00111 -0.00006 0.00343
Cr3 -0.00175 0.00000 0.03252
Cr4 0.00018 0.00021 -0.00210
Pt1 -0.00108 -0.00016 0.00079
Pt2 -0.00452 -0.00072 -0.00191
Pt3 0.00089 0.00026 -0.00029
Pt4 0.00427 0.00039 -0.00143

F17 moved by 0.00098 0.00000 -0.01497; energy -83278.499608
Be1 0.00498 0.00007 0.00326
Be2 -0.00437 0.00107 0.00196
F1 0.00049 -0.00016 -0.00140
F2 -0.00032 -0.00025 0.00057
F3 -0.00061 0.00034 0.00033
F4 -0.00148 -0.00057 -0.00028
F5 0.00167 0.00017 -0.00677
F6 0.00011 0.00016 -0.00152
F7 0.00002 -0.00004 -0.00043
F8 -0.00007 0.00018 0.00047
F9 -0.00516 0.00205 -0.00419
F10 0.00060 -0.00008 -0.00239
F11 -0.00113 0.00023 -0.00141
F12 -0.00400 0.00006 0.00107
F13 0.00468 -0.00165 -0.00016
F14 0.00066 0.00026 -0.00054
F15 0.00068 -0.00043 -0.00091
F16 0.00105 0.00047 0.00031
F17 -0.00371 -0.00111 0.04521
F18 -0.00657 0.00079 -0.00569
F19 0.00045 -0.00030 0.00038
F20 -0.00003 -0.00005 -0.00035
F21 0.00143 -0.00028 -0.00701
F22 0.00424 -0.00188 0.00047
F23 0.00156 0.00035 0.00063
F24 0.00118 -0.00075 -0.00120
Cr1 0.00105 -0.00018 0.00999
Cr2 0.00068 -0.00003 -0.00279
Cr3 0.00193 0.00046 -0.03288
Cr4 -0.00050 0.00020 0.00238
Pt1 0.00087 0.00036 -0.00020
Pt2 0.00477 0.00091 0.00131
Pt3 -0.00068 -0.00012 0.00056
Pt4 -0.00447 -0.00023 0.00119

F17 moved by 0.01482 -0.00229 0.00003; energy -83278.499576
Be1 -0.00082 0.00033 -0.00479
Be2 -0.00243 -0.00004 0.00587
F1 -0.00201 0.00029 0.00100
F2 0.00261 0.00050 -0.00134
F3 0.00126 -0.00056 0.00009
F4 0.00133 0.00048 0.00007
F5 -0.00176 -0.00037 -0.00340
F6 -0.00095 0.00017 -0.00014
F7 0.00186 -0.00061 0.00082
F8 0.00106 0.00018 0.00012
F9 -0.00114 -0.00304 0.00406
F10 -0.00151 0.00075 0.00172
F11 0.00113 -0.00041 0.00134
F12 0.00659 -0.00025 0.00234
F13 0.00638 -0.00452 -0.00584
F14 0.00174 0.00044 -0.00073
F15 0.00180 -0.00087 -0.00091
F16 0.00127 0.00065 -0.00012
F17 -0.04320 0.04490 0.00063
F18 -0.00149 -0.00211 0.00313
F19 0.00249 -0.00071 0.00157
F20 0.00048 -0.00004 0.00000
F21 -0.00188 0.00053 -0.00447
F22 0.00439 -0.00436 -0.00522
F23 0.00189 0.00026 -0.00038
F24 0.00110 -0.00065 -0.00135
Cr1 0.00689 -0.00027 0.00187
Cr2 -0.00770 -0.00024 0.00017
Cr3 0.03527 -0.03146 0.00110
Cr4 -0.00353 0.00031 -0.00039
Pt1 -0.00330 0.00008 0.00068
Pt2 -0.00099 -0.00054 -0.00143
Pt3 -0.00313 0.00027 0.00022
Pt4 -0.00369 0.00088 0.00369

F17 moved by -0.01482 0.00229 -0.00003; energy -83278.499574
Be1 0.00088 -0.00127 0.00478
Be2 0.00243 0.00080 -0.00584
F1 0.00140 -0.00029 -0.00073
F2 -0.00200 -0.00053 0.00108
F3 -0.00127 0.00044 -0.00033
F4 -0.00130 -0.00057 0.00015
F5 0.00120 -0.00009 0.00338
F6 0.00106 0.00018 0.00008
F7 -0.00120 0.00029 -0.00077
F8 -0.00116 0.00016 -0.00006
F9 0.00089 0.00286 -0.00373
F10 0.00175 -0.00008 -0.00159
F11 -0.00096 0.00035 -0.00161
F12 -0.00666 0.00091 -0.00236
F13 -0.00716 0.00505 0.00607
F14 -0.00122 -0.00025 0.00075
F15 -0.00204 0.00085 0.00056
F16 -0.00103 -0.00065 0.00045
F17 0.04341 -0.04495 -0.00070
F18 0.00095 0.00191 -0.00320
F19 -0.00188 0.00024 -0.00152
F20 -0.00056 -0.00007 -0.00004
F21 0.00185 -0.00051 0.00509
F22 -0.00405 0.00338 0.00498
F23 -0.00188 -0.00024 -0.00026
F24 -0.00127 -0.00006 0.00139
Cr1 -0.00645 0.00017 -0.00252
Cr2 0.00724 0.00015 0.00048
Cr3 -0.03526 0.03178 -0.00146
Cr4 0.00322 0.00010 0.00066
Pt1 0.00308 0.00011 -0.00008
Pt2 0.00115 0.00073 0.00083
Pt3 0.00335 -0.00013 0.00005
Pt4 0.00347 -0.00076 -0.00400

F21 moved by 0.00000 0.01500 0.00000; energy -83278.499091
Be1 -0.00183 0.00039 0.00168
Be2 -0.04578 0.05203 -0.02477
F1 -0.00330 -0.00014 0.00082
F2 -0.00039 -0.00019 0.00013
F3 -0.00084 0.00046 0.00006
F4 -0.00048 -0.00031 0.00030
F5 -0.00342 -0.00421 -0.00415
F6 0.00095 0.01144 0.00132
F7 -0.00087 0.00012 -0.00059
F8 -0.00044 0.00015 -0.00026
F9 0.00037 -0.00020 -0.00080
F10 0.00300 -0.00122 -0.00198
F11 0.00087 -0.00031 0.00043
F12 0.00028 0.00048 -0.00090
F13 0.00073 0.00001 -0.00068
F14 -0.00116 -0.00028 0.00094
F15 -0.00072 0.00028 -0.00018
F16 -0.00084 -0.00051 0.00032
F17 0.00053 -0.00033 0.00032
F18 0.00108 0.00339 0.00086
F19 -0.00038 -0.00005 -0.00052
F20 -0.00030 -0.00003 0.00031
F21 0.06454 -0.11401 0.02803
F22 -0.00105 0.01788 -0.01595
F23 -0.00062 -0.00276 -0.00095
F24 -0.01821 0.02046 0.00703
Cr1 0.00171 0.01726 0.00982
Cr2 0.00153 -0.00010 0.00216
Cr3 -0.00567 -0.00080 0.00183
Cr4 0.00375 0.00099 -0.00304
Pt1 0.00153 -0.00006 0.00032
Pt2 0.00206 -0.00083 -0.00174
Pt3 0.00153 0.00022 -0.00024
Pt4 0.00183 0.00079 0.00006

F21 moved by 0.00000 -0.01500 0.00000; energy -83278.499085
Be1 0.00186 -0.00138 -0.00171
Be2 0.04925 -0.05264 0.02689
F1 0.00274 0.00013 -0.00056
F2 0.00098 0.00016 -0.00039
F3 0.00083 -0.00058 -0.00030
F4 0.00051 0.00022 -0.00009
F5 0.00290 0.00372 0.00420
F6 -0.00110 -0.01109 -0.00188
F7 0.00154 -0.00044 0.00065
F8 0.00034 0.00019 0.00033
F9 -0.00055 0.00014 0.00109
F10 -0.00278 0.00191 0.00219
F11 -0.00071 0.00025 -0.00071
F12 -0.00053 0.00019 0.00079
F13 -0.00129 0.00022 0.00070
F14 0.00171 0.00048 -0.00094
F15 0.00050 -0.00031 -0.00018
F16 0.00110 0.00052 0.00001
F17 -0.00045 0.00021 -0.00030
F18 -0.00186 -0.00369 -0.00085
F19 0.00099 -0.00043 0.00057
F20 0.00022 -0.00008 -0.00035
F21 -0.06908 0.11523 -0.03056
F22 0.00139 -0.01867 0.01659
F23 0.00052 0.00282 0.00021
F24 0.01888 -0.02126 -0.00722
Cr1 -0.00083 -0.01701 -0.00950
Cr2 -0.00197 0.00001 -0.00150
Cr3 0.00603 0.00120 -0.00220
Cr4 -0.00412 -0.00058 0.00338
Pt1 -0.00175 0.00026 0.00026
Pt2 -0.00184 0.00105 0.00118
Pt3 -0.00133 -0.00009 0.00052
Pt4 -0.00208 -0.00067 -0.00034

F21 moved by -0.00098 0.00000 0.01497; energy -83278.498514
Be1 0.00501 -0.00371 -0.01023
Be2 0.01287 -0.01292 0.03848
F1 0.00887 -0.00176 -0.00717
F2 0.00288 0.00045 -0.00086
F3 0.00130 -0.00107 -0.00058
F4 0.00014 0.00015 -0.00064
F5 0.01430 0.00170 0.01719
F6 0.00386 0.00089 0.00425
F7 0.00137 -0.00045 -0.00045
F8 0.00135 0.00019 0.00131
F9 0.00033 0.00097 0.00626
F10 -0.00826 0.00330 0.01494
F11 -0.00170 0.00048 0.00039
F12 -0.00153 -0.00041 0.00442
F13 -0.00549 0.00061 0.00410
F14 0.00138 0.00048 -0.00087
F15 0.00139 -0.00062 -0.00011
F16 0.00298 0.00159 0.00007
F17 -0.00469 0.00017 0.00712
F18 -0.00720 -0.00191 -0.00218
F19 0.00295 -0.00081 0.00309
F20 -0.00025 -0.00002 -0.00086
F21 -0.08887 0.02534 -0.19635
F22 0.00213 -0.01752 0.02573
F23 0.02017 0.00053 0.00974
F24 -0.00522 0.00268 -0.00816
Cr1 0.04129 0.00097 0.11104
Cr2 -0.00786 -0.00045 -0.00993
Cr3 0.01824 0.00106 -0.01675
Cr4 -0.00025 0.00038 0.00376
Pt1 -0.00295 -0.00017 0.00069
Pt2 0.00087 0.00371 0.00469
Pt3 -0.00347 0.00039 0.00049
Pt4 -0.00595 -0.00421 -0.00263

F21 moved by 0.00098 0.00000 -0.01497; energy -83278.498463
Be1 -0.00512 0.00281 0.01026
Be2 -0.01155 0.01274 -0.03792
F1 -0.00954 0.00180 0.00765
F2 -0.00230 -0.00048 0.00060
F3 -0.00135 0.00097 0.00034
F4 -0.00013 -0.00025 0.00087
F5 -0.01526 -0.00221 -0.01764
F6 -0.00377 -0.00054 -0.00426
F7 -0.00078 0.00015 0.00046
F8 -0.00147 0.00016 -0.00126
F9 -0.00049 -0.00104 -0.00601
F10 0.00876 -0.00268 -0.01524
F11 0.00193 -0.00056 -0.00061
F12 0.00132 0.00108 -0.00458
F13 0.00496 -0.00037 -0.00412
F14 -0.00095 -0.00030 0.00094
F15 -0.00165 0.00062 -0.00024
F16 -0.00281 -0.00163 0.00027
F17 0.00469 -0.00027 -0.00693
F18 0.00658 0.00160 0.00208
F19 -0.00237 0.00034 -0.00307
F20 0.00014 -0.00009 0.00085
F21 0.09331 -0.02436 0.20563
F22 -0.00168 0.01639 -0.02551
F23 -0.02008 -0.00055 -0.01057
F24 0.00466 -0.00322 0.00844
Cr1 -0.04651 -0.00082 -0.12078
Cr2 0.00745 0.00037 0.01069
Cr3 -0.01800 -0.00065 0.01660
Cr4 0.00018 0.00004 -0.00366
Pt1 0.00281 0.00035 -0.00009
Pt2 -0.00066 -0.00356 -0.00532
Pt3 0.00377 -0.00024 -0.00025
Pt4 0.00590 0.00442 0.00239

F21 moved by 0.01482 -0.00229 0.00003; energy -83278.498510
Be1 0.00659 -0.00129 -0.00257
Be2 0.08659 -0.05245 0.03397
F1 0.01280 -0.00159 0.00164
F2 0.00413 0.00095 -0.00157
F3 0.00374 -0.00217 -0.00089
F4 0.00319 0.00152 -0.00026
F5 0.00596 0.00153 0.01546
F6 -0.00118 -0.00123 0.00478
F7 0.00506 -0.00139 0.00228
F8 0.00103 0.00017 0.00136
F9 -0.00316 -0.00045 0.00052
F10 -0.01044 0.00177 -0.00088
F11 -0.00216 0.00080 -0.00216
F12 -0.00243 -0.00028 0.00253
F13 -0.00213 -0.00003 0.00119
F14 0.00512 0.00113 -0.00291
F15 0.00273 -0.00130 -0.00005
F16 0.00356 0.00186 -0.00030
F17 -0.00190 -0.00007 -0.00151
F18 0.00282 0.00052 -0.00459
F19 0.00391 -0.00105 0.00343
F20 0.00188 -0.00004 -0.00148
F21 -0.18156 0.08695 -0.10709
F22 -0.00987 -0.00973 0.01446
F23 0.02394 0.00099 0.02154
F24 0.02879 -0.02116 -0.01281
Cr1 0.04974 -0.00460 0.03575
Cr2 -0.00783 -0.00064 -0.01199
Cr3 0.01521 0.00083 -0.00053
Cr4 -0.01425 -0.00017 0.00926
Pt1 -0.00795 0.00038 0.00066
Pt2 -0.00875 0.00249 0.00290
Pt3 -0.00634 -0.00004 0.00124
Pt4 -0.00687 -0.00221 -0.00140

F21 moved by -0.01482 0.00229 -0.00003; energy -83278.498546
Be1 -0.00652 0.00032 0.00255
Be2 -0.07998 0.04721 -0.02912
F1 -0.01379 0.00159 -0.00161
F2 -0.00352 -0.00098 0.00131
F3 -0.00376 0.00205 0.00065
F4 -0.00315 -0.00161 0.00048
F5 -0.00649 -0.00200 -0.01560
F6 0.00139 0.00166 -0.00481
F7 -0.00440 0.00107 -0.00223
F8 -0.00114 0.00018 -0.00129
F9 0.00297 0.00038 -0.00025
F10 0.01070 -0.00107 0.00109
F11 0.00230 -0.00085 0.00187
F12 0.00214 0.00095 -0.00264
F13 0.00161 0.00025 -0.00119
F14 -0.00459 -0.00094 0.00291
F15 -0.00295 0.00127 -0.00032
F16 -0.00330 -0.00185 0.00063
F17 0.00201 -0.00004 0.00154
F18 -0.00351 -0.00081 0.00463
F19 -0.00329 0.00057 -0.00335
F20 -0.00197 -0.00007 0.00144
F21 0.17525 -0.08036 0.10517
F22 0.00986 0.00906 -0.01468
F23 -0.02336 -0.00099 -0.02165
F24 -0.02847 0.01977 0.01264
Cr1 -0.05019 0.00455 -0.03865
Cr2 0.00740 0.00054 0.01252
Cr3 -0.01503 -0.00043 0.00028
Cr4 0.01391 0.00057 -0.00892
Pt1 0.00772 -0.00019 -0.00007
Pt2 0.00896 -0.00233 -0.00352
Pt3 0.00654 0.00018 -0.00096
Pt4 0.00663 0.00234 0.00115

F22 moved by 0.00000 0.01500 0.00000; energy -83278.499089
Be1 0.00207 0.00100 0.00154
Be2 0.02577 0.05325 -0.04903
F1 -0.00123 0.00009 0.00056
F2 0.00115 0.00016 -0.00028
F3 0.00056 -0.00027 0.00001
F4 0.00072 0.00038 0.00002
F5 -0.00117 -0.00041 -0.00142
F6 -0.00039 0.00023 -0.00049
F7 0.00121 -0.00032 0.00018
F8 -0.00071 -0.00015 0.00028
F9 -0.00132 -0.00161 -0.00303
F10 0.00008 0.00000 -0.00108
F11 -0.00051 0.00011 -0.00092
F12 -0.00033 0.00268 0.00213
F13 0.00440 -0.00433 -0.00305
F14 0.00098 0.00027 -0.00045
F15 0.00060 -0.00060 -0.00060
F16 0.00059 0.00021 0.00007
F17 -0.00240 0.01111 0.00152
F18 0.00230 -0.00066 0.00242
F19 0.00110 -0.00041 0.00091
F20 0.00026 -0.00006 -0.00039
F21 -0.00675 0.01831 -0.01748
F22 -0.03270 -0.11438 0.06743
F23 0.01789 0.02093 -0.00224
F24 0.00035 -0.00316 -0.00065
Cr1 0.00412 0.00066 0.00446
Cr2 -0.00182 -0.00114 -0.00471
Cr3 -0.00828 0.01722 0.00117
Cr4 -0.00190 0.00012 0.00196
Pt1 -0.00171 0.00012 0.00039
Pt2 -0.00100 -0.00082 -0.00093
Pt3 -0.00112 0.00009 0.00028
Pt4 -0.00083 0.00139 0.00139

F22 moved by 0.00000 -0.01500 0.00000; energy -83278.499106
Be1 -0.00202 -0.00192 -0.00154
Be2 -0.02374 -0.05107 0.04551
F1 0.00059 -0.00008 -0.00027
F2 -0.00053 -0.00018 0.00002
F3 -0.00057 0.00015 -0.00025
F4 -0.00068 -0.00046 0.00020
F5 0.00056 -0.00006 0.00136
F6 0.00049 0.00012 0.00042
F7 -0.00055 0.00000 -0.00014
F8 0.00058 0.00050 -0.00021
F9 0.00112 0.00155 0.00323
F10 0.00017 0.00067 0.00120
F11 0.00068 -0.00018 0.00066
F12 0.00011 -0.00203 -0.00213
F13 -0.00485 0.00458 0.00300
F14 -0.00046 -0.00008 0.00047
F15 -0.00082 0.00057 0.00024
F16 -0.00034 -0.00021 0.00026
F17 0.00198 -0.01121 -0.00122
F18 -0.00284 0.00037 -0.00242
F19 -0.00048 -0.00006 -0.00084
F20 -0.00034 -0.00005 0.00035
F21 0.00654 -0.01824 0.01738
F22 0.02963 0.11239 -0.06293
F23 -0.01709 -0.02080 0.00138
F24 -0.00061 0.00241 0.00081
Cr1 -0.00361 -0.00077 -0.00504
Cr2 0.00132 0.00107 0.00528
Cr3 0.00955 -0.01716 -0.00195
Cr4 0.00161 0.00029 -0.00168
Pt1 0.00148 0.00007 0.00020
Pt2 0.00119 0.00099 0.00032
Pt3 0.00132 0.00005 -0.00002
Pt4 0.00060 -0.00122 -0.00164

F22 moved by -0.00098 0.00000 0.01497; energy -83278.498567
Be1 -0.00663 -0.00359 -0.01055
Be2 -0.02875 -0.03991 0.07240
F1 0.00223 -0.00026 -0.00067
F2 -0.00045 -0.00026 -0.00043
F3 -0.00149 0.00050 -0.00073
F4 -0.00129 -0.00064 0.00042
F5 0.00205 0.00004 0.00476
F6 0.00184 0.00011 0.00258
F7 -0.00287 0.00063 -0.00151
F8 0.00188 0.00012 -0.00127
F9 -0.00089 0.00227 0.01602
F10 -0.00007 0.00147 0.00513
F11 0.00270 -0.00090 0.00461
F12 0.00629 0.00250 0.00282
F13 -0.01763 0.00196 0.00663
F14 -0.00378 -0.00059 0.00256
F15 -0.00219 0.00165 0.00109
F16 -0.00147 -0.00088 0.00056
F17 -0.00527 0.00055 -0.00058
F18 0.00279 -0.00024 -0.00849
F19 -0.00093 0.00007 -0.00132
F20 -0.00149 -0.00013 0.00119
F21 0.01274 -0.01597 0.02652
F22 0.11680 0.06391 -0.17604
F23 -0.01355 -0.00837 -0.00908
F24 -0.02160 0.00043 0.02651
Cr1 -0.01084 -0.00024 -0.01755
Cr2 -0.00177 0.00016 0.01241
Cr3 -0.05108 -0.00149 0.05473
Cr4 0.01238 -0.00040 -0.00855
Pt1 0.00401 -0.00074 0.00090
Pt2 0.00134 0.00112 0.00075
Pt3 0.00369 0.00075 -0.00113
Pt4 0.00330 -0.00365 -0.00472

F22 moved by 0.00098 0.00000 -0.01497; energy -83278.498544
Be1 0.00658 0.00259 0.01058
Be2 0.03273 0.04618 -0.07826
F1 -0.00287 0.00028 0.00097
F2 0.00102 0.00023 0.00018
F3 0.00147 -0.00062 0.00049
F4 0.00133 0.00055 -0.00020
F5 -0.00266 -0.00051 -0.00480
F6 -0.00174 0.00024 -0.00264
F7 0.00354 -0.00096 0.00159
F8 -0.00201 0.00022 0.00130
F9 0.00048 -0.00232 -0.01528
F10 0.00032 -0.00079 -0.00499
F11 -0.00251 0.00083 -0.00490
F12 -0.00645 -0.00176 -0.00290
F13 0.01692 -0.00173 -0.00664
F14 0.00434 0.00079 -0.00256
F15 0.00195 -0.00167 -0.00144
F16 0.00171 0.00088 -0.00023
F17 0.00539 -0.00066 0.00050
F18 -0.00332 -0.00006 0.00841
F19 0.00152 -0.00054 0.00134
F20 0.00141 0.00003 -0.00122
F21 -0.01289 0.01635 -0.02615
F22 -0.11723 -0.07034 0.18073
F23 0.01332 0.00828 0.00863
F24 0.02201 -0.00109 -0.02717
Cr1 0.01135 0.00014 0.01689
Cr2 0.00143 -0.00024 -0.01164
Cr3 0.04796 0.00173 -0.05358
Cr4 -0.01283 0.00083 0.00884
Pt1 -0.00421 0.00094 -0.00032
Pt2 -0.00114 -0.00095 -0.00136
Pt3 -0.00346 -0.00062 0.00141
Pt4 -0.00348 0.00379 0.00442

F22 moved by 0.01482 -0.00229 0.00003; energy -83278.498473
Be1 0.01051 0.00266 -0.00012
Be2 0.03734 0.00710 -0.00799
F1 -0.00150 -0.00019 0.00082
F2 0.00542 0.00116 -0.00231
F3 0.00349 -0.00158 0.00015
F4 0.00409 0.00222 -0.00024
F5 -0.00123 -0.00003 -0.00219
F6 -0.00149 0.00016 -0.00050
F7 0.00472 -0.00133 0.00125
F8 0.00679 0.00011 0.00435
F9 -0.00993 -0.00259 -0.00845
F10 -0.00338 0.00043 -0.00015
F11 -0.00203 0.00035 -0.00155
F12 -0.00406 -0.00024 0.00566
F13 0.01775 -0.00196 -0.01307
F14 0.00426 0.00095 -0.00224
F15 0.00377 -0.00272 -0.00135
F16 0.00311 0.00154 -0.00036
F17 0.00438 -0.00309 -0.00400
F18 0.01624 0.00297 0.00925
F19 0.00490 -0.00129 0.00450
F20 0.00108 0.00000 -0.00112
F21 -0.00891 -0.00408 0.00443
F22 -0.19988 -0.01380 0.08918
F23 0.02320 0.01525 -0.00337
F24 0.00918 -0.00038 -0.02084
Cr1 0.00816 -0.00050 0.00300
Cr2 -0.01346 -0.00073 -0.01530
Cr3 0.11649 -0.00283 -0.04754
Cr4 -0.00964 0.00059 0.00631
Pt1 -0.00887 0.00013 0.00136
Pt2 -0.00727 -0.00310 -0.00282
Pt3 -0.00733 0.00030 0.00059
Pt4 -0.00592 0.00447 0.00467

F22 moved by -0.01482 0.00229 -0.00003; energy -83278.498423
Be1 -0.01056 -0.00366 0.00012
Be2 -0.03702 -0.00577 0.00723
F1 0.00094 0.00019 -0.00057
F2 -0.00485 -0.00120 0.00207
F3 -0.00353 0.00147 -0.00041
F4 -0.00409 -0.00233 0.00046
F5 0.00071 -0.00043 0.00224
F6 0.00164 0.00018 0.00047
F7 -0.00411 0.00102 -0.00123
F8 -0.00672 0.00023 -0.00419
F9 0.00997 0.00256 0.00876
F10 0.00363 0.00025 0.00033
F11 0.00221 -0.00041 0.00129
F12 0.00377 0.00091 -0.00582
F13 -0.01876 0.00222 0.01341
F14 -0.00379 -0.00077 0.00229
F15 -0.00404 0.00273 0.00102
F16 -0.00289 -0.00155 0.00070
F17 -0.00429 0.00310 0.00409
F18 -0.01741 -0.00336 -0.00957
F19 -0.00433 0.00082 -0.00447
F20 -0.00118 -0.00011 0.00109
F21 0.00911 0.00398 -0.00345
F22 0.20929 0.01287 -0.09450
F23 -0.02302 -0.01500 0.00251
F24 -0.00950 -0.00028 0.02077
Cr1 -0.00794 0.00040 -0.00393
Cr2 0.01316 0.00064 0.01597
Cr3 -0.12547 0.00268 0.05324
Cr4 0.00946 -0.00018 -0.00607
Pt1 0.00872 0.00005 -0.00077
Pt2 0.00750 0.00335 0.00229
Pt3 0.00762 -0.00016 -0.00032
Pt4 0.00576 -0.00444 -0.00505

Cr1 moved by 0.00000 0.01500 0.00000; energy -83278.497935
Be1 -0.00352 0.00090 0.00220
Be2 -0.00191 0.00163 -0.00364
F1 0.00679 0.01879 0.00187
F2 0.00052 0.00003 -0.00017
F3 -0.00007 0.00037 0.00086
F4 -0.00002 0.00011 0.00002
F5 0.00158 0.01624 -0.00617
F6 0.00060 0.19772 0.00061
F7 0.00052 -0.00020 0.00012
F8 0.00005 0.00017 0.00007
F9 -0.00041 -0.00101 -0.00066
F10 0.00078 0.01743 0.00215
F11 -0.00014 0.00073 0.00005
F12 0.00032 0.00027 -0.00067
F13 -0.00055 0.00052 0.00014
F14 0.00067 0.00022 -0.00029
F15 0.00015 -0.00041 -0.00031
F16 0.00114 0.00018 -0.00028
F17 -0.00017 -0.00002 0.00013
F18 -0.00031 -0.00089 -0.00059
F19 0.00070 -0.00035 0.00029
F20 0.00015 -0.00001 0.00001
F21 -0.00210 0.01699 0.00081
F22 -0.00027 0.00034 -0.00023
F23 0.00064 -0.00005 0.00014
F24 0.00071 -0.00149 -0.00015
Cr1 0.00169 -0.26847 0.00159
Cr2 -0.00095 -0.00008 -0.00003
Cr3 0.00111 0.00031 0.00002
Cr4 -0.00111 0.00038 0.00035
Pt1 -0.00035 0.00001 0.00036
Pt2 -0.00323 -0.00078 -0.00176
Pt3 -0.00056 0.00011 0.00030
Pt4 -0.00245 0.00032 0.00285

Cr1 moved by 0.00000 -0.01500 0.00000; energy -83278.497936
Be1 0.00366 -0.00148 -0.00214
Be2 0.00184 -0.00049 0.00375
F1 -0.00676 -0.01833 -0.00186
F2 0.00007 -0.00006 -0.00008
F3 0.00004 -0.00041 -0.00109
F4 0.00006 -0.00019 0.00021
F5 -0.00197 -0.01704 0.00674
F6 -0.00095 -0.19753 -0.00075
F7 0.00010 -0.00012 -0.00009
F8 -0.00016 0.00017 -0.00001
F9 0.00017 0.00089 0.00104
F10 -0.00110 -0.01704 -0.00182
F11 0.00031 -0.00084 -0.00031
F12 -0.00056 0.00039 0.00049
F13 0.00006 -0.00029 -0.00017
F14 -0.00019 -0.00004 0.00033
F15 -0.00038 0.00038 -0.00006
F16 -0.00093 -0.00025 0.00065
F17 0.00026 -0.00009 -0.00010
F18 -0.00022 0.00058 0.00045
F19 -0.00011 -0.00013 -0.00025
F20 -0.00023 -0.00010 -0.00004
F21 0.00188 -0.01728 -0.00074
F22 0.00041 -0.00109 0.00019
F23 -0.00057 0.00006 -0.00076
F24 -0.00101 0.00072 0.00014
Cr1 -0.00071 0.26857 -0.00213
Cr2 0.00052 -0.00001 0.00067
Cr3 -0.00086 0.00009 -0.00034
Cr4 0.00093 0.00003 -0.00012
Pt1 0.00017 0.00018 0.00024
Pt2 0.00318 0.00060 0.00118
Pt3 0.00080 0.00004 -0.00005
Pt4 0.00225 0.00008 -0.00318

Cr1 moved by -0.00098 0.00000 0.01497; energy -83278.496893
Be1 -0.02410 0.00907 0.02150
Be2 0.03927 -0.02036 0.02210
F1 -0.05366 -0.00322 0.04204
F2 0.00209 0.00102 -0.00335
F3 0.00500 -0.00332 -0.00510
F4 0.00490 0.00219 0.00082
F5 0.02422 -0.01591 0.11385
F6 -0.00157 -0.00005 0.03269
F7 0.00149 -0.00072 0.00262
F8 -0.00038 0.00019 -0.00226
F9 -0.00111 -0.00275 -0.01790
F10 -0.05654 -0.00121 0.05300
F11 0.00971 -0.00347 0.00422
F12 0.00707 0.00223 -0.00919
F13 0.00632 -0.00024 -0.00973
F14 -0.00364 -0.00135 0.00445
F15 -0.00328 0.00209 0.00328
F16 -0.01119 -0.00584 -0.00179
F17 0.00183 -0.00014 -0.01012
F18 0.00172 0.00071 -0.01210
F19 -0.00228 0.00045 -0.00366
F20 0.00030 -0.00010 0.00318
F21 0.03861 0.00941 0.12068
F22 0.00375 0.00412 -0.01627
F23 -0.01159 -0.00170 -0.01089
F24 -0.01579 0.00454 0.01116
Cr1 0.02775 0.00174 -0.40592
Cr2 0.00000 0.00025 0.01641
Cr3 -0.00699 0.00059 0.05152
Cr4 0.00455 0.00033 -0.01882
Pt1 -0.00490 -0.00090 0.00273
Pt2 -0.02262 0.00547 0.01274
Pt3 0.00660 0.00195 -0.00359
Pt4 0.03446 0.01493 0.01169

Cr1 moved by 0.00098 0.00000 -0.01497; energy -83278.496896
Be1 0.02441 -0.00995 -0.02128
Be2 -0.03904 0.02109 -0.02199
F1 0.05000 0.00336 -0.04095
F2 -0.00150 -0.00106 0.00310
F3 -0.00505 0.00327 0.00494
F4 -0.00486 -0.00228 -0.00059
F5 -0.03058 0.01595 -0.12433
F6 0.00180 0.00043 -0.03273
F7 -0.00084 0.00040 -0.00257
F8 0.00026 0.00016 0.00232
F9 0.00081 0.00267 0.01820
F10 0.06072 0.00166 -0.05445
F11 -0.00951 0.00339 -0.00452
F12 -0.00736 -0.00156 0.00902
F13 -0.00679 0.00044 0.00970
F14 0.00417 0.00154 -0.00443
F15 0.00306 -0.00211 -0.00364
F16 0.01137 0.00580 0.00214
F17 -0.00173 0.00003 0.01016
F18 -0.00217 -0.00096 0.01206
F19 0.00288 -0.00092 0.00370
F20 -0.00037 -0.00001 -0.00321
F21 -0.03253 -0.00970 -0.11006
F22 -0.00363 -0.00486 0.01622
F23 0.01158 0.00172 0.01024
F24 0.01557 -0.00523 -0.01105
Cr1 -0.02872 -0.00184 0.40654
Cr2 -0.00038 -0.00035 -0.01576
Cr3 0.00721 -0.00019 -0.05187
Cr4 -0.00489 0.00008 0.01907
Pt1 0.00472 0.00110 -0.00215
Pt2 0.02260 -0.00552 -0.01359
Pt3 -0.00639 -0.00181 0.00385
Pt4 -0.03478 -0.01477 -0.01210

Cr1 moved by 0.01482 -0.00229 0.00003; energy -83278.496797
Be1 0.01711 -0.02126 -0.04235
Be2 0.01380 -0.00765 0.02706
F1 0.11553 0.01185 -0.03539
F2 -0.00946 -0.00259 0.00497
F3 -0.01229 0.00776 0.00423
F4 -0.00665 -0.00353 0.00196
F5 0.04581 -0.00563 0.04791
F6 0.03494 -0.02487 0.00020
F7 -0.01202 0.00316 -0.00913
F8 -0.00340 0.00015 0.00013
F9 0.01430 0.00571 0.01908
F10 0.12494 0.00668 -0.04485
F11 -0.01338 0.00369 -0.00124
F12 -0.00995 -0.00133 0.01184
F13 0.00894 -0.00070 -0.00505
F14 -0.01229 -0.00232 0.00615
F15 -0.00764 0.00255 -0.00262
F16 -0.00709 -0.00309 0.00059
F17 0.00673 -0.00019 -0.00041
F18 0.01236 0.00148 0.01066
F19 -0.00938 0.00213 -0.00482
F20 -0.00755 -0.00012 -0.00139
F21 0.05090 -0.00138 0.04855
F22 0.00882 0.00335 -0.01044
F23 -0.00741 -0.00171 -0.00848
F24 -0.01381 0.00137 -0.00246
Cr1 -0.41880 0.04231 -0.00054
Cr2 0.02236 0.00069 0.00206
Cr3 -0.03760 -0.00107 -0.00954
Cr4 0.03955 -0.00093 0.00733
Pt1 0.01966 -0.00065 -0.00059
Pt2 0.02109 -0.01903 -0.02489
Pt3 0.01896 -0.00048 -0.00161
Pt4 0.01292 0.00566 0.01308

Cr1 moved by -0.01482 0.00229 -0.00003; energy -83278.496786
Be1 -0.01696 0.02025 0.04207
Be2 -0.01407 0.00852 -0.02680
F1 -0.12767 -0.01216 0.04169
F2 0.01007 0.00256 -0.00523
F3 0.01224 -0.00781 -0.00442
F4 0.00666 0.00343 -0.00175
F5 -0.04712 0.00511 -0.05034
F6 -0.03457 0.02536 -0.00025
F7 0.01264 -0.00347 0.00916
F8 0.00330 0.00020 -0.00007
F9 -0.01441 -0.00574 -0.01872
F10 -0.11437 -0.00617 0.03836
F11 0.01354 -0.00377 0.00100
F12 0.00970 0.00200 -0.01194
F13 -0.00953 0.00095 0.00507
F14 0.01278 0.00250 -0.00610
F15 0.00743 -0.00255 0.00233
F16 0.00723 0.00303 -0.00023
F17 -0.00665 0.00008 0.00044
F18 -0.01303 -0.00178 -0.01074
F19 0.00998 -0.00260 0.00489
F20 0.00743 0.00001 0.00135
F21 -0.04998 0.00130 -0.04510
F22 -0.00862 -0.00409 0.01041
F23 0.00749 0.00173 0.00783
F24 0.01362 -0.00209 0.00240
Cr1 0.42002 -0.04194 0.00014
Cr2 -0.02282 -0.00078 -0.00144
Cr3 0.03788 0.00148 0.00923
Cr4 -0.03971 0.00134 -0.00705
Pt1 -0.01985 0.00083 0.00118
Pt2 -0.02108 0.01916 0.02436
Pt3 -0.01873 0.00065 0.00184
Pt4 -0.01286 -0.00553 -0.01359

Cr3 moved by 0.00000 0.01500 0.00000; energy -83278.497934
Be1 0.00211 0.00065 0.00399
Be2 0.00340 0.00149 -0.00233
F1 0.00009 0.00042 -0.00029
F2 -0.00006 -0.00007 0.00002
F3 -0.00020 -0.00025 -0.00031
F4 0.00029 -0.00033 -0.00026
F5 0.00055 -0.00089 -0.00031
F6 0.00030 0.00021 -0.00023
F7 0.00009 -0.00010 -0.00014
F8 -0.00026 0.00021 -0.00001
F9 0.00203 0.01716 -0.00106
F10 0.00059 0.00099 0.00011
F11 -0.00057 -0.00008 -0.00065
F12 -0.00119 -0.00077 0.00006
F13 0.00883 0.02045 0.00148
F14 -0.00012 0.00001 0.00022
F15 -0.00072 0.00090 0.00095
F16 -0.00017 0.00003 0.00022
F17 -0.00173 0.19781 -0.00038
F18 0.00287 0.01524 -0.00333
F19 -0.00017 -0.00012 -0.00029
F20 -0.00015 -0.00006 -0.00003
F21 0.00045 -0.00097 0.00126
F22 -0.00034 0.01699 -0.00156
F23 0.00025 0.00082 -0.00047
F24 -0.00046 -0.00043 0.00058
Cr1 -0.00106 0.00006 -0.00003
Cr2 0.00097 0.00013 0.00025
Cr3 -0.01367 -0.26911 0.00112
Cr4 0.00062 0.00017 0.00032
Pt1 0.00038 0.00014 0.00025
Pt2 -0.00057 0.00171 0.00335
Pt3 0.00091 -0.00005 0.00018
Pt4 -0.00327 -0.00237 -0.00270

Cr3 moved by 0.00000 -0.01500 0.00000; energy -83278.497933
Be1 -0.00217 -0.00198 -0.00389
Be2 -0.00328 -0.00110 0.00240
F1 -0.00067 -0.00041 0.00054
F2 0.00062 0.00003 -0.00026
F3 0.00018 0.00014 0.00007
F4 -0.00030 0.00017 0.00052
F5 -0.00104 0.00044 0.00018
F6 -0.00019 0.00014 0.00016
F7 0.00055 -0.00022 0.00019
F8 0.00015 0.00014 0.00009
F9 -0.00241 -0.01693 0.00078
F10 -0.00036 -0.00027 0.00004
F11 0.00081 0.00002 0.00039
F12 0.00080 0.00150 -0.00023
F13 -0.00876 -0.01976 -0.00174
F14 0.00063 0.00018 -0.00020
F15 0.00048 -0.00085 -0.00131
F16 0.00043 -0.00001 0.00013
F17 0.00136 -0.19709 0.00028
F18 -0.00331 -0.01588 0.00391
F19 0.00075 -0.00035 0.00032
F20 0.00006 -0.00005 -0.00001
F21 -0.00052 0.00104 -0.00051
F22 -0.00007 -0.01738 0.00169
F23 -0.00025 -0.00076 -0.00016
F24 0.00031 -0.00027 -0.00060
Cr1 0.00148 -0.00016 -0.00065
Cr2 -0.00127 -0.00022 0.00035
Cr3 0.01453 0.26850 -0.00129
Cr4 -0.00092 0.00025 -0.00005
Pt1 -0.00058 0.00006 0.00032
Pt2 0.00080 -0.00124 -0.00403
Pt3 -0.00066 0.00018 0.00010
Pt4 0.00281 0.00215 0.00246

Cr3 moved by -0.00098 0.00000 0.01497; energy -83278.496913
Be1 0.03915 0.02015 0.02205
Be2 -0.02397 -0.00916 0.02138
F1 0.00630 -0.00054 -0.00970
F2 -0.00360 -0.00159 0.00432
F3 -0.00325 0.00208 0.00329
F4 -0.01120 -0.00594 -0.00177
F5 0.00183 0.00056 -0.01229
F6 0.00184 0.00022 -0.01016
F7 -0.00225 0.00073 -0.00363
F8 0.00030 0.00013 0.00323
F9 0.03769 -0.00900 0.11895
F10 0.00378 -0.00411 -0.01614
F11 -0.01143 0.00162 -0.01064
F12 -0.01582 -0.00452 0.01108
F13 -0.05342 -0.00520 0.04215
F14 0.00206 0.00107 -0.00320
F15 0.00489 -0.00334 -0.00523
F16 0.00500 0.00225 0.00091
F17 -0.00143 -0.00274 0.03277
F18 0.02444 -0.01155 0.11313
F19 0.00148 -0.00070 0.00264
F20 -0.00035 -0.00002 -0.00230
F21 -0.00107 0.00241 -0.01760
F22 -0.05658 0.00190 0.05275
F23 0.00958 0.00348 0.00402
F24 0.00710 -0.00229 -0.00905
Cr1 -0.00687 0.00006 0.05135
Cr2 0.00448 -0.00035 -0.01864
Cr3 0.02856 0.00218 -0.40339
Cr4 0.00004 0.00007 0.01614
Pt1 0.00639 0.00190 -0.00344
Pt2 0.03432 0.01556 0.01146
Pt3 -0.00470 -0.00097 0.00254
Pt4 -0.02330 0.00562 0.01305

Cr3 moved by 0.00098 0.00000 -0.01497; energy -83278.496911
Be1 -0.03890 -0.02106 -0.02193
Be2 0.02426 0.00985 -0.02116
F1 -0.00686 0.00052 0.00995
F2 0.00421 0.00156 -0.00458
F3 0.00325 -0.00220 -0.00352
F4 0.01117 0.00580 0.00201
F5 -0.00223 -0.00099 0.01225
F6 -0.00172 0.00013 0.01010
F7 0.00290 -0.00105 0.00367
F8 -0.00040 0.00022 -0.00316
F9 -0.03184 0.00929 -0.10878
F10 -0.00357 0.00482 0.01628
F11 0.01158 -0.00169 0.01037
F12 0.01551 0.00516 -0.01114
F13 0.04984 0.00547 -0.04132
F14 -0.00156 -0.00088 0.00323
F15 -0.00515 0.00338 0.00495
F16 -0.00475 -0.00224 -0.00056
F17 0.00162 0.00259 -0.03267
F18 -0.03087 0.01110 -0.12353
F19 -0.00088 0.00023 -0.00259
F20 0.00026 -0.00008 0.00226
F21 0.00095 -0.00238 0.01826
F22 0.06065 -0.00239 -0.05437
F23 -0.00955 -0.00344 -0.00469
F24 -0.00730 0.00157 0.00905
Cr1 0.00725 -0.00017 -0.05205
Cr2 -0.00495 0.00026 0.01925
Cr3 -0.02958 -0.00207 0.40428
Cr4 -0.00029 0.00034 -0.01585
Pt1 -0.00661 -0.00171 0.00403
Pt2 -0.03421 -0.01536 -0.01219
Pt3 0.00495 0.00111 -0.00228
Pt4 0.02283 -0.00572 -0.01358

Cr3 moved by 0.01482 -0.00229 0.00003; energy -83278.496841
Be1 0.01320 0.00716 0.02578
Be2 0.01621 0.02083 -0.04154
F1 0.00884 -0.00102 -0.00489
F2 -0.01217 -0.00274 0.00596
F3 -0.00747 0.00248 -0.00254
F4 -0.00709 -0.00309 0.00056
F5 0.01223 0.00058 0.01046
F6 0.00666 0.00018 -0.00041
F7 -0.00919 0.00260 -0.00479
F8 -0.00749 0.00010 -0.00132
F9 0.04981 -0.00313 0.04772
F10 0.00870 -0.00353 -0.01033
F11 -0.00713 0.00167 -0.00814
F12 -0.01355 -0.00100 -0.00259
F13 0.11427 0.01528 -0.03555
F14 -0.00940 -0.00215 0.00506
F15 -0.01231 0.00775 0.00415
F16 -0.00642 -0.00348 0.00198
F17 0.03517 -0.03344 0.00060
F18 0.04573 -0.00225 0.04743
F19 -0.01201 0.00251 -0.00906
F20 -0.00338 -0.00016 0.00010
F21 0.01415 -0.00563 0.01907
F22 0.12478 -0.01148 -0.04418
F23 -0.01351 -0.00398 -0.00137
F24 -0.00985 0.00138 0.01177
Cr1 -0.03717 0.00090 -0.00977
Cr2 0.03916 0.00094 0.00756
Cr3 -0.41507 0.02725 0.00066
Cr4 0.02224 -0.00054 0.00177
Pt1 0.01847 -0.00060 -0.00144
Pt2 0.01279 0.00586 0.01252
Pt3 0.01982 -0.00052 -0.00071
Pt4 0.02099 -0.01869 -0.02452

Cr3 moved by -0.01482 0.00229 -0.00003; energy -83278.496833
Be1 -0.01346 -0.00822 -0.02558
Be2 -0.01611 -0.02000 0.04130
F1 -0.00950 0.00105 0.00517
F2 0.01273 0.00270 -0.00619
F3 0.00748 -0.00258 0.00238
F4 0.00702 0.00294 -0.00031
F5 -0.01284 -0.00104 -0.01052
F6 -0.00655 0.00017 0.00035
F7 0.00983 -0.00292 0.00485
F8 0.00734 0.00024 0.00138
F9 -0.04915 0.00335 -0.04476
F10 -0.00841 0.00423 0.01049
F11 0.00737 -0.00173 0.00786
F12 0.01329 0.00169 0.00235
F13 -0.12607 -0.01587 0.04149
F14 0.00992 0.00234 -0.00504
F15 0.01205 -0.00770 -0.00446
F16 0.00664 0.00348 -0.00165
F17 -0.03481 0.03342 -0.00055
F18 -0.04709 0.00174 -0.04982
F19 0.01259 -0.00297 0.00909
F20 0.00331 0.00005 -0.00013
F21 -0.01408 0.00562 -0.01834
F22 -0.11447 0.01136 0.03764
F23 0.01349 0.00402 0.00076
F24 0.00969 -0.00210 -0.01170
Cr1 0.03762 -0.00101 0.00911
Cr2 -0.03944 -0.00103 -0.00691
Cr3 0.41617 -0.02679 -0.00068
Cr4 -0.02257 0.00096 -0.00152
Pt1 -0.01868 0.00083 0.00199
Pt2 -0.01231 -0.00567 -0.01334
Pt3 -0.01957 0.00065 0.00099
Pt4 -0.02141 0.01875 0.02430

Pt1 moved by 0.00000 0.01500 0.00000; energy -83278.497641
Be1 -0.00054 0.00132 -0.00334
Be2 -0.00057 0.00219 0.00320
F1 0.00033 -0.00192 -0.00046
F2 0.03135 0.08795 -0.06025
F3 -0.05171 0.05671 -0.03206
F4 0.04298 0.07775 -0.07027
F5 0.00044 0.00000 0.00067
F6 0.00027 0.00015 0.00017
F7 -0.06511 0.06639 -0.02037
F8 -0.00091 0.00046 -0.00038
F9 -0.00013 -0.00014 0.00048
F10 0.00042 0.00032 0.00077
F11 0.00235 -0.00111 0.00438
F12 -0.00489 -0.00060 0.00337
F13 0.00070 0.00022 0.00097
F14 -0.00213 -0.00064 0.00425
F15 -0.00056 0.00020 0.00200
F16 0.00024 -0.00022 0.00235
F17 0.00002 -0.00005 -0.00024
F18 -0.00292 -0.00236 -0.00188
F19 0.00129 -0.00077 0.00399
F20 0.00059 0.00012 0.00085
F21 0.00026 -0.00015 0.00007
F22 0.00012 -0.00033 -0.00087
F23 -0.00228 -0.00093 -0.00412
F24 0.00332 -0.00127 -0.00079
Cr1 -0.00054 -0.00013 -0.00138
Cr2 0.01920 -0.00080 -0.00392
Cr3 -0.00058 0.00024 0.00160
Cr4 -0.00623 0.00175 -0.01569
Pt1 0.03149 -0.30758 0.18609
Pt2 0.00357 0.02123 0.00935
Pt3 0.00065 0.00381 -0.00607
Pt4 -0.00048 -0.00184 -0.00250

Pt1 moved by 0.00000 -0.01500 0.00000; energy -83278.497636
Be1 0.00056 -0.00228 0.00334
Be2 0.00056 -0.00143 -0.00320
F1 -0.00093 0.00190 0.00068
F2 -0.03435 -0.09041 0.06469
F3 0.05474 -0.05765 0.03319
F4 -0.03948 -0.07582 0.06643
F5 -0.00105 -0.00047 -0.00072
F6 -0.00016 0.00019 -0.00023
F7 0.06215 -0.06600 0.01865
F8 0.00081 -0.00012 0.00044
F9 -0.00006 0.00008 -0.00021
F10 -0.00017 0.00035 -0.00062
F11 -0.00218 0.00104 -0.00470
F12 0.00463 0.00128 -0.00349
F13 -0.00124 0.00002 -0.00094
F14 0.00270 0.00083 -0.00422
F15 0.00033 -0.00023 -0.00236
F16 -0.00002 0.00021 -0.00204
F17 0.00006 -0.00006 0.00028
F18 0.00233 0.00205 0.00187
F19 -0.00066 0.00029 -0.00391
F20 -0.00063 -0.00022 -0.00087
F21 -0.00027 0.00017 0.00056
F22 0.00003 -0.00039 0.00082
F23 0.00230 0.00096 0.00348
F24 -0.00349 0.00054 0.00083
Cr1 0.00098 0.00003 0.00074
Cr2 -0.01967 0.00059 0.00455
Cr3 0.00087 0.00017 -0.00192
Cr4 0.00582 -0.00120 0.01609
Pt1 -0.03118 0.30821 -0.18582
Pt2 -0.00318 -0.02095 -0.00995
Pt3 -0.00044 -0.00367 0.00635
Pt4 0.00031 0.00198 0.00222

Pt1 moved by -0.00098 0.00000 0.01497; energy -83278.497434
Be1 -0.00207 -0.00208 0.00387
Be2 -0.00180 -0.00144 -0.00354
F1 0.00146 0.00097 0.00162
F2 -0.05030 -0.07272 0.09811
F3 0.03992 -0.02109 0.06873
F4 -0.05222 -0.06106 0.12016
F5 -0.00157 -0.00078 -0.00107
F6 0.00037 0.00018 -0.00049
F7 0.02581 -0.01867 0.04923
F8 0.00405 -0.00003 -0.00126
F9 0.00138 0.00038 0.00085
F10 0.00112 0.00011 -0.00139
F11 -0.00069 0.00067 -0.00226
F12 0.00553 0.00129 -0.00453
F13 -0.00072 0.00024 0.00064
F14 0.00126 0.00128 -0.00487
F15 -0.00079 0.00035 -0.00218
F16 -0.00120 -0.00017 -0.00260
F17 0.00064 -0.00004 0.00061
F18 0.00541 0.00202 0.00563
F19 -0.00230 0.00090 -0.00512
F20 -0.00108 -0.00026 -0.00140
F21 0.00086 -0.00007 0.00095
F22 0.00176 -0.00016 0.00043
F23 0.00358 0.00159 0.00487
F24 -0.00227 0.00019 0.00084
Cr1 -0.00196 0.00003 0.00229
Cr2 -0.02669 0.00117 0.01326
Cr3 -0.00282 0.00014 -0.00451
Cr4 0.01247 -0.00347 0.01063
Pt1 0.06055 0.18370 -0.33213
Pt2 -0.02050 -0.00941 -0.02505
Pt3 0.00000 -0.00617 0.00834
Pt4 0.00282 0.00240 0.00136

Pt1 moved by 0.00098 0.00000 -0.01497; energy -83278.497423
Be1 0.00209 0.00113 -0.00388
Be2 0.00181 0.00221 0.00354
F1 -0.00207 -0.00096 -0.00136
F2 0.04615 0.06725 -0.09422
F3 -0.03843 0.02013 -0.06893
F4 0.05724 0.06646 -0.12431
F5 0.00097 0.00030 0.00103
F6 -0.00026 0.00017 0.00043
F7 -0.02616 0.01915 -0.04946
F8 -0.00416 0.00036 0.00132
F9 -0.00158 -0.00045 -0.00058
F10 -0.00089 0.00057 0.00154
F11 0.00089 -0.00075 0.00197
F12 -0.00583 -0.00062 0.00443
F13 0.00018 -0.00001 -0.00061
F14 -0.00070 -0.00102 0.00481
F15 0.00057 -0.00038 0.00183
F16 0.00144 0.00012 0.00297
F17 -0.00056 -0.00007 -0.00058
F18 -0.00602 -0.00231 -0.00567
F19 0.00293 -0.00137 0.00521
F20 0.00099 0.00015 0.00134
F21 -0.00088 0.00009 -0.00032
F22 -0.00161 -0.00055 -0.00047
F23 -0.00357 -0.00157 -0.00552
F24 0.00209 -0.00091 -0.00082
Cr1 0.00243 -0.00013 -0.00294
Cr2 0.02628 -0.00135 -0.01256
Cr3 0.00311 0.00027 0.00421
Cr4 -0.01307 0.00399 -0.01020
Pt1 -0.06141 -0.18337 0.33302
Pt2 0.02084 0.00941 0.02448
Pt3 0.00019 0.00630 -0.00806
Pt4 -0.00298 -0.00225 -0.00164

Pt1 moved by 0.01482 -0.00229 0.00003; energy -83278.495947
Be1 0.01150 -0.00117 0.00003
Be2 0.01700 0.00044 -0.00076
F1 -0.01222 0.00436 0.00813
F2 0.07723 0.03172 -0.04038
F3 0.16354 -0.06736 0.06537
F4 0.08477 0.03443 -0.04678
F5 -0.00150 -0.00003 -0.00023
F6 -0.00317 0.00027 0.00050
F7 0.15621 -0.07641 0.02641
F8 -0.00366 0.00062 0.00427
F9 -0.00630 -0.00141 -0.00390
F10 -0.00756 0.00148 0.00299
F11 -0.00670 0.00158 -0.00719
F12 -0.00528 -0.00060 0.00236
F13 -0.00337 -0.00067 -0.00254
F14 0.01092 0.00223 -0.00684
F15 0.00480 -0.00221 0.00172
F16 0.00611 0.00257 -0.00235
F17 -0.00315 -0.00006 -0.00112
F18 -0.00926 -0.00297 -0.00431
F19 0.00611 -0.00223 0.00643
F20 -0.00119 -0.00014 -0.00482
F21 -0.00761 0.00166 -0.00299
F22 -0.00896 -0.00194 0.00358
F23 -0.00816 -0.00175 0.00044
F24 -0.00818 0.00087 0.00089
Cr1 0.02006 -0.00030 -0.00362
Cr2 0.01743 0.00309 -0.01990
Cr3 0.01889 0.00067 0.00722
Cr4 0.01307 0.00067 0.03734
Pt1 -0.52770 0.07819 -0.00279
Pt2 0.03593 -0.00636 -0.01994
Pt3 -0.01627 -0.00007 -0.00006
Pt4 -0.00334 0.00080 0.00282

Pt1 moved by -0.01482 0.00229 -0.00003; energy -83278.495953
Be1 -0.01148 0.00021 -0.00003
Be2 -0.01705 0.00032 0.00072
F1 0.01165 -0.00440 -0.00800
F2 -0.07845 -0.03390 0.04265
F3 -0.15095 0.06042 -0.06003
F4 -0.08266 -0.03203 0.04415
F5 0.00088 -0.00045 0.00017
F6 0.00328 0.00008 -0.00056
F7 -0.16820 0.08356 -0.03186
F8 0.00354 -0.00030 -0.00424
F9 0.00610 0.00134 0.00417
F10 0.00781 -0.00080 -0.00285
F11 0.00686 -0.00164 0.00685
F12 0.00496 0.00129 -0.00247
F13 0.00281 0.00090 0.00256
F14 -0.01034 -0.00205 0.00688
F15 -0.00503 0.00218 -0.00209
F16 -0.00588 -0.00257 0.00263
F17 0.00322 -0.00005 0.00115
F18 0.00870 0.00262 0.00438
F19 -0.00549 0.00176 -0.00635
F20 0.00110 0.00004 0.00479
F21 0.00761 -0.00164 0.00363
F22 0.00913 0.00122 -0.00363
F23 0.00824 0.00181 -0.00112
F24 0.00798 -0.00158 -0.00083
Cr1 -0.01962 0.00019 0.00299
Cr2 -0.01780 -0.00346 0.02083
Cr3 -0.01859 -0.00027 -0.00755
Cr4 -0.01358 -0.00023 -0.03707
Pt1 0.52688 -0.07895 0.00354
Pt2 -0.03530 0.00680 0.01930
Pt3 0.01647 0.00020 0.00034
Pt4 0.00318 -0.00065 -0.00308

Pt3 moved by 0.00000 0.01500 0.00000; energy -83278.497641
Be1 -0.00047 -0.00226 0.00317
Be2 -0.00045 -0.00139 -0.00332
F1 0.00061 0.00003 0.00105
F2 -0.00198 -0.00072 0.00398
F3 -0.00046 0.00020 0.00205
F4 0.00017 -0.00028 0.00233
F5 -0.00314 -0.00238 -0.00195
F6 0.00003 0.00018 -0.00030
F7 0.00134 -0.00080 0.00403
F8 0.00058 0.00030 0.00076
F9 0.00011 0.00009 -0.00013
F10 0.00009 0.00033 -0.00073
F11 -0.00221 0.00110 -0.00395
F12 0.00319 0.00110 -0.00083
F13 0.00035 -0.00178 -0.00049
F14 0.03334 0.09046 -0.06201
F15 -0.05038 0.05588 -0.03100
F16 0.04213 0.07911 -0.07043
F17 0.00023 -0.00008 0.00022
F18 0.00041 0.00011 0.00067
F19 -0.06638 0.06565 -0.02090
F20 -0.00090 0.00015 -0.00039
F21 -0.00009 0.00017 0.00063
F22 0.00031 -0.00034 0.00068
F23 0.00218 0.00073 0.00413
F24 -0.00480 0.00095 0.00345
Cr1 -0.00034 -0.00001 0.00151
Cr2 -0.00592 0.00015 -0.01486
Cr3 -0.00046 0.00009 -0.00123
Cr4 0.01914 -0.00212 -0.00428
Pt1 0.00034 0.00384 -0.00592
Pt2 -0.00030 -0.00182 -0.00265
Pt3 0.03035 -0.30758 0.18741
Pt4 0.00337 0.02093 0.00927

Pt3 moved by 0.00000 -0.01500 0.00000; energy -83278.497636
Be1 0.00048 0.00131 -0.00318
Be2 0.00046 0.00217 0.00332
F1 -0.00124 -0.00001 -0.00074
F2 0.00263 0.00070 -0.00423
F3 0.00043 -0.00032 -0.00229
F4 -0.00016 0.00018 -0.00214
F5 0.00259 0.00191 0.00195
F6 0.00008 0.00016 0.00024
F7 -0.00066 0.00048 -0.00395
F8 -0.00065 0.00005 -0.00069
F9 -0.00031 -0.00016 0.00039
F10 0.00016 0.00035 0.00087
F11 0.00239 -0.00116 0.00367
F12 -0.00345 -0.00044 0.00071
F13 -0.00088 0.00198 0.00044
F14 -0.03647 -0.09260 0.06675
F15 0.05310 -0.05673 0.03194
F16 -0.03839 -0.07693 0.06657
F17 -0.00016 -0.00003 -0.00019
F18 -0.00106 -0.00043 -0.00073
F19 0.06359 -0.06571 0.01928
F20 0.00081 -0.00027 0.00035
F21 0.00008 -0.00015 0.00001
F22 -0.00016 -0.00038 -0.00073
F23 -0.00218 -0.00073 -0.00481
F24 0.00463 -0.00166 -0.00339
Cr1 0.00080 -0.00009 -0.00218
Cr2 0.00539 -0.00009 0.01563
Cr3 0.00075 0.00032 0.00094
Cr4 -0.01947 0.00241 0.00455
Pt1 -0.00057 -0.00364 0.00651
Pt2 0.00056 0.00201 0.00206
Pt3 -0.02974 0.30819 -0.18740
Pt4 -0.00339 -0.02069 -0.00955

Pt3 moved by -0.00098 0.00000 0.01497; energy -83278.497406
Be1 -0.00189 0.00137 -0.00353
Be2 -0.00205 0.00198 0.00385
F1 -0.00077 0.00015 0.00078
F2 0.00126 0.00100 -0.00485
F3 -0.00066 0.00030 -0.00211
F4 -0.00130 -0.00016 -0.00277
F5 0.00553 0.00168 0.00561
F6 0.00063 0.00019 0.00056
F7 -0.00223 0.00110 -0.00515
F8 -0.00109 0.00015 -0.00130
F9 0.00077 0.00006 0.00077
F10 0.00180 0.00014 0.00051
F11 0.00379 -0.00120 0.00495
F12 -0.00227 -0.00041 0.00075
F13 0.00146 0.00118 0.00151
F14 -0.05246 -0.07475 0.10037
F15 0.04064 -0.02056 0.06872
F16 -0.05073 -0.06179 0.12007
F17 0.00034 -0.00005 -0.00044
F18 -0.00156 -0.00074 -0.00107
F19 0.02803 -0.01916 0.05021
F20 0.00406 0.00005 -0.00135
F21 0.00145 -0.00047 0.00102
F22 0.00106 -0.00013 -0.00146
F23 -0.00081 -0.00006 -0.00250
F24 0.00544 -0.00191 -0.00439
Cr1 -0.00272 0.00017 -0.00467
Cr2 0.01271 -0.00316 0.01088
Cr3 -0.00202 0.00019 0.00244
Cr4 -0.02659 0.00253 0.01326
Pt1 -0.00022 -0.00614 0.00849
Pt2 0.00296 0.00243 0.00119
Pt3 0.05847 0.18522 -0.33589
Pt4 -0.02104 -0.00920 -0.02448

Pt3 moved by 0.00098 0.00000 -0.01497; energy -83278.497401
Be1 0.00191 -0.00233 0.00353
Be2 0.00206 -0.00122 -0.00387
F1 0.00014 -0.00013 -0.00048
F2 -0.00062 -0.00096 0.00449
F3 0.00064 -0.00043 0.00188
F4 0.00133 0.00002 0.00302
F5 -0.00609 -0.00212 -0.00564
F6 -0.00053 0.00016 -0.00062
F7 0.00291 -0.00141 0.00523
F8 0.00097 0.00019 0.00134
F9 -0.00097 -0.00013 -0.00051
F10 -0.00156 0.00054 -0.00037
F11 -0.00361 0.00114 -0.00523
F12 0.00201 0.00108 -0.00090
F13 -0.00198 -0.00094 -0.00152
F14 0.04810 0.06944 -0.09613
F15 -0.03934 0.01970 -0.06905
F16 0.05585 0.06737 -0.12412
F17 -0.00026 -0.00006 0.00047
F18 0.00091 0.00042 0.00102
F19 -0.02848 0.01945 -0.05041
F20 -0.00415 -0.00017 0.00131
F21 -0.00147 0.00049 -0.00038
F22 -0.00092 -0.00059 0.00142
F23 0.00084 0.00008 0.00185
F24 -0.00566 0.00121 0.00446
Cr1 0.00317 -0.00027 0.00401
Cr2 -0.01344 0.00316 -0.01008
Cr3 0.00232 0.00021 -0.00273
Cr4 0.02631 -0.00222 -0.01294
Pt1 -0.00003 0.00633 -0.00791
Pt2 -0.00270 -0.00223 -0.00179
Pt3 -0.05862 -0.18492 0.33641
Pt4 0.02095 0.00913 0.02422

Pt3 moved by 0.01482 -0.00229 0.00003; energy -83278.495893
Be1 0.01723 -0.00059 -0.00074
Be2 0.01152 0.00104 0.00001
F1 -0.00346 -0.00064 -0.00244
F2 0.01101 0.00234 -0.00701
F3 0.00490 -0.00226 0.00169
F4 0.00606 0.00256 -0.00243
F5 -0.00927 -0.00272 -0.00425
F6 -0.00314 0.00014 -0.00116
F7 0.00608 -0.00242 0.00651
F8 -0.00126 0.00050 -0.00485
F9 -0.00776 -0.00170 -0.00321
F10 -0.00893 0.00193 0.00370
F11 -0.00830 0.00094 0.00080
F12 -0.00825 -0.00100 0.00077
F13 -0.01224 0.00422 0.00802
F14 0.07811 0.03225 -0.04089
F15 0.16517 -0.06651 0.06573
F16 0.08369 0.03387 -0.04538
F17 -0.00321 0.00009 0.00055
F18 -0.00156 -0.00002 -0.00024
F19 0.16257 -0.07754 0.02887
F20 -0.00354 0.00015 0.00411
F21 -0.00621 0.00140 -0.00372
F22 -0.00762 -0.00156 0.00290
F23 -0.00678 -0.00204 -0.00733
F24 -0.00534 0.00016 0.00246
Cr1 0.01904 -0.00073 0.00703
Cr2 0.01304 0.00226 0.03779
Cr3 0.02005 0.00100 -0.00345
Cr4 0.01766 0.00342 -0.02050
Pt1 -0.01648 0.00005 0.00010
Pt2 -0.00312 0.00079 0.00274
Pt3 -0.53530 0.07696 -0.00613
Pt4 0.03563 -0.00633 -0.02008

Pt3 moved by -0.01482 0.00229 -0.00003; energy -83278.495889
Be1 -0.01726 -0.00035 0.00070
Be2 -0.01151 -0.00026 -0.00002
F1 0.00281 0.00065 0.00273
F2 -0.01035 -0.00237 0.00677
F3 -0.00492 0.00214 -0.00194
F4 -0.00604 -0.00265 0.00261
F5 0.00876 0.00220 0.00432
F6 0.00324 0.00021 0.00110
F7 -0.00541 0.00209 -0.00643
F8 0.00115 -0.00016 0.00492
F9 0.00758 0.00163 0.00349
F10 0.00919 -0.00126 -0.00357
F11 0.00857 -0.00098 -0.00111
F12 0.00796 0.00166 -0.00087
F13 0.01175 -0.00403 -0.00817
F14 -0.07950 -0.03424 0.04350
F15 -0.15266 0.05974 -0.06045
F16 -0.08153 -0.03143 0.04297
F17 0.00329 -0.00020 -0.00052
F18 0.00089 -0.00030 0.00017
F19 -0.17530 0.08443 -0.03459
F20 0.00344 -0.00028 -0.00418
F21 0.00619 -0.00138 0.00436
F22 0.00778 0.00085 -0.00295
F23 0.00676 0.00205 0.00663
F24 0.00511 -0.00085 -0.00241
Cr1 -0.01858 0.00063 -0.00771
Cr2 -0.01367 -0.00233 -0.03714
Cr3 -0.01978 -0.00059 0.00317
Cr4 -0.01790 -0.00330 0.02107
Pt1 0.01624 0.00014 0.00050
Pt2 0.00339 -0.00058 -0.00331
Pt3 0.53569 -0.07764 0.00659
Pt4 -0.03541 0.00674 0.01975
```

The force constants are Φ(iα, jβ) = −ΔF(jβ)/Δu(iα), with the forces at rest taken off. In the first cell the force on Be1 changes by -0.27833 eV/Å along its shift, so its spring that way is 0.27833/0.015 = 18.555 eV/Å² from this one sense. The two senses are averaged, and symmetry supplies the other atoms.

An exact Φ is symmetric, and each row sums to zero over the atoms, since moving the whole crystal costs nothing. The raw one is asymmetric by 0.0012 eV/Å² in root mean square and 0.021 at most, and its sums miss zero by up to 0.0005. Both faults were taken out. That repair, weighted by the masses and applied to a mode's eigenvector, measures the mode's noise, which is taken as no less than the root-mean-square asymmetry divided by the mode's mean mass, weighted by the squared displacements. For the lowest mode its size is 6.75e-05 eV/Å²/amu, which is worth 521.47 × √6.75e-05 = 4.3 cm⁻¹. A mode whose frequency is under its own noise can't be told from zero.

Each site's own block of Φ gives the springs that hold it when all other atoms stand still, and the frequencies at which it would rattle alone:

| Site | Atoms | Principal springs (eV/Å²) | Lone frequencies (cm⁻¹) |
| --- | --- | --- | --- |
| Be1 | 1 | 14.23 18.48 18.82 | 655 747 754 |
| Be2 | 1 | 14.30 18.50 18.82 | 657 747 753 |
| F1 | 2 | 3.24 7.06 22.57 | 215 318 568 |
| F3 | 2 | 2.62 12.45 21.09 | 194 422 549 |
| F5 | 2 | 3.06 8.71 22.10 | 209 353 562 |
| F6 | 2 | 2.80 3.02 16.33 | 200 208 483 |
| F7 | 2 | 2.89 8.75 21.76 | 203 354 558 |
| F9 | 2 | 3.80 7.99 20.87 | 233 338 547 |
| F10 | 2 | 4.00 7.93 21.27 | 239 337 552 |
| F13 | 2 | 3.08 7.35 22.73 | 210 324 570 |
| F15 | 2 | 2.63 12.51 21.00 | 194 423 548 |
| F17 | 2 | 2.80 3.04 16.33 | 200 208 484 |
| F21 | 2 | 3.83 8.02 21.00 | 234 339 548 |
| F22 | 2 | 4.02 7.90 21.24 | 240 336 551 |
| Cr1 | 2 | 17.90 27.14 28.28 | 306 377 385 |
| Cr3 | 2 | 17.83 26.96 28.28 | 305 376 385 |
| Pt1 | 2 | 8.61 33.73 35.54 | 110 217 223 |
| Pt3 | 2 | 8.68 33.95 36.08 | 110 218 224 |

### The modes

Dividing Φ by the square roots of the two masses gives the dynamical matrix, whose eigenvalues are the squared frequencies. Three are the crystal's rigid translations, which leaves 99 optical modes. The matrix was first split by the point group's representations, so that each mode has a label however close two frequencies lie. By symmetry the optical modes are 49A + 50B, allowed in both Raman and infrared spectra.

For the highest mode the eigenvalue is 2.7453 eV/Å²/amu, and 521.47 × √2.7453 = 864.0 cm⁻¹. These are transverse frequencies, without the field of a long polar wave. The number of atoms that take part is the inverse of the sum of the squares of their shares of the kinetic energy.

| Mode | cm⁻¹ | THz | Symmetry | Allowed in | Atoms taking part | Kinetic energy and motion |
| --- | --- | --- | --- | --- | --- | --- |
| 1 | 25.4 | 0.76 | A | Raman and infrared | 7.1 | Pt 71%, F 27% |
| 2 | 59.5 | 1.78 | B | Raman and infrared | 17.7 | F 41%, Pt 37%, Cr 22% |
| 3 | 64.3 | 1.93 | A | Raman and infrared | 24.7 | F 53%, Pt 24%, Cr 21% |
| 4 | 68.1 | 2.04 | B | Raman and infrared | 6.6 | Pt 77%, F 19% |
| 5 | 75.5 | 2.26 | A | Raman and infrared | 10.9 | Pt 58%, F 29% |
| 6 | 76.6 | 2.30 | B | Raman and infrared | 6.7 | Pt 76%, F 18% |
| 7 | 94.9 | 2.85 | A | Raman and infrared | 7.8 | Pt 70%, F 25% |
| 8 | 97.6 | 2.93 | B | Raman and infrared | 6.7 | Pt 75%, F 25% |
| 9 | 105.1 | 3.15 | B | Raman and infrared | 14.4 | Pt 45%, F 39% |
| 10 | 113.7 | 3.41 | A | Raman and infrared | 22.0 | F 69%, Pt 23% |
| 11 | 114.8 | 3.44 | B | Raman and infrared | 14.2 | F 48%, Cr 47% |
| 12 | 118.7 | 3.56 | A | Raman and infrared | 13.7 | Pt 38%, F 36%, Cr 26% |
| 13 | 125.7 | 3.77 | B | Raman and infrared | 23.4 | F 54%, Pt 28%, Cr 16% |
| 14 | 126.5 | 3.79 | A | Raman and infrared | 9.7 | Pt 48%, F 38% |
| 15 | 131.0 | 3.93 | B | Raman and infrared | 22.3 | F 60%, Cr 24% |
| 16 | 133.4 | 4.00 | A | Raman and infrared | 17.2 | F 51%, Cr 36% |
| 17 | 139.9 | 4.19 | A | Raman and infrared | 25.5 | F 82% |
| 18 | 141.3 | 4.24 | B | Raman and infrared | 17.8 | F 54%, Cr 32% |
| 19 | 148.2 | 4.44 | B | Raman and infrared | 17.8 | F 58%, Cr 28% |
| 20 | 148.3 | 4.45 | A | Raman and infrared | 25.2 | F 69%, Pt 19% |
| 21 | 155.5 | 4.66 | A | Raman and infrared | 19.8 | F 80%; shifts BeF₄ groups |
| 22 | 157.9 | 4.73 | B | Raman and infrared | 16.6 | F 95% |
| 23 | 159.9 | 4.79 | A | Raman and infrared | 12.4 | F 68%, Cr 20% |
| 24 | 174.0 | 5.22 | B | Raman and infrared | 19.5 | F 81% |
| 25 | 174.5 | 5.23 | A | Raman and infrared | 14.9 | F 69%, Pt 18% |
| 26 | 178.8 | 5.36 | A | Raman and infrared | 9.4 | F 68%, Pt 21% |
| 27 | 186.1 | 5.58 | B | Raman and infrared | 13.2 | F 96% |
| 28 | 188.4 | 5.65 | A | Raman and infrared | 19.4 | F 85% |
| 29 | 192.7 | 5.78 | B | Raman and infrared | 17.5 | F 95% |
| 30 | 201.1 | 6.03 | B | Raman and infrared | 15.1 | F 90% |
| 31 | 201.9 | 6.05 | B | Raman and infrared | 15.6 | F 93% |
| 32 | 204.2 | 6.12 | A | Raman and infrared | 17.4 | F 83% |
| 33 | 207.6 | 6.22 | A | Raman and infrared | 11.4 | F 95% |
| 34 | 209.0 | 6.27 | A | Raman and infrared | 10.1 | F 83% |
| 35 | 210.7 | 6.32 | B | Raman and infrared | 16.5 | F 88% |
| 36 | 216.5 | 6.49 | A | Raman and infrared | 22.9 | F 70%, Cr 23% |
| 37 | 220.7 | 6.62 | B | Raman and infrared | 19.2 | F 88% |
| 38 | 225.7 | 6.77 | A | Raman and infrared | 10.6 | F 92% |
| 39 | 227.2 | 6.81 | B | Raman and infrared | 19.7 | F 90% |
| 40 | 232.4 | 6.97 | B | Raman and infrared | 19.5 | F 83% |
| 41 | 237.7 | 7.13 | B | Raman and infrared | 19.3 | F 85% |
| 42 | 239.5 | 7.18 | A | Raman and infrared | 9.9 | F 86% |
| 43 | 244.5 | 7.33 | B | Raman and infrared | 18.5 | F 84% |
| 44 | 245.9 | 7.37 | B | Raman and infrared | 19.5 | F 86% |
| 45 | 246.3 | 7.39 | A | Raman and infrared | 14.2 | F 86% |
| 46 | 256.9 | 7.70 | A | Raman and infrared | 17.7 | F 71%, Cr 25% |
| 47 | 264.6 | 7.93 | B | Raman and infrared | 22.6 | F 77%, Cr 19% |
| 48 | 266.4 | 7.99 | A | Raman and infrared | 19.5 | F 65%, Cr 32% |
| 49 | 273.8 | 8.21 | A | Raman and infrared | 15.4 | F 78%, Cr 18% |
| 50 | 288.6 | 8.65 | A | Raman and infrared | 15.1 | F 88%; bends BeF₄ groups |
| 51 | 300.2 | 9.00 | B | Raman and infrared | 8.6 | F 90% |
| 52 | 309.9 | 9.29 | B | Raman and infrared | 10.1 | F 93% |
| 53 | 314.7 | 9.44 | A | Raman and infrared | 13.5 | F 94%; bends BeF₄ groups |
| 54 | 315.6 | 9.46 | B | Raman and infrared | 10.9 | F 84% |
| 55 | 319.2 | 9.57 | B | Raman and infrared | 12.3 | F 88% |
| 56 | 345.5 | 10.36 | A | Raman and infrared | 9.0 | F 93% |
| 57 | 358.0 | 10.73 | A | Raman and infrared | 9.3 | F 94% |
| 58 | 358.1 | 10.73 | B | Raman and infrared | 11.9 | F 80% |
| 59 | 371.0 | 11.12 | B | Raman and infrared | 15.1 | F 74%, Cr 21% |
| 60 | 376.1 | 11.27 | A | Raman and infrared | 17.0 | F 75%, Cr 17% |
| 61 | 388.0 | 11.63 | B | Raman and infrared | 9.1 | F 85% |
| 62 | 388.8 | 11.66 | A | Raman and infrared | 14.1 | F 83% |
| 63 | 398.1 | 11.93 | B | Raman and infrared | 10.6 | F 81% |
| 64 | 422.1 | 12.66 | A | Raman and infrared | 19.1 | F 65%, Cr 31% |
| 65 | 433.9 | 13.01 | A | Raman and infrared | 5.8 | F 94% |
| 66 | 440.5 | 13.20 | B | Raman and infrared | 6.1 | F 87%; stretches Pt–F |
| 67 | 442.3 | 13.26 | A | Raman and infrared | 18.7 | F 63%, Cr 29% |
| 68 | 448.3 | 13.44 | A | Raman and infrared | 4.6 | F 95%; stretches Pt–F |
| 69 | 467.7 | 14.02 | B | Raman and infrared | 6.7 | F 88%; stretches Pt–F |
| 70 | 496.1 | 14.87 | B | Raman and infrared | 12.2 | F 72%, Cr 21%; stretches Cr–F |
| 71 | 514.0 | 15.41 | A | Raman and infrared | 15.6 | F 79%; bends BeF₄ groups |
| 72 | 514.6 | 15.43 | B | Raman and infrared | 13.2 | F 68%, Cr 24%; stretches Cr–F |
| 73 | 518.1 | 15.53 | B | Raman and infrared | 16.7 | F 74%, Cr 23%; stretches Cr–F |
| 74 | 528.6 | 15.85 | B | Raman and infrared | 14.6 | F 66%, Cr 29%; stretches Cr–F |
| 75 | 529.8 | 15.88 | A | Raman and infrared | 18.9 | F 75%, Cr 19%; stretches Cr–F |
| 76 | 539.7 | 16.18 | A | Raman and infrared | 16.1 | F 85%; stretches Pt–F and Cr–F |
| 77 | 543.2 | 16.28 | B | Raman and infrared | 12.2 | F 78%, Cr 19%; stretches Cr–F |
| 78 | 544.4 | 16.32 | B | Raman and infrared | 7.1 | F 77%, Cr 23%; stretches Cr–F |
| 79 | 545.2 | 16.34 | A | Raman and infrared | 7.4 | F 79%, Cr 20%; stretches Cr–F |
| 80 | 546.1 | 16.37 | A | Raman and infrared | 6.8 | F 82%; stretches Cr–F |
| 81 | 547.6 | 16.42 | A | Raman and infrared | 10.1 | F 83%; stretches Cr–F and Pt–F |
| 82 | 550.9 | 16.52 | B | Raman and infrared | 19.7 | F 84%; stretches Cr–F and Pt–F |
| 83 | 564.2 | 16.92 | B | Raman and infrared | 10.4 | F 86%; stretches Cr–F and Pt–F |
| 84 | 568.7 | 17.05 | B | Raman and infrared | 12.3 | F 86%; stretches Pt–F |
| 85 | 569.2 | 17.06 | A | Raman and infrared | 15.0 | F 91%; stretches Pt–F and Cr–F |
| 86 | 581.4 | 17.43 | A | Raman and infrared | 8.6 | F 91%; stretches Pt–F and Cr–F |
| 87 | 585.6 | 17.56 | B | Raman and infrared | 10.5 | F 89%; stretches Pt–F and Cr–F |
| 88 | 601.7 | 18.04 | A | Raman and infrared | 9.1 | F 94%; stretches Pt–F and Cr–F |
| 89 | 609.5 | 18.27 | B | Raman and infrared | 11.9 | F 91%; stretches Pt–F |
| 90 | 611.8 | 18.34 | B | Raman and infrared | 12.1 | F 92%; stretches Pt–F |
| 91 | 635.1 | 19.04 | A | Raman and infrared | 16.1 | F 98%; stretches Cr–F and Pt–F |
| 92 | 664.5 | 19.92 | A | Raman and infrared | 12.8 | F 81%, Cr 19%; stretches Be–F symmetrically |
| 93 | 681.1 | 20.42 | A | Raman and infrared | 19.1 | F 75%, Cr 22%; stretches Cr–F |
| 94 | 724.8 | 21.73 | A | Raman and infrared | 3.5 | Be 74%, F 25%; stretches Be–F out of phase |
| 95 | 753.7 | 22.60 | A | Raman and infrared | 4.1 | Be 68%, F 31%; stretches Be–F out of phase |
| 96 | 778.4 | 23.34 | B | Raman and infrared | 3.0 | Be 82%, F 18%; stretches Be–F out of phase |
| 97 | 787.7 | 23.62 | B | Raman and infrared | 3.0 | Be 82%, F 16%; stretches Be–F out of phase |
| 98 | 855.1 | 25.64 | B | Raman and infrared | 3.5 | Be 75%, F 25%; stretches Be–F out of phase |
| 99 | 864.0 | 25.90 | B | Raman and infrared | 3.3 | Be 78%, F 21%; stretches Be–F out of phase |

The eigenvectors of the lowest and highest modes follow, weighted by mass and of unit length, with one partner of any degenerate set:

| Atom | 25 cm⁻¹ (A) | 60 cm⁻¹ (B) | 64 cm⁻¹ (A) | 855 cm⁻¹ (B) | 864 cm⁻¹ (B) |
| --- | --- | --- | --- | --- | --- |
| Be1 | 0.000 0.009 0.000 | -0.002 0.000 0.034 | 0.000 0.094 0.000 | 0.608 0.000 0.001 | 0.040 0.000 0.623 |
| Be2 | 0.000 0.018 0.000 | -0.005 0.000 0.050 | 0.000 0.139 0.000 | 0.616 0.000 -0.023 | -0.063 0.000 -0.618 |
| F1 | -0.026 0.046 0.034 | -0.038 -0.162 0.039 | 0.022 0.037 -0.059 | 0.047 -0.013 -0.025 | -0.057 0.012 0.032 |
| F2 | 0.026 0.046 -0.034 | -0.038 0.162 0.039 | -0.022 0.037 0.059 | 0.047 0.013 -0.025 | -0.057 -0.012 0.032 |
| F3 | 0.062 0.224 -0.031 | 0.008 0.007 -0.063 | -0.072 -0.196 0.023 | 0.037 -0.019 -0.003 | -0.001 0.001 0.004 |
| F4 | -0.062 0.224 0.031 | 0.008 -0.007 -0.063 | 0.072 -0.196 -0.023 | 0.037 0.019 -0.003 | -0.001 -0.001 0.004 |
| F5 | -0.057 -0.026 0.019 | 0.001 -0.159 0.036 | -0.050 0.072 -0.032 | 0.052 0.014 0.038 | -0.035 -0.008 -0.048 |
| F6 | -0.034 0.009 -0.002 | -0.033 -0.130 0.059 | 0.018 0.128 -0.059 | 0.004 -0.001 0.002 | -0.016 0.001 -0.004 |
| F7 | -0.059 0.025 0.021 | 0.029 0.152 0.053 | 0.054 0.069 0.027 | 0.052 -0.016 0.039 | 0.032 -0.009 0.046 |
| F8 | 0.034 0.009 0.002 | -0.033 0.130 0.059 | -0.018 0.128 0.059 | 0.004 0.001 0.002 | -0.016 -0.001 -0.004 |
| F9 | 0.011 0.002 -0.003 | 0.035 -0.054 0.051 | 0.007 0.156 -0.040 | -0.142 -0.084 -0.072 | -0.070 -0.054 -0.094 |
| F10 | -0.033 0.004 -0.008 | -0.025 -0.055 0.075 | -0.001 0.169 -0.032 | -0.105 0.049 0.075 | 0.048 -0.081 -0.138 |
| F11 | -0.011 0.002 0.003 | 0.035 0.054 0.051 | -0.007 0.156 0.040 | -0.142 0.084 -0.072 | -0.070 0.054 -0.094 |
| F12 | 0.033 0.004 0.008 | -0.025 0.055 0.075 | 0.001 0.169 0.032 | -0.105 -0.049 0.075 | 0.048 0.081 -0.138 |
| F13 | 0.031 -0.047 -0.034 | 0.017 -0.162 0.026 | 0.023 0.039 -0.057 | 0.049 -0.013 -0.027 | 0.055 -0.011 -0.031 |
| F14 | -0.031 -0.047 0.034 | 0.017 0.162 0.026 | -0.023 0.039 0.057 | 0.049 0.013 -0.027 | 0.055 0.011 -0.031 |
| F15 | -0.063 -0.232 0.031 | -0.008 -0.001 -0.131 | -0.063 -0.177 0.020 | 0.037 -0.019 -0.003 | -0.001 -0.001 -0.004 |
| F16 | 0.063 -0.232 -0.031 | -0.008 0.001 -0.131 | 0.063 -0.177 -0.020 | 0.037 0.019 -0.003 | -0.001 0.001 -0.004 |
| F17 | 0.037 -0.002 -0.004 | 0.024 -0.121 0.062 | 0.020 0.124 -0.058 | 0.004 0.001 0.002 | 0.016 0.001 0.004 |
| F18 | 0.059 0.025 -0.021 | 0.029 -0.152 0.053 | -0.054 0.069 -0.027 | 0.052 0.016 0.039 | 0.032 0.009 0.046 |
| F19 | 0.057 -0.026 -0.019 | 0.001 0.159 0.036 | 0.050 0.072 0.032 | 0.052 -0.014 0.038 | -0.035 0.008 -0.048 |
| F20 | -0.037 -0.002 0.004 | 0.024 0.121 0.062 | -0.020 0.124 0.058 | 0.004 -0.001 0.002 | 0.016 -0.001 0.004 |
| F21 | -0.008 0.018 0.001 | -0.053 -0.065 0.067 | 0.002 0.175 -0.039 | -0.141 0.084 -0.069 | 0.074 -0.057 0.097 |
| F22 | 0.034 0.013 0.006 | 0.031 -0.048 0.062 | 0.000 0.173 -0.029 | -0.107 -0.054 0.082 | -0.044 -0.078 0.135 |
| F23 | 0.008 0.018 -0.001 | -0.053 0.065 0.067 | -0.002 0.175 0.039 | -0.141 -0.084 -0.069 | 0.074 0.057 0.097 |
| F24 | -0.034 0.013 -0.006 | 0.031 0.048 0.062 | 0.000 0.173 0.029 | -0.107 0.054 0.082 | -0.044 0.078 0.135 |
| Cr1 | -0.050 0.014 0.014 | -0.057 -0.216 0.091 | 0.008 0.215 -0.084 | -0.009 0.002 -0.014 | 0.059 -0.003 0.008 |
| Cr2 | 0.050 0.014 -0.014 | -0.057 0.216 0.091 | -0.008 0.215 0.084 | -0.009 -0.002 -0.014 | 0.059 0.003 0.008 |
| Cr3 | 0.055 -0.003 -0.017 | 0.046 -0.201 0.086 | 0.009 0.208 -0.081 | -0.012 -0.003 -0.014 | -0.058 -0.004 -0.008 |
| Cr4 | -0.055 -0.003 0.017 | 0.046 0.201 0.086 | -0.009 0.208 0.081 | -0.012 0.003 -0.014 | -0.058 0.004 -0.008 |
| Pt1 | -0.011 0.412 0.019 | 0.019 0.263 -0.001 | -0.001 -0.257 0.005 | -0.027 0.001 0.002 | 0.000 0.007 -0.008 |
| Pt2 | 0.011 0.412 -0.019 | 0.019 -0.263 -0.001 | 0.001 -0.257 -0.005 | -0.027 -0.001 0.002 | 0.000 -0.007 -0.008 |
| Pt3 | 0.007 -0.432 -0.017 | -0.009 0.270 -0.204 | 0.000 -0.226 0.020 | -0.027 0.000 0.003 | 0.001 -0.007 0.009 |
| Pt4 | -0.007 -0.432 0.017 | -0.009 -0.270 -0.204 | 0.000 -0.226 -0.020 | -0.027 0.000 0.003 | 0.001 0.007 0.009 |

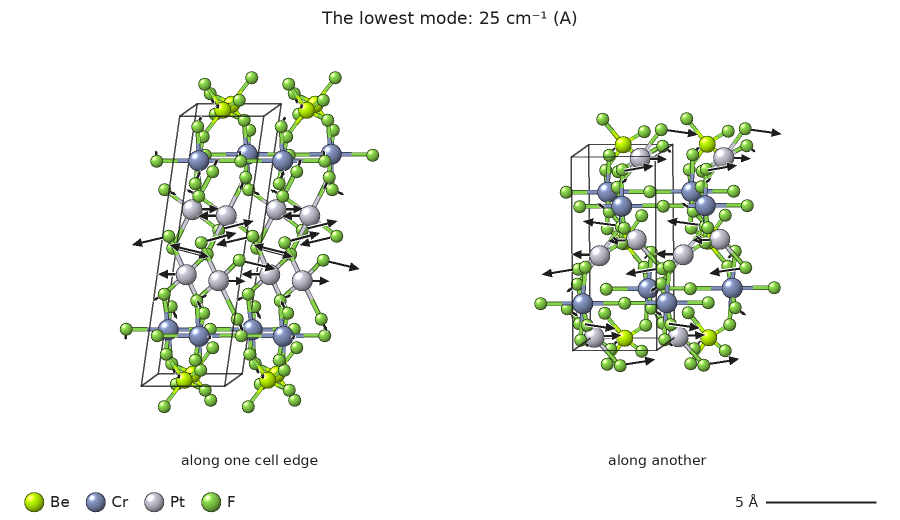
The lowest mode of polymorph S1 of BeCr2Pt2F12, at 25 cm⁻¹ (A). Its kinetic energy and motion: Pt 71%, F 27%. The arrows give the atoms' displacements, much enlarged and seen along two edges of the cell. Those under 15% of the largest are left out.

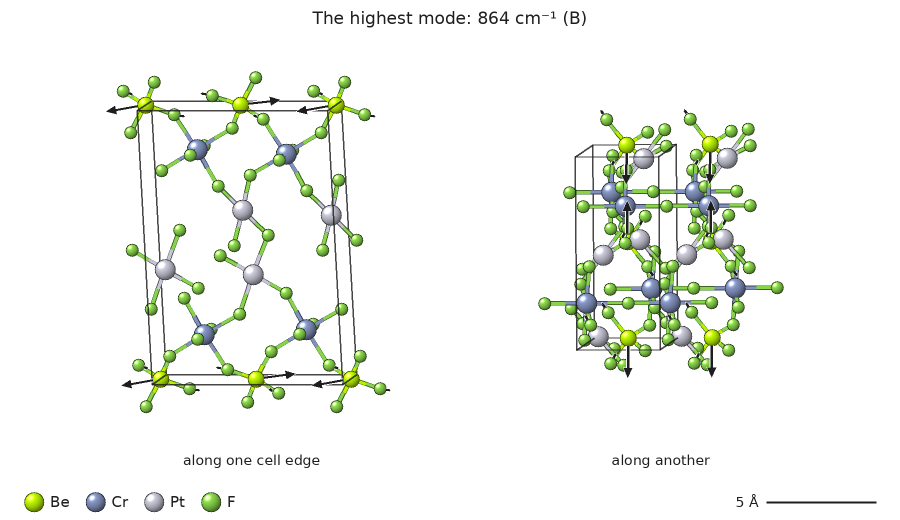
The highest mode of polymorph S1 of BeCr2Pt2F12, at 864 cm⁻¹ (B). Its kinetic energy and motion: Be 78%, F 21%; stretches Be–F out of phase. The arrows give the atoms' displacements, much enlarged and seen along two edges of the cell. Those under 15% of the largest are left out.

### Convergence and error bars

To test the settings, a mode was frozen in, by 0.03 Å for the atom that moves most, in both senses. The table has its normal coordinate Q in Å √amu, and the returned forces projected on it, in eV/(Å √amu). The frequency is 521.47 times the root of (F₋ − F₊)/2Q.

| Mode | k-mesh | Cutoff (eV) | Q | F₊ | F₋ | cm⁻¹ |
| --- | --- | --- | --- | --- | --- | --- |
| 540 cm⁻¹ (A) | 6×3×2 | 500 | 0.38561 | -0.411797 | 0.416474 | 540.42 |
| 540 cm⁻¹ (A) | 9×4×3 | 500 | 0.38561 | -0.411801 | 0.416481 | 540.42 |
| 540 cm⁻¹ (A) | 6×3×2 | 650 | 0.38561 | -0.411777 | 0.416318 | 540.36 |
| 864 cm⁻¹ (B) | 6×3×2 | 500 | 0.14430 | -0.396335 | 0.396334 | 864.23 |
| 864 cm⁻¹ (B) | 9×4×3 | 500 | 0.14430 | -0.396336 | 0.396334 | 864.23 |
| 864 cm⁻¹ (B) | 6×3×2 | 650 | 0.14430 | -0.396213 | 0.396214 | 864.10 |

So the mode at 540 cm⁻¹ (A) moves by 0.00 for the finer mesh, 0.06 for the higher cutoff, 0.68 for freezing the mode in place of single atoms and 0.05 for the noise in the force constants, which add in quadrature to ±0.7 cm⁻¹.

So the mode at 864 cm⁻¹ (B) moves by 0.00 for the finer mesh, 0.13 for the higher cutoff, 0.21 for freezing the mode in place of single atoms and 0.12 for the noise in the force constants, which add in quadrature to ±0.3 cm⁻¹.

The error bars are numerical, and rounded up. They leave out the functional's own error, which is usually the larger, and all effects of temperature.

### Against the learned potential

The search for structures calculated the same modes in its learned interatomic potential, which is neither PET-MAD nor PET-OMat, and returned the frequencies in the last column.

| Place | DFT (cm⁻¹) | Potential (cm⁻¹) |
| --- | --- | --- |
| 1 | 25 | 29 |
| 2 | 60 | 59 |
| 3 | 64 | 66 |
| 4 | 68 | 67 |
| 5 | 75 | 74 |
| 6 | 77 | 78 |
| 7 | 95 | 99 |
| 8 | 98 | 100 |
| 9 | 105 | 107 |
| 10 | 114 | 115 |
| 11 | 115 | 116 |
| 12 | 119 | 120 |
| 13 | 126 | 127 |
| 14 | 127 | 128 |
| 15 | 131 | 132 |
| 16 | 133 | 135 |
| 17 | 140 | 140 |
| 18 | 141 | 142 |
| 19 | 148 | 152 |
| 20 | 148 | 153 |
| 21 | 155 | 158 |
| 22 | 158 | 159 |
| 23 | 160 | 164 |
| 24 | 174 | 171 |
| 25 | 175 | 175 |
| 26 | 179 | 183 |
| 27 | 186 | 185 |
| 28 | 188 | 193 |
| 29 | 193 | 199 |
| 30 | 201 | 207 |
| 31 | 202 | 207 |
| 32 | 204 | 209 |
| 33 | 208 | 211 |
| 34 | 209 | 213 |
| 35 | 211 | 217 |
| 36 | 217 | 223 |
| 37 | 221 | 228 |
| 38 | 226 | 235 |
| 39 | 227 | 235 |
| 40 | 232 | 243 |
| 41 | 238 | 246 |
| 42 | 240 | 254 |
| 43 | 245 | 254 |
| 44 | 246 | 259 |
| 45 | 246 | 260 |
| 46 | 257 | 271 |
| 47 | 265 | 277 |
| 48 | 266 | 281 |
| 49 | 274 | 283 |
| 50 | 289 | 296 |
| 51 | 300 | 303 |
| 52 | 310 | 311 |
| 53 | 315 | 317 |
| 54 | 316 | 320 |
| 55 | 319 | 324 |
| 56 | 346 | 343 |
| 57 | 358 | 357 |
| 58 | 358 | 358 |
| 59 | 371 | 371 |
| 60 | 376 | 376 |
| 61 | 388 | 388 |
| 62 | 389 | 389 |
| 63 | 398 | 398 |
| 64 | 422 | 425 |
| 65 | 434 | 437 |
| 66 | 440 | 446 |
| 67 | 442 | 449 |
| 68 | 448 | 455 |
| 69 | 468 | 475 |
| 70 | 496 | 507 |
| 71 | 514 | 523 |
| 72 | 515 | 524 |
| 73 | 518 | 527 |
| 74 | 529 | 538 |
| 75 | 530 | 539 |
| 76 | 540 | 548 |
| 77 | 543 | 548 |
| 78 | 544 | 548 |
| 79 | 545 | 549 |
| 80 | 546 | 562 |
| 81 | 548 | 566 |
| 82 | 551 | 567 |
| 83 | 564 | 582 |
| 84 | 569 | 587 |
| 85 | 569 | 592 |
| 86 | 581 | 602 |
| 87 | 586 | 605 |
| 88 | 602 | 621 |
| 89 | 609 | 624 |
| 90 | 612 | 628 |
| 91 | 635 | 650 |
| 92 | 664 | 681 |
| 93 | 681 | 697 |
| 94 | 725 | 720 |
| 95 | 754 | 750 |
| 96 | 778 | 783 |
| 97 | 788 | 790 |
| 98 | 855 | 851 |
| 99 | 864 | 866 |

Paired in order of frequency, the learned potential's 99 optical modes differ from DFT's by 9 cm⁻¹ in root mean square (2.5% of DFT's mean frequency), and by 23 at most. Above 100 cm⁻¹ the potential is 1.7% higher at the median. Its lowest is 29 cm⁻¹ and its highest 866. Each method is on its own relaxed cell.

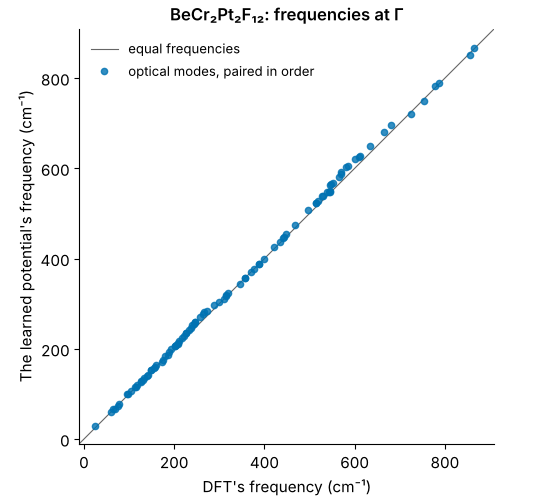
The optical frequencies at Γ of polymorph S1 of BeCr2Pt2F12, in the learned potential against DFT, paired in order of frequency and not by symmetry. An imaginary frequency is drawn as negative.


```
Our DFT code, r²SCAN+rVV10+U with spin, the search for a lower electronic state: 34 atoms (C2 at rest), 5×2×2 k-points, 500 eV, 23 s on one NVIDIA H100 GPU
Our DFT code, r²SCAN+rVV10+U with spin, a relaxation of the cell and the atoms: 34 atoms (C2 at rest), 6×3×2 k-points, 500 eV, 10 s on one NVIDIA H100 GPU
Our DFT code, r²SCAN+rVV10+U with spin, the forces and stress at rest: 34 atoms (C2 at rest), 6×3×2 k-points, 500 eV, 5 s on one NVIDIA H100 GPU
Our DFT code, r²SCAN+rVV10+U with spin, the forces of a displaced cell: 34 atoms (C2 at rest), 6×3×2 k-points, 500 eV, 5 s (median of 102 runs) on one NVIDIA H100 GPU
Our DFT code, r²SCAN+rVV10+U with spin, the forces of a frozen mode: 34 atoms (C2 at rest), 6×3×2 k-points, 500 eV, 5 s (median of 4 runs) on one NVIDIA H100 GPU
Our DFT code, r²SCAN+rVV10+U with spin, the forces of a frozen mode: 34 atoms (C2 at rest), 9×4×3 k-points, 500 eV, 7 s (median of 4 runs) on one NVIDIA H100 GPU
Our DFT code, r²SCAN+rVV10+U with spin, the forces of a frozen mode: 34 atoms (C2 at rest), 6×3×2 k-points, 650 eV, 6 s (median of 4 runs) on one NVIDIA H100 GPU
```

### Limits

Only Γ was calculated, so these modes say nothing of distortions that enlarge the cell. They are harmonic, at 0 K.

## Permittivity and Born charges: polymorph S1 of BeCr2Pt2F12

### The electrons' response

A steady field polarises the electrons while the nuclei stay where they are. Density-functional perturbation theory gives that response, local fields included, here in HSE06 in our DFT code, starting from a mesh of 4×2×2 k-points. The cell is the one that was relaxed for the vibrations, in r²SCAN+rVV10 with a Hubbard U of 3.07 eV on Cr and 2.78 eV on Pt, and the axes are its Cartesian ones. The gap in this run is 2.90 eV.

It printed the following, with the sites numbered from 0 in the order Be1, Be2, F1, F2, F3, F4, F5, F6, F7, F8, F9, F10, F11, F12, F13, F14, F15, F16, F17, F18, F19, F20, F21, F22, F23, F24, Cr1, Cr2, Cr3, Cr4, Pt1, Pt2, Pt3, Pt4.

```
  ε∞ (high-frequency dielectric tensor):
        2.893215    -0.000000    -0.042968
       -0.000000     2.708863     0.000000
       -0.042969     0.000000     2.590497
  Born effective charges Z* (e; rows j = field, columns β = displacement):
    site 0:
         2.76979   -0.00000   -0.32530
        -0.00000    1.77388    0.00000
         0.27676   -0.00000    2.24897
    site 1:
         2.77049   -0.00000   -0.32513
        -0.00000    1.77270    0.00000
         0.27533   -0.00000    2.24437
    site 2:
        -1.44701    0.34796    0.76873
         0.45157   -0.73465   -0.41111
         0.87483   -0.31676   -1.05081
    site 3:
        -1.44701   -0.34796    0.76873
        -0.45157   -0.73465    0.41111
         0.87483    0.31676   -1.05081
    site 4:
        -1.02132    0.52571    0.14145
         0.69420   -0.79136   -0.17810
         0.06365   -0.12716   -0.51699
    site 5:
        -1.02132   -0.52571    0.14145
        -0.69420   -0.79136    0.17810
         0.06365    0.12716   -0.51699
    site 6:
        -1.29624   -0.29089   -0.77743
        -0.35915   -0.57604   -0.27001
        -0.64797   -0.15490   -1.16246
    site 7:
        -0.63558    0.00325   -0.02944
         0.02045   -2.61542    0.01340
         0.03355   -0.00070   -0.58056
    site 8:
        -1.28792    0.34876   -0.77950
         0.42270   -0.62427    0.34031
        -0.64594    0.19695   -1.16162
    site 9:
        -0.63558   -0.00325   -0.02944
        -0.02045   -2.61542   -0.01340
         0.03355    0.00070   -0.58056
    site 10:
        -1.36628   -0.29772   -0.66750
        -0.18626   -0.72110   -0.15346
        -0.57953   -0.22379   -1.38731
    site 11:
        -1.71519    0.28082    0.73188
         0.15304   -0.71898   -0.20411
         0.51159   -0.23459   -1.12726
    site 12:
        -1.36628    0.29772   -0.66750
         0.18626   -0.72110    0.15346
        -0.57953    0.22379   -1.38731
    site 13:
        -1.71519   -0.28082    0.73188
        -0.15304   -0.71898    0.20411
         0.51159    0.23459   -1.12726
    site 14:
        -1.44366    0.30645    0.76650
         0.38659   -0.70906   -0.37650
         0.87588   -0.29298   -1.04523
    site 15:
        -1.44366   -0.30645    0.76650
        -0.38659   -0.70906    0.37650
         0.87588    0.29298   -1.04523
    site 16:
        -1.02173    0.52750    0.14022
         0.68718   -0.79020   -0.17915
         0.05914   -0.13006   -0.52360
    site 17:
        -1.02173   -0.52750    0.14022
        -0.68718   -0.79020    0.17915
         0.05914    0.13006   -0.52360
    site 18:
        -0.63702    0.01289   -0.02977
         0.01430   -2.61421    0.00018
         0.03218   -0.00554   -0.58163
    site 19:
        -1.28792   -0.34876   -0.77950
        -0.42270   -0.62427   -0.34031
        -0.64594   -0.19695   -1.16162
    site 20:
        -1.29624    0.29089   -0.77743
         0.35915   -0.57604    0.27001
        -0.64797    0.15490   -1.16246
    site 21:
        -0.63702   -0.01289   -0.02977
        -0.01430   -2.61421   -0.00018
         0.03218    0.00554   -0.58163
    site 22:
        -1.36466    0.30352   -0.66715
         0.18275   -0.72309    0.12873
        -0.57993    0.22331   -1.38719
    site 23:
        -1.71608   -0.28706    0.73055
        -0.12212   -0.71408    0.16003
         0.51185    0.24189   -1.12556
    site 24:
        -1.36466   -0.30352   -0.66715
        -0.18275   -0.72309   -0.12873
        -0.57993   -0.22331   -1.38719
    site 25:
        -1.71608    0.28706    0.73055
         0.12212   -0.71408   -0.16003
         0.51185   -0.24189   -1.12556
    site 26:
         3.83573   -0.09563    0.30517
        -0.28175    3.64687    0.17050
        -0.27141   -0.03451    3.45053
    site 27:
         3.83573    0.09563    0.30517
         0.28175    3.64687   -0.17050
        -0.27141    0.03451    3.45053
    site 28:
         3.83494    0.11292    0.30525
        -0.00995    3.65101    0.27266
        -0.27220    0.00518    3.44640
    site 29:
         3.83494   -0.11292    0.30525
         0.00995    3.65101   -0.27266
        -0.27220   -0.00518    3.44640
    site 30:
         2.25037    0.02113   -0.30881
        -0.18603    1.65636   -1.09090
        -0.12224   -0.88417    1.25625
    site 31:
         2.25037   -0.02113   -0.30881
         0.18603    1.65636    1.09090
        -0.12224    0.88417    1.25625
    site 32:
         2.26152    0.03847   -0.30493
        -0.16935    1.60494   -1.06712
        -0.11949   -0.88003    1.25037
    site 33:
         2.26152   -0.03847   -0.30493
         0.16935    1.60494    1.06712
        -0.11949    0.88003    1.25037
  Z* charge neutrality: 2.063e-4 e pre-enforcement
```

The principal values of the electronic permittivity ε∞ are 2.585, 2.709 and 2.899, with a mean of 2.731. Their square roots, 1.608, 1.646 and 1.703, are the refractive indices well below the gap and above the vibrations.

The log of the vibrations tells of the spins and the U.

With spin, version 0.2.0 of this code has no perturbation theory for an electric field in r²SCAN, so that is in the hybrid HSE06, without a U, on the same structure and in the same spin order.

### Born charges

A Born charge Z*(αβ) is the dipole along α that appears for each Å that the atom moves along β, which is also the force along β in a field along α. The charges have to sum to zero over the cell. Our DFT code's raw ones missed that by 0.00021 e, which it took off itself. The printed tensors come to the following in e, for one atom of each site:

| Site | Atoms | Mean | Principal values of the symmetric part |
| --- | --- | --- | --- |
| Be1 | 1 | 2.264 | 1.77 2.25 2.77 |
| Be2 | 1 | 2.263 | 1.77 2.24 2.77 |
| F1 | 2 | -1.077 | -2.28 -0.56 -0.39 |
| F3 | 2 | -0.777 | -1.56 -0.50 -0.27 |
| F5 | 2 | -1.012 | -2.05 -0.56 -0.43 |
| F6 | 2 | -1.277 | -2.62 -0.64 -0.58 |
| F7 | 2 | -1.025 | -2.09 -0.55 -0.43 |
| F9 | 2 | -1.158 | -2.07 -0.77 -0.64 |
| F10 | 2 | -1.187 | -2.17 -0.77 -0.62 |
| F13 | 2 | -1.066 | -2.24 -0.57 -0.39 |
| F15 | 2 | -0.779 | -1.55 -0.51 -0.27 |
| F17 | 2 | -1.278 | -2.61 -0.64 -0.58 |
| F21 | 2 | -1.158 | -2.06 -0.77 -0.64 |
| F22 | 2 | -1.185 | -2.16 -0.77 -0.63 |
| Cr1 | 2 | 3.644 | 3.41 3.57 3.95 |
| Cr3 | 2 | 3.644 | 3.38 3.70 3.86 |
| Pt1 | 2 | 1.721 | 0.42 2.25 2.49 |
| Pt3 | 2 | 1.706 | 0.42 2.24 2.46 |

The mean Born charges are +2.26 on Be (nominally +2), -1.08 on F (nominally -1), +3.64 on Cr (nominally +3) and +1.71 on Pt (nominally +2). A Born charge differs from the ion's own charge because electrons shift along the bonds as their lengths change. The nominal charges are only those assumed for the formula, and needn't be the ions' own.

### The lattice's part

In a slow field the ions move too, along the modes that were calculated for the vibrations at Γ. A mode with the mass-weighted eigenvector e has the dipole p(α) = Σ Z*(αβ) e(β)/√m, summed over the atoms, and adds 4π(e²/4πε₀) p(α) p(β)/(V ω²) to the permittivity, where e²/4πε₀ = 14.400 eV Å.

For the mode that adds most, at 540 cm⁻¹ (A), |p|² is 1.80988 e²/amu, ω² is 1.07130 eV/Å²/amu and V is 418.69 Å³. So it adds 4π × 14.400 × 1.80988/(418.69 × 1.07130) = 0.730 to the trace, or 0.243 to the mean. All the real modes that carry a dipole follow.

| cm⁻¹ | Symmetry | Dipole p (e/√amu) | Δε xx | yy | zz | yz | xz | xy | Mean |
| --- | --- | --- | --- | --- | --- | --- | --- | --- | --- |
| 25.4 | A | 0.0000 0.0038 0.0000 | 0.000 | 0.003 | 0.000 | 0.000 | 0.000 | 0.000 | 0.001 |
| 59.5 | B | -0.0115 0.0000 -0.0215 | 0.004 | 0.000 | 0.015 | 0.000 | 0.008 | 0.000 | 0.007 |
| 64.3 | A | 0.0000 -0.0037 0.0000 | 0.000 | 0.000 | 0.000 | 0.000 | 0.000 | 0.000 | 0.000 |
| 68.1 | B | 0.0027 0.0000 0.0057 | 0.000 | 0.000 | 0.001 | 0.000 | 0.000 | 0.000 | 0.000 |
| 75.5 | A | 0.0000 -0.0008 0.0000 | 0.000 | 0.000 | 0.000 | 0.000 | 0.000 | 0.000 | 0.000 |
| 76.6 | B | 0.0006 0.0000 0.0069 | 0.000 | 0.000 | 0.001 | 0.000 | 0.000 | 0.000 | 0.000 |
| 94.9 | A | 0.0000 -0.0069 0.0000 | 0.000 | 0.001 | 0.000 | 0.000 | 0.000 | 0.000 | 0.000 |
| 97.6 | B | 0.0054 0.0000 -0.0100 | 0.000 | 0.000 | 0.001 | 0.000 | -0.001 | 0.000 | 0.001 |
| 105.1 | B | 0.0063 0.0000 -0.0305 | 0.000 | 0.000 | 0.010 | 0.000 | -0.002 | 0.000 | 0.003 |
| 113.7 | A | 0.0000 -0.0098 0.0000 | 0.000 | 0.001 | 0.000 | 0.000 | 0.000 | 0.000 | 0.000 |
| 114.8 | B | -0.0015 0.0000 0.0011 | 0.000 | 0.000 | 0.000 | 0.000 | 0.000 | 0.000 | 0.000 |
| 118.7 | A | 0.0000 -0.0059 0.0000 | 0.000 | 0.000 | 0.000 | 0.000 | 0.000 | 0.000 | 0.000 |
| 125.7 | B | -0.0653 0.0000 0.0062 | 0.032 | 0.000 | 0.000 | 0.000 | -0.003 | 0.000 | 0.011 |
| 126.5 | A | 0.0000 -0.0204 0.0000 | 0.000 | 0.003 | 0.000 | 0.000 | 0.000 | 0.000 | 0.001 |
| 131.0 | B | -0.0006 0.0000 -0.0176 | 0.000 | 0.000 | 0.002 | 0.000 | 0.000 | 0.000 | 0.001 |
| 133.4 | A | 0.0000 -0.0155 0.0000 | 0.000 | 0.002 | 0.000 | 0.000 | 0.000 | 0.000 | 0.001 |
| 139.9 | A | 0.0000 -0.0172 0.0000 | 0.000 | 0.002 | 0.000 | 0.000 | 0.000 | 0.000 | 0.001 |
| 141.3 | B | 0.0038 0.0000 0.0245 | 0.000 | 0.000 | 0.004 | 0.000 | 0.001 | 0.000 | 0.001 |
| 148.2 | B | 0.0036 0.0000 0.0213 | 0.000 | 0.000 | 0.002 | 0.000 | 0.000 | 0.000 | 0.001 |
| 148.3 | A | 0.0000 -0.0002 0.0000 | 0.000 | 0.000 | 0.000 | 0.000 | 0.000 | 0.000 | 0.000 |
| 155.5 | A | 0.0000 -0.0005 0.0000 | 0.000 | 0.000 | 0.000 | 0.000 | 0.000 | 0.000 | 0.000 |
| 157.9 | B | -0.0302 0.0000 0.0102 | 0.004 | 0.000 | 0.000 | 0.000 | -0.001 | 0.000 | 0.002 |
| 159.9 | A | 0.0000 0.0216 0.0000 | 0.000 | 0.002 | 0.000 | 0.000 | 0.000 | 0.000 | 0.001 |
| 174.0 | B | 0.0110 0.0000 -0.0094 | 0.000 | 0.000 | 0.000 | 0.000 | 0.000 | 0.000 | 0.000 |
| 174.5 | A | 0.0000 0.0029 0.0000 | 0.000 | 0.000 | 0.000 | 0.000 | 0.000 | 0.000 | 0.000 |
| 178.8 | A | 0.0000 0.0010 0.0000 | 0.000 | 0.000 | 0.000 | 0.000 | 0.000 | 0.000 | 0.000 |
| 186.1 | B | 0.0867 0.0000 -0.0128 | 0.025 | 0.000 | 0.001 | 0.000 | -0.004 | 0.000 | 0.009 |
| 188.4 | A | 0.0000 -0.0324 0.0000 | 0.000 | 0.003 | 0.000 | 0.000 | 0.000 | 0.000 | 0.001 |
| 192.7 | B | -0.0332 0.0000 0.0031 | 0.003 | 0.000 | 0.000 | 0.000 | 0.000 | 0.000 | 0.001 |
| 201.1 | B | 0.0290 0.0000 -0.0950 | 0.002 | 0.000 | 0.026 | 0.000 | -0.008 | 0.000 | 0.010 |
| 201.9 | B | 0.0159 0.0000 0.0198 | 0.001 | 0.000 | 0.001 | 0.000 | 0.001 | 0.000 | 0.001 |
| 204.2 | A | 0.0000 -0.0659 0.0000 | 0.000 | 0.012 | 0.000 | 0.000 | 0.000 | 0.000 | 0.004 |
| 207.6 | A | 0.0000 -0.0011 0.0000 | 0.000 | 0.000 | 0.000 | 0.000 | 0.000 | 0.000 | 0.000 |
| 209.0 | A | 0.0000 0.0578 0.0000 | 0.000 | 0.009 | 0.000 | 0.000 | 0.000 | 0.000 | 0.003 |
| 210.7 | B | 0.0257 0.0000 0.0036 | 0.002 | 0.000 | 0.000 | 0.000 | 0.000 | 0.000 | 0.001 |
| 216.5 | A | 0.0000 0.2073 0.0000 | 0.000 | 0.108 | 0.000 | 0.000 | 0.000 | 0.000 | 0.036 |
| 220.7 | B | -0.1344 0.0000 -0.0836 | 0.044 | 0.000 | 0.017 | 0.000 | 0.027 | 0.000 | 0.020 |
| 225.7 | A | 0.0000 -0.1091 0.0000 | 0.000 | 0.027 | 0.000 | 0.000 | 0.000 | 0.000 | 0.009 |
| 227.2 | B | -0.1116 0.0000 -0.0307 | 0.028 | 0.000 | 0.002 | 0.000 | 0.008 | 0.000 | 0.010 |
| 232.4 | B | -0.1366 0.0000 0.0893 | 0.041 | 0.000 | 0.017 | 0.000 | -0.027 | 0.000 | 0.019 |
| 237.7 | B | 0.0726 0.0000 0.0040 | 0.011 | 0.000 | 0.000 | 0.000 | 0.001 | 0.000 | 0.004 |
| 239.5 | A | 0.0000 -0.1674 0.0000 | 0.000 | 0.057 | 0.000 | 0.000 | 0.000 | 0.000 | 0.019 |
| 244.5 | B | 0.2105 0.0000 -0.2437 | 0.087 | 0.000 | 0.117 | 0.000 | -0.101 | 0.000 | 0.068 |
| 245.9 | B | 0.1985 0.0000 0.1890 | 0.077 | 0.000 | 0.069 | 0.000 | 0.073 | 0.000 | 0.049 |
| 246.3 | A | 0.0000 0.0191 0.0000 | 0.000 | 0.001 | 0.000 | 0.000 | 0.000 | 0.000 | 0.000 |
| 256.9 | A | 0.0000 -0.0067 0.0000 | 0.000 | 0.000 | 0.000 | 0.000 | 0.000 | 0.000 | 0.000 |
| 264.6 | B | 0.1138 0.0000 0.3045 | 0.022 | 0.000 | 0.156 | 0.000 | 0.058 | 0.000 | 0.059 |
| 266.4 | A | 0.0000 0.2493 0.0000 | 0.000 | 0.103 | 0.000 | 0.000 | 0.000 | 0.000 | 0.034 |
| 273.8 | A | 0.0000 0.2148 0.0000 | 0.000 | 0.072 | 0.000 | 0.000 | 0.000 | 0.000 | 0.024 |
| 288.6 | A | 0.0000 -0.0172 0.0000 | 0.000 | 0.000 | 0.000 | 0.000 | 0.000 | 0.000 | 0.000 |
| 300.2 | B | -0.0109 0.0000 0.0530 | 0.000 | 0.000 | 0.004 | 0.000 | -0.001 | 0.000 | 0.001 |
| 309.9 | B | -0.2072 0.0000 0.0752 | 0.052 | 0.000 | 0.007 | 0.000 | -0.019 | 0.000 | 0.020 |
| 314.7 | A | 0.0000 0.0582 0.0000 | 0.000 | 0.004 | 0.000 | 0.000 | 0.000 | 0.000 | 0.001 |
| 315.6 | B | -0.0509 0.0000 -0.3615 | 0.003 | 0.000 | 0.154 | 0.000 | 0.022 | 0.000 | 0.052 |
| 319.2 | B | -0.2738 0.0000 -0.0738 | 0.086 | 0.000 | 0.006 | 0.000 | 0.023 | 0.000 | 0.031 |
| 345.5 | A | 0.0000 0.0819 0.0000 | 0.000 | 0.007 | 0.000 | 0.000 | 0.000 | 0.000 | 0.002 |
| 358.0 | A | 0.0000 0.0904 0.0000 | 0.000 | 0.007 | 0.000 | 0.000 | 0.000 | 0.000 | 0.002 |
| 358.1 | B | 0.0355 0.0000 0.0051 | 0.001 | 0.000 | 0.000 | 0.000 | 0.000 | 0.000 | 0.000 |
| 371.0 | B | -0.4259 0.0000 0.1566 | 0.155 | 0.000 | 0.021 | 0.000 | -0.057 | 0.000 | 0.059 |
| 376.1 | A | 0.0000 0.1144 0.0000 | 0.000 | 0.011 | 0.000 | 0.000 | 0.000 | 0.000 | 0.004 |
| 388.0 | B | -0.0001 0.0000 0.0054 | 0.000 | 0.000 | 0.000 | 0.000 | 0.000 | 0.000 | 0.000 |
| 388.8 | A | 0.0000 0.1972 0.0000 | 0.000 | 0.030 | 0.000 | 0.000 | 0.000 | 0.000 | 0.010 |
| 398.1 | B | 0.1430 0.0000 0.3455 | 0.015 | 0.000 | 0.089 | 0.000 | 0.037 | 0.000 | 0.035 |
| 422.1 | A | 0.0000 -0.0055 0.0000 | 0.000 | 0.000 | 0.000 | 0.000 | 0.000 | 0.000 | 0.000 |
| 433.9 | A | 0.0000 0.0413 0.0000 | 0.000 | 0.001 | 0.000 | 0.000 | 0.000 | 0.000 | 0.000 |
| 440.5 | B | -0.0656 0.0000 0.2188 | 0.003 | 0.000 | 0.029 | 0.000 | -0.009 | 0.000 | 0.011 |
| 442.3 | A | 0.0000 0.0569 0.0000 | 0.000 | 0.002 | 0.000 | 0.000 | 0.000 | 0.000 | 0.001 |
| 448.3 | A | 0.0000 -0.0042 0.0000 | 0.000 | 0.000 | 0.000 | 0.000 | 0.000 | 0.000 | 0.000 |
| 467.7 | B | 0.0068 0.0000 0.0007 | 0.000 | 0.000 | 0.000 | 0.000 | 0.000 | 0.000 | 0.000 |
| 496.1 | B | -0.0334 0.0000 -0.5756 | 0.001 | 0.000 | 0.158 | 0.000 | 0.009 | 0.000 | 0.053 |
| 514.0 | A | 0.0000 -0.2360 0.0000 | 0.000 | 0.025 | 0.000 | 0.000 | 0.000 | 0.000 | 0.008 |
| 514.6 | B | 1.0507 0.0000 0.0426 | 0.490 | 0.000 | 0.001 | 0.000 | 0.020 | 0.000 | 0.164 |
| 518.1 | B | 0.1376 0.0000 0.0150 | 0.008 | 0.000 | 0.000 | 0.000 | 0.001 | 0.000 | 0.003 |
| 528.6 | B | 0.0215 0.0000 0.0064 | 0.000 | 0.000 | 0.000 | 0.000 | 0.000 | 0.000 | 0.000 |
| 529.8 | A | 0.0000 0.2342 0.0000 | 0.000 | 0.023 | 0.000 | 0.000 | 0.000 | 0.000 | 0.008 |
| 539.7 | A | 0.0000 -1.3453 0.0000 | 0.000 | 0.730 | 0.000 | 0.000 | 0.000 | 0.000 | 0.243 |
| 543.2 | B | -0.0382 0.0000 -0.0318 | 0.001 | 0.000 | 0.000 | 0.000 | 0.000 | 0.000 | 0.000 |
| 544.4 | B | 0.0674 0.0000 -0.3347 | 0.002 | 0.000 | 0.044 | 0.000 | -0.009 | 0.000 | 0.015 |
| 545.2 | A | 0.0000 -0.2486 0.0000 | 0.000 | 0.024 | 0.000 | 0.000 | 0.000 | 0.000 | 0.008 |
| 546.1 | A | 0.0000 -0.8202 0.0000 | 0.000 | 0.265 | 0.000 | 0.000 | 0.000 | 0.000 | 0.088 |
| 547.6 | A | 0.0000 0.4965 0.0000 | 0.000 | 0.097 | 0.000 | 0.000 | 0.000 | 0.000 | 0.032 |
| 550.9 | B | 0.0739 0.0000 0.0764 | 0.002 | 0.000 | 0.002 | 0.000 | 0.002 | 0.000 | 0.001 |
| 564.2 | B | -0.3715 0.0000 -1.0986 | 0.051 | 0.000 | 0.446 | 0.000 | 0.151 | 0.000 | 0.165 |
| 568.7 | B | -1.2740 0.0000 0.5022 | 0.590 | 0.000 | 0.092 | 0.000 | -0.232 | 0.000 | 0.227 |
| 569.2 | A | 0.0000 -0.1417 0.0000 | 0.000 | 0.007 | 0.000 | 0.000 | 0.000 | 0.000 | 0.002 |
| 581.4 | A | 0.0000 0.2535 0.0000 | 0.000 | 0.022 | 0.000 | 0.000 | 0.000 | 0.000 | 0.007 |
| 585.6 | B | -0.0258 0.0000 -0.0841 | 0.000 | 0.000 | 0.002 | 0.000 | 0.001 | 0.000 | 0.001 |
| 601.7 | A | 0.0000 0.0738 0.0000 | 0.000 | 0.002 | 0.000 | 0.000 | 0.000 | 0.000 | 0.001 |
| 609.5 | B | 0.0319 0.0000 0.0037 | 0.000 | 0.000 | 0.000 | 0.000 | 0.000 | 0.000 | 0.000 |
| 611.8 | B | -0.6936 0.0000 -0.0067 | 0.151 | 0.000 | 0.000 | 0.000 | 0.001 | 0.000 | 0.050 |
| 635.1 | A | 0.0000 -0.0335 0.0000 | 0.000 | 0.000 | 0.000 | 0.000 | 0.000 | 0.000 | 0.000 |
| 664.5 | A | 0.0000 -0.0423 0.0000 | 0.000 | 0.000 | 0.000 | 0.000 | 0.000 | 0.000 | 0.000 |
| 681.1 | A | 0.0000 0.0117 0.0000 | 0.000 | 0.000 | 0.000 | 0.000 | 0.000 | 0.000 | 0.000 |
| 724.8 | A | 0.0000 -0.0042 0.0000 | 0.000 | 0.000 | 0.000 | 0.000 | 0.000 | 0.000 | 0.000 |
| 753.7 | A | 0.0000 0.8735 0.0000 | 0.000 | 0.158 | 0.000 | 0.000 | 0.000 | 0.000 | 0.053 |
| 778.4 | B | 0.0930 0.0000 -1.1689 | 0.002 | 0.000 | 0.265 | 0.000 | -0.021 | 0.000 | 0.089 |
| 787.7 | B | -0.0122 0.0000 0.0215 | 0.000 | 0.000 | 0.000 | 0.000 | 0.000 | 0.000 | 0.000 |
| 855.1 | B | 1.3408 0.0000 0.1108 | 0.289 | 0.000 | 0.002 | 0.000 | 0.024 | 0.000 | 0.097 |
| 864.0 | B | -0.0245 0.0000 0.0022 | 0.000 | 0.000 | 0.000 | 0.000 | 0.000 | 0.000 | 0.000 |

With ε∞, the static permittivity is:

```
 5.181   0.000  -0.069
 0.000   4.532   0.000
-0.069   0.000   4.357
```

Its principal values are 4.35, 4.53 and 5.19, with a mean of 4.69, of which the lattice gives 42%. It is the value at fixed cell shape, harmonic and at 0 K.

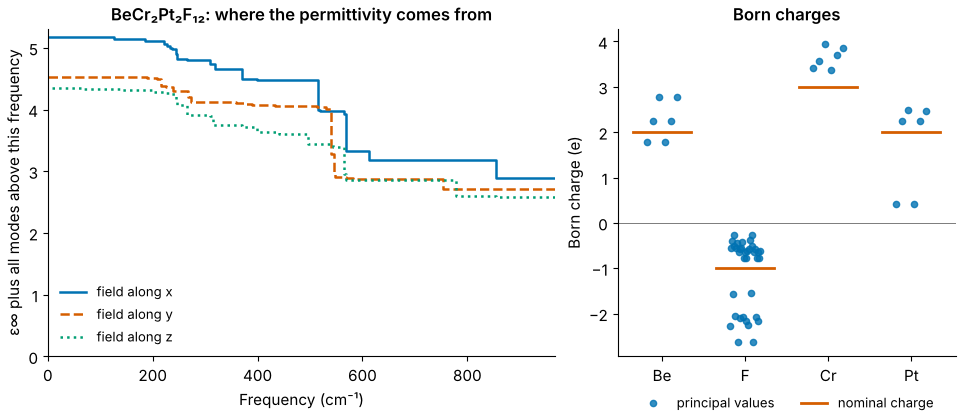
Left: the diagonal entries of the permittivity of polymorph S1 of BeCr2Pt2F12, as ε∞ plus what each real polar mode adds, summed from the highest mode down, so that they reach the static values at zero frequency. Right: the three principal values of the Born charge of each site, by element.

### Longitudinal modes

A long longitudinal wave of polarisation carries its own field, which stiffens it. For a wave along the unit vector q, the dynamical matrix gains 4π(e²/4πε₀) (q·p)(q·p)′/(V q·ε∞·q) between any two polar modes. The table has the polar modes' frequencies in cm⁻¹, in order, without that field and for waves along each axis. A row needn't be one mode throughout, since the field mixes them.

| No field | q along x | q along y | q along z |
| --- | --- | --- | --- |
| 25.4 | 25.4 | 25.4 | 25.4 |
| 59.5 | 59.5 | 59.5 | 59.6 |
| 64.3 | 64.3 | 64.3 | 64.3 |
| 68.1 | 68.1 | 68.1 | 68.1 |
| 75.5 | 75.5 | 75.5 | 75.5 |
| 76.6 | 76.6 | 76.6 | 76.6 |
| 94.9 | 94.9 | 94.9 | 94.9 |
| 97.6 | 97.6 | 97.6 | 97.6 |
| 105.1 | 105.1 | 105.1 | 105.3 |
| 113.7 | 113.7 | 113.7 | 113.7 |
| 114.8 | 114.8 | 114.8 | 114.8 |
| 118.7 | 118.7 | 118.7 | 118.7 |
| 125.7 | 126.1 | 125.7 | 125.7 |
| 126.5 | 126.5 | 126.5 | 126.5 |
| 131.0 | 131.0 | 131.0 | 131.0 |
| 133.4 | 133.4 | 133.5 | 133.4 |
| 139.9 | 139.9 | 139.9 | 139.9 |
| 141.3 | 141.3 | 141.3 | 141.3 |
| 148.2 | 148.2 | 148.2 | 148.2 |
| 148.3 | 148.3 | 148.3 | 148.3 |
| 155.5 | 155.5 | 155.5 | 155.5 |
| 157.9 | 157.9 | 157.9 | 157.9 |
| 159.9 | 159.9 | 159.9 | 159.9 |
| 174.0 | 174.0 | 174.0 | 174.0 |
| 174.5 | 174.5 | 174.5 | 174.5 |
| 178.8 | 178.8 | 178.8 | 178.8 |
| 186.1 | 186.5 | 186.1 | 186.1 |
| 188.4 | 188.4 | 188.4 | 188.4 |
| 192.7 | 192.8 | 192.7 | 192.7 |
| 201.1 | 201.2 | 201.1 | 201.6 |
| 201.9 | 201.9 | 201.9 | 202.0 |
| 204.2 | 204.2 | 204.4 | 204.2 |
| 207.6 | 207.6 | 207.6 | 207.6 |
| 209.0 | 209.0 | 209.2 | 209.0 |
| 210.7 | 210.7 | 210.7 | 210.7 |
| 216.5 | 216.5 | 218.6 | 216.5 |
| 220.7 | 221.4 | 220.7 | 221.0 |
| 225.7 | 225.7 | 226.5 | 225.7 |
| 227.2 | 227.6 | 227.2 | 227.2 |
| 232.4 | 233.2 | 232.4 | 232.7 |
| 237.7 | 237.9 | 237.7 | 237.7 |
| 239.5 | 239.5 | 241.0 | 239.5 |
| 244.5 | 245.1 | 244.5 | 245.3 |
| 245.9 | 246.3 | 245.9 | 246.3 |
| 246.3 | 249.3 | 246.4 | 249.2 |
| 256.9 | 256.9 | 256.9 | 256.9 |
| 264.6 | 265.3 | 264.6 | 266.4 |
| 266.4 | 266.4 | 268.7 | 270.0 |
| 273.8 | 273.8 | 277.1 | 273.8 |
| 288.6 | 288.6 | 288.6 | 288.6 |
| 300.2 | 300.2 | 300.2 | 300.3 |
| 309.9 | 311.1 | 309.9 | 310.1 |
| 314.7 | 314.7 | 314.9 | 314.7 |
| 315.6 | 315.7 | 315.6 | 318.9 |
| 319.2 | 322.1 | 319.2 | 322.6 |
| 345.5 | 345.5 | 345.8 | 345.5 |
| 358.0 | 358.0 | 358.1 | 358.0 |
| 358.1 | 358.1 | 358.3 | 358.1 |
| 371.0 | 376.1 | 371.0 | 371.8 |
| 376.1 | 376.3 | 376.5 | 376.1 |
| 388.0 | 388.0 | 388.0 | 388.0 |
| 388.8 | 388.8 | 390.0 | 388.8 |
| 398.1 | 398.8 | 398.1 | 402.3 |
| 422.1 | 422.1 | 422.1 | 422.1 |
| 433.9 | 433.9 | 433.9 | 433.9 |
| 440.5 | 440.5 | 440.5 | 441.9 |
| 442.3 | 442.3 | 442.4 | 442.3 |
| 448.3 | 448.3 | 448.3 | 448.3 |
| 467.7 | 467.7 | 467.7 | 467.7 |
| 496.1 | 496.1 | 496.1 | 503.2 |
| 514.0 | 514.0 | 514.5 | 514.0 |
| 514.6 | 518.1 | 514.6 | 514.6 |
| 518.1 | 528.5 | 518.1 | 518.1 |
| 528.6 | 529.5 | 528.6 | 528.6 |
| 529.8 | 529.8 | 530.0 | 529.8 |
| 539.7 | 539.7 | 543.2 | 539.7 |
| 543.2 | 543.2 | 543.9 | 543.2 |
| 544.4 | 544.4 | 544.4 | 545.2 |
| 545.2 | 545.2 | 545.3 | 545.6 |
| 546.1 | 546.1 | 547.3 | 546.1 |
| 547.6 | 547.6 | 550.9 | 547.6 |
| 550.9 | 551.0 | 564.2 | 551.0 |
| 564.2 | 564.6 | 568.7 | 567.9 |
| 568.7 | 569.2 | 568.9 | 569.2 |
| 569.2 | 581.4 | 580.1 | 581.4 |
| 581.4 | 585.6 | 585.6 | 585.5 |
| 585.6 | 599.7 | 601.5 | 601.7 |
| 601.7 | 601.7 | 609.5 | 609.5 |
| 609.5 | 609.5 | 611.8 | 611.8 |
| 611.8 | 635.1 | 634.3 | 620.3 |
| 635.1 | 662.2 | 638.3 | 635.1 |
| 664.5 | 664.5 | 664.7 | 664.5 |
| 681.1 | 681.1 | 681.1 | 681.1 |
| 724.8 | 724.8 | 724.8 | 724.8 |
| 753.7 | 753.7 | 778.4 | 753.7 |
| 778.4 | 778.6 | 787.7 | 787.7 |
| 787.7 | 787.7 | 790.4 | 830.4 |
| 855.1 | 864.0 | 855.1 | 856.3 |
| 864.0 | 913.5 | 864.0 | 864.0 |

The Lyddane–Sachs–Teller relation checks the bookkeeping: the product of the squared frequencies with the field, over that without it, has to equal ε(0)/ε∞ along q. Along x the product is 1.791, and 5.181/2.893 = 1.791. Along y the product is 1.673, and 4.532/2.709 = 1.673. Along z the product is 1.682, and 4.357/2.590 = 1.682.

Over all directions the highest polar vibration reaches 914 cm⁻¹, against 864 without the field.

### Error bars

The response was calculated again on the same structure on a mesh of 6×3×2, to see how much rests on the k-points. That run printed:

```
  ε∞ (high-frequency dielectric tensor):
        2.893345    -0.000000    -0.043237
       -0.000000     2.713711     0.000000
       -0.043237     0.000000     2.590840
  Born effective charges Z* (e; rows j = field, columns β = displacement):
    site 0:
         2.76970   -0.00000   -0.32525
        -0.00000    1.77388    0.00000
         0.27664   -0.00000    2.24892
    site 1:
         2.77039   -0.00000   -0.32507
        -0.00000    1.77268    0.00000
         0.27520   -0.00000    2.24431
    site 2:
        -1.44701    0.34792    0.76873
         0.45161   -0.73464   -0.41115
         0.87475   -0.31671   -1.05075
    site 3:
        -1.44701   -0.34792    0.76873
        -0.45161   -0.73464    0.41115
         0.87475    0.31671   -1.05075
    site 4:
        -1.02116    0.52563    0.14140
         0.69413   -0.79124   -0.17811
         0.06362   -0.12718   -0.51696
    site 5:
        -1.02116   -0.52563    0.14140
        -0.69413   -0.79124    0.17811
         0.06362    0.12718   -0.51696
    site 6:
        -1.29633   -0.29089   -0.77744
        -0.35922   -0.57605   -0.27010
        -0.64795   -0.15491   -1.16242
    site 7:
        -0.63527    0.00316   -0.02942
         0.02057   -2.61521    0.01337
         0.03351   -0.00068   -0.58027
    site 8:
        -1.28801    0.34876   -0.77952
         0.42275   -0.62429    0.34039
        -0.64592    0.19694   -1.16157
    site 9:
        -0.63527   -0.00316   -0.02942
        -0.02057   -2.61521   -0.01337
         0.03351    0.00068   -0.58027
    site 10:
        -1.36623   -0.29769   -0.66740
        -0.18626   -0.72113   -0.15347
        -0.57942   -0.22375   -1.38719
    site 11:
        -1.71510    0.28077    0.73178
         0.15306   -0.71900   -0.20412
         0.51160   -0.23458   -1.12726
    site 12:
        -1.36623    0.29769   -0.66740
         0.18626   -0.72113    0.15347
        -0.57942    0.22375   -1.38719
    site 13:
        -1.71510   -0.28077    0.73178
        -0.15306   -0.71900    0.20412
         0.51160    0.23458   -1.12726
    site 14:
        -1.44366    0.30642    0.76650
         0.38663   -0.70905   -0.37655
         0.87581   -0.29295   -1.04517
    site 15:
        -1.44366   -0.30642    0.76650
        -0.38663   -0.70905    0.37655
         0.87581    0.29295   -1.04517
    site 16:
        -1.02157    0.52743    0.14018
         0.68712   -0.79010   -0.17916
         0.05911   -0.13008   -0.52358
    site 17:
        -1.02157   -0.52743    0.14018
        -0.68712   -0.79010    0.17916
         0.05911    0.13008   -0.52358
    site 18:
        -0.63672    0.01291   -0.02974
         0.01427   -2.61400    0.00010
         0.03214   -0.00550   -0.58133
    site 19:
        -1.28801   -0.34876   -0.77952
        -0.42275   -0.62429   -0.34039
        -0.64592   -0.19694   -1.16157
    site 20:
        -1.29633    0.29089   -0.77744
         0.35922   -0.57605    0.27010
        -0.64795    0.15491   -1.16242
    site 21:
        -0.63672   -0.01291   -0.02974
        -0.01427   -2.61400   -0.00010
         0.03214    0.00550   -0.58133
    site 22:
        -1.36461    0.30348   -0.66706
         0.18275   -0.72311    0.12873
        -0.57981    0.22327   -1.38706
    site 23:
        -1.71599   -0.28703    0.73044
        -0.12212   -0.71410    0.16002
         0.51185    0.24189   -1.12555
    site 24:
        -1.36461   -0.30348   -0.66706
        -0.18275   -0.72311   -0.12873
        -0.57981   -0.22327   -1.38706
    site 25:
        -1.71599    0.28703    0.73044
         0.12212   -0.71410   -0.16002
         0.51185   -0.24189   -1.12555
    site 26:
         3.83531   -0.09549    0.30514
        -0.28188    3.64672    0.17055
        -0.27138   -0.03459    3.45001
    site 27:
         3.83531    0.09549    0.30514
         0.28188    3.64672   -0.17055
        -0.27138    0.03459    3.45001
    site 28:
         3.83451    0.11289    0.30523
        -0.00995    3.65086    0.27277
        -0.27217    0.00506    3.44588
    site 29:
         3.83451   -0.11289    0.30523
         0.00995    3.65086   -0.27277
        -0.27217   -0.00506    3.44588
    site 30:
         2.25033    0.02112   -0.30877
        -0.18603    1.65623   -1.09101
        -0.12220   -0.88419    1.25623
    site 31:
         2.25033   -0.02112   -0.30877
         0.18603    1.65623    1.09101
        -0.12220    0.88419    1.25623
    site 32:
         2.26148    0.03847   -0.30489
        -0.16936    1.60482   -1.06724
        -0.11945   -0.88006    1.25036
    site 33:
         2.26148   -0.03847   -0.30489
         0.16936    1.60482    1.06724
        -0.11945    0.88006    1.25036
  Z* charge neutrality: 2.007e-4 e pre-enforcement
```

Its mean ε∞ is 2.7326, and its Born charges differ from the first run's by at most 0.001 e.

The mean of ε∞ is 2.73 ± 0.01. Worked out again, it changes by 0.002 with the field's response from the other k-mesh.

The mean static permittivity is 4.69 ± 0.01. Worked out again, it changes by 0.006 with every frequency raised by 0.13%, as the tests moved the first frozen mode, with its noise added in quadrature; by 0.001 with the field's response from the other k-mesh. In quadrature those give 0.006.

The error bars are numerical, and rounded up. They leave out the functional's own error, which is usually the larger, and all effects of temperature.


```
Our DFT code, HSE06 with spin, ε∞ and the Born charges: 34 atoms (C2 at rest), 4×2×2 k-points, 500 eV, 174 s on one NVIDIA H100 GPU
Our DFT code, HSE06 with spin, ε∞ and the Born charges on the finer mesh: 34 atoms (C2 at rest), 6×3×2 k-points, 500 eV, 5.5 min on one NVIDIA H100 GPU
```

### Limits

The static value is harmonic, at 0 K and fixed cell shape, and leaves out any conduction by ions or electrons.

## Infrared spectrum and reflectivity: polymorph S1 of BeCr2Pt2F12

### The lines

A vibration absorbs infrared light if it moves charge. Its dipole p is the sum over the atoms of the Born charge times the mass-weighted eigenvector over the root of the mass. The modes are from r²SCAN+rVV10 with a Hubbard U of 3.07 eV on Cr and 2.78 eV on Pt and the Born charges from HSE06, both in our DFT code. A line's strength, averaged over directions, is 974.88 |p|² in km/mol of cells, with p in e/√amu. For the strongest, at 569 cm⁻¹ (B), that is 974.88 × 1.87542 = 1828.3 km/mol, or 914.2 for each of the cell's 2 formula units.

The log of the vibrations tells of the spins and the U.

| cm⁻¹ | µm | Symmetry | Strength (km/mol per formula unit) | Share of all (%) | Share along x, y, z (%) | Kinetic energy and motion |
| --- | --- | --- | --- | --- | --- | --- |
| 25.4 | 393.2 | A (∥ b) | 0.0069 | 0.0 | 0 100 0 | Pt 71%, F 27% |
| 59.5 | 168.0 | B (⊥ b) | 0.289 | 0.0 | 22 0 78 | F 41%, Pt 37%, Cr 22% |
| 64.3 | 155.4 | A (∥ b) | 0.0065 | 0.0 | 0 100 0 | F 53%, Pt 24%, Cr 21% |
| 68.1 | 146.9 | B (⊥ b) | 0.0195 | 0.0 | 18 0 82 | Pt 77%, F 19% |
| 75.5 | 132.5 | A (∥ b) | 0.0003 | 0.0 | 0 100 0 | Pt 58%, F 29% |
| 76.6 | 130.5 | B (⊥ b) | 0.0234 | 0.0 | 1 0 99 | Pt 76%, F 18% |
| 94.9 | 105.4 | A (∥ b) | 0.0234 | 0.0 | 0 100 0 | Pt 70%, F 25% |
| 97.6 | 102.4 | B (⊥ b) | 0.0632 | 0.0 | 22 0 78 | Pt 75%, F 25% |
| 105.1 | 95.1 | B (⊥ b) | 0.474 | 0.0 | 4 0 96 | Pt 45%, F 39% |
| 113.7 | 87.9 | A (∥ b) | 0.0469 | 0.0 | 0 100 0 | F 69%, Pt 23% |
| 114.8 | 87.1 | B (⊥ b) | 0.0017 | 0.0 | 66 0 34 | F 48%, Cr 47% |
| 118.7 | 84.3 | A (∥ b) | 0.0173 | 0.0 | 0 100 0 | Pt 38%, F 36%, Cr 26% |
| 125.7 | 79.5 | B (⊥ b) | 2.09 | 0.0 | 99 0 1 | F 54%, Pt 28%, Cr 16% |
| 126.5 | 79.1 | A (∥ b) | 0.202 | 0.0 | 0 100 0 | Pt 48%, F 38% |
| 131.0 | 76.3 | B (⊥ b) | 0.151 | 0.0 | 0 0 100 | F 60%, Cr 24% |
| 133.4 | 74.9 | A (∥ b) | 0.117 | 0.0 | 0 100 0 | F 51%, Cr 36% |
| 139.9 | 71.5 | A (∥ b) | 0.144 | 0.0 | 0 100 0 | F 82% |
| 141.3 | 70.8 | B (⊥ b) | 0.301 | 0.0 | 2 0 98 | F 54%, Cr 32% |
| 148.2 | 67.5 | B (⊥ b) | 0.226 | 0.0 | 3 0 97 | F 58%, Cr 28% |
| 148.3 | 67.4 | A (∥ b) | 0 | 0.0 | 0 100 0 | F 69%, Pt 19% |
| 155.5 | 64.3 | A (∥ b) | 0.0001 | 0.0 | 0 100 0 | F 80%; shifts BeF₄ groups |
| 157.9 | 63.3 | B (⊥ b) | 0.497 | 0.0 | 90 0 10 | F 95% |
| 159.9 | 62.5 | A (∥ b) | 0.226 | 0.0 | 0 100 0 | F 68%, Cr 20% |
| 174.0 | 57.5 | B (⊥ b) | 0.102 | 0.0 | 57 0 43 | F 81% |
| 174.5 | 57.3 | A (∥ b) | 0.0042 | 0.0 | 0 100 0 | F 69%, Pt 18% |
| 178.8 | 55.9 | A (∥ b) | 0.0004 | 0.0 | 0 100 0 | F 68%, Pt 21% |
| 186.1 | 53.7 | B (⊥ b) | 3.74 | 0.1 | 98 0 2 | F 96% |
| 188.4 | 53.1 | A (∥ b) | 0.511 | 0.0 | 0 100 0 | F 85% |
| 192.7 | 51.9 | B (⊥ b) | 0.542 | 0.0 | 99 0 1 | F 95% |
| 201.1 | 49.7 | B (⊥ b) | 4.81 | 0.1 | 8 0 92 | F 90% |
| 201.9 | 49.5 | B (⊥ b) | 0.315 | 0.0 | 39 0 61 | F 93% |
| 204.2 | 49.0 | A (∥ b) | 2.12 | 0.0 | 0 100 0 | F 83% |
| 207.6 | 48.2 | A (∥ b) | 0.0006 | 0.0 | 0 100 0 | F 95% |
| 209.0 | 47.8 | A (∥ b) | 1.63 | 0.0 | 0 100 0 | F 83% |
| 210.7 | 47.5 | B (⊥ b) | 0.328 | 0.0 | 98 0 2 | F 88% |
| 216.5 | 46.2 | A (∥ b) | 20.9 | 0.3 | 0 100 0 | F 70%, Cr 23% |
| 220.7 | 45.3 | B (⊥ b) | 12.2 | 0.2 | 72 0 28 | F 88% |
| 225.7 | 44.3 | A (∥ b) | 5.81 | 0.1 | 0 100 0 | F 92% |
| 227.2 | 44.0 | B (⊥ b) | 6.53 | 0.1 | 93 0 7 | F 90% |
| 232.4 | 43.0 | B (⊥ b) | 13.0 | 0.2 | 70 0 30 | F 83% |
| 237.7 | 42.1 | B (⊥ b) | 2.58 | 0.0 | 100 0 0 | F 85% |
| 239.5 | 41.7 | A (∥ b) | 13.7 | 0.2 | 0 100 0 | F 86% |
| 244.5 | 40.9 | B (⊥ b) | 50.5 | 0.8 | 43 0 57 | F 84% |
| 245.9 | 40.7 | B (⊥ b) | 36.6 | 0.6 | 52 0 48 | F 86% |
| 246.3 | 40.6 | A (∥ b) | 0.178 | 0.0 | 0 100 0 | F 86% |
| 256.9 | 38.9 | A (∥ b) | 0.0216 | 0.0 | 0 100 0 | F 71%, Cr 25% |
| 264.6 | 37.8 | B (⊥ b) | 51.5 | 0.8 | 12 0 88 | F 77%, Cr 19% |
| 266.4 | 37.5 | A (∥ b) | 30.3 | 0.5 | 0 100 0 | F 65%, Cr 32% |
| 273.8 | 36.5 | A (∥ b) | 22.5 | 0.3 | 0 100 0 | F 78%, Cr 18% |
| 288.6 | 34.7 | A (∥ b) | 0.144 | 0.0 | 0 100 0 | F 88%; bends BeF₄ groups |
| 300.2 | 33.3 | B (⊥ b) | 1.42 | 0.0 | 4 0 96 | F 90% |
| 309.9 | 32.3 | B (⊥ b) | 23.7 | 0.4 | 88 0 12 | F 93% |
| 314.7 | 31.8 | A (∥ b) | 1.65 | 0.0 | 0 100 0 | F 94%; bends BeF₄ groups |
| 315.6 | 31.7 | B (⊥ b) | 65.0 | 1.0 | 2 0 98 | F 84% |
| 319.2 | 31.3 | B (⊥ b) | 39.2 | 0.6 | 93 0 7 | F 88% |
| 345.5 | 28.9 | A (∥ b) | 3.27 | 0.0 | 0 100 0 | F 93% |
| 358.0 | 27.9 | A (∥ b) | 3.99 | 0.1 | 0 100 0 | F 94% |
| 358.1 | 27.9 | B (⊥ b) | 0.625 | 0.0 | 98 0 2 | F 80% |
| 371.0 | 27.0 | B (⊥ b) | 100 | 1.5 | 88 0 12 | F 74%, Cr 21% |
| 376.1 | 26.6 | A (∥ b) | 6.38 | 0.1 | 0 100 0 | F 75%, Cr 17% |
| 388.0 | 25.8 | B (⊥ b) | 0.0143 | 0.0 | 0 0 100 | F 85% |
| 388.8 | 25.7 | A (∥ b) | 19.0 | 0.3 | 0 100 0 | F 83% |
| 398.1 | 25.1 | B (⊥ b) | 68.2 | 1.0 | 15 0 85 | F 81% |
| 422.1 | 23.7 | A (∥ b) | 0.0147 | 0.0 | 0 100 0 | F 65%, Cr 31% |
| 433.9 | 23.0 | A (∥ b) | 0.831 | 0.0 | 0 100 0 | F 94% |
| 440.5 | 22.7 | B (⊥ b) | 25.4 | 0.4 | 8 0 92 | F 87%; stretches Pt–F |
| 442.3 | 22.6 | A (∥ b) | 1.58 | 0.0 | 0 100 0 | F 63%, Cr 29% |
| 448.3 | 22.3 | A (∥ b) | 0.0084 | 0.0 | 0 100 0 | F 95%; stretches Pt–F |
| 467.7 | 21.4 | B (⊥ b) | 0.0230 | 0.0 | 99 0 1 | F 88%; stretches Pt–F |
| 496.1 | 20.2 | B (⊥ b) | 162 | 2.4 | 0 0 100 | F 72%, Cr 21%; stretches Cr–F |
| 514.0 | 19.5 | A (∥ b) | 27.1 | 0.4 | 0 100 0 | F 79%; bends BeF₄ groups |
| 514.6 | 19.4 | B (⊥ b) | 539 | 8.1 | 100 0 0 | F 68%, Cr 24%; stretches Cr–F |
| 518.1 | 19.3 | B (⊥ b) | 9.34 | 0.1 | 99 0 1 | F 74%, Cr 23%; stretches Cr–F |
| 528.6 | 18.9 | B (⊥ b) | 0.245 | 0.0 | 92 0 8 | F 66%, Cr 29%; stretches Cr–F |
| 529.8 | 18.9 | A (∥ b) | 26.7 | 0.4 | 0 100 0 | F 75%, Cr 19%; stretches Cr–F |
| 539.7 | 18.5 | A (∥ b) | 882 | 13.3 | 0 100 0 | F 85%; stretches Pt–F and Cr–F |
| 543.2 | 18.4 | B (⊥ b) | 1.21 | 0.0 | 59 0 41 | F 78%, Cr 19%; stretches Cr–F |
| 544.4 | 18.4 | B (⊥ b) | 56.8 | 0.9 | 4 0 96 | F 77%, Cr 23%; stretches Cr–F |
| 545.2 | 18.3 | A (∥ b) | 30.1 | 0.5 | 0 100 0 | F 79%, Cr 20%; stretches Cr–F |
| 546.1 | 18.3 | A (∥ b) | 328 | 5.0 | 0 100 0 | F 82%; stretches Cr–F |
| 547.6 | 18.3 | A (∥ b) | 120 | 1.8 | 0 100 0 | F 83%; stretches Cr–F and Pt–F |
| 550.9 | 18.2 | B (⊥ b) | 5.51 | 0.1 | 48 0 52 | F 84%; stretches Cr–F and Pt–F |
| 564.2 | 17.7 | B (⊥ b) | 656 | 9.9 | 10 0 90 | F 86%; stretches Cr–F and Pt–F |
| 568.7 | 17.6 | B (⊥ b) | 914 | 13.8 | 87 0 13 | F 86%; stretches Pt–F |
| 569.2 | 17.6 | A (∥ b) | 9.78 | 0.1 | 0 100 0 | F 91%; stretches Pt–F and Cr–F |
| 581.4 | 17.2 | A (∥ b) | 31.3 | 0.5 | 0 100 0 | F 91%; stretches Pt–F and Cr–F |
| 585.6 | 17.1 | B (⊥ b) | 3.78 | 0.1 | 9 0 91 | F 89%; stretches Pt–F and Cr–F |
| 601.7 | 16.6 | A (∥ b) | 2.66 | 0.0 | 0 100 0 | F 94%; stretches Pt–F and Cr–F |
| 609.5 | 16.4 | B (⊥ b) | 0.502 | 0.0 | 99 0 1 | F 91%; stretches Pt–F |
| 611.8 | 16.3 | B (⊥ b) | 235 | 3.5 | 100 0 0 | F 92%; stretches Pt–F |
| 635.1 | 15.7 | A (∥ b) | 0.545 | 0.0 | 0 100 0 | F 98%; stretches Cr–F and Pt–F |
| 664.5 | 15.0 | A (∥ b) | 0.870 | 0.0 | 0 100 0 | F 81%, Cr 19%; stretches Be–F symmetrically |
| 681.1 | 14.7 | A (∥ b) | 0.0667 | 0.0 | 0 100 0 | F 75%, Cr 22%; stretches Cr–F |
| 724.8 | 13.8 | A (∥ b) | 0.0087 | 0.0 | 0 100 0 | Be 74%, F 25%; stretches Be–F out of phase |
| 753.7 | 13.3 | A (∥ b) | 372 | 5.6 | 0 100 0 | Be 68%, F 31%; stretches Be–F out of phase |
| 778.4 | 12.8 | B (⊥ b) | 670 | 10.1 | 1 0 99 | Be 82%, F 18%; stretches Be–F out of phase |
| 787.7 | 12.7 | B (⊥ b) | 0.299 | 0.0 | 24 0 76 | Be 82%, F 16%; stretches Be–F out of phase |
| 855.1 | 11.7 | B (⊥ b) | 882 | 13.3 | 99 0 1 | Be 75%, F 25%; stretches Be–F out of phase |
| 864.0 | 11.6 | B (⊥ b) | 0.296 | 0.0 | 99 0 1 | Be 78%, F 21%; stretches Be–F out of phase |

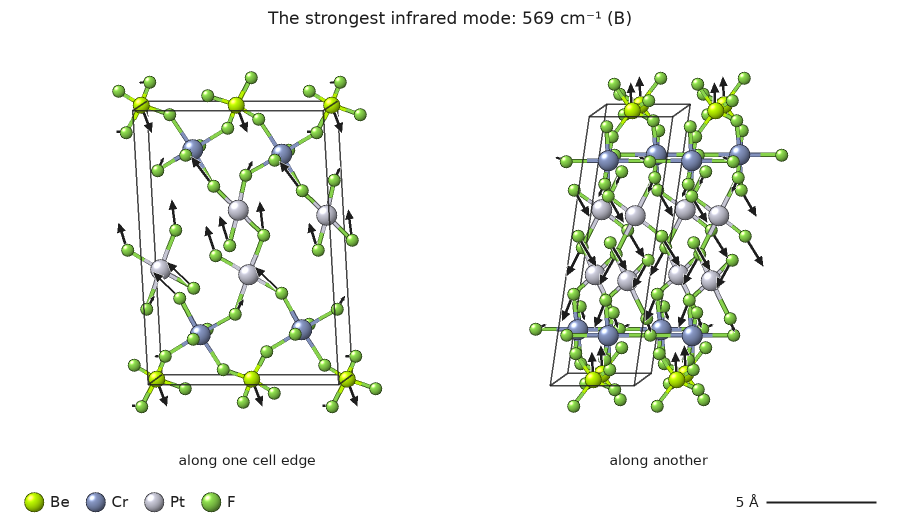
The strongest infrared mode of polymorph S1 of BeCr2Pt2F12, at 569 cm⁻¹ (B). Its kinetic energy and motion: F 86%; stretches Pt–F. The arrows give the atoms' displacements, much enlarged and seen along two edges of the cell. Those under 15% of the largest are left out.

### The spectrum

A line's oscillator tensor is S(αβ) = 4π(e²/4πε₀) p(α) p(β)/V, with e²/4πε₀ = 14.400 eV Å and V = 418.69 Å³, times 521.47² to put it in cm⁻². With ε∞, from the permittivity's run, in the last row:

| cm⁻¹ | S xx | yy | zz | yz | xz | xy |
| --- | --- | --- | --- | --- | --- | --- |
| 25.4 | 0 | 2 | 0 | 0 | 0 | 0 |
| 59.5 | 16 | 0 | 54 | 0 | 29 | 0 |
| 64.3 | 0 | 2 | 0 | 0 | 0 | 0 |
| 68.1 | 1 | 0 | 4 | 0 | 2 | 0 |
| 75.5 | 0 | 0 | 0 | 0 | 0 | 0 |
| 76.6 | 0 | 0 | 6 | 0 | 0 | 0 |
| 94.9 | 0 | 6 | 0 | 0 | 0 | 0 |
| 97.6 | 3 | 0 | 12 | 0 | -6 | 0 |
| 105.1 | 5 | 0 | 109 | 0 | -23 | 0 |
| 113.7 | 0 | 11 | 0 | 0 | 0 | 0 |
| 114.8 | 0 | 0 | 0 | 0 | 0 | 0 |
| 118.7 | 0 | 4 | 0 | 0 | 0 | 0 |
| 125.7 | 500 | 0 | 4 | 0 | -47 | 0 |
| 126.5 | 0 | 49 | 0 | 0 | 0 | 0 |
| 131.0 | 0 | 0 | 36 | 0 | 1 | 0 |
| 133.4 | 0 | 28 | 0 | 0 | 0 | 0 |
| 139.9 | 0 | 35 | 0 | 0 | 0 | 0 |
| 141.3 | 2 | 0 | 71 | 0 | 11 | 0 |
| 148.2 | 1 | 0 | 53 | 0 | 9 | 0 |
| 148.3 | 0 | 0 | 0 | 0 | 0 | 0 |
| 155.5 | 0 | 0 | 0 | 0 | 0 | 0 |
| 157.9 | 107 | 0 | 12 | 0 | -36 | 0 |
| 159.9 | 0 | 55 | 0 | 0 | 0 | 0 |
| 174.0 | 14 | 0 | 10 | 0 | -12 | 0 |
| 174.5 | 0 | 1 | 0 | 0 | 0 | 0 |
| 178.8 | 0 | 0 | 0 | 0 | 0 | 0 |
| 186.1 | 883 | 0 | 19 | 0 | -130 | 0 |
| 188.4 | 0 | 123 | 0 | 0 | 0 | 0 |
| 192.7 | 130 | 0 | 1 | 0 | -12 | 0 |
| 201.1 | 99 | 0 | 1062 | 0 | -323 | 0 |
| 201.9 | 30 | 0 | 46 | 0 | 37 | 0 |
| 204.2 | 0 | 511 | 0 | 0 | 0 | 0 |
| 207.6 | 0 | 0 | 0 | 0 | 0 | 0 |
| 209.0 | 0 | 392 | 0 | 0 | 0 | 0 |
| 210.7 | 78 | 0 | 2 | 0 | 11 | 0 |
| 216.5 | 0 | 5049 | 0 | 0 | 0 | 0 |
| 220.7 | 2123 | 0 | 822 | 0 | 1321 | 0 |
| 225.7 | 0 | 1400 | 0 | 0 | 0 | 0 |
| 227.2 | 1465 | 0 | 111 | 0 | 403 | 0 |
| 232.4 | 2194 | 0 | 937 | 0 | -1434 | 0 |
| 237.7 | 620 | 0 | 2 | 0 | 34 | 0 |
| 239.5 | 0 | 3293 | 0 | 0 | 0 | 0 |
| 244.5 | 5206 | 0 | 6979 | 0 | -6028 | 0 |
| 245.9 | 4633 | 0 | 4200 | 0 | 4411 | 0 |
| 246.3 | 0 | 43 | 0 | 0 | 0 | 0 |
| 256.9 | 0 | 5 | 0 | 0 | 0 | 0 |
| 264.6 | 1523 | 0 | 10900 | 0 | 4074 | 0 |
| 266.4 | 0 | 7302 | 0 | 0 | 0 | 0 |
| 273.8 | 0 | 5423 | 0 | 0 | 0 | 0 |
| 288.6 | 0 | 35 | 0 | 0 | 0 | 0 |
| 300.2 | 14 | 0 | 330 | 0 | -68 | 0 |
| 309.9 | 5043 | 0 | 664 | 0 | -1830 | 0 |
| 314.7 | 0 | 398 | 0 | 0 | 0 | 0 |
| 315.6 | 304 | 0 | 15358 | 0 | 2162 | 0 |
| 319.2 | 8812 | 0 | 640 | 0 | 2374 | 0 |
| 345.5 | 0 | 788 | 0 | 0 | 0 | 0 |
| 358.0 | 0 | 961 | 0 | 0 | 0 | 0 |
| 358.1 | 148 | 0 | 3 | 0 | 21 | 0 |
| 371.0 | 21319 | 0 | 2882 | 0 | -7838 | 0 |
| 376.1 | 0 | 1538 | 0 | 0 | 0 | 0 |
| 388.0 | 0 | 0 | 3 | 0 | 0 | 0 |
| 388.8 | 0 | 4572 | 0 | 0 | 0 | 0 |
| 398.1 | 2402 | 0 | 14030 | 0 | 5805 | 0 |
| 422.1 | 0 | 4 | 0 | 0 | 0 | 0 |
| 433.9 | 0 | 200 | 0 | 0 | 0 | 0 |
| 440.5 | 506 | 0 | 5626 | 0 | -1687 | 0 |
| 442.3 | 0 | 381 | 0 | 0 | 0 | 0 |
| 448.3 | 0 | 2 | 0 | 0 | 0 | 0 |
| 467.7 | 5 | 0 | 0 | 0 | 1 | 0 |
| 496.1 | 131 | 0 | 38931 | 0 | 2258 | 0 |
| 514.0 | 0 | 6546 | 0 | 0 | 0 | 0 |
| 514.6 | 129734 | 0 | 213 | 0 | 5263 | 0 |
| 518.1 | 2224 | 0 | 26 | 0 | 243 | 0 |
| 528.6 | 54 | 0 | 5 | 0 | 16 | 0 |
| 529.8 | 0 | 6447 | 0 | 0 | 0 | 0 |
| 539.7 | 0 | 212705 | 0 | 0 | 0 | 0 |
| 543.2 | 172 | 0 | 119 | 0 | 143 | 0 |
| 544.4 | 534 | 0 | 13169 | 0 | -2653 | 0 |
| 545.2 | 0 | 7265 | 0 | 0 | 0 | 0 |
| 546.1 | 0 | 79068 | 0 | 0 | 0 | 0 |
| 547.6 | 0 | 28974 | 0 | 0 | 0 | 0 |
| 550.9 | 643 | 0 | 687 | 0 | 664 | 0 |
| 564.2 | 16215 | 0 | 141837 | 0 | 47958 | 0 |
| 568.7 | 190763 | 0 | 29645 | 0 | -75201 | 0 |
| 569.2 | 0 | 2359 | 0 | 0 | 0 | 0 |
| 581.4 | 0 | 7552 | 0 | 0 | 0 | 0 |
| 585.6 | 78 | 0 | 832 | 0 | 255 | 0 |
| 601.7 | 0 | 641 | 0 | 0 | 0 | 0 |
| 609.5 | 119 | 0 | 2 | 0 | 14 | 0 |
| 611.8 | 56542 | 0 | 5 | 0 | 548 | 0 |
| 635.1 | 0 | 132 | 0 | 0 | 0 | 0 |
| 664.5 | 0 | 210 | 0 | 0 | 0 | 0 |
| 681.1 | 0 | 16 | 0 | 0 | 0 | 0 |
| 724.8 | 0 | 2 | 0 | 0 | 0 | 0 |
| 753.7 | 0 | 89675 | 0 | 0 | 0 | 0 |
| 778.4 | 1017 | 0 | 160581 | 0 | -12776 | 0 |
| 787.7 | 18 | 0 | 55 | 0 | -31 | 0 |
| 855.1 | 211274 | 0 | 1443 | 0 | 17459 | 0 |
| 864.0 | 71 | 0 | 1 | 0 | -6 | 0 |
| ε∞ | 2.893 | 2.709 | 2.590 | 0.000 | -0.043 | 0.000 |

Each line is a damped oscillator, which adds S/(ω₀² − ω² − iγω) to ε∞. A harmonic calculation gives no γ, so for drawing and tabulating the curves it is set to 3 cm⁻¹ plus 2% of ω₀, which is a setting and not a result. The peaks' heights rest on that, and their areas don't. With the complex index N = √ε, the reflectivity at normal incidence is |(N − 1)/(N + 1)|² and the absorption coefficient is 4πω Im N, with ω in cm⁻¹. Where a line is strong enough for its longitudinal frequency to lie well above it compared with the damping, the real part of the permittivity along its polarisation is negative over much of the range between the two, so light of that polarisation is strongly reflected there (a reststrahlen band), with a peak reflectivity that depends on the assumed damping. The permittivity has off-diagonal entries, which mix the polarisations, so these curves from its diagonal are approximate.

| cm⁻¹ | ε xx (real, imaginary) | ε yy (real, imaginary) | ε zz (real, imaginary) | Reflectivity along x, y, z (%) | Mean absorption (cm⁻¹) |
| --- | --- | --- | --- | --- | --- |
| 10 | 5.18, 0.00 | 4.53, 0.00 | 4.36, 0.00 | 15.2 13.0 12.4 | 0.0440 |
| 20 | 5.19, 0.00 | 4.54, 0.00 | 4.36, 0.00 | 15.2 13.0 12.4 | 0.207 |
| 30 | 5.20, 0.01 | 4.54, 0.01 | 4.37, 0.01 | 15.2 13.0 12.5 | 0.472 |
| 40 | 5.21, 0.01 | 4.55, 0.01 | 4.39, 0.01 | 15.3 13.1 12.5 | 0.795 |
| 50 | 5.23, 0.01 | 4.56, 0.01 | 4.43, 0.02 | 15.3 13.1 12.7 | 1.71 |
| 60 | 5.23, 0.07 | 4.58, 0.01 | 4.35, 0.21 | 15.3 13.2 12.4 | 17.3 |
| 70 | 5.25, 0.02 | 4.59, 0.01 | 4.38, 0.03 | 15.4 13.2 12.5 | 3.78 |
| 80 | 5.29, 0.02 | 4.62, 0.01 | 4.42, 0.02 | 15.5 13.3 12.6 | 3.90 |
| 90 | 5.33, 0.02 | 4.65, 0.02 | 4.47, 0.02 | 15.7 13.4 12.8 | 5.23 |
| 100 | 5.39, 0.03 | 4.67, 0.02 | 4.54, 0.07 | 15.8 13.5 13.0 | 11.7 |
| 110 | 5.47, 0.05 | 4.72, 0.03 | 4.42, 0.07 | 16.1 13.7 12.6 | 14.5 |
| 120 | 5.68, 0.16 | 4.76, 0.04 | 4.53, 0.03 | 16.7 13.8 13.0 | 25.9 |
| 130 | 5.13, 0.24 | 4.77, 0.07 | 4.61, 0.08 | 15.0 13.8 13.3 | 48.1 |
| 140 | 5.40, 0.07 | 4.81, 0.08 | 4.66, 0.11 | 15.9 14.0 13.5 | 34.9 |
| 150 | 5.55, 0.07 | 4.89, 0.05 | 4.64, 0.09 | 16.3 14.2 13.4 | 28.9 |
| 160 | 5.60, 0.14 | 4.98, 0.10 | 4.75, 0.06 | 16.5 14.5 13.8 | 43.6 |
| 170 | 5.80, 0.10 | 5.09, 0.07 | 4.89, 0.06 | 17.1 14.9 14.2 | 35.6 |
| 180 | 6.11, 0.25 | 5.28, 0.10 | 5.04, 0.09 | 18.0 15.5 14.7 | 68.7 |
| 190 | 5.70, 0.47 | 5.47, 0.22 | 5.28, 0.16 | 16.9 16.1 15.5 | 142 |
| 200 | 6.09, 0.29 | 5.99, 0.41 | 5.51, 0.82 | 17.9 17.7 16.5 | 266 |
| 210 | 6.60, 0.40 | 6.41, 1.23 | 5.35, 0.31 | 19.4 19.3 15.8 | 340 |
| 220 | 7.09, 1.75 | 3.95, 2.09 | 5.87, 0.79 | 21.5 14.3 17.5 | 919 |
| 230 | 6.51, 2.06 | 4.45, 0.93 | 6.41, 0.98 | 20.5 13.3 19.1 | 782 |
| 240 | 6.89, 2.61 | 4.40, 2.02 | 7.74, 2.57 | 22.1 15.2 23.8 | 1422 |
| 250 | 2.62, 2.29 | 4.70, 0.59 | 2.89, 2.71 | 12.4 13.8 14.6 | 1597 |
| 260 | 4.32, 0.78 | 6.09, 1.32 | 5.59, 2.69 | 12.7 18.6 19.5 | 1095 |
| 270 | 4.39, 0.51 | 3.69, 3.26 | 1.44, 2.08 | 12.7 17.6 11.2 | 1864 |
| 280 | 5.05, 0.27 | 2.32, 1.09 | 3.07, 0.55 | 14.8 6.6 7.9 | 663 |
| 290 | 5.62, 0.30 | 3.32, 0.33 | 4.03, 0.42 | 16.6 8.6 11.4 | 313 |
| 300 | 6.38, 0.61 | 3.81, 0.19 | 4.93, 0.74 | 18.9 10.4 14.7 | 422 |
| 310 | 6.43, 2.54 | 4.15, 0.20 | 6.22, 2.56 | 21.0 11.7 20.6 | 1354 |
| 320 | 4.24, 3.35 | 4.25, 0.18 | 1.07, 3.10 | 18.6 12.1 18.4 | 2488 |
| 330 | 4.23, 0.73 | 4.51, 0.14 | 2.35, 0.64 | 12.4 12.9 5.2 | 577 |
| 340 | 5.15, 0.42 | 4.77, 0.23 | 3.17, 0.32 | 15.2 13.9 8.0 | 333 |
| 350 | 5.94, 0.51 | 4.79, 0.32 | 3.69, 0.25 | 17.6 14.0 10.0 | 358 |
| 360 | 7.05, 1.21 | 4.85, 0.41 | 4.18, 0.33 | 20.9 14.2 11.8 | 606 |
| 370 | 6.10, 5.50 | 5.19, 0.39 | 4.39, 0.96 | 26.5 15.3 13.2 | 2079 |
| 380 | 3.04, 1.54 | 5.20, 0.66 | 4.42, 0.56 | 10.2 15.5 12.9 | 1127 |
| 390 | 4.33, 0.69 | 4.73, 1.21 | 5.35, 1.18 | 12.7 14.6 16.4 | 1134 |
| 400 | 4.56, 0.81 | 4.77, 0.35 | 3.10, 3.01 | 13.6 13.9 16.0 | 1758 |
| 410 | 4.99, 0.35 | 5.17, 0.22 | 3.14, 0.72 | 14.6 15.2 8.4 | 568 |
| 420 | 5.48, 0.28 | 5.49, 0.21 | 3.89, 0.40 | 16.1 16.2 10.8 | 366 |
| 430 | 5.92, 0.30 | 5.82, 0.25 | 4.50, 0.51 | 17.5 17.2 13.1 | 418 |
| 440 | 6.32, 0.40 | 6.11, 0.32 | 4.49, 1.31 | 18.6 18.0 14.0 | 830 |
| 450 | 6.76, 0.38 | 6.44, 0.32 | 4.31, 0.56 | 19.8 18.9 12.5 | 511 |
| 460 | 7.36, 0.45 | 6.92, 0.36 | 4.94, 0.43 | 21.3 20.2 14.5 | 483 |
| 470 | 8.11, 0.61 | 7.51, 0.46 | 5.64, 0.57 | 23.2 21.7 16.7 | 610 |
| 480 | 9.17, 0.91 | 8.26, 0.62 | 6.65, 1.07 | 25.5 23.5 19.8 | 933 |
| 490 | 10.79, 1.59 | 9.30, 0.88 | 7.93, 3.49 | 28.8 25.7 25.3 | 2035 |
| 500 | 13.60, 3.67 | 10.81, 1.42 | 2.63, 4.78 | 33.9 28.7 23.2 | 3974 |
| 510 | 15.83, 13.54 | 13.04, 2.82 | 3.55, 1.56 | 43.7 32.8 11.7 | 5075 |
| 520 | -1.84, 12.22 | 15.88, 4.96 | 5.07, 1.13 | 48.9 37.2 15.5 | 7687 |
| 530 | 1.55, 4.00 | 21.91, 13.00 | 6.64, 1.45 | 21.5 46.2 20.1 | 6183 |
| 540 | 5.42, 2.96 | 9.00, 37.17 | 8.51, 3.08 | 19.7 60.3 25.8 | 11216 |
| 550 | 9.24, 4.32 | -16.23, 20.97 | 9.68, 5.29 | 28.5 71.7 30.3 | 14140 |
| 560 | 13.81, 11.57 | -11.54, 6.40 | 11.16, 15.00 | 40.9 77.3 43.6 | 16203 |
| 570 | -2.87, 24.31 | -6.94, 3.23 | -7.19, 14.31 | 59.0 75.7 60.4 | 23410 |
| 580 | -8.43, 7.62 | -4.67, 2.44 | -5.94, 4.22 | 67.2 70.3 66.9 | 19306 |
| 590 | -3.89, 3.37 | -3.60, 1.37 | -3.24, 1.80 | 59.0 74.6 66.0 | 14636 |
| 600 | -0.68, 3.18 | -2.36, 0.86 | -1.65, 0.96 | 30.4 72.9 60.4 | 10807 |
| 610 | -0.68, 6.61 | -1.52, 0.59 | -0.65, 0.61 | 37.8 69.8 46.4 | 10343 |
| 620 | -4.12, 3.40 | -0.84, 0.43 | 0.03, 0.43 | 60.5 61.8 19.6 | 9266 |
| 630 | -2.57, 1.34 | -0.31, 0.35 | 0.54, 0.33 | 65.6 44.5 3.2 | 6579 |
| 640 | -1.42, 0.75 | 0.11, 0.30 | 0.94, 0.27 | 62.1 17.5 0.5 | 4523 |
| 650 | -0.64, 0.51 | 0.48, 0.26 | 1.27, 0.23 | 50.8 3.8 0.6 | 3091 |
| 660 | -0.07, 0.38 | 0.80, 0.24 | 1.55, 0.21 | 27.4 0.7 1.4 | 1925 |
| 670 | 0.37, 0.30 | 1.08, 0.23 | 1.81, 0.20 | 6.3 0.3 2.3 | 1165 |
| 680 | 0.73, 0.25 | 1.36, 0.22 | 2.06, 0.20 | 1.1 0.8 3.3 | 881 |
| 690 | 1.04, 0.22 | 1.64, 0.24 | 2.30, 0.20 | 0.3 1.7 4.3 | 771 |
| 700 | 1.31, 0.20 | 1.94, 0.27 | 2.55, 0.23 | 0.6 2.9 5.4 | 748 |
| 710 | 1.55, 0.18 | 2.30, 0.35 | 2.83, 0.26 | 1.3 4.5 6.6 | 797 |
| 720 | 1.78, 0.18 | 2.75, 0.51 | 3.16, 0.33 | 2.1 6.5 8.0 | 945 |
| 730 | 1.99, 0.18 | 3.39, 0.90 | 3.57, 0.44 | 3.0 9.7 9.7 | 1292 |
| 740 | 2.20, 0.18 | 4.32, 2.07 | 4.12, 0.66 | 3.9 15.1 11.9 | 2189 |
| 750 | 2.42, 0.19 | 3.65, 5.72 | 4.92, 1.11 | 4.8 26.0 15.0 | 4909 |
| 760 | 2.64, 0.22 | -1.66, 4.45 | 6.17, 2.30 | 5.8 39.6 20.0 | 7358 |
| 770 | 2.89, 0.27 | -1.28, 1.58 | 7.27, 6.16 | 6.8 42.4 29.0 | 7836 |
| 780 | 3.11, 0.34 | -0.46, 0.73 | -0.09, 10.81 | 7.8 34.8 43.7 | 10597 |
| 790 | 3.39, 0.36 | 0.08, 0.42 | -3.59, 4.36 | 8.9 17.4 53.2 | 8818 |
| 800 | 3.79, 0.45 | 0.43, 0.27 | -2.16, 1.76 | 10.5 4.8 54.4 | 6325 |
| 810 | 4.29, 0.63 | 0.69, 0.20 | -1.10, 0.91 | 12.5 1.2 49.9 | 4719 |
| 820 | 5.00, 0.98 | 0.88, 0.15 | -0.42, 0.55 | 15.1 0.3 38.9 | 3575 |
| 830 | 6.05, 1.74 | 1.03, 0.12 | 0.05, 0.38 | 19.0 0.1 19.8 | 2847 |
| 840 | 7.52, 3.83 | 1.16, 0.10 | 0.38, 0.29 | 25.1 0.2 6.0 | 3321 |
| 850 | 6.82, 9.86 | 1.26, 0.08 | 0.62, 0.27 | 35.8 0.4 2.0 | 6441 |
| 860 | -2.94, 9.92 | 1.35, 0.07 | 0.75, 0.23 | 49.4 0.6 0.9 | 9856 |
| 870 | -3.72, 3.85 | 1.43, 0.06 | 0.90, 0.15 | 55.7 0.8 0.2 | 8147 |
| 880 | -2.25, 1.74 | 1.50, 0.05 | 1.04, 0.12 | 55.8 1.0 0.1 | 6176 |
| 890 | -1.22, 0.96 | 1.56, 0.05 | 1.15, 0.10 | 51.6 1.2 0.2 | 4628 |
| 900 | -0.54, 0.61 | 1.61, 0.04 | 1.25, 0.08 | 42.2 1.4 0.3 | 3301 |
| 910 | -0.07, 0.42 | 1.66, 0.04 | 1.33, 0.07 | 25.7 1.6 0.5 | 2063 |
| 920 | 0.28, 0.31 | 1.71, 0.03 | 1.41, 0.06 | 9.2 1.8 0.7 | 1154 |
| 930 | 0.54, 0.24 | 1.75, 0.03 | 1.47, 0.05 | 2.8 1.9 0.9 | 740 |
| 940 | 0.75, 0.19 | 1.79, 0.03 | 1.53, 0.05 | 0.8 2.1 1.1 | 539 |
| 950 | 0.92, 0.15 | 1.82, 0.03 | 1.58, 0.04 | 0.2 2.2 1.3 | 421 |
| 960 | 1.07, 0.13 | 1.86, 0.02 | 1.63, 0.04 | 0.1 2.4 1.5 | 344 |
| 970 | 1.19, 0.11 | 1.89, 0.02 | 1.67, 0.03 | 0.2 2.5 1.6 | 289 |
| 980 | 1.29, 0.09 | 1.92, 0.02 | 1.71, 0.03 | 0.5 2.6 1.8 | 249 |
| 990 | 1.39, 0.08 | 1.94, 0.02 | 1.75, 0.03 | 0.7 2.7 1.9 | 218 |
| 1000 | 1.47, 0.07 | 1.97, 0.02 | 1.78, 0.03 | 0.9 2.8 2.1 | 194 |
| 1010 | 1.54, 0.06 | 1.99, 0.02 | 1.81, 0.02 | 1.2 2.9 2.2 | 174 |
| 1020 | 1.60, 0.06 | 2.01, 0.02 | 1.84, 0.02 | 1.4 3.0 2.3 | 157 |
| 1030 | 1.66, 0.05 | 2.03, 0.02 | 1.87, 0.02 | 1.6 3.1 2.4 | 143 |
| 1040 | 1.71, 0.05 | 2.05, 0.01 | 1.89, 0.02 | 1.8 3.2 2.5 | 132 |
| 1050 | 1.76, 0.04 | 2.07, 0.01 | 1.92, 0.02 | 2.0 3.3 2.6 | 122 |
| 1060 | 1.81, 0.04 | 2.09, 0.01 | 1.94, 0.02 | 2.2 3.3 2.7 | 113 |

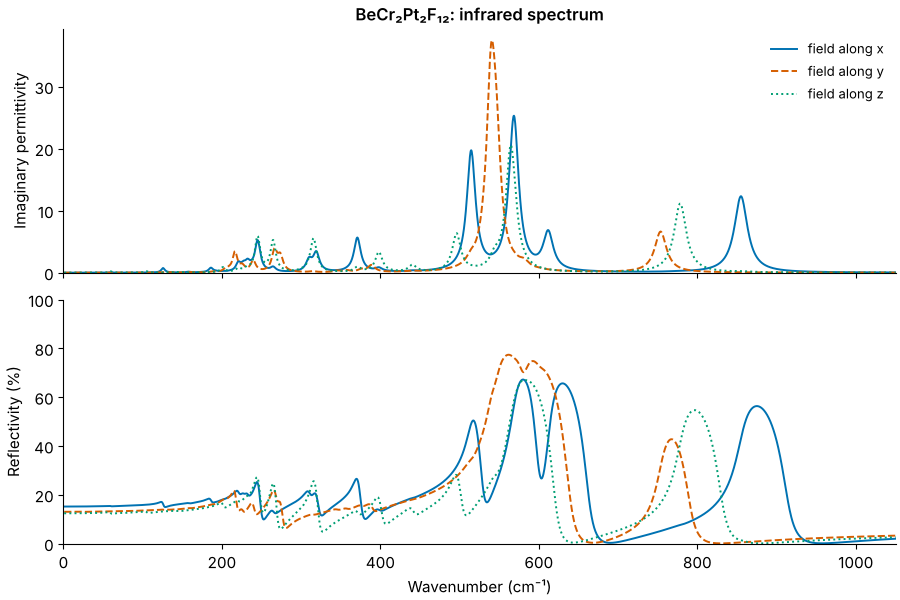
The imaginary permittivity (top) and the reflectivity at normal incidence (bottom) of polymorph S1 of BeCr2Pt2F12, for light polarised along each Cartesian axis. Each line has an assumed width of 3 cm⁻¹ plus 2% of its frequency.

Without damping, the widest bands of negative permittivity are 855–913 cm⁻¹ along x; 582–634 cm⁻¹ along y; 569–620 cm⁻¹ along z.

### Error bars

The whole strength is 6613 ± 1 km/mol per formula unit. Worked out again, it changes by 0.8 with the field's response from the other k-mesh.

The error bars are numerical, and rounded up. They leave out the functional's own error, which is usually the larger, and all effects of temperature.

### Limits

Widths are assumed. Overtones, combinations, free carriers and the shifts that a powder's grains cause are left out.

## Phonon polaritons: polymorph S1 of BeCr2Pt2F12

The modes are from r²SCAN+rVV10 with a Hubbard U of 3.07 eV on Cr and 2.78 eV on Pt, and the response to a field from HSE06, in our DFT code. The log of the vibrations tells of the spins and the U.

Light and a polar vibration of the same frequency mix into a phonon polariton. Its wave vector is k = 2πν√ε(ν), where ε(ν) is ε∞ plus each mode's S/(ν₀² − ν²). The strengths S follow from the Born charges and the modes, and are printed in the log of the infrared spectrum.

With ε∞ of 2.893, 2.709 and 2.590 along x, y and z, and without damping, these give the following. A dash marks a negative permittivity, at which no wave travels. Only the diagonal is used, which is approximate in a crystal of this low symmetry.

| cm⁻¹ | ε xx | ε yy | ε zz | k/2π along x, y, z's fields (cm⁻¹) |
| --- | --- | --- | --- | --- |
| 15.4 | 5.18 | 4.54 | 4.36 | 35 33 32 |
| 30.4 | 5.20 | 4.54 | 4.38 | 69 65 64 |
| 45.4 | 5.22 | 4.56 | 4.41 | 104 97 95 |
| 60.4 | 5.09 | 4.58 | 3.89 | 136 129 119 |
| 75.4 | 5.27 | 4.61 | 4.43 | 173 162 159 |
| 90.4 | 5.34 | 4.65 | 4.48 | 209 195 191 |
| 105.4 | 5.34 | 4.70 | 2.46 | 244 228 165 |
| 120.4 | 5.77 | 4.76 | 4.54 | 289 263 256 |
| 135.4 | 5.29 | 4.76 | 4.62 | 311 295 291 |
| 150.4 | 5.56 | 4.90 | 4.59 | 355 333 322 |
| 165.4 | 5.70 | 5.01 | 4.82 | 395 370 363 |
| 180.4 | 6.24 | 5.30 | 5.06 | 451 415 406 |
| 195.4 | 5.79 | 5.73 | 5.65 | 470 468 464 |
| 210.4 | 7.33 | 6.33 | 5.39 | 570 529 488 |
| 225.4 | 7.95 | 13.27 | 6.03 | 636 821 553 |
| 240.4 | 8.31 | -3.19 | 9.96 | 693 – 759 |
| 255.4 | 3.44 | 5.53 | 4.49 | 473 601 541 |
| 270.4 | 4.23 | 3.66 | 0.27 | 556 517 141 |
| 285.4 | 5.36 | 2.84 | 3.60 | 661 481 541 |
| 300.4 | 6.50 | 3.81 | 2.15 | 766 587 441 |
| 315.4 | 9.80 | 3.28 | 121.63 | 987 571 3478 |
| 330.4 | 4.08 | 4.52 | 2.23 | 667 703 493 |
| 345.4 | 5.59 | 13.62 | 3.45 | 817 1275 642 |
| 360.4 | 7.56 | 4.41 | 4.27 | 991 757 745 |
| 375.4 | -1.16 | 8.28 | 3.67 | – 1080 719 |
| 390.4 | 4.40 | 1.24 | 6.14 | 819 435 967 |
| 405.4 | 4.57 | 4.97 | 1.83 | 867 904 548 |
| 420.4 | 5.49 | 5.51 | 3.90 | 985 987 830 |
| 435.4 | 6.23 | 5.87 | 5.50 | 1087 1055 1021 |
| 450.4 | 6.78 | 6.46 | 4.18 | 1173 1144 921 |
| 465.4 | 7.79 | 7.25 | 5.34 | 1299 1253 1076 |
| 480.4 | 9.36 | 8.37 | 7.06 | 1470 1389 1277 |
| 495.4 | 13.01 | 10.22 | 59.13 | 1787 1584 3809 |
| 510.4 | 37.47 | 14.95 | 3.24 | 3124 1973 919 |
| 525.4 | -3.74 | 22.90 | 6.00 | – 2514 1287 |
| 540.4 | 5.81 | -278.48 | 11.37 | 1302 – 1822 |
| 555.4 | 15.11 | -21.21 | 17.28 | 2159 – 2309 |
| 570.4 | -101.34 | -8.93 | -34.04 | – – – |
| 585.4 | -7.02 | -5.68 | -1.87 | – – – |
| 600.4 | 0.38 | -2.07 | -1.79 | 368 – – |
| 615.4 | -14.60 | -1.19 | -0.32 | – – – |
| 630.4 | -2.92 | -0.30 | 0.53 | – – 457 |
| 645.4 | -1.06 | 0.30 | 1.11 | – 353 679 |
| 660.4 | -0.09 | 0.84 | 1.56 | – 604 824 |
| 675.4 | 0.55 | 1.23 | 1.94 | 503 748 942 |
| 690.4 | 1.04 | 1.66 | 2.32 | 704 890 1051 |
| 705.4 | 1.44 | 2.16 | 2.72 | 846 1037 1163 |
| 720.4 | 1.79 | 2.89 | 3.21 | 963 1224 1292 |
| 735.4 | 2.11 | 4.50 | 3.94 | 1068 1559 1460 |
| 750.4 | 2.44 | 19.42 | 5.32 | 1171 3307 1731 |
| 765.4 | 2.80 | -3.61 | 9.64 | 1282 – 2376 |
| 780.4 | 2.82 | -0.66 | -50.63 | 1311 – – |
| 795.4 | 3.64 | 0.22 | -4.23 | 1517 372 – |
| 810.4 | 4.44 | 0.67 | -1.32 | 1708 662 – |
| 825.4 | 5.93 | 0.95 | -0.23 | 2010 805 – |
| 840.4 | 10.25 | 1.15 | 0.37 | 2691 902 513 |
| 855.4 | -406.10 | 1.30 | -2.11 | – 977 – |
| 870.4 | -6.11 | 1.43 | 0.88 | – 1040 815 |
| 885.4 | -2.05 | 1.53 | 1.09 | – 1094 925 |
| 900.4 | -0.65 | 1.61 | 1.25 | – 1143 1006 |
| 915.4 | 0.07 | 1.69 | 1.37 | 246 1188 1072 |
| 930.4 | 0.52 | 1.75 | 1.47 | 672 1231 1129 |
| 945.4 | 0.83 | 1.81 | 1.56 | 862 1270 1180 |
| 960.4 | 1.06 | 1.86 | 1.63 | 989 1308 1226 |
| 975.4 | 1.24 | 1.90 | 1.69 | 1086 1345 1269 |
| 990.4 | 1.38 | 1.94 | 1.75 | 1165 1380 1309 |
| 1005.4 | 1.50 | 1.98 | 1.80 | 1232 1415 1348 |
| 1020.4 | 1.60 | 2.01 | 1.84 | 1291 1448 1384 |
| 1035.4 | 1.69 | 2.05 | 1.88 | 1345 1481 1420 |
| 1050.4 | 1.76 | 2.07 | 1.92 | 1395 1513 1454 |
| 1065.4 | 1.83 | 2.10 | 1.95 | 1441 1544 1487 |
| 1080.4 | 1.89 | 2.13 | 1.98 | 1484 1575 1519 |
| 1095.4 | 1.94 | 2.15 | 2.01 | 1526 1606 1551 |
| 1110.4 | 1.99 | 2.17 | 2.03 | 1565 1636 1582 |
| 1125.4 | 2.03 | 2.19 | 2.05 | 1604 1666 1613 |
| 1140.4 | 2.07 | 2.21 | 2.08 | 1641 1695 1643 |

Where some of the whole tensor's principal values are negative and others positive the crystal is hyperbolic, and guides light on cones. These are the ranges over which the number of negative values stays the same, leaving out those narrower than 3 cm⁻¹:

| From (cm⁻¹) | To (cm⁻¹) | Signs |
| --- | --- | --- |
| 246 | 249 | two negative |
| 274 | 277 | one principal value negative |
| 316 | 319 | one principal value negative |
| 320 | 324 | one principal value negative |
| 371 | 376 | one principal value negative |
| 398 | 403 | one principal value negative |
| 496 | 503 | one principal value negative |
| 515 | 518 | one principal value negative |
| 518 | 528 | one principal value negative |
| 540 | 544 | one principal value negative |
| 548 | 551 | one principal value negative |
| 551 | 564 | one principal value negative |
| 564 | 569 | two negative |
| 569 | 580 | all three negative |
| 581 | 585 | all three negative |
| 586 | 599 | all three negative |
| 602 | 612 | two negative |
| 612 | 620 | all three negative |
| 620 | 634 | two negative |
| 635 | 638 | two negative |
| 638 | 663 | one principal value negative |
| 754 | 778 | one principal value negative |
| 779 | 790 | two negative |
| 791 | 831 | one principal value negative |
| 855 | 914 | one principal value negative |

A flat face binds a surface polariton near where ε rises through −1, and a small sphere resonates where it rises through −2. Taking each axis as if it were isotropic, and leaving out crossings that lie within 1 cm⁻¹ of a mode with strength along that axis:

| Axis | ε = −1 (cm⁻¹) | ε = −2 (cm⁻¹) |
| --- | --- | --- |
| x | 249, 311, 322, 376, 598, 646, 895 | 248, 321, 375, 527, 595, 636, 886 |
| y | 218, 241, 268, 276, 544, 580, 618, 777 | 218, 241, 268, 276, 544, 579, 601, 606, 771 |
| z | 249, 269, 321, 402, 442, 502, 545, 607, 814 | 248, 268, 321, 401, 501, 545, 599, 805 |

With a break of under 0.5 cm⁻¹ taken as none, the widest band in which ε is under −1 is 855.1–895.5 cm⁻¹ along x, 581.4–618.1 cm⁻¹ along y and 568.8–607.2 cm⁻¹ along z. Such a band can end within 1 cm⁻¹ of a mode, and so at a crossing that the table leaves out.

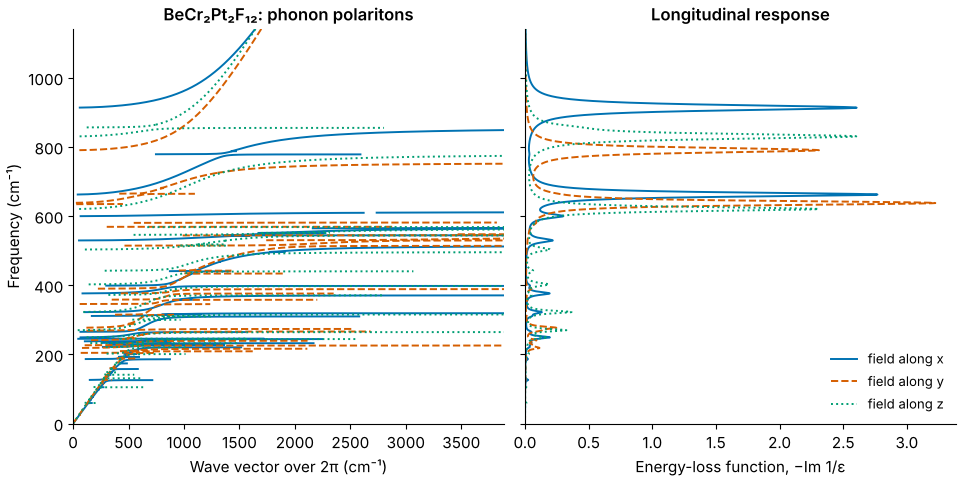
Left: the dispersion of light in polymorph S1 of BeCr2Pt2F12, without damping, for a field along each Cartesian axis. No wave travels where a curve is missing. Right: the energy-loss function with the assumed widths, which peaks at the longitudinal frequencies.

The widest ranges over which it is hyperbolic without a break, on a grid with steps of 0.19 cm⁻¹, are 754–831, 855–914 and 620–663 cm⁻¹.

## Raman spectrum: polymorph S1 of BeCr2Pt2F12

### The Raman tensors

A vibration scatters light if it changes the polarisability. The modes are from r²SCAN+rVV10 with a Hubbard U of 3.07 eV on Cr and 2.78 eV on Pt. Third-order perturbation theory in HSE06, in our DFT code, gives how a shift of each atom changes the cell's polarisability. It also gives an estimate of its own error.

The log of the vibrations tells of the spins and the U.

It returned these slopes of the polarisability in Å², for a shift of each atom along each axis, and 0.0168 Å² as its estimate of any one's error. They were then made to sum to zero over the atoms, and averaged over the symmetry.

| Atom | Shift | xx | yy | zz | yz | xz | xy |
| --- | --- | --- | --- | --- | --- | --- | --- |
| Be1 | x | 0.0000 | 0.0000 | 0.0000 | -0.2384 | 0.0000 | 0.1348 |
| Be1 | y | -1.2363 | 0.0097 | 0.7584 | 0.0000 | 1.8537 | 0.0000 |
| Be1 | z | 0.0000 | 0.0000 | 0.0000 | -0.0739 | 0.0000 | 0.1203 |
| Be2 | x | 0.0000 | 0.0000 | 0.0000 | -0.6012 | 0.0000 | 0.0084 |
| Be2 | y | 1.2103 | -0.0494 | -0.7659 | 0.0000 | -1.8258 | 0.0000 |
| Be2 | z | 0.0000 | 0.0000 | 0.0000 | 0.2095 | 0.0000 | -0.1093 |
| F1 | x | -1.3976 | -0.2083 | -2.5314 | -0.2315 | -0.0857 | 0.0672 |
| F1 | y | -0.6521 | -1.3148 | -0.1949 | -0.1237 | 0.2568 | -0.3298 |
| F1 | z | 0.3428 | -0.5410 | 0.8589 | -0.3311 | -0.1517 | -0.1880 |
| F2 | x | 1.3976 | 0.2082 | 2.5315 | -0.2315 | 0.0857 | 0.0672 |
| F2 | y | -0.6521 | -1.3148 | -0.1949 | 0.1236 | 0.2568 | 0.3298 |
| F2 | z | -0.3428 | 0.5410 | -0.8589 | -0.3311 | 0.1517 | -0.1879 |
| F3 | x | 0.2039 | 0.0285 | 0.1821 | -1.0801 | 0.6219 | 0.4013 |
| F3 | y | -0.0932 | 0.0772 | 0.1317 | 0.8105 | -0.0007 | 0.2169 |
| F3 | z | 1.2353 | 1.1168 | 2.1848 | 0.0976 | 0.1465 | 0.3893 |
| F4 | x | -0.2038 | -0.0284 | -0.1822 | -1.0801 | -0.6220 | 0.4014 |
| F4 | y | -0.0931 | 0.0772 | 0.1316 | -0.8105 | -0.0007 | -0.2168 |
| F4 | z | -1.2352 | -1.1166 | -2.1850 | 0.0976 | -0.1465 | 0.3893 |
| F5 | x | -0.2706 | 0.7059 | -0.9328 | -0.0424 | -0.4731 | 0.2855 |
| F5 | y | 0.4361 | 0.8484 | 0.1223 | -0.1532 | -0.0106 | 0.2235 |
| F5 | z | -2.1940 | -0.5439 | -1.8628 | 0.1330 | 0.0352 | -0.2197 |
| F6 | x | -0.0450 | -0.4377 | -0.2927 | -0.0674 | 0.0324 | 0.1018 |
| F6 | y | -0.0366 | -0.2538 | -0.0062 | -0.0020 | 0.0609 | -0.3382 |
| F6 | z | -0.0274 | -0.0421 | -0.0228 | 0.0209 | -0.0582 | -0.0882 |
| F7 | x | 0.2991 | -0.6603 | 0.9131 | -0.1145 | 0.4671 | 0.1573 |
| F7 | y | 0.3432 | 0.6874 | 0.0339 | 0.1756 | -0.0497 | -0.1660 |
| F7 | z | 2.2267 | 0.6196 | 1.8379 | 0.0401 | -0.0264 | -0.4500 |
| F8 | x | 0.0450 | 0.4377 | 0.2926 | -0.0675 | -0.0324 | 0.1018 |
| F8 | y | -0.0366 | -0.2539 | -0.0061 | 0.0020 | 0.0609 | 0.3382 |
| F8 | z | 0.0274 | 0.0421 | 0.0228 | 0.0209 | 0.0582 | -0.0881 |
| F9 | x | 1.2320 | 0.1149 | -0.1203 | 0.2799 | 0.0953 | 0.0040 |
| F9 | y | -0.2000 | -0.2568 | -0.5123 | 0.5071 | -0.4389 | 0.2158 |
| F9 | z | 1.4773 | 0.7697 | 1.7253 | 0.2886 | -0.0250 | 0.1963 |
| F10 | x | 2.0995 | 0.7755 | 0.9937 | 0.3560 | 0.1277 | -0.0285 |
| F10 | y | 0.8223 | 0.2216 | 0.0949 | -0.2311 | -0.4178 | 0.5785 |
| F10 | z | 0.0924 | -0.2066 | -1.0397 | -0.1215 | 0.0101 | 0.0059 |
| F11 | x | -1.2319 | -0.1149 | 0.1203 | 0.2799 | -0.0953 | 0.0040 |
| F11 | y | -0.2000 | -0.2568 | -0.5124 | -0.5070 | -0.4389 | -0.2158 |
| F11 | z | -1.4773 | -0.7697 | -1.7253 | 0.2885 | 0.0250 | 0.1963 |
| F12 | x | -2.0995 | -0.7755 | -0.9937 | 0.3560 | -0.1277 | -0.0285 |
| F12 | y | 0.8223 | 0.2216 | 0.0949 | 0.2311 | -0.4178 | -0.5785 |
| F12 | z | -0.0924 | 0.2066 | 1.0397 | -0.1215 | -0.0101 | 0.0059 |
| F13 | x | -1.4236 | -0.1724 | -2.5283 | -0.2697 | -0.0493 | -0.1781 |
| F13 | y | -0.7178 | -1.4792 | -0.2776 | -0.1194 | 0.2624 | -0.2926 |
| F13 | z | 0.3855 | -0.5936 | 0.9064 | -0.3434 | -0.1971 | -0.0501 |
| F14 | x | 1.4236 | 0.1724 | 2.5282 | -0.2697 | 0.0493 | -0.1781 |
| F14 | y | -0.7178 | -1.4792 | -0.2776 | 0.1194 | 0.2623 | 0.2926 |
| F14 | z | -0.3855 | 0.5936 | -0.9064 | -0.3434 | 0.1971 | -0.0500 |
| F15 | x | 0.2180 | 0.0421 | 0.2228 | -1.0720 | 0.6082 | 0.4519 |
| F15 | y | -0.0956 | 0.0759 | 0.1440 | 0.8139 | 0.0210 | 0.2083 |
| F15 | z | 1.2149 | 1.0772 | 2.2055 | 0.1371 | 0.1675 | 0.4279 |
| F16 | x | -0.2180 | -0.0421 | -0.2227 | -1.0720 | -0.6083 | 0.4519 |
| F16 | y | -0.0956 | 0.0759 | 0.1440 | -0.8139 | 0.0210 | -0.2082 |
| F16 | z | -1.2149 | -1.0772 | -2.2054 | 0.1372 | -0.1675 | 0.4278 |
| F17 | x | -0.0477 | -0.4261 | -0.2935 | -0.0811 | 0.0176 | 0.0716 |
| F17 | y | -0.0587 | 0.3794 | 0.0006 | 0.0433 | 0.0725 | -0.3373 |
| F17 | z | -0.0325 | -0.0874 | -0.0262 | -0.0228 | -0.0655 | -0.0907 |
| F18 | x | -0.2991 | 0.6603 | -0.9131 | -0.1146 | -0.4671 | 0.1573 |
| F18 | y | 0.3432 | 0.6874 | 0.0339 | -0.1756 | -0.0497 | 0.1660 |
| F18 | z | -2.2268 | -0.6196 | -1.8379 | 0.0401 | 0.0264 | -0.4500 |
| F19 | x | 0.2705 | -0.7058 | 0.9328 | -0.0425 | 0.4731 | 0.2856 |
| F19 | y | 0.4361 | 0.8483 | 0.1224 | 0.1533 | -0.0106 | -0.2235 |
| F19 | z | 2.1940 | 0.5439 | 1.8628 | 0.1330 | -0.0351 | -0.2196 |
| F20 | x | 0.0477 | 0.4261 | 0.2935 | -0.0811 | -0.0175 | 0.0717 |
| F20 | y | -0.0587 | 0.3794 | 0.0006 | -0.0433 | 0.0726 | 0.3373 |
| F20 | z | 0.0325 | 0.0874 | 0.0262 | -0.0228 | 0.0654 | -0.0907 |
| F21 | x | 1.2076 | 0.0703 | -0.1231 | 0.3859 | 0.1154 | 0.1900 |
| F21 | y | 0.2681 | 0.2700 | 0.5732 | 0.3440 | 0.5093 | 0.1815 |
| F21 | z | 1.4773 | 0.7551 | 1.7290 | 0.4780 | 0.0049 | 0.1165 |
| F22 | x | 2.1385 | 0.7932 | 1.0101 | 0.4801 | 0.0857 | -0.2415 |
| F22 | y | -0.9463 | -0.2865 | -0.1986 | -0.0992 | 0.5471 | 0.5547 |
| F22 | z | 0.1027 | -0.2274 | -1.0209 | -0.4441 | 0.0124 | 0.0482 |
| F23 | x | -1.2076 | -0.0703 | 0.1230 | 0.3859 | -0.1154 | 0.1900 |
| F23 | y | 0.2681 | 0.2700 | 0.5732 | -0.3440 | 0.5093 | -0.1815 |
| F23 | z | -1.4773 | -0.7550 | -1.7291 | 0.4781 | -0.0049 | 0.1165 |
| F24 | x | -2.1385 | -0.7932 | -1.0101 | 0.4800 | -0.0857 | -0.2415 |
| F24 | y | -0.9463 | -0.2865 | -0.1986 | 0.0992 | 0.5471 | -0.5547 |
| F24 | z | -0.1028 | 0.2274 | 1.0208 | -0.4441 | -0.0124 | 0.0482 |
| Cr1 | x | 1.2730 | 0.8634 | 0.7123 | -0.2785 | -0.1105 | -0.1832 |
| Cr1 | y | 0.1157 | 0.4357 | -0.0049 | 0.0889 | -0.5129 | 0.3837 |
| Cr1 | z | 0.5927 | 0.1564 | -0.2493 | -0.3008 | -0.4787 | 0.1153 |
| Cr2 | x | -1.2730 | -0.8635 | -0.7122 | -0.2786 | 0.1105 | -0.1832 |
| Cr2 | y | 0.1157 | 0.4359 | -0.0051 | -0.0889 | -0.5129 | -0.3837 |
| Cr2 | z | -0.5926 | -0.1564 | 0.2494 | -0.3009 | 0.4788 | 0.1153 |
| Cr3 | x | 1.2730 | 0.8341 | 0.7159 | -0.2115 | -0.0747 | -0.1326 |
| Cr3 | y | 0.2339 | -0.2767 | 0.0785 | -0.0386 | -0.5377 | 0.3821 |
| Cr3 | z | 0.5781 | 0.2371 | -0.2550 | -0.2677 | -0.4321 | 0.0852 |
| Cr4 | x | -1.2730 | -0.8341 | -0.7159 | -0.2115 | 0.0748 | -0.1327 |
| Cr4 | y | 0.2338 | -0.2768 | 0.0787 | 0.0386 | -0.5378 | -0.3821 |
| Cr4 | z | -0.5781 | -0.2370 | 0.2549 | -0.2676 | 0.4321 | 0.0852 |
| Pt1 | x | -1.2822 | 2.4155 | -3.3627 | 1.2364 | 0.1375 | -0.4981 |
| Pt1 | y | 0.3009 | 0.4014 | 0.0102 | 0.0069 | 0.1292 | 1.5390 |
| Pt1 | z | -0.5268 | -0.6427 | 0.9257 | 0.3038 | -1.6227 | -0.0481 |
| Pt2 | x | 1.2823 | -2.4155 | 3.3629 | 1.2364 | -0.1376 | -0.4983 |
| Pt2 | y | 0.3008 | 0.4012 | 0.0103 | -0.0069 | 0.1292 | -1.5392 |
| Pt2 | z | 0.5267 | 0.6424 | -0.9254 | 0.3038 | 1.6226 | -0.0482 |
| Pt3 | x | -1.2023 | 2.5667 | -3.4181 | 1.1305 | 0.0977 | -0.5403 |
| Pt3 | y | 0.2930 | 0.4909 | 0.0089 | 0.0826 | 0.0952 | 1.6705 |
| Pt3 | z | -0.4753 | -0.6040 | 0.9386 | 0.2644 | -1.6282 | -0.2554 |
| Pt4 | x | 1.2023 | -2.5667 | 3.4180 | 1.1303 | -0.0977 | -0.5401 |
| Pt4 | y | 0.2930 | 0.4907 | 0.0088 | -0.0825 | 0.0952 | -1.6706 |
| Pt4 | z | 0.4754 | 0.6040 | -0.9388 | 0.2643 | 1.6283 | -0.2554 |

Summing over the atoms with a mode's eigenvector, over the roots of the masses, gives its Raman tensor, in Å²/√amu. A degenerate mode has one for each partner.

| cm⁻¹ | Symmetry | xx | yy | zz | yz | xz | xy |
| --- | --- | --- | --- | --- | --- | --- | --- |
| 25.4 | A | 0.003 | -0.005 | -0.003 | 0.000 | -0.001 | 0.000 |
| 59.5 | B | 0.000 | 0.000 | 0.000 | -0.002 | 0.000 | 0.051 |
| 64.3 | A | -0.012 | -0.034 | -0.028 | 0.000 | -0.049 | 0.000 |
| 68.1 | B | 0.000 | 0.000 | 0.000 | -0.016 | 0.000 | -0.012 |
| 75.5 | A | -0.015 | 0.000 | 0.114 | 0.000 | -0.113 | 0.000 |
| 76.6 | B | 0.000 | 0.000 | 0.000 | 0.002 | 0.000 | -0.037 |
| 94.9 | A | 0.002 | -0.006 | -0.006 | 0.000 | 0.001 | 0.000 |
| 97.6 | B | 0.000 | 0.000 | 0.000 | -0.006 | 0.000 | 0.002 |
| 105.1 | B | 0.000 | 0.000 | 0.000 | -0.021 | 0.000 | -0.089 |
| 113.7 | A | -0.029 | -0.014 | -0.031 | 0.000 | 0.017 | 0.000 |
| 114.8 | B | 0.000 | 0.000 | 0.000 | -0.021 | 0.000 | 0.019 |
| 118.7 | A | -0.323 | 0.065 | -0.042 | 0.000 | 0.092 | 0.000 |
| 125.7 | B | 0.000 | 0.000 | 0.000 | -0.030 | 0.000 | -0.112 |
| 126.5 | A | 0.123 | -0.073 | 0.011 | 0.000 | -0.047 | 0.000 |
| 131.0 | B | 0.000 | 0.000 | 0.000 | 0.035 | 0.000 | 0.172 |
| 133.4 | A | -0.072 | 0.075 | -0.022 | 0.000 | 0.042 | 0.000 |
| 139.9 | A | 0.067 | 0.071 | 0.095 | 0.000 | -0.040 | 0.000 |
| 141.3 | B | 0.000 | 0.000 | 0.000 | 0.012 | 0.000 | -0.116 |
| 148.2 | B | 0.000 | 0.000 | 0.000 | -0.010 | 0.000 | -0.071 |
| 148.3 | A | 0.064 | 0.054 | 0.043 | 0.000 | -0.095 | 0.000 |
| 155.5 | A | -0.025 | -0.038 | -0.013 | 0.000 | 0.063 | 0.000 |
| 157.9 | B | 0.000 | 0.000 | 0.000 | 0.012 | 0.000 | 0.003 |
| 159.9 | A | -0.008 | -0.012 | -0.010 | 0.000 | -0.001 | 0.000 |
| 174.0 | B | 0.000 | 0.000 | 0.000 | -0.093 | 0.000 | 0.044 |
| 174.5 | A | 0.008 | 0.005 | 0.174 | 0.000 | -0.038 | 0.000 |
| 178.8 | A | -0.007 | -0.014 | -0.197 | 0.000 | 0.082 | 0.000 |
| 186.1 | B | 0.000 | 0.000 | 0.000 | 0.020 | 0.000 | -0.036 |
| 188.4 | A | -0.280 | -0.204 | -0.188 | 0.000 | -0.084 | 0.000 |
| 192.7 | B | 0.000 | 0.000 | 0.000 | -0.029 | 0.000 | 0.006 |
| 201.1 | B | 0.000 | 0.000 | 0.000 | 0.011 | 0.000 | -0.054 |
| 201.9 | B | 0.000 | 0.000 | 0.000 | 0.066 | 0.000 | -0.031 |
| 204.2 | A | 0.130 | 0.140 | 0.045 | 0.000 | 0.007 | 0.000 |
| 207.6 | A | 0.109 | 0.133 | 0.035 | 0.000 | -0.013 | 0.000 |
| 209.0 | A | -0.022 | -0.053 | 0.030 | 0.000 | 0.019 | 0.000 |
| 210.7 | B | 0.000 | 0.000 | 0.000 | -0.080 | 0.000 | -0.021 |
| 216.5 | A | 0.033 | 0.064 | -0.055 | 0.000 | -0.101 | 0.000 |
| 220.7 | B | 0.000 | 0.000 | 0.000 | 0.101 | 0.000 | 0.079 |
| 225.7 | A | -0.094 | -0.001 | 0.123 | 0.000 | 0.040 | 0.000 |
| 227.2 | B | 0.000 | 0.000 | 0.000 | 0.059 | 0.000 | 0.111 |
| 232.4 | B | 0.000 | 0.000 | 0.000 | -0.004 | 0.000 | 0.063 |
| 237.7 | B | 0.000 | 0.000 | 0.000 | -0.026 | 0.000 | -0.059 |
| 239.5 | A | 0.049 | 0.048 | 0.147 | 0.000 | 0.082 | 0.000 |
| 244.5 | B | 0.000 | 0.000 | 0.000 | 0.030 | 0.000 | -0.066 |
| 245.9 | B | 0.000 | 0.000 | 0.000 | 0.111 | 0.000 | 0.011 |
| 246.3 | A | -0.029 | -0.019 | 0.046 | 0.000 | 0.010 | 0.000 |
| 256.9 | A | -0.142 | -0.084 | 0.055 | 0.000 | -0.080 | 0.000 |
| 264.6 | B | 0.000 | 0.000 | 0.000 | 0.079 | 0.000 | 0.007 |
| 266.4 | A | -0.150 | -0.116 | 0.105 | 0.000 | -0.082 | 0.000 |
| 273.8 | A | -0.058 | 0.023 | 0.101 | 0.000 | -0.175 | 0.000 |
| 288.6 | A | -0.003 | -0.010 | -0.112 | 0.000 | 0.103 | 0.000 |
| 300.2 | B | 0.000 | 0.000 | 0.000 | -0.106 | 0.000 | 0.166 |
| 309.9 | B | 0.000 | 0.000 | 0.000 | 0.139 | 0.000 | 0.156 |
| 314.7 | A | 0.494 | 0.215 | -0.105 | 0.000 | 0.169 | 0.000 |
| 315.6 | B | 0.000 | 0.000 | 0.000 | -0.034 | 0.000 | 0.085 |
| 319.2 | B | 0.000 | 0.000 | 0.000 | -0.027 | 0.000 | -0.002 |
| 345.5 | A | 0.798 | 0.642 | 0.634 | 0.000 | -0.095 | 0.000 |
| 358.0 | A | 0.718 | 0.569 | 0.555 | 0.000 | -0.089 | 0.000 |
| 358.1 | B | 0.000 | 0.000 | 0.000 | -0.034 | 0.000 | -0.074 |
| 371.0 | B | 0.000 | 0.000 | 0.000 | -0.156 | 0.000 | -0.076 |
| 376.1 | A | 0.184 | 0.130 | 0.131 | 0.000 | -0.016 | 0.000 |
| 388.0 | B | 0.000 | 0.000 | 0.000 | 0.001 | 0.000 | -0.025 |
| 388.8 | A | -0.335 | -0.038 | -0.160 | 0.000 | -0.037 | 0.000 |
| 398.1 | B | 0.000 | 0.000 | 0.000 | -0.065 | 0.000 | 0.234 |
| 422.1 | A | 0.156 | 0.563 | -0.045 | 0.000 | -0.149 | 0.000 |
| 433.9 | A | 0.018 | 0.039 | 0.016 | 0.000 | -0.011 | 0.000 |
| 440.5 | B | 0.000 | 0.000 | 0.000 | 0.041 | 0.000 | -0.226 |
| 442.3 | A | -0.021 | -0.004 | -0.005 | 0.000 | -0.005 | 0.000 |
| 448.3 | A | 0.609 | 0.451 | 1.051 | 0.000 | 0.135 | 0.000 |
| 467.7 | B | 0.000 | 0.000 | 0.000 | -0.002 | 0.000 | 0.006 |
| 496.1 | B | 0.000 | 0.000 | 0.000 | 0.117 | 0.000 | 0.035 |
| 514.0 | A | 0.124 | -0.064 | -0.132 | 0.000 | -0.299 | 0.000 |
| 514.6 | B | 0.000 | 0.000 | 0.000 | -0.008 | 0.000 | -0.045 |
| 518.1 | B | 0.000 | 0.000 | 0.000 | -0.029 | 0.000 | -0.024 |
| 528.6 | B | 0.000 | 0.000 | 0.000 | 0.009 | 0.000 | -0.015 |
| 529.8 | A | 0.007 | -0.008 | -0.006 | 0.000 | -0.030 | 0.000 |
| 539.7 | A | -0.132 | 0.016 | 0.217 | 0.000 | -0.152 | 0.000 |
| 543.2 | B | 0.000 | 0.000 | 0.000 | -0.005 | 0.000 | -0.005 |
| 544.4 | B | 0.000 | 0.000 | 0.000 | 0.013 | 0.000 | -0.184 |
| 545.2 | A | 0.025 | 0.162 | 0.022 | 0.000 | 0.047 | 0.000 |
| 546.1 | A | -0.019 | -0.082 | -0.087 | 0.000 | 0.172 | 0.000 |
| 547.6 | A | -0.007 | -0.026 | 0.050 | 0.000 | -0.119 | 0.000 |
| 550.9 | B | 0.000 | 0.000 | 0.000 | 0.042 | 0.000 | 0.001 |
| 564.2 | B | 0.000 | 0.000 | 0.000 | -0.118 | 0.000 | 0.085 |
| 568.7 | B | 0.000 | 0.000 | 0.000 | -0.382 | 0.000 | 0.087 |
| 569.2 | A | 0.206 | 0.139 | 0.033 | 0.000 | -0.055 | 0.000 |
| 581.4 | A | 0.016 | 0.002 | 0.028 | 0.000 | -0.010 | 0.000 |
| 585.6 | B | 0.000 | 0.000 | 0.000 | 0.000 | 0.000 | 0.089 |
| 601.7 | A | -0.059 | -0.057 | -0.062 | 0.000 | -0.012 | 0.000 |
| 609.5 | B | 0.000 | 0.000 | 0.000 | -0.020 | 0.000 | 0.012 |
| 611.8 | B | 0.000 | 0.000 | 0.000 | 0.496 | 0.000 | -0.041 |
| 635.1 | A | 1.262 | -0.033 | 1.580 | 0.000 | 0.091 | 0.000 |
| 664.5 | A | 0.012 | -0.004 | -0.004 | 0.000 | -0.014 | 0.000 |
| 681.1 | A | -0.100 | 0.283 | -0.327 | 0.000 | 0.112 | 0.000 |
| 724.8 | A | 0.671 | 0.010 | -0.511 | 0.000 | -0.836 | 0.000 |
| 753.7 | A | 0.016 | -0.010 | -0.010 | 0.000 | -0.024 | 0.000 |
| 778.4 | B | 0.000 | 0.000 | 0.000 | -0.044 | 0.000 | 0.030 |
| 787.7 | B | 0.000 | 0.000 | 0.000 | -0.056 | 0.000 | -0.039 |
| 855.1 | B | 0.000 | 0.000 | 0.000 | -0.373 | 0.000 | 0.040 |
| 864.0 | B | 0.000 | 0.000 | 0.000 | -0.071 | 0.000 | -0.011 |

### The lines of a powder

A powder sees only a tensor's mean a and its anisotropy γ, summed in squares over any partners. The activity, here for each primitive cell, is 45a² + 7γ², and the depolarisation ratio is 3γ²/(45a² + 4γ²), which is 0.75 unless the mode keeps the whole symmetry. For the strongest line, at 635 cm⁻¹ (A), a² = 0.8768 and γ² = 2.2166 Å⁴/amu, so 45a² + 7γ² = 54.97. A line's area is the activity times (ν₀ − ν)⁴ (n + 1)/ν, where ν₀ is the laser's 18,797 cm⁻¹ and n is the mode's occupation, here 0.050 at 300 K. These modes include polar ones. Light that is sent straight back makes a wave along its own path, whose field mixes those modes and moves some of their scattering to other frequencies. So the waves were found for 300 directions, and each one's scattering was shared among the modes that it is made of, with a weight of 1/(1 + (Δ/15 cm⁻¹)⁴) for its distance Δ from each. That usually lowers a polar line's activity, and mixing can raise it. The depolarisation ratios are those of the plain tensors. For this line the activity that is seen becomes 50.17. As the share of the light that is sent straight back, this line's is 12.6 × 10⁻⁹ per cm and steradian.

| cm⁻¹ | Symmetry | a² | γ² | Activity (Å⁴/amu) | Activity seen | Depolarisation | Area (strongest = 100) | Kinetic energy and motion |
| --- | --- | --- | --- | --- | --- | --- | --- | --- |
| 25.4 | A | 0 | 0 | 0.0005 | 0.0005 | 0.44 | 0.2 | Pt 71%, F 27% |
| 59.5 | B | 0 | 0.0079 | 0.0556 | 0.0553 | 0.75 | 5.1 | F 41%, Pt 37%, Cr 22% |
| 64.3 | A | 0.0006 | 0.0076 | 0.0805 | 0.0805 | 0.39 | 6.4 | F 53%, Pt 24%, Cr 21% |
| 68.1 | B | 0 | 0.0012 | 0.0083 | 0.0083 | 0.75 | 0.6 | Pt 77%, F 19% |
| 75.5 | A | 0.0011 | 0.0534 | 0.422 | 0.422 | 0.61 | 25.0 | Pt 58%, F 29% |
| 76.6 | B | 0 | 0.0042 | 0.0294 | 0.0295 | 0.75 | 1.7 | Pt 76%, F 18% |
| 94.9 | A | 0 | 0.0001 | 0.0010 | 0.0010 | 0.26 | 0.0 | Pt 70%, F 25% |
| 97.6 | B | 0 | 0.0001 | 0.0008 | 0.0008 | 0.75 | 0.0 | Pt 75%, F 25% |
| 105.1 | B | 0 | 0.0250 | 0.175 | 0.175 | 0.75 | 5.7 | Pt 45%, F 39% |
| 113.7 | A | 0.0006 | 0.0011 | 0.0344 | 0.0341 | 0.11 | 1.0 | F 69%, Pt 23% |
| 114.8 | B | 0 | 0.0024 | 0.0170 | 0.0171 | 0.75 | 0.5 | F 48%, Cr 47% |
| 118.7 | A | 0.0100 | 0.146 | 1.47 | 1.47 | 0.42 | 38.4 | Pt 38%, F 36%, Cr 26% |
| 125.7 | B | 0 | 0.0406 | 0.284 | 0.282 | 0.75 | 6.7 | F 54%, Pt 28%, Cr 16% |
| 126.5 | A | 0.0004 | 0.0356 | 0.268 | 0.271 | 0.66 | 6.3 | Pt 48%, F 38% |
| 131.0 | B | 0 | 0.0921 | 0.645 | 0.645 | 0.75 | 14.2 | F 60%, Cr 24% |
| 133.4 | A | 0 | 0.0220 | 0.156 | 0.155 | 0.74 | 3.3 | F 51%, Cr 36% |
| 139.9 | A | 0.0060 | 0.0054 | 0.308 | 0.309 | 0.06 | 6.1 | F 82% |
| 141.3 | B | 0 | 0.0409 | 0.287 | 0.288 | 0.75 | 5.6 | F 54%, Cr 32% |
| 148.2 | B | 0 | 0.0156 | 0.109 | 0.111 | 0.75 | 2.0 | F 58%, Cr 28% |
| 148.3 | A | 0.0029 | 0.0274 | 0.321 | 0.320 | 0.34 | 5.7 | F 69%, Pt 19% |
| 155.5 | A | 0.0006 | 0.0123 | 0.115 | 0.115 | 0.47 | 1.9 | F 80%; shifts BeF₄ groups |
| 157.9 | B | 0 | 0.0004 | 0.0031 | 0.0030 | 0.75 | 0.0 | F 95% |
| 159.9 | A | 0.0001 | 0 | 0.0046 | 0.0048 | 0.01 | 0.1 | F 68%, Cr 20% |
| 174.0 | B | 0 | 0.0318 | 0.223 | 0.224 | 0.75 | 3.0 | F 81% |
| 174.5 | A | 0.0039 | 0.0322 | 0.400 | 0.399 | 0.32 | 5.4 | F 69%, Pt 18% |
| 178.8 | A | 0.0053 | 0.0551 | 0.623 | 0.623 | 0.36 | 8.1 | F 68%, Pt 21% |
| 186.1 | B | 0 | 0.0050 | 0.0353 | 0.0297 | 0.75 | 0.4 | F 96% |
| 188.4 | A | 0.0501 | 0.0286 | 2.46 | 2.46 | 0.04 | 29.2 | F 85% |
| 192.7 | B | 0 | 0.0027 | 0.0189 | 0.0189 | 0.75 | 0.2 | F 95% |
| 201.1 | B | 0 | 0.0093 | 0.0650 | 0.0695 | 0.75 | 0.7 | F 90% |
| 201.9 | B | 0 | 0.0158 | 0.110 | 0.103 | 0.75 | 1.1 | F 93% |
| 204.2 | A | 0.0111 | 0.0085 | 0.557 | 0.556 | 0.05 | 5.8 | F 83% |
| 207.6 | A | 0.0085 | 0.0084 | 0.442 | 0.442 | 0.06 | 4.5 | F 95% |
| 209.0 | A | 0.0002 | 0.0064 | 0.0547 | 0.0663 | 0.54 | 0.7 | F 83% |
| 210.7 | B | 0 | 0.0205 | 0.143 | 0.143 | 0.75 | 1.4 | F 88% |
| 216.5 | A | 0.0002 | 0.0416 | 0.300 | 0.246 | 0.71 | 2.3 | F 70%, Cr 23% |
| 220.7 | B | 0 | 0.0493 | 0.345 | 0.332 | 0.75 | 3.0 | F 88% |
| 225.7 | A | 0.0001 | 0.0404 | 0.287 | 0.264 | 0.73 | 2.3 | F 92% |
| 227.2 | B | 0 | 0.0471 | 0.330 | 0.360 | 0.75 | 3.1 | F 90% |
| 232.4 | B | 0 | 0.0120 | 0.0842 | 0.0850 | 0.75 | 0.7 | F 83% |
| 237.7 | B | 0 | 0.0125 | 0.0874 | 0.105 | 0.75 | 0.9 | F 85% |
| 239.5 | A | 0.0066 | 0.0300 | 0.508 | 0.470 | 0.22 | 3.8 | F 86% |
| 244.5 | B | 0 | 0.0157 | 0.110 | 0.147 | 0.75 | 1.1 | F 84% |
| 245.9 | B | 0 | 0.0370 | 0.259 | 0.206 | 0.75 | 1.6 | F 86% |
| 246.3 | A | 0 | 0.0053 | 0.0373 | 0.0465 | 0.75 | 0.4 | F 86% |
| 256.9 | A | 0.0032 | 0.0498 | 0.495 | 0.498 | 0.43 | 3.6 | F 71%, Cr 25% |
| 264.6 | B | 0 | 0.0190 | 0.133 | 0.267 | 0.75 | 1.8 | F 77%, Cr 19% |
| 266.4 | A | 0.0029 | 0.0779 | 0.675 | 0.478 | 0.53 | 3.3 | F 65%, Cr 32% |
| 273.8 | A | 0.0005 | 0.111 | 0.798 | 0.921 | 0.72 | 6.0 | F 78%, Cr 18% |
| 288.6 | A | 0.0017 | 0.0429 | 0.379 | 0.388 | 0.52 | 2.3 | F 88%; bends BeF₄ groups |
| 300.2 | B | 0 | 0.117 | 0.818 | 0.826 | 0.75 | 4.7 | F 90% |
| 309.9 | B | 0 | 0.131 | 0.917 | 0.895 | 0.75 | 4.8 | F 93% |
| 314.7 | A | 0.0407 | 0.356 | 4.32 | 4.18 | 0.33 | 22.1 | F 94%; bends BeF₄ groups |
| 315.6 | B | 0 | 0.0251 | 0.176 | 0.227 | 0.75 | 1.2 | F 84% |
| 319.2 | B | 0 | 0.0022 | 0.0154 | 0.0719 | 0.75 | 0.4 | F 88% |
| 345.5 | A | 0.478 | 0.0528 | 21.9 | 21.6 | 0.01 | 99.1 | F 93% |
| 358.0 | A | 0.377 | 0.0484 | 17.3 | 14.6 | 0.01 | 63.5 | F 94% |
| 358.1 | B | 0 | 0.0199 | 0.139 | 3.16 | 0.75 | 13.8 | F 80% |
| 371.0 | B | 0 | 0.0900 | 0.630 | 0.599 | 0.75 | 2.5 | F 74%, Cr 21% |
| 376.1 | A | 0.0220 | 0.0037 | 1.02 | 1.19 | 0.01 | 4.8 | F 75%, Cr 17% |
| 388.0 | B | 0 | 0.0018 | 0.0127 | 0.0135 | 0.75 | 0.1 | F 85% |
| 388.8 | A | 0.0316 | 0.0706 | 1.92 | 1.72 | 0.12 | 6.7 | F 83% |
| 398.1 | B | 0 | 0.177 | 1.24 | 1.27 | 0.75 | 4.7 | F 81% |
| 422.1 | A | 0.0505 | 0.354 | 4.75 | 4.76 | 0.29 | 16.4 | F 65%, Cr 31% |
| 433.9 | A | 0.0006 | 0.0008 | 0.0325 | 0.0345 | 0.08 | 0.1 | F 94% |
| 440.5 | B | 0 | 0.158 | 1.11 | 1.02 | 0.75 | 3.3 | F 87%; stretches Pt–F |
| 442.3 | A | 0.0001 | 0.0003 | 0.0067 | 0.0203 | 0.17 | 0.1 | F 63%, Cr 29% |
| 448.3 | A | 0.495 | 0.344 | 24.7 | 24.7 | 0.04 | 78.3 | F 95%; stretches Pt–F |
| 467.7 | B | 0 | 0.0001 | 0.0010 | 0.0010 | 0.75 | 0.0 | F 88%; stretches Pt–F |
| 496.1 | B | 0 | 0.0448 | 0.314 | 0.322 | 0.75 | 0.9 | F 72%, Cr 21%; stretches Cr–F |
| 514.0 | A | 0.0006 | 0.320 | 2.27 | 1.93 | 0.73 | 5.1 | F 79%; bends BeF₄ groups |
| 514.6 | B | 0 | 0.0063 | 0.0441 | 0.411 | 0.75 | 1.1 | F 68%, Cr 24%; stretches Cr–F |
| 518.1 | B | 0 | 0.0043 | 0.0304 | 0.0414 | 0.75 | 0.1 | F 74%, Cr 23%; stretches Cr–F |
| 528.6 | B | 0 | 0.0009 | 0.0064 | 0.0129 | 0.75 | 0.0 | F 66%, Cr 29%; stretches Cr–F |
| 529.8 | A | 0 | 0.0028 | 0.0199 | 0.0289 | 0.74 | 0.1 | F 75%, Cr 19%; stretches Cr–F |
| 539.7 | A | 0.0011 | 0.161 | 1.18 | 0.952 | 0.70 | 2.3 | F 85%; stretches Pt–F and Cr–F |
| 543.2 | B | 0 | 0.0002 | 0.0011 | 0.153 | 0.75 | 0.4 | F 78%, Cr 19%; stretches Cr–F |
| 544.4 | B | 0 | 0.102 | 0.715 | 0.693 | 0.75 | 1.7 | F 77%, Cr 23%; stretches Cr–F |
| 545.2 | A | 0.0049 | 0.0257 | 0.399 | 0.584 | 0.24 | 1.4 | F 79%, Cr 20%; stretches Cr–F |
| 546.1 | A | 0.0039 | 0.0930 | 0.827 | 0.758 | 0.51 | 1.8 | F 82%; stretches Cr–F |
| 547.6 | A | 0 | 0.0471 | 0.331 | 0.270 | 0.74 | 0.7 | F 83%; stretches Cr–F and Pt–F |
| 550.9 | B | 0 | 0.0052 | 0.0364 | 0.0559 | 0.75 | 0.1 | F 84%; stretches Cr–F and Pt–F |
| 564.2 | B | 0 | 0.0632 | 0.442 | 0.447 | 0.75 | 1.0 | F 86%; stretches Cr–F and Pt–F |
| 568.7 | B | 0 | 0.459 | 3.22 | 1.01 | 0.75 | 2.3 | F 86%; stretches Pt–F |
| 569.2 | A | 0.0159 | 0.0318 | 0.937 | 1.05 | 0.11 | 2.4 | F 91%; stretches Pt–F and Cr–F |
| 581.4 | A | 0.0002 | 0.0008 | 0.0162 | 0.0643 | 0.18 | 0.1 | F 91%; stretches Pt–F and Cr–F |
| 585.6 | B | 0 | 0.0236 | 0.165 | 0.148 | 0.75 | 0.3 | F 89%; stretches Pt–F and Cr–F |
| 601.7 | A | 0.0035 | 0.0004 | 0.163 | 1.06 | 0.01 | 2.3 | F 94%; stretches Pt–F and Cr–F |
| 609.5 | B | 0 | 0.0016 | 0.0112 | 0.0754 | 0.75 | 0.2 | F 91%; stretches Pt–F |
| 611.8 | B | 0 | 0.742 | 5.19 | 3.86 | 0.75 | 8.1 | F 92%; stretches Pt–F |
| 635.1 | A | 0.877 | 2.22 | 55.0 | 50.2 | 0.14 | 100.0 | F 98%; stretches Cr–F and Pt–F |
| 664.5 | A | 0 | 0.0008 | 0.0056 | 0.0069 | 0.74 | 0.0 | F 81%, Cr 19%; stretches Be–F symmetrically |
| 681.1 | A | 0.0023 | 0.322 | 2.36 | 2.37 | 0.69 | 4.3 | F 75%, Cr 22%; stretches Cr–F |
| 724.8 | A | 0.0032 | 3.15 | 22.2 | 22.2 | 0.74 | 37.3 | Be 74%, F 25%; stretches Be–F out of phase |
| 753.7 | A | 0 | 0.0024 | 0.0169 | 0.0431 | 0.74 | 0.1 | Be 68%, F 31%; stretches Be–F out of phase |
| 778.4 | B | 0 | 0.0086 | 0.0605 | 0.110 | 0.75 | 0.2 | Be 82%, F 18%; stretches Be–F out of phase |
| 787.7 | B | 0 | 0.0141 | 0.0984 | 0.101 | 0.75 | 0.2 | Be 82%, F 16%; stretches Be–F out of phase |
| 855.1 | B | 0 | 0.421 | 2.95 | 0.640 | 0.75 | 0.9 | Be 75%, F 25%; stretches Be–F out of phase |
| 864.0 | B | 0 | 0.0157 | 0.110 | 0.143 | 0.75 | 0.2 | Be 78%, F 21%; stretches Be–F out of phase |

The Raman tensors are static ones, which hold for a laser well below the crystal's electronic transitions. On its k-mesh, r²SCAN+rVV10+U gives a gap of 2.65 eV and a smallest direct gap of 2.72 eV. The HSE06 run for the field gives a gap of 2.90 eV on its own mesh. The laser's 2.33 eV is 0.32 eV below the smallest calculated gap, where the approach to resonance can already strengthen some lines more than others.

These gaps are only a guide to where absorption starts, since semilocal functionals tend to make gaps too small, a k-mesh can miss the band edges, and excitons are left out. The modes' frequencies and symmetries don't depend on the laser, but the strengths are those of scattering far from resonance, and a spectrum measured with this laser may have different ones.

A band gap doesn't give the energies of any transitions within the d shell of Cr and the d shell of Pt, which can lie below it. One near the laser's energy could change the lines' strengths.

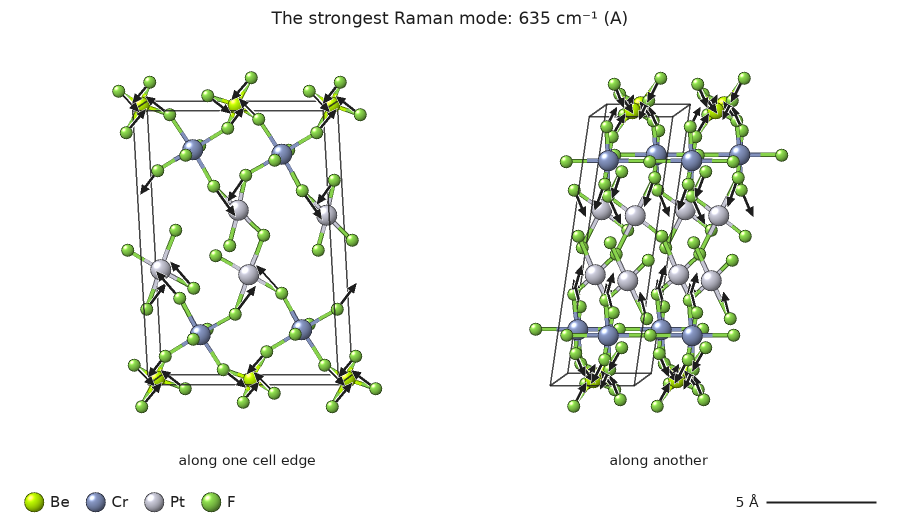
The strongest Raman mode of polymorph S1 of BeCr2Pt2F12, at 635 cm⁻¹ (A). Its kinetic energy and motion: F 98%; stretches Cr–F and Pt–F. The arrows give the atoms' displacements, much enlarged and seen along two edges of the cell. Those under 15% of the largest are left out.

With each line a Lorentzian of 6 cm⁻¹, an assumed width, the spectrum's peaks are as follows, in % of the tallest.

| cm⁻¹ | Height |
| --- | --- |
| 26 | 0.5 |
| 64 | 9.8 |
| 76 | 26.6 |
| 106 | 8.4 |
| 119 | 40.9 |
| 126 | 22.8 |
| 131 | 22.9 |
| 140 | 15.0 |
| 148 | 10.9 |
| 175 | 12.8 |
| 178 | 13.6 |
| 188 | 30.3 |
| 205 | 10.9 |
| 217 | 5.8 |
| 221 | 6.3 |
| 226 | 7.1 |
| 240 | 6.1 |
| 245 | 4.8 |
| 257 | 5.1 |
| 266 | 6.4 |
| 274 | 7.3 |
| 289 | 3.9 |
| 300 | 6.9 |
| 315 | 25.4 |
| 346 | 100.0 |
| 358 | 80.3 |
| 376 | 9.0 |
| 389 | 8.8 |
| 398 | 6.7 |
| 422 | 17.4 |
| 448 | 76.2 |
| 496 | 1.6 |
| 514 | 6.4 |
| 545 | 6.1 |
| 569 | 5.3 |
| 586 | 1.2 |
| 602 | 3.8 |
| 612 | 9.8 |
| 635 | 96.4 |
| 681 | 4.8 |
| 725 | 36.0 |
| 778 | 0.4 |
| 788 | 0.3 |
| 855 | 0.9 |
| 864 | 0.3 |

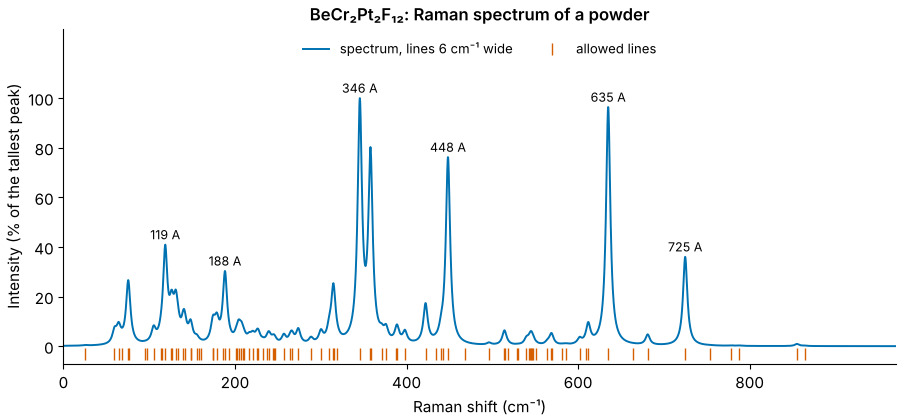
The Stokes Raman spectrum of a powder of polymorph S1 of BeCr2Pt2F12, for a laser at 532 nm and 300 K, with resonance left out, with an assumed width of 6 cm⁻¹. The ticks mark every real line that symmetry allows.

### Error bars

The program's estimate of 0.0168 Å² is 0.49% of the largest slope, 3.42 Å². An area goes as a slope's square, so the strongest lines' areas are within about 1%, and weak lines' less well.

The error bars are numerical, and rounded up. They leave out the functional's own error, which is usually the larger, and all effects of temperature.


```
Our DFT code, HSE06 with spin, the Raman tensors by third-order perturbation theory: 34 atoms (C2 at rest), 4×2×2 k-points as a start, which the program refines itself where it can, 561 eV, 7.7 min on one NVIDIA H100 GPU
```

### Limits

The polarisability is the static one. Widths are assumed, and overtones and longitudinal lines are left out.

## Raman spectra of a single crystal: polymorph S1 of BeCr2Pt2F12

The modes are from r²SCAN+rVV10 with a Hubbard U of 3.07 eV on Cr and 2.78 eV on Pt, and the response to a field from HSE06, in our DFT code. The log of the vibrations tells of the spins and the U.

A single crystal shows a mode's Raman tensor entry by entry. With the laser polarised along i and the analyser along j, a line's area goes as the square of the entry ij, summed over a degenerate mode's partners, times (ν₀ − ν)⁴ (n + 1)/ν, as in a powder. So turning the crystal sorts the lines by symmetry. The tensors are those calculated for the Raman spectrum, in the Cartesian axes of the relaxed cell, and are printed in its log.

The largest area is that of the mode at 635 cm⁻¹ (A) in the geometry zz, where the squared entry is 2.4976 Å⁴/amu. With that as 100, at 532 nm and 300 K, the areas are:

| cm⁻¹ | Symmetry | xx | yy | zz | yz | xz | xy |
| --- | --- | --- | --- | --- | --- | --- | --- |
| 25.4 | A | 0.1 | 0.2 | 0.1 | 0.0 | 0.0 | 0.0 |
| 59.5 | B | 0.0 | 0.0 | 0.0 | 0.0 | 0.0 | 4.9 |
| 64.3 | A | 0.2 | 1.9 | 1.2 | 0.0 | 3.8 | 0.0 |
| 68.1 | B | 0.0 | 0.0 | 0.0 | 0.4 | 0.0 | 0.2 |
| 75.5 | A | 0.3 | 0.0 | 15.4 | 0.0 | 15.3 | 0.0 |
| 76.6 | B | 0.0 | 0.0 | 0.0 | 0.0 | 0.0 | 1.6 |
| 94.9 | A | 0.0 | 0.0 | 0.0 | 0.0 | 0.0 | 0.0 |
| 97.6 | B | 0.0 | 0.0 | 0.0 | 0.0 | 0.0 | 0.0 |
| 105.1 | B | 0.0 | 0.0 | 0.0 | 0.3 | 0.0 | 5.2 |
| 113.7 | A | 0.5 | 0.1 | 0.5 | 0.0 | 0.2 | 0.0 |
| 114.8 | B | 0.0 | 0.0 | 0.0 | 0.2 | 0.0 | 0.2 |
| 118.7 | A | 54.8 | 2.2 | 0.9 | 0.0 | 4.4 | 0.0 |
| 125.7 | B | 0.0 | 0.0 | 0.0 | 0.4 | 0.0 | 6.0 |
| 126.5 | A | 7.1 | 2.5 | 0.1 | 0.0 | 1.1 | 0.0 |
| 131.0 | B | 0.0 | 0.0 | 0.0 | 0.5 | 0.0 | 13.0 |
| 133.4 | A | 2.2 | 2.4 | 0.2 | 0.0 | 0.8 | 0.0 |
| 139.9 | A | 1.7 | 2.0 | 3.5 | 0.0 | 0.6 | 0.0 |
| 141.3 | B | 0.0 | 0.0 | 0.0 | 0.1 | 0.0 | 5.2 |
| 148.2 | B | 0.0 | 0.0 | 0.0 | 0.0 | 0.0 | 1.8 |
| 148.3 | A | 1.4 | 1.0 | 0.7 | 0.0 | 3.2 | 0.0 |
| 155.5 | A | 0.2 | 0.5 | 0.1 | 0.0 | 1.3 | 0.0 |
| 157.9 | B | 0.0 | 0.0 | 0.0 | 0.0 | 0.0 | 0.0 |
| 159.9 | A | 0.0 | 0.0 | 0.0 | 0.0 | 0.0 | 0.0 |
| 174.0 | B | 0.0 | 0.0 | 0.0 | 2.3 | 0.0 | 0.5 |
| 174.5 | A | 0.0 | 0.0 | 8.1 | 0.0 | 0.4 | 0.0 |
| 178.8 | A | 0.0 | 0.0 | 10.1 | 0.0 | 1.8 | 0.0 |
| 186.1 | B | 0.0 | 0.0 | 0.0 | 0.1 | 0.0 | 0.3 |
| 188.4 | A | 18.6 | 9.9 | 8.4 | 0.0 | 1.7 | 0.0 |
| 192.7 | B | 0.0 | 0.0 | 0.0 | 0.2 | 0.0 | 0.0 |
| 201.1 | B | 0.0 | 0.0 | 0.0 | 0.0 | 0.0 | 0.6 |
| 201.9 | B | 0.0 | 0.0 | 0.0 | 0.9 | 0.0 | 0.2 |
| 204.2 | A | 3.6 | 4.1 | 0.4 | 0.0 | 0.0 | 0.0 |
| 207.6 | A | 2.4 | 3.6 | 0.2 | 0.0 | 0.0 | 0.0 |
| 209.0 | A | 0.1 | 0.6 | 0.2 | 0.0 | 0.1 | 0.0 |
| 210.7 | B | 0.0 | 0.0 | 0.0 | 1.3 | 0.0 | 0.1 |
| 216.5 | A | 0.2 | 0.8 | 0.6 | 0.0 | 1.9 | 0.0 |
| 220.7 | B | 0.0 | 0.0 | 0.0 | 1.9 | 0.0 | 1.1 |
| 225.7 | A | 1.6 | 0.0 | 2.7 | 0.0 | 0.3 | 0.0 |
| 227.2 | B | 0.0 | 0.0 | 0.0 | 0.6 | 0.0 | 2.1 |
| 232.4 | B | 0.0 | 0.0 | 0.0 | 0.0 | 0.0 | 0.7 |
| 237.7 | B | 0.0 | 0.0 | 0.0 | 0.1 | 0.0 | 0.6 |
| 239.5 | A | 0.4 | 0.4 | 3.5 | 0.0 | 1.1 | 0.0 |
| 244.5 | B | 0.0 | 0.0 | 0.0 | 0.1 | 0.0 | 0.7 |
| 245.9 | B | 0.0 | 0.0 | 0.0 | 1.9 | 0.0 | 0.0 |
| 246.3 | A | 0.1 | 0.1 | 0.3 | 0.0 | 0.0 | 0.0 |
| 256.9 | A | 2.9 | 1.0 | 0.4 | 0.0 | 0.9 | 0.0 |
| 264.6 | B | 0.0 | 0.0 | 0.0 | 0.9 | 0.0 | 0.0 |
| 266.4 | A | 3.1 | 1.8 | 1.5 | 0.0 | 0.9 | 0.0 |
| 273.8 | A | 0.4 | 0.1 | 1.3 | 0.0 | 4.0 | 0.0 |
| 288.6 | A | 0.0 | 0.0 | 1.5 | 0.0 | 1.3 | 0.0 |
| 300.2 | B | 0.0 | 0.0 | 0.0 | 1.3 | 0.0 | 3.1 |
| 309.9 | B | 0.0 | 0.0 | 0.0 | 2.1 | 0.0 | 2.6 |
| 314.7 | A | 25.9 | 4.9 | 1.2 | 0.0 | 3.0 | 0.0 |
| 315.6 | B | 0.0 | 0.0 | 0.0 | 0.1 | 0.0 | 0.8 |
| 319.2 | B | 0.0 | 0.0 | 0.0 | 0.1 | 0.0 | 0.0 |
| 345.5 | A | 58.7 | 38.0 | 37.0 | 0.0 | 0.8 | 0.0 |
| 358.0 | A | 45.2 | 28.4 | 27.0 | 0.0 | 0.7 | 0.0 |
| 358.1 | B | 0.0 | 0.0 | 0.0 | 0.1 | 0.0 | 0.5 |
| 371.0 | B | 0.0 | 0.0 | 0.0 | 2.0 | 0.0 | 0.5 |
| 376.1 | A | 2.8 | 1.4 | 1.4 | 0.0 | 0.0 | 0.0 |
| 388.0 | B | 0.0 | 0.0 | 0.0 | 0.0 | 0.0 | 0.0 |
| 388.8 | A | 8.7 | 0.1 | 2.0 | 0.0 | 0.1 | 0.0 |
| 398.1 | B | 0.0 | 0.0 | 0.0 | 0.3 | 0.0 | 4.1 |
| 422.1 | A | 1.7 | 21.9 | 0.1 | 0.0 | 1.5 | 0.0 |
| 433.9 | A | 0.0 | 0.1 | 0.0 | 0.0 | 0.0 | 0.0 |
| 440.5 | B | 0.0 | 0.0 | 0.0 | 0.1 | 0.0 | 3.3 |
| 442.3 | A | 0.0 | 0.0 | 0.0 | 0.0 | 0.0 | 0.0 |
| 448.3 | A | 23.6 | 13.0 | 70.3 | 0.0 | 1.2 | 0.0 |
| 467.7 | B | 0.0 | 0.0 | 0.0 | 0.0 | 0.0 | 0.0 |
| 496.1 | B | 0.0 | 0.0 | 0.0 | 0.8 | 0.0 | 0.1 |
| 514.0 | A | 0.8 | 0.2 | 0.9 | 0.0 | 4.7 | 0.0 |
| 514.6 | B | 0.0 | 0.0 | 0.0 | 0.0 | 0.0 | 0.1 |
| 518.1 | B | 0.0 | 0.0 | 0.0 | 0.0 | 0.0 | 0.0 |
| 528.6 | B | 0.0 | 0.0 | 0.0 | 0.0 | 0.0 | 0.0 |
| 529.8 | A | 0.0 | 0.0 | 0.0 | 0.0 | 0.0 | 0.0 |
| 539.7 | A | 0.9 | 0.0 | 2.3 | 0.0 | 1.1 | 0.0 |
| 543.2 | B | 0.0 | 0.0 | 0.0 | 0.0 | 0.0 | 0.0 |
| 544.4 | B | 0.0 | 0.0 | 0.0 | 0.0 | 0.0 | 1.7 |
| 545.2 | A | 0.0 | 1.3 | 0.0 | 0.0 | 0.1 | 0.0 |
| 546.1 | A | 0.0 | 0.3 | 0.4 | 0.0 | 1.4 | 0.0 |
| 547.6 | A | 0.0 | 0.0 | 0.1 | 0.0 | 0.7 | 0.0 |
| 550.9 | B | 0.0 | 0.0 | 0.0 | 0.1 | 0.0 | 0.0 |
| 564.2 | B | 0.0 | 0.0 | 0.0 | 0.6 | 0.0 | 0.3 |
| 568.7 | B | 0.0 | 0.0 | 0.0 | 6.7 | 0.0 | 0.3 |
| 569.2 | A | 2.0 | 0.9 | 0.1 | 0.0 | 0.1 | 0.0 |
| 581.4 | A | 0.0 | 0.0 | 0.0 | 0.0 | 0.0 | 0.0 |
| 585.6 | B | 0.0 | 0.0 | 0.0 | 0.0 | 0.0 | 0.4 |
| 601.7 | A | 0.2 | 0.1 | 0.2 | 0.0 | 0.0 | 0.0 |
| 609.5 | B | 0.0 | 0.0 | 0.0 | 0.0 | 0.0 | 0.0 |
| 611.8 | B | 0.0 | 0.0 | 0.0 | 10.3 | 0.0 | 0.1 |
| 635.1 | A | 63.8 | 0.0 | 100.0 | 0.0 | 0.3 | 0.0 |
| 664.5 | A | 0.0 | 0.0 | 0.0 | 0.0 | 0.0 | 0.0 |
| 681.1 | A | 0.4 | 2.9 | 3.9 | 0.0 | 0.5 | 0.0 |
| 724.8 | A | 15.2 | 0.0 | 8.8 | 0.0 | 23.6 | 0.0 |
| 753.7 | A | 0.0 | 0.0 | 0.0 | 0.0 | 0.0 | 0.0 |
| 778.4 | B | 0.0 | 0.0 | 0.0 | 0.1 | 0.0 | 0.0 |
| 787.7 | B | 0.0 | 0.0 | 0.0 | 0.1 | 0.0 | 0.0 |
| 855.1 | B | 0.0 | 0.0 | 0.0 | 3.8 | 0.0 | 0.0 |
| 864.0 | B | 0.0 | 0.0 | 0.0 | 0.1 | 0.0 | 0.0 |

The polar modes' values are for transverse waves, and a geometry that makes a longitudinal or an oblique wave would shift them.

The Raman tensors are static ones, which hold for a laser well below the crystal's electronic transitions. On its k-mesh, r²SCAN+rVV10+U gives a gap of 2.65 eV and a smallest direct gap of 2.72 eV. The HSE06 run for the field gives a gap of 2.90 eV on its own mesh. The laser's 2.33 eV is 0.32 eV below the smallest calculated gap, where the approach to resonance can already strengthen some lines more than others.

These gaps are only a guide to where absorption starts, since semilocal functionals tend to make gaps too small, a k-mesh can miss the band edges, and excitons are left out. The modes' frequencies and symmetries don't depend on the laser, but the strengths are those of scattering far from resonance, and a spectrum measured with this laser may have different ones.

A band gap doesn't give the energies of any transitions within the d shell of Cr and the d shell of Pt, which can lie below it. One near the laser's energy could change the lines' strengths.

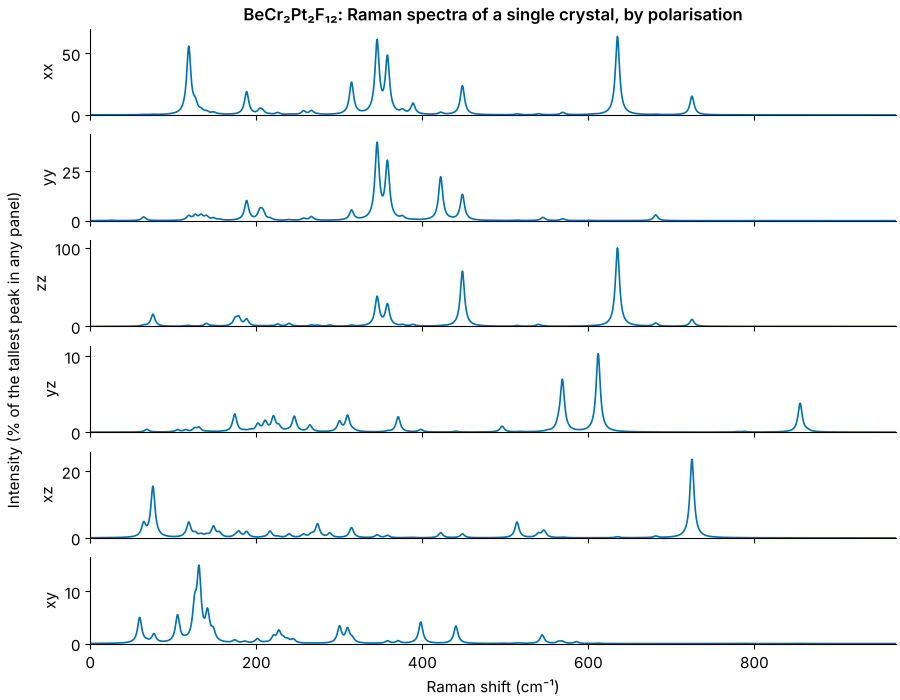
The Raman spectra of a single crystal of polymorph S1 of BeCr2Pt2F12 at 532 nm and 300 K, with resonance left out. Each panel's two letters are the Cartesian axes along which the incoming and the scattered light are polarised, and each has its own scale. Lines are drawn 6 cm⁻¹ wide.

## Isotope shifts of the vibrations: polymorph S1 of BeCr2Pt2F12

The modes are from r²SCAN+rVV10 with a Hubbard U of 3.07 eV on Cr and 2.78 eV on Pt, in our DFT code. The log of the vibrations tells of the spins and the U.

Changing an isotope changes the masses and leaves the force constants alone, so the shifts show which atoms each line belongs to. The dynamical matrix was built again from the force constants that were calculated for the vibrations at Γ, with each of the elements below in turn given another mass, and modes were paired by the overlap of their eigenvectors. A star marks a pair whose squared overlap is under 0.7, where the new mass mixes neighbouring modes and the shift means little. The masses are physical constants.

| Element | Usual mass (amu) | Substituted mass (amu) |
| --- | --- | --- |
| Cr | 51.996 | 53.939 |

| cm⁻¹ | Symmetry | Cr's share (%), and shift with ⁵⁴Cr (cm⁻¹) |
| --- | --- | --- |
| 25.4 | A | 1, -0.01 |
| 59.5 | B | 22, -0.24 |
| 64.3 | A | 21, -0.25 |
| 68.1 | B | 5, -0.06 |
| 75.5 | A | 12, -0.18 |
| 76.6 | B | 6, -0.09 |
| 94.9 | A | 5, -0.08 |
| 97.6 | B | 0, -0.01 |
| 105.1 | B | 14, -0.27 |
| 113.7 | A | 8, -0.17 |
| 114.8 | B | 47, -0.99 |
| 118.7 | A | 26, -0.59 |
| 125.7 | B | 16, -0.38 |
| 126.5 | A | 15, -0.35 |
| 131.0 | B | 24, -0.58 |
| 133.4 | A | 36, -0.86 |
| 139.9 | A | 6, -0.15 |
| 141.3 | B | 32, -0.84 |
| 148.2 | B | 28, -0.76 |
| 148.3 | A | 7, -0.21 |
| 155.5 | A | 6, -0.16 |
| 157.9 | B | 1, -0.04 |
| 159.9 | A | 20, -0.62 |
| 174.0 | B | 10, -0.32 |
| 174.5 | A | 13, -0.43 |
| 178.8 | A | 11, -0.37 |
| 186.1 | B | 2, -0.07 |
| 188.4 | A | 5, -0.17 |
| 192.7 | B | 2, -0.07 |
| 201.1 | B | 6, -0.23 |
| 201.9 | B | 3, -0.12 |
| 204.2 | A | 10, -0.41 |
| 207.6 | A | 2, -0.06 |
| 209.0 | A | 3, -0.12 |
| 210.7 | B | 9, -0.33 |
| 216.5 | A | 23, -0.90 |
| 220.7 | B | 9, -0.35 |
| 225.7 | A | 4, -0.18 |
| 227.2 | B | 5, -0.19 |
| 232.4 | B | 12, -0.50 |
| 237.7 | B | 9, -0.40 |
| 239.5 | A | 11, -0.47 |
| 244.5 | B | 13, -0.61 |
| 245.9 | B | 10, -0.46 |
| 246.3 | A | 11, -0.51 |
| 256.9 | A | 25, -1.17 |
| 264.6 | B | 19, -0.92 |
| 266.4 | A | 32, -1.59 |
| 273.8 | A | 18, -0.88 |
| 288.6 | A | 10, -0.51 |
| 300.2 | B | 6, -0.30 |
| 309.9 | B | 2, -0.12 |
| 314.7 | A | 2, -0.10 |
| 315.6 | B | 12, -0.67 |
| 319.2 | B | 8, -0.48 |
| 345.5 | A | 3, -0.19 |
| 358.0 | A | 4, -0.24 |
| 358.1 | B | 15, -0.98 |
| 371.0 | B | 21, -1.45 |
| 376.1 | A | 17, -1.14 |
| 388.0 | B | 7, -0.53 |
| 388.8 | A | 13, -0.90 |
| 398.1 | B | 13, -0.96 |
| 422.1 | A | 31, -2.37 |
| 433.9 | A | 1, -0.15 |
| 440.5 | B | 0, 0.00 |
| 442.3 | A | 29, -2.30 |
| 448.3 | A | 0, -0.01 |
| 467.7 | B | 0, -0.01 |
| 496.1 | B | 21, -1.87 |
| 514.0 | A | 15, -1.37 |
| 514.6 | B | 24, -2.27 |
| 518.1 | B | 23, -2.24 |
| 528.6 | B | 29, -2.81 |
| 529.8 | A | 19, -1.87 |
| 539.7 | A | 9, -0.98 |
| 543.2 | B | 19, -1.92 |
| 544.4 | B | 23, -2.26 |
| 545.2 | A | 20, -2.14 |
| 546.1 | A | 15, -1.33 |
| 547.6 | A | 10, -0.78 |
| 550.9 | B | 10, -0.87 |
| 564.2 | B | 10, -0.97 |
| 568.7 | B | 1, -0.08 |
| 569.2 | A | 9, -0.88 |
| 581.4 | A | 3, -0.34 |
| 585.6 | B | 3, -0.35 |
| 601.7 | A | 3, -0.32 |
| 609.5 | B | 8, -0.85 |
| 611.8 | B | 8, -0.82 |
| 635.1 | A | 0, -0.05 |
| 664.5 | A | 19, -2.20 |
| 681.1 | A | 22, -2.73 |
| 724.8 | A | 1, -0.12 |
| 753.7 | A | 0, -0.05 |
| 778.4 | B | 0, -0.07 |
| 787.7 | B | 2, -0.24 |
| 855.1 | B | 0, -0.02 |
| 864.0 | B | 1, -0.21 |

For a small change of mass, or a mode that the element dominates, and unless the mode mixes with a near one of its own symmetry, a shift is close to ω[√(1 − s(1 − m/m′)) − 1], where m and m′ are the two masses and s is the element's share of the kinetic energy. That is exact for a diatomic molecule, and for any mode to first order in the change of mass. For the mode at 529 cm⁻¹ (B) with ⁵⁴Cr that is 528.6 × [√(1 − 0.294 × 0.0360) − 1] = -2.81 cm⁻¹, against -2.81 from the whole matrix. The shifts are harmonic, and leave out the change of volume and the disorder of a mixture of isotopes.

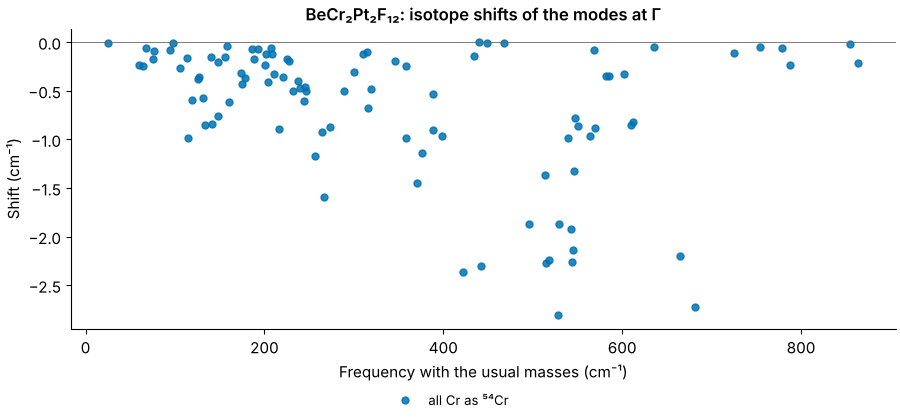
How far each real mode at Γ of polymorph S1 of BeCr2Pt2F12 moves when all atoms of one element are given another isotope's mass.

## The vibrations under pressure: polymorph S1 of BeCr2Pt2F12

The modes are from r²SCAN+rVV10 with a Hubbard U of 3.07 eV on Cr and 2.78 eV on Pt, in our DFT code. The log of the vibrations tells of the spins and the U.

Pressure shortens bonds and usually raises their frequencies, and a mode that falls instead may point to a coming distortion. The elastic constants and the atoms' shifts under strain, from strained cells, gave the cell and the atoms for a small pressure of each sign. Each of those cells then had its force constants calculated as the relaxed one had, by displacements of 0.015 Å in r²SCAN+rVV10 with a Hubbard U of 3.07 eV on Cr and 2.78 eV on Pt, in our DFT code.

### The squeezed cell

Its vectors, as rows in Å, are:

```
 0.0000   3.8244   0.0000
-0.5746   0.0000   8.7478
12.3634  -1.9122   0.0277
```

It returned this stress in GPa, positive in tension:

```
-0.7060   0.0000  -0.0018
 0.0000  -0.7206   0.0000
-0.0018   0.0000  -0.7156
```

So its pressure is +0.7143 GPa from the relaxed cell's -0.0002, at a volume -1.20% from it. The largest force left on an atom is 3.7 meV/Å. Its displaced cells returned these forces in eV/Å, with the shifts in Å:

```
at rest
Be1 0.00000 -0.00087 0.00000
Be2 0.00000 0.00064 0.00000
F1 0.00117 0.00029 0.00083
F2 -0.00116 0.00028 -0.00083
F3 -0.00130 0.00019 -0.00272
F4 0.00130 0.00019 0.00273
F5 -0.00210 -0.00122 0.00163
F6 -0.00043 0.00024 -0.00040
F7 0.00182 -0.00112 -0.00136
F8 0.00044 0.00024 0.00040
F9 0.00179 0.00127 -0.00018
F10 -0.00077 -0.00047 -0.00105
F11 -0.00179 0.00126 0.00017
F12 0.00077 -0.00047 0.00105
F13 0.00073 0.00135 0.00133
F14 -0.00073 0.00134 -0.00133
F15 -0.00155 0.00031 -0.00334
F16 0.00155 0.00031 0.00335
F17 -0.00044 -0.00017 -0.00052
F18 -0.00182 -0.00113 0.00136
F19 0.00209 -0.00121 -0.00163
F20 0.00044 -0.00017 0.00052
F21 0.00159 -0.00098 -0.00020
F22 -0.00078 0.00037 -0.00117
F23 -0.00159 -0.00099 0.00021
F24 0.00078 0.00038 0.00117
Cr1 0.00043 -0.00006 -0.00049
Cr2 -0.00043 -0.00006 0.00048
Cr3 0.00031 -0.00010 -0.00039
Cr4 -0.00032 -0.00010 0.00040
Pt1 0.00004 0.00041 -0.00001
Pt2 -0.00004 0.00041 0.00001
Pt3 0.00024 -0.00019 0.00050
Pt4 -0.00024 -0.00019 -0.00051

Be1 moved by 0.01482 -0.00229 0.00003
Be1 -0.27965 0.03664 -0.00462
Be2 -0.01615 0.00127 0.00070
F1 -0.00585 0.00211 0.00515
F2 -0.00649 -0.00128 0.00254
F3 -0.00687 0.00311 -0.00210
F4 -0.00415 -0.00259 0.00324
F5 -0.01227 -0.00317 -0.00042
F6 -0.00275 -0.00036 0.00363
F7 -0.00612 0.00102 -0.01050
F8 -0.00175 0.00084 0.00471
F9 0.07128 0.03926 0.01302
F10 0.04189 -0.03199 -0.03431
F11 0.08648 -0.05799 0.02200
F12 0.03916 0.01558 -0.02003
F13 -0.00645 0.00314 0.00387
F14 -0.00893 -0.00057 0.00148
F15 -0.00877 0.00397 -0.00273
F16 -0.00579 -0.00347 0.00404
F17 -0.00132 0.00031 -0.00541
F18 -0.00887 -0.00303 -0.00626
F19 -0.00733 0.00049 -0.00250
F20 -0.00016 -0.00073 -0.00455
F21 0.00788 -0.00292 0.00559
F22 0.00964 0.00216 -0.00650
F23 0.00455 0.00069 0.00500
F24 0.01227 -0.00187 -0.00502
Cr1 0.01985 -0.00384 -0.02461
Cr2 0.01236 0.00347 -0.02148
Cr3 0.01264 0.00185 0.03637
Cr4 0.01433 -0.00257 0.04378
Pt1 0.01150 -0.00038 -0.00106
Pt2 0.01131 0.00066 -0.00153
Pt3 0.01758 -0.00034 -0.00050
Pt4 0.01692 0.00048 -0.00099

Be1 moved by -0.01482 0.00229 -0.00003
Be1 0.27699 -0.02974 0.00041
Be2 0.01614 0.00002 -0.00069
F1 0.00814 -0.00154 -0.00348
F2 0.00421 0.00183 -0.00421
F3 0.00428 -0.00273 -0.00334
F4 0.00675 0.00297 0.00220
F5 0.00814 0.00073 0.00361
F6 0.00186 0.00085 -0.00447
F7 0.00977 -0.00325 0.00781
F8 0.00263 -0.00034 -0.00385
F9 -0.07152 -0.04065 -0.01624
F10 -0.04389 0.03245 0.03442
F11 -0.08295 0.05427 -0.01672
F12 -0.03781 -0.01636 0.02190
F13 0.00786 -0.00044 -0.00119
F14 0.00750 0.00326 -0.00416
F15 0.00567 -0.00335 -0.00396
F16 0.00889 0.00410 0.00266
F17 0.00043 -0.00066 0.00441
F18 0.00519 0.00078 0.00893
F19 0.01146 -0.00293 -0.00069
F20 0.00105 0.00037 0.00556
F21 -0.00473 0.00096 -0.00600
F22 -0.01121 -0.00143 0.00415
F23 -0.00770 -0.00266 -0.00459
F24 -0.01069 0.00262 0.00735
Cr1 -0.01883 0.00382 0.02393
Cr2 -0.01346 -0.00348 0.02221
Cr3 -0.01192 -0.00215 -0.03721
Cr4 -0.01497 0.00223 -0.04282
Pt1 -0.01143 0.00120 0.00104
Pt2 -0.01136 0.00016 0.00155
Pt3 -0.01705 -0.00005 0.00153
Pt4 -0.01745 -0.00089 -0.00005

Be1 moved by -0.00098 0.00000 0.01497
Be1 0.01675 -0.00611 -0.28378
Be2 0.00170 0.00066 0.02379
F1 0.01161 -0.00138 -0.00550
F2 0.00930 0.00194 -0.00717
F3 -0.00058 -0.00057 -0.00369
F4 0.00202 0.00095 0.00176
F5 0.00385 0.00000 0.00958
F6 0.00558 0.00068 -0.00224
F7 -0.00177 -0.00028 -0.00723
F8 0.00639 -0.00018 -0.00144
F9 0.02404 0.02332 0.03841
F10 -0.02040 0.05273 0.08053
F11 0.02128 -0.02128 0.03877
F12 -0.01486 -0.04800 0.07643
F13 -0.00510 0.00203 0.00385
F14 -0.00655 0.00066 0.00120
F15 -0.00057 0.00007 -0.00266
F16 0.00252 0.00056 0.00403
F17 -0.00513 0.00034 -0.00371
F18 -0.00541 -0.00196 -0.00456
F19 0.00803 -0.00243 0.00630
F20 -0.00430 -0.00070 -0.00265
F21 -0.00108 0.00082 -0.01095
F22 -0.00151 0.00177 -0.01141
F23 -0.00429 -0.00280 -0.01058
F24 -0.00003 -0.00101 -0.00910
Cr1 -0.04347 0.00246 0.01934
Cr2 -0.04417 -0.00244 0.02031
Cr3 0.02594 0.00374 0.02040
Cr4 0.02557 -0.00404 0.02098
Pt1 -0.00127 -0.00283 0.00387
Pt2 -0.00134 0.00365 0.00388
Pt3 -0.00116 0.00294 -0.00288
Pt4 -0.00162 -0.00331 -0.00389

Be2 moved by 0.01482 -0.00229 0.00003
Be1 -0.01614 -0.00024 0.00067
Be2 -0.27752 0.02964 -0.00050
F1 -0.00707 0.00242 0.00368
F2 -0.00831 -0.00169 0.00170
F3 -0.00866 0.00397 -0.00206
F4 -0.00594 -0.00347 0.00332
F5 -0.01005 -0.00290 -0.00755
F6 -0.00102 -0.00012 -0.00547
F7 -0.00823 0.00183 -0.00365
F8 -0.00042 0.00059 -0.00457
F9 0.00791 0.00295 0.00461
F10 0.01069 -0.00271 -0.00721
F11 0.00453 -0.00070 0.00596
F12 0.01120 0.00132 -0.00426
F13 -0.00467 0.00264 0.00470
F14 -0.00773 -0.00009 0.00296
F15 -0.00699 0.00309 -0.00283
F16 -0.00402 -0.00260 0.00395
F17 -0.00269 0.00044 0.00373
F18 -0.01100 -0.00386 0.00009
F19 -0.00494 0.00037 -0.00919
F20 -0.00191 -0.00086 0.00459
F21 0.08286 -0.05448 0.01678
F22 0.03794 0.01643 -0.02207
F23 0.07169 0.04132 0.01629
F24 0.04410 -0.03270 -0.03433
Cr1 0.01504 -0.00213 0.04287
Cr2 0.01175 0.00180 0.03740
Cr3 0.01354 0.00306 -0.02195
Cr4 0.01914 -0.00375 -0.02384
Pt1 0.01703 -0.00040 -0.00039
Pt2 0.01702 0.00065 -0.00094
Pt3 0.01161 -0.00034 -0.00100
Pt4 0.01126 0.00050 -0.00153

Be2 moved by -0.01482 0.00229 -0.00003
Be1 0.01615 -0.00149 -0.00068
Be2 0.28018 -0.03698 0.00472
F1 0.00938 -0.00185 -0.00199
F2 0.00602 0.00225 -0.00339
F3 0.00606 -0.00359 -0.00340
F4 0.00855 0.00385 0.00213
F5 0.00584 0.00045 0.01078
F6 0.00014 0.00061 0.00470
F7 0.01180 -0.00404 0.00099
F8 0.00130 -0.00010 0.00533
F9 -0.00435 -0.00042 -0.00496
F10 -0.01226 0.00177 0.00513
F11 -0.00809 0.00321 -0.00561
F12 -0.00964 -0.00225 0.00636
F13 0.00608 0.00006 -0.00203
F14 0.00632 0.00278 -0.00563
F15 0.00391 -0.00247 -0.00385
F16 0.00712 0.00322 0.00274
F17 0.00180 -0.00080 -0.00483
F18 0.00740 0.00164 0.00256
F19 0.00914 -0.00281 0.00597
F20 0.00281 0.00051 -0.00351
F21 -0.08678 0.05879 -0.02210
F22 -0.03932 -0.01587 0.01997
F23 -0.07107 -0.03937 -0.01304
F24 -0.04206 0.03202 0.03443
Cr1 -0.01418 0.00214 -0.04401
Cr2 -0.01271 -0.00181 -0.03639
Cr3 -0.01268 -0.00336 0.02139
Cr4 -0.01995 0.00345 0.02435
Pt1 -0.01692 0.00119 0.00041
Pt2 -0.01714 0.00016 0.00093
Pt3 -0.01115 -0.00004 0.00201
Pt4 -0.01173 -0.00087 0.00051

Be2 moved by -0.00098 0.00000 0.01497
Be1 0.00172 -0.00089 0.02380
Be2 0.01668 0.00587 -0.28316
F1 -0.00467 0.00106 0.00338
F2 -0.00700 -0.00050 0.00173
F3 -0.00034 -0.00006 -0.00204
F4 0.00225 0.00044 0.00341
F5 -0.00565 -0.00168 -0.00434
F6 -0.00513 -0.00022 -0.00358
F7 0.00774 -0.00265 0.00653
F8 -0.00431 0.00071 -0.00276
F9 -0.00086 -0.00053 -0.01091
F10 -0.00150 -0.00188 -0.01130
F11 -0.00449 0.00307 -0.01061
F12 -0.00004 0.00093 -0.00923
F13 0.01112 -0.00006 -0.00499
F14 0.00969 0.00276 -0.00765
F15 -0.00084 -0.00046 -0.00431
F16 0.00225 0.00109 0.00238
F17 0.00558 -0.00076 -0.00230
F18 0.00410 0.00040 0.00926
F19 -0.00146 -0.00075 -0.00755
F20 0.00640 0.00040 -0.00126
F21 0.02385 -0.02309 0.03838
F22 -0.02052 -0.05266 0.08012
F23 0.02150 0.02161 0.03879
F24 -0.01495 0.04775 0.07630
Cr1 0.02615 -0.00369 0.02040
Cr2 0.02555 0.00366 0.02116
Cr3 -0.04347 -0.00281 0.01934
Cr4 -0.04394 0.00247 0.02014
Pt1 -0.00136 0.00357 -0.00342
Pt2 -0.00142 -0.00275 -0.00340
Pt3 -0.00107 -0.00342 0.00436
Pt4 -0.00156 0.00304 0.00334

F1 moved by 0.00000 0.01500 0.00000
Be1 0.00173 -0.00178 -0.00159
Be2 0.00209 0.00009 0.00093
F1 0.04994 -0.11679 -0.06996
F2 -0.00279 -0.00006 0.00027
F3 -0.01111 -0.00409 0.00536
F4 0.00073 -0.00201 -0.00109
F5 -0.00082 -0.00184 0.00363
F6 -0.00085 0.01296 -0.00026
F7 -0.00026 -0.00036 -0.00308
F8 0.00004 0.00023 0.00055
F9 0.00170 0.00128 0.00046
F10 -0.00531 -0.00362 0.00108
F11 -0.00281 0.00146 -0.00036
F12 -0.00031 -0.00063 0.00188
F13 0.00111 0.00145 0.00202
F14 -0.00100 0.00144 -0.00165
F15 -0.00186 -0.00055 -0.00451
F16 0.00244 0.00067 0.00419
F17 -0.00014 -0.00014 -0.00034
F18 -0.00208 0.00585 -0.00313
F19 0.00208 -0.00125 -0.00146
F20 -0.00009 -0.00017 0.00025
F21 -0.00002 -0.00108 -0.00208
F22 -0.00098 0.00045 -0.00144
F23 -0.00254 -0.00116 -0.00032
F24 -0.00045 0.00054 0.00133
Cr1 0.01544 0.01839 -0.00253
Cr2 0.00219 -0.00002 -0.00038
Cr3 -0.00065 0.00032 -0.00094
Cr4 0.00245 -0.00015 0.00216
Pt1 0.00422 -0.00148 0.00127
Pt2 -0.04918 0.09310 0.07066
Pt3 -0.00041 -0.00021 0.00061
Pt4 -0.00251 -0.00087 -0.00155

F1 moved by 0.00000 -0.01500 0.00000
Be1 -0.00170 -0.00001 0.00152
Be2 -0.00205 0.00117 -0.00090
F1 -0.04387 0.11585 0.06677
F2 0.00043 0.00061 -0.00192
F3 0.00810 0.00455 -0.01041
F4 0.00189 0.00236 0.00646
F5 -0.00335 -0.00057 -0.00025
F6 0.00060 -0.01246 -0.00083
F7 0.00385 -0.00187 0.00033
F8 0.00083 0.00025 0.00025
F9 0.00191 0.00126 -0.00077
F10 0.00361 0.00276 -0.00307
F11 -0.00080 0.00107 0.00069
F12 0.00183 -0.00031 0.00024
F13 0.00035 0.00124 0.00065
F14 -0.00048 0.00125 -0.00102
F15 -0.00119 0.00115 -0.00214
F16 0.00067 -0.00004 0.00252
F17 -0.00072 -0.00020 -0.00070
F18 -0.00146 -0.00822 0.00619
F19 0.00209 -0.00119 -0.00180
F20 0.00095 -0.00017 0.00079
F21 0.00311 -0.00086 0.00160
F22 -0.00058 0.00029 -0.00092
F23 -0.00065 -0.00081 0.00071
F24 0.00199 0.00022 0.00102
Cr1 -0.01546 -0.01908 0.00199
Cr2 -0.00299 -0.00009 0.00132
Cr3 0.00120 -0.00053 0.00009
Cr4 -0.00302 -0.00006 -0.00132
Pt1 -0.00403 0.00226 -0.00125
Pt2 0.04605 -0.09013 -0.06677
Pt3 0.00090 -0.00016 0.00040
Pt4 0.00197 0.00045 0.00050

F1 moved by -0.00098 0.00000 0.01497
Be1 0.00431 -0.00428 -0.00673
Be2 0.00324 -0.00053 0.00315
F1 0.13217 -0.07340 -0.15764
F2 -0.00514 -0.00092 0.00233
F3 -0.01570 0.01256 -0.00558
F4 -0.00187 -0.00350 0.00009
F5 -0.00366 0.00082 0.01834
F6 -0.00642 0.00138 -0.00055
F7 -0.00338 0.00030 -0.00575
F8 -0.00040 0.00022 0.00091
F9 0.00295 0.00206 0.00434
F10 -0.01580 0.00188 0.00544
F11 -0.00482 0.00222 -0.00098
F12 -0.00182 -0.00094 0.00366
F13 0.00004 0.00201 0.00452
F14 -0.00121 0.00166 -0.00227
F15 0.00603 -0.00168 0.00070
F16 0.00402 0.00138 0.00489
F17 0.00052 -0.00024 0.00112
F18 0.00664 -0.00476 0.01186
F19 0.00249 -0.00160 -0.00092
F20 -0.00093 -0.00017 -0.00030
F21 0.00264 -0.00013 -0.00798
F22 0.00003 0.00082 -0.00205
F23 -0.00323 -0.00129 -0.00078
F24 -0.00179 0.00057 0.00072
Cr1 -0.04541 0.00122 0.04056
Cr2 0.00531 -0.00001 -0.00243
Cr3 -0.00530 -0.00054 -0.01091
Cr4 0.00657 -0.00026 0.00551
Pt1 0.00883 -0.00011 0.00196
Pt2 -0.05974 0.06893 0.09916
Pt3 -0.00210 0.00065 0.00105
Pt4 -0.00708 -0.00435 -0.00547

F1 moved by 0.00098 0.00000 -0.01497
Be1 -0.00430 0.00255 0.00675
Be2 -0.00320 0.00181 -0.00314
F1 -0.12794 0.06921 0.15649
F2 0.00280 0.00148 -0.00400
F3 0.01263 -0.01167 0.00016
F4 0.00455 0.00382 0.00529
F5 -0.00019 -0.00326 -0.01569
F6 0.00552 -0.00093 -0.00013
F7 0.00697 -0.00253 0.00301
F8 0.00126 0.00026 -0.00011
F9 0.00063 0.00047 -0.00470
F10 0.01442 -0.00283 -0.00752
F11 0.00124 0.00030 0.00132
F12 0.00336 0.00000 -0.00157
F13 0.00143 0.00068 -0.00189
F14 -0.00025 0.00102 -0.00039
F15 -0.00932 0.00234 -0.00750
F16 -0.00093 -0.00076 0.00180
F17 -0.00140 -0.00011 -0.00219
F18 -0.01020 0.00229 -0.00903
F19 0.00168 -0.00083 -0.00235
F20 0.00180 -0.00017 0.00134
F21 0.00049 -0.00183 0.00763
F22 -0.00160 -0.00009 -0.00029
F23 0.00005 -0.00068 0.00118
F24 0.00334 0.00018 0.00163
Cr1 0.04861 -0.00138 -0.04229
Cr2 -0.00616 -0.00010 0.00340
Cr3 0.00593 0.00034 0.01021
Cr4 -0.00720 0.00005 -0.00470
Pt1 -0.00872 0.00089 -0.00186
Pt2 0.05544 -0.06352 -0.09522
Pt3 0.00259 -0.00102 -0.00004
Pt4 0.00664 0.00398 0.00442

F1 moved by 0.01482 -0.00229 0.00003
Be1 -0.00649 0.00464 0.01028
Be2 -0.00803 0.00420 -0.00648
F1 -0.24251 0.06216 0.12527
F2 0.00416 0.00192 -0.00462
F3 0.00375 -0.01293 -0.01716
F4 0.00606 0.00025 0.00036
F5 -0.01238 -0.00320 -0.01203
F6 0.00595 -0.00311 -0.00474
F7 0.00830 -0.00291 0.00340
F8 0.00198 0.00027 0.00009
F9 0.00010 0.00025 -0.00562
F10 0.01930 -0.00496 -0.01739
F11 0.00303 -0.00020 0.00166
F12 0.00508 0.00025 -0.00284
F13 -0.00180 0.00166 0.00042
F14 0.00204 0.00152 -0.00160
F15 0.00394 -0.00048 0.00454
F16 -0.00093 -0.00076 0.00189
F17 -0.00219 -0.00012 -0.00146
F18 -0.01663 -0.00537 0.00198
F19 0.00443 -0.00174 -0.00088
F20 0.00285 -0.00015 0.00133
F21 0.01453 -0.00394 0.01015
F22 -0.00209 -0.00054 0.00127
F23 0.00230 -0.00028 0.00308
F24 0.00626 -0.00046 0.00082
Cr1 0.12918 0.00450 -0.04637
Cr2 -0.01062 -0.00028 0.00165
Cr3 0.00973 0.00020 0.00681
Cr4 -0.01335 0.00023 -0.00453
Pt1 -0.01237 0.00126 0.00083
Pt2 0.08872 -0.04478 -0.05115
Pt3 -0.00287 0.00077 -0.00016
Pt4 0.01055 0.00210 0.00119

F1 moved by -0.01482 0.00229 -0.00003
Be1 0.00641 -0.00625 -0.01007
Be2 0.00795 -0.00284 0.00636
F1 0.23708 -0.06578 -0.12212
F2 -0.00642 -0.00135 0.00291
F3 -0.00632 0.01367 0.01225
F4 -0.00357 0.00026 0.00522
F5 0.00785 0.00075 0.01517
F6 -0.00684 0.00334 0.00388
F7 -0.00460 0.00065 -0.00605
F8 -0.00109 0.00021 0.00071
F9 0.00342 0.00226 0.00515
F10 -0.02028 0.00393 0.01483
F11 -0.00654 0.00269 -0.00131
F12 -0.00348 -0.00117 0.00486
F13 0.00322 0.00104 0.00223
F14 -0.00345 0.00117 -0.00108
F15 -0.00718 0.00115 -0.01143
F16 0.00401 0.00138 0.00480
F17 0.00128 -0.00022 0.00040
F18 0.01297 0.00309 0.00054
F19 -0.00022 -0.00070 -0.00237
F20 -0.00194 -0.00018 -0.00028
F21 -0.01102 0.00194 -0.01027
F22 0.00048 0.00125 -0.00355
F23 -0.00543 -0.00169 -0.00262
F24 -0.00463 0.00120 0.00153
Cr1 -0.11745 -0.00420 0.03984
Cr2 0.00963 0.00016 -0.00068
Cr3 -0.00889 -0.00040 -0.00741
Cr4 0.01251 -0.00044 0.00528
Pt1 0.01239 -0.00047 -0.00084
Pt2 -0.09221 0.04912 0.05523
Pt3 0.00329 -0.00113 0.00114
Pt4 -0.01095 -0.00246 -0.00223

F3 moved by 0.00000 0.01500 0.00000
Be1 0.00288 -0.00131 -0.00056
Be2 0.00376 0.00024 -0.00001
F1 -0.01279 -0.00403 0.01180
F2 -0.00082 -0.00191 0.00288
F3 0.11838 -0.12163 -0.04261
F4 0.00383 0.00407 0.00188
F5 -0.00115 -0.00081 0.00323
F6 -0.00128 0.00030 -0.00006
F7 -0.00976 -0.00868 -0.01003
F8 -0.00023 0.00022 0.00083
F9 0.00054 0.00105 -0.00088
F10 -0.00364 -0.00005 0.00039
F11 -0.00356 0.00176 -0.00154
F12 -0.00082 -0.00070 0.00181
F13 -0.00002 0.00040 -0.00051
F14 0.00031 0.00166 -0.00233
F15 -0.00021 -0.00022 -0.00306
F16 0.00250 -0.00050 0.00403
F17 -0.00095 -0.00018 -0.00095
F18 -0.00290 -0.00291 -0.00312
F19 0.00266 -0.00147 -0.00103
F20 -0.00009 -0.00017 -0.00002
F21 -0.00045 -0.00046 -0.00135
F22 -0.00236 0.00016 -0.00071
F23 -0.00313 -0.00125 -0.00009
F24 -0.00158 0.00079 0.00159
Cr1 0.00838 0.00038 -0.00319
Cr2 0.00308 0.00009 -0.00152
Cr3 0.00284 -0.00030 0.00187
Cr4 0.00269 -0.00035 0.00644
Pt1 -0.05694 0.05778 -0.02427
Pt2 -0.04440 0.07831 0.06086
Pt3 -0.00195 0.00007 0.00073
Pt4 -0.00284 -0.00037 -0.00049

F3 moved by 0.00000 -0.01500 0.00000
Be1 -0.00288 -0.00042 0.00059
Be2 -0.00377 0.00105 -0.00001
F1 0.01551 0.00461 -0.01062
F2 -0.00149 0.00246 -0.00449
F3 -0.12184 0.12333 0.04174
F4 -0.00133 -0.00370 0.00344
F5 -0.00306 -0.00163 0.00000
F6 0.00041 0.00017 -0.00074
F7 0.01300 0.00631 0.00705
F8 0.00110 0.00026 -0.00003
F9 0.00304 0.00149 0.00052
F10 0.00213 -0.00090 -0.00251
F11 -0.00003 0.00076 0.00186
F12 0.00237 -0.00024 0.00027
F13 0.00144 0.00231 0.00312
F14 -0.00175 0.00103 -0.00034
F15 -0.00288 0.00084 -0.00363
F16 0.00062 0.00111 0.00256
F17 0.00007 -0.00016 -0.00009
F18 -0.00075 0.00069 0.00591
F19 0.00152 -0.00096 -0.00222
F20 0.00097 -0.00016 0.00107
F21 0.00363 -0.00150 0.00096
F22 0.00079 0.00057 -0.00162
F23 -0.00003 -0.00072 0.00051
F24 0.00313 -0.00004 0.00076
Cr1 -0.00759 -0.00050 0.00223
Cr2 -0.00396 -0.00021 0.00248
Cr3 -0.00217 0.00011 -0.00267
Cr4 -0.00337 0.00015 -0.00560
Pt1 0.05512 -0.05629 0.02363
Pt2 0.04723 -0.07938 -0.06394
Pt3 0.00241 -0.00047 0.00030
Pt4 0.00238 0.00003 -0.00048

F3 moved by -0.00098 0.00000 0.01497
Be1 0.00093 -0.00123 -0.00095
Be2 0.00110 0.00038 0.00069
F1 -0.01245 0.00857 -0.00204
F2 -0.00448 0.00401 -0.00349
F3 0.01416 -0.04731 -0.18569
F4 0.00767 0.00115 0.00507
F5 -0.00001 -0.00060 0.00402
F6 -0.00125 0.00040 0.00029
F7 0.00636 -0.00501 -0.01574
F8 0.00006 0.00027 0.00029
F9 0.00175 0.00132 -0.00022
F10 -0.00235 -0.00025 0.00024
F11 -0.00245 0.00138 -0.00018
F12 0.00001 -0.00058 0.00149
F13 0.00846 0.00053 0.00565
F14 -0.00190 0.00058 -0.00004
F15 -0.00136 0.00052 -0.00243
F16 -0.00353 0.00028 0.01761
F17 -0.00031 -0.00017 -0.00101
F18 -0.00377 -0.00497 -0.00363
F19 0.00157 -0.00115 -0.00192
F20 0.00030 -0.00016 0.00080
F21 0.00061 -0.00074 -0.00080
F22 -0.00070 0.00047 -0.00169
F23 -0.00211 -0.00122 -0.00059
F24 0.00012 0.00051 0.00152
Cr1 0.00581 0.00091 -0.00544
Cr2 0.00185 0.00002 0.00107
Cr3 -0.00180 -0.00027 0.00323
Cr4 0.00049 0.00031 -0.00068
Pt1 0.04836 -0.02813 0.06900
Pt2 -0.06049 0.07047 0.12032
Pt3 0.00211 0.00209 -0.00136
Pt4 -0.00280 -0.00242 -0.00339

F3 moved by 0.00098 0.00000 -0.01497
Be1 -0.00096 -0.00050 0.00096
Be2 -0.00114 0.00091 -0.00070
F1 0.01527 -0.00842 0.00366
F2 0.00220 -0.00345 0.00172
F3 -0.02022 0.05267 0.18379
F4 -0.00515 -0.00074 0.00033
F5 -0.00417 -0.00184 -0.00075
F6 0.00039 0.00007 -0.00109
F7 -0.00292 0.00294 0.01319
F8 0.00082 0.00021 0.00050
F9 0.00185 0.00122 -0.00013
F10 0.00085 -0.00070 -0.00236
F11 -0.00111 0.00113 0.00054
F12 0.00155 -0.00035 0.00059
F13 -0.00674 0.00214 -0.00285
F14 0.00040 0.00207 -0.00258
F15 -0.00176 0.00011 -0.00424
F16 0.00629 0.00032 -0.01016
F17 -0.00056 -0.00017 -0.00004
F18 0.00001 0.00279 0.00636
F19 0.00258 -0.00127 -0.00137
F20 0.00058 -0.00018 0.00025
F21 0.00259 -0.00122 0.00042
F22 -0.00084 0.00027 -0.00066
F23 -0.00104 -0.00075 0.00101
F24 0.00146 0.00024 0.00082
Cr1 -0.00505 -0.00105 0.00446
Cr2 -0.00278 -0.00014 -0.00006
Cr3 0.00235 0.00008 -0.00393
Cr4 -0.00117 -0.00052 0.00141
Pt1 -0.04904 0.02913 -0.06891
Pt2 0.06464 -0.07465 -0.12490
Pt3 -0.00153 -0.00240 0.00232
Pt4 0.00231 0.00204 0.00238

F3 moved by 0.01482 -0.00229 0.00003
Be1 -0.00593 -0.00041 0.00045
Be2 -0.00785 0.00107 0.00045
F1 0.00693 -0.00875 -0.01499
F2 0.00348 0.00119 -0.00425
F3 -0.25427 0.13626 0.00962
F4 -0.01951 -0.00294 0.00797
F5 -0.00327 -0.00189 -0.00019
F6 0.00157 0.00006 -0.00110
F7 0.01466 -0.00935 0.01180
F8 0.00172 0.00024 -0.00051
F9 0.00473 0.00193 0.00158
F10 0.00370 -0.00115 -0.00303
F11 0.00170 0.00041 0.00345
F12 0.00412 -0.00001 -0.00045
F13 0.00652 0.00145 0.00983
F14 -0.00315 0.00050 0.00104
F15 -0.00482 0.00169 -0.00340
F16 -0.00058 -0.00064 -0.00183
F17 0.00090 -0.00014 0.00021
F18 0.00176 -0.00222 0.00189
F19 0.00063 -0.00062 -0.00299
F20 0.00184 -0.00026 0.00216
F21 0.00550 -0.00188 0.00151
F22 0.00307 0.00096 -0.00246
F23 0.00177 -0.00046 0.00056
F24 0.00532 -0.00037 0.00012
Cr1 -0.01310 -0.00017 0.00399
Cr2 -0.00766 -0.00004 0.00516
Cr3 -0.00760 -0.00025 -0.00431
Cr4 -0.00767 -0.00034 -0.01196
Pt1 0.15516 -0.05830 0.05055
Pt2 0.09855 -0.05451 -0.05963
Pt3 0.00541 -0.00069 0.00017
Pt4 0.00634 -0.00038 -0.00139

F3 moved by -0.01482 0.00229 -0.00003
Be1 0.00597 -0.00133 -0.00041
Be2 0.00791 0.00021 -0.00049
F1 -0.00452 0.00888 0.01604
F2 -0.00586 -0.00064 0.00263
F3 0.26045 -0.13859 -0.00495
F4 0.02223 0.00335 -0.00230
F5 -0.00097 -0.00056 0.00339
F6 -0.00244 0.00041 0.00029
F7 -0.01176 0.00759 -0.01519
F8 -0.00084 0.00024 0.00133
F9 -0.00117 0.00060 -0.00195
F10 -0.00526 0.00021 0.00093
F11 -0.00533 0.00212 -0.00318
F12 -0.00258 -0.00093 0.00253
F13 -0.00491 0.00120 -0.00688
F14 0.00179 0.00220 -0.00376
F15 0.00174 -0.00108 -0.00329
F16 0.00374 0.00127 0.00852
F17 -0.00180 -0.00020 -0.00125
F18 -0.00529 -0.00011 0.00072
F19 0.00358 -0.00182 -0.00025
F20 -0.00096 -0.00008 -0.00114
F21 -0.00235 -0.00007 -0.00192
F22 -0.00467 -0.00023 0.00015
F23 -0.00495 -0.00151 -0.00012
F24 -0.00380 0.00113 0.00223
Cr1 0.01394 0.00006 -0.00491
Cr2 0.00675 -0.00009 -0.00426
Cr3 0.00834 0.00006 0.00352
Cr4 0.00706 0.00016 0.01305
Pt1 -0.16740 0.06556 -0.05577
Pt2 -0.09485 0.05164 0.05536
Pt3 -0.00502 0.00028 0.00088
Pt4 -0.00677 0.00003 0.00043

F5 moved by 0.00000 0.01500 0.00000
Be1 -0.00185 -0.00009 0.00107
Be2 -0.00163 0.00090 -0.00056
F1 -0.00091 -0.00035 0.00269
F2 -0.00064 0.00025 -0.00041
F3 -0.00191 0.00059 -0.00215
F4 0.00074 -0.00006 0.00263
F5 -0.07507 -0.08782 -0.01113
F6 0.00143 0.01272 0.00263
F7 0.00210 -0.00115 -0.00121
F8 0.00081 0.00023 0.00052
F9 0.00062 0.00527 0.00012
F10 0.00135 -0.00198 -0.00112
F11 -0.00078 0.00098 0.00043
F12 0.00189 -0.00022 0.00042
F13 -0.00163 0.00803 -0.00176
F14 0.00067 0.00197 -0.00240
F15 -0.00313 -0.00133 -0.00725
F16 0.01084 -0.00801 0.00815
F17 -0.00062 -0.00052 -0.00095
F18 -0.00240 -0.00135 0.00121
F19 0.00318 -0.00141 -0.00095
F20 0.00091 -0.00015 0.00049
F21 0.00265 -0.00496 0.00169
F22 -0.00058 0.00020 -0.00091
F23 -0.00081 -0.00080 0.00081
F24 0.00186 0.00021 0.00095
Cr1 -0.00255 0.01671 -0.01716
Cr2 -0.00279 -0.00017 -0.00034
Cr3 0.00090 -0.00080 0.00054
Cr4 -0.00307 0.00000 0.00066
Pt1 0.00029 0.00064 -0.00054
Pt2 0.00203 -0.00009 -0.00095
Pt3 -0.00254 -0.00229 0.00216
Pt4 0.07062 0.06484 0.02264

F5 moved by 0.00000 -0.01500 0.00000
Be1 0.00186 -0.00168 -0.00112
Be2 0.00167 0.00035 0.00059
F1 0.00330 0.00091 -0.00112
F2 -0.00170 0.00031 -0.00126
F3 -0.00068 -0.00022 -0.00331
F4 0.00187 0.00044 0.00283
F5 0.07356 0.08486 0.01640
F6 -0.00201 -0.01223 -0.00285
F7 0.00153 -0.00110 -0.00151
F8 0.00006 0.00025 0.00028
F9 0.00315 -0.00271 -0.00054
F10 -0.00300 0.00103 -0.00098
F11 -0.00281 0.00154 -0.00008
F12 -0.00035 -0.00071 0.00168
F13 0.00293 -0.00524 0.00410
F14 -0.00215 0.00071 -0.00025
F15 0.00004 0.00196 0.00061
F16 -0.00812 0.00867 -0.00158
F17 -0.00025 0.00018 -0.00007
F18 -0.00125 -0.00090 0.00149
F19 0.00098 -0.00102 -0.00232
F20 -0.00004 -0.00019 0.00056
F21 0.00044 0.00300 -0.00219
F22 -0.00097 0.00055 -0.00145
F23 -0.00237 -0.00118 -0.00041
F24 -0.00031 0.00055 0.00140
Cr1 0.00300 -0.01631 0.01520
Cr2 0.00194 0.00005 0.00131
Cr3 -0.00034 0.00060 -0.00125
Cr4 0.00246 -0.00021 0.00014
Pt1 -0.00021 0.00017 0.00053
Pt2 -0.00214 0.00093 0.00098
Pt3 0.00308 0.00194 -0.00118
Pt4 -0.07321 -0.06531 -0.02462

F5 moved by -0.00098 0.00000 0.01497
Be1 -0.00084 0.00259 0.00754
Be2 -0.00803 0.00565 -0.00628
F1 -0.01184 0.00216 0.01742
F2 -0.00053 0.00011 -0.00010
F3 -0.00281 0.00175 -0.00055
F4 0.00009 -0.00037 0.00240
F5 -0.09171 -0.00979 -0.20067
F6 0.00293 0.00264 0.00533
F7 0.00283 -0.00129 -0.00095
F8 0.00113 0.00023 0.00087
F9 -0.00370 0.00162 -0.00184
F10 0.00807 -0.00303 -0.00916
F11 0.00004 0.00071 -0.00030
F12 0.00168 -0.00036 -0.00020
F13 0.00160 -0.00215 0.01057
F14 0.00339 0.00283 -0.00510
F15 -0.00196 -0.00407 -0.00825
F16 0.01298 0.00783 -0.01069
F17 -0.00406 -0.00029 0.00692
F18 -0.00211 -0.00124 0.00464
F19 0.00512 -0.00183 0.00037
F20 0.00187 -0.00013 0.00028
F21 0.01640 -0.00501 0.01763
F22 -0.00318 -0.00098 0.00332
F23 0.00155 -0.00048 0.00331
F24 0.00519 -0.00044 0.00023
Cr1 0.04873 -0.00694 0.12770
Cr2 -0.00464 -0.00030 -0.00330
Cr3 0.01013 -0.00039 -0.01232
Cr4 -0.00877 0.00016 0.00235
Pt1 -0.00003 0.00107 -0.00099
Pt2 0.00665 -0.00350 -0.00453
Pt3 -0.00368 -0.00198 0.00544
Pt4 0.01751 0.01518 0.04889

F5 moved by 0.00098 0.00000 -0.01497
Be1 0.00085 -0.00428 -0.00745
Be2 0.00786 -0.00427 0.00619
F1 0.01380 -0.00154 -0.01516
F2 -0.00178 0.00045 -0.00156
F3 0.00018 -0.00134 -0.00486
F4 0.00249 0.00074 0.00304
F5 0.08220 0.00791 0.19396
F6 -0.00375 -0.00207 -0.00613
F7 0.00082 -0.00095 -0.00176
F8 -0.00024 0.00025 -0.00006
F9 0.00727 0.00089 0.00152
F10 -0.00956 0.00204 0.00681
F11 -0.00360 0.00180 0.00064
F12 -0.00011 -0.00057 0.00228
F13 -0.00052 0.00496 -0.00800
F14 -0.00478 -0.00013 0.00239
F15 -0.00107 0.00471 0.00151
F16 -0.01003 -0.00732 0.01760
F17 0.00329 -0.00004 -0.00822
F18 -0.00157 -0.00102 -0.00190
F19 -0.00088 -0.00061 -0.00359
F20 -0.00097 -0.00021 0.00076
F21 -0.01287 0.00297 -0.01760
F22 0.00159 0.00169 -0.00559
F23 -0.00466 -0.00148 -0.00284
F24 -0.00354 0.00118 0.00209
Cr1 -0.04227 0.00637 -0.11887
Cr2 0.00368 0.00018 0.00418
Cr3 -0.00938 0.00022 0.01137
Cr4 0.00798 -0.00037 -0.00150
Pt1 0.00011 -0.00024 0.00096
Pt2 -0.00658 0.00425 0.00449
Pt3 0.00400 0.00159 -0.00442
Pt4 -0.01800 -0.01573 -0.05027

F5 moved by 0.01482 -0.00229 0.00003
Be1 -0.00952 0.00165 0.00513
Be2 -0.00723 0.00354 -0.00394
F1 -0.00846 0.00162 -0.00180
F2 0.00108 0.00029 -0.00036
F3 -0.00220 0.00106 -0.00081
F4 0.00001 -0.00033 0.00215
F5 -0.20924 -0.05863 -0.09648
F6 -0.00201 -0.00029 0.00532
F7 0.00374 -0.00149 -0.00025
F8 0.00193 0.00023 0.00078
F9 0.00616 -0.00106 -0.00730
F10 0.01654 -0.00253 0.00377
F11 0.00265 0.00011 0.00152
F12 0.00524 0.00039 -0.00176
F13 -0.01365 0.00000 0.00879
F14 0.00523 0.00317 -0.00590
F15 0.00186 -0.00061 -0.00467
F16 0.01194 0.01205 0.00804
F17 -0.00188 -0.00002 -0.00284
F18 -0.00475 -0.00178 0.00088
F19 0.00682 -0.00227 0.00156
F20 0.00256 -0.00011 0.00053
F21 0.00691 -0.00345 0.01453
F22 -0.00188 -0.00044 0.00097
F23 0.00178 -0.00034 0.00293
F24 0.00536 -0.00037 0.00035
Cr1 0.04776 -0.00086 0.03340
Cr2 -0.00977 -0.00044 -0.00252
Cr3 0.01307 0.00079 0.00261
Cr4 -0.01232 0.00033 0.00062
Pt1 -0.00112 0.00112 -0.00128
Pt2 0.00562 -0.00043 -0.00199
Pt3 -0.00868 -0.00276 0.00538
Pt4 0.14642 0.05183 0.03267

F5 moved by -0.01482 0.00229 -0.00003
Be1 0.00955 -0.00336 -0.00507
Be2 0.00727 -0.00225 0.00393
F1 0.01077 -0.00109 0.00344
F2 -0.00341 0.00027 -0.00133
F3 -0.00037 -0.00070 -0.00464
F4 0.00262 0.00072 0.00330
F5 0.21320 0.06205 0.10162
F6 0.00100 0.00070 -0.00621
F7 -0.00009 -0.00076 -0.00245
F8 -0.00106 0.00025 0.00002
F9 -0.00248 0.00350 0.00684
F10 -0.01744 0.00155 -0.00553
F11 -0.00624 0.00240 -0.00119
F12 -0.00371 -0.00132 0.00385
F13 0.01533 0.00273 -0.00610
F14 -0.00672 -0.00050 0.00328
F15 -0.00499 0.00120 -0.00203
F16 -0.00934 -0.01199 -0.00159
F17 0.00097 -0.00032 0.00181
F18 0.00110 -0.00047 0.00183
F19 -0.00265 -0.00016 -0.00483
F20 -0.00169 -0.00023 0.00051
F21 -0.00379 0.00151 -0.01481
F22 0.00030 0.00118 -0.00330
F23 -0.00497 -0.00164 -0.00252
F24 -0.00382 0.00113 0.00201
Cr1 -0.04619 0.00075 -0.03254
Cr2 0.00894 0.00032 0.00350
Cr3 -0.01235 -0.00099 -0.00345
Cr4 0.01169 -0.00054 0.00016
Pt1 0.00116 -0.00031 0.00129
Pt2 -0.00576 0.00127 0.00202
Pt3 0.00919 0.00246 -0.00449
Pt4 -0.15604 -0.05737 -0.03735

F6 moved by 0.00000 0.01500 0.00000
Be1 -0.00057 -0.00071 0.00043
Be2 -0.00040 0.00083 -0.00046
F1 -0.00049 0.01303 0.00209
F2 -0.00119 0.00027 -0.00081
F3 -0.00147 0.00027 -0.00256
F4 0.00130 0.00018 0.00270
F5 -0.00087 0.01123 0.00374
F6 -0.00529 -0.25396 -0.00478
F7 0.00178 -0.00111 -0.00139
F8 0.00043 0.00024 0.00040
F9 0.00185 0.00098 -0.00035
F10 0.00029 0.01047 -0.00146
F11 -0.00183 0.00130 0.00019
F12 0.00078 -0.00048 0.00101
F13 0.00078 0.00136 0.00129
F14 -0.00075 0.00135 -0.00133
F15 -0.00151 0.00031 -0.00334
F16 0.00170 0.00031 0.00338
F17 -0.00044 -0.00016 -0.00050
F18 -0.00170 -0.00149 0.00123
F19 0.00209 -0.00122 -0.00162
F20 0.00043 -0.00016 0.00053
F21 0.00206 0.01009 0.00086
F22 -0.00079 0.00041 -0.00123
F23 -0.00157 -0.00101 0.00019
F24 0.00084 0.00000 0.00121
Cr1 0.00565 0.20705 -0.00006
Cr2 -0.00040 -0.00006 0.00047
Cr3 0.00032 -0.00007 -0.00034
Cr4 -0.00021 -0.00007 0.00043
Pt1 0.00014 0.00039 0.00001
Pt2 -0.00061 0.00062 0.00011
Pt3 0.00022 -0.00017 0.00051
Pt4 -0.00060 -0.00003 -0.00053

F6 moved by 0.00000 -0.01500 0.00000
Be1 0.00065 -0.00081 -0.00035
Be2 0.00032 0.00068 0.00052
F1 0.00211 -0.01238 -0.00005
F2 -0.00114 0.00029 -0.00085
F3 -0.00114 0.00014 -0.00287
F4 0.00131 0.00021 0.00276
F5 -0.00372 -0.01371 -0.00116
F6 0.00407 0.25438 0.00396
F7 0.00184 -0.00113 -0.00134
F8 0.00044 0.00024 0.00040
F9 0.00169 0.00152 0.00012
F10 -0.00122 -0.01156 -0.00105
F11 -0.00175 0.00119 0.00015
F12 0.00077 -0.00046 0.00106
F13 0.00070 0.00133 0.00134
F14 -0.00074 0.00133 -0.00131
F15 -0.00158 0.00032 -0.00335
F16 0.00137 0.00029 0.00334
F17 -0.00043 -0.00018 -0.00054
F18 -0.00185 -0.00076 0.00138
F19 0.00207 -0.00121 -0.00164
F20 0.00045 -0.00018 0.00052
F21 0.00152 -0.01219 -0.00065
F22 -0.00078 0.00030 -0.00109
F23 -0.00158 -0.00097 0.00022
F24 0.00058 0.00071 0.00109
Cr1 -0.00427 -0.20711 -0.00078
Cr2 -0.00045 -0.00006 0.00049
Cr3 0.00027 -0.00013 -0.00046
Cr4 -0.00034 -0.00014 0.00034
Pt1 -0.00004 0.00043 -0.00002
Pt2 0.00042 0.00004 -0.00015
Pt3 0.00028 -0.00020 0.00048
Pt4 0.00016 -0.00026 -0.00052

F6 moved by -0.00098 0.00000 0.01497
Be1 0.00435 -0.00016 -0.00197
Be2 -0.00502 0.00115 -0.00318
F1 -0.00357 0.00062 0.00067
F2 -0.00155 0.00010 -0.00029
F3 -0.00207 0.00058 -0.00203
F4 0.00036 -0.00028 0.00258
F5 0.00412 0.00138 0.00746
F6 0.00344 -0.00383 -0.04608
F7 0.00168 -0.00105 -0.00170
F8 0.00042 0.00024 0.00073
F9 0.00029 0.00098 0.00750
F10 -0.00477 -0.00172 -0.00151
F11 -0.00333 0.00159 -0.00076
F12 -0.00048 -0.00086 0.00227
F13 -0.00007 0.00148 0.00285
F14 -0.00012 0.00155 -0.00202
F15 -0.00098 -0.00008 -0.00381
F16 0.00307 0.00081 0.00373
F17 -0.00048 -0.00017 0.00099
F18 -0.00428 -0.00107 0.00915
F19 0.00238 -0.00131 -0.00119
F20 0.00045 -0.00015 0.00009
F21 0.00679 0.00060 0.00428
F22 -0.00122 -0.00006 0.00127
F23 -0.00037 -0.00072 0.00146
F24 0.00486 0.00010 0.00003
Cr1 -0.00154 0.00065 0.03123
Cr2 -0.00008 -0.00009 -0.00174
Cr3 -0.00066 -0.00031 -0.01090
Cr4 -0.00122 -0.00006 0.00348
Pt1 0.00081 0.00060 -0.00044
Pt2 0.00446 0.00081 -0.00116
Pt3 -0.00072 -0.00046 0.00100
Pt4 -0.00498 -0.00087 -0.00201

F6 moved by 0.00098 0.00000 -0.01497
Be1 -0.00436 -0.00161 0.00192
Be2 0.00500 0.00013 0.00320
F1 0.00588 -0.00005 0.00092
F2 -0.00078 0.00045 -0.00138
F3 -0.00052 -0.00021 -0.00342
F4 0.00224 0.00066 0.00287
F5 -0.00850 -0.00387 -0.00439
F6 -0.00421 0.00427 0.04532
F7 0.00196 -0.00120 -0.00102
F8 0.00045 0.00024 0.00007
F9 0.00341 0.00158 -0.00805
F10 0.00328 0.00079 -0.00052
F11 -0.00025 0.00092 0.00111
F12 0.00203 -0.00007 -0.00017
F13 0.00151 0.00121 -0.00018
F14 -0.00135 0.00113 -0.00065
F15 -0.00211 0.00070 -0.00288
F16 0.00002 -0.00019 0.00297
F17 -0.00039 -0.00017 -0.00203
F18 0.00050 -0.00117 -0.00619
F19 0.00179 -0.00112 -0.00207
F20 0.00042 -0.00018 0.00095
F21 -0.00346 -0.00251 -0.00455
F22 -0.00034 0.00080 -0.00361
F23 -0.00280 -0.00125 -0.00105
F24 -0.00329 0.00064 0.00229
Cr1 0.00230 -0.00076 -0.03224
Cr2 -0.00079 -0.00002 0.00270
Cr3 0.00128 0.00012 0.01011
Cr4 0.00059 -0.00014 -0.00268
Pt1 -0.00073 0.00021 0.00043
Pt2 -0.00453 0.00004 0.00121
Pt3 0.00121 0.00009 0.00001
Pt4 0.00452 0.00049 0.00099

F6 moved by 0.01482 -0.00229 0.00003
Be1 -0.00215 -0.00051 0.00573
Be2 -0.00064 -0.00028 -0.00466
F1 0.00754 -0.00225 -0.00472
F2 0.00031 0.00067 -0.00156
F3 0.00060 -0.00065 -0.00343
F4 0.00248 0.00085 0.00243
F5 -0.00350 -0.00137 0.00449
F6 -0.04166 0.03438 0.00113
F7 0.00400 -0.00169 0.00019
F8 0.00095 0.00024 0.00042
F9 -0.00012 0.00086 -0.00512
F10 0.00317 -0.00040 -0.00603
F11 0.00006 0.00100 0.00007
F12 0.00192 -0.00018 -0.00029
F13 -0.00093 0.00158 0.00214
F14 0.00158 0.00178 -0.00253
F15 -0.00027 -0.00019 -0.00312
F16 0.00283 0.00083 0.00327
F17 -0.00145 -0.00015 -0.00063
F18 -0.00322 -0.00146 -0.00240
F19 0.00364 -0.00159 -0.00085
F20 0.00155 -0.00015 0.00061
F21 0.00036 -0.00169 0.00336
F22 -0.00243 -0.00007 0.00050
F23 -0.00056 -0.00059 0.00169
F24 0.00801 0.00112 0.00379
Cr1 0.03365 -0.03101 0.00023
Cr2 -0.00378 -0.00016 -0.00007
Cr3 0.00703 0.00014 0.00186
Cr4 -0.00787 0.00010 0.00031
Pt1 -0.00320 0.00062 0.00009
Pt2 -0.00369 0.00124 0.00380
Pt3 -0.00297 -0.00022 0.00087
Pt4 -0.00128 -0.00082 -0.00156

F6 moved by -0.01482 0.00229 -0.00003
Be1 0.00217 -0.00123 -0.00570
Be2 0.00070 0.00155 0.00466
F1 -0.00543 0.00307 0.00660
F2 -0.00264 -0.00011 -0.00011
F3 -0.00320 0.00103 -0.00201
F4 0.00012 -0.00047 0.00302
F5 -0.00060 -0.00096 -0.00124
F6 0.04094 -0.03390 -0.00206
F7 -0.00036 -0.00055 -0.00291
F8 -0.00008 0.00024 0.00038
F9 0.00369 0.00167 0.00475
F10 -0.00457 -0.00068 0.00376
F11 -0.00365 0.00151 0.00027
F12 -0.00038 -0.00076 0.00238
F13 0.00240 0.00110 0.00051
F14 -0.00304 0.00091 -0.00014
F15 -0.00282 0.00080 -0.00357
F16 0.00028 -0.00020 0.00342
F17 0.00058 -0.00019 -0.00041
F18 -0.00039 -0.00079 0.00513
F19 0.00054 -0.00084 -0.00241
F20 -0.00068 -0.00019 0.00044
F21 0.00275 -0.00036 -0.00374
F22 0.00085 0.00081 -0.00284
F23 -0.00262 -0.00138 -0.00128
F24 -0.00626 -0.00034 -0.00133
Cr1 -0.03310 0.03078 -0.00126
Cr2 0.00292 0.00004 0.00103
Cr3 -0.00642 -0.00033 -0.00265
Cr4 0.00720 -0.00030 0.00051
Pt1 0.00328 0.00020 -0.00011
Pt2 0.00359 -0.00043 -0.00382
Pt3 0.00345 -0.00015 0.00014
Pt4 0.00074 0.00045 0.00054

F7 moved by 0.00000 0.01500 0.00000
Be1 0.00202 -0.00161 0.00096
Be2 0.00288 0.00006 -0.00132
F1 -0.00051 0.00104 0.00214
F2 0.00209 0.00736 0.00307
F3 -0.01081 -0.00729 -0.00728
F4 0.00263 -0.00160 0.00667
F5 -0.00247 -0.00124 0.00143
F6 -0.00101 0.00025 -0.00036
F7 0.07797 -0.08863 0.01220
F8 0.00083 -0.00012 0.00037
F9 0.00076 0.00108 -0.00099
F10 -0.00208 -0.00028 -0.00073
F11 -0.00356 -0.00160 -0.00359
F12 0.00070 -0.00046 0.00076
F13 0.00010 0.00129 0.00088
F14 0.00188 0.00070 -0.00345
F15 -0.00093 0.00004 -0.00320
F16 0.00220 0.00077 0.00268
F17 -0.00089 -0.00017 -0.00066
F18 -0.00314 -0.00143 0.00051
F19 0.00278 -0.00144 -0.00146
F20 0.00028 0.01265 0.00101
F21 0.00040 -0.00071 -0.00058
F22 -0.00198 0.00021 -0.00047
F23 -0.00307 0.00311 0.00200
F24 -0.00221 -0.00014 0.00100
Cr1 0.00372 -0.00010 -0.00080
Cr2 -0.00187 -0.00082 -0.00057
Cr3 0.00308 -0.00004 0.00064
Cr4 -0.00051 0.01556 0.01224
Pt1 -0.06986 0.06602 -0.02284
Pt2 0.00309 -0.00176 -0.00190
Pt3 -0.00210 -0.00080 0.00156
Pt4 -0.00043 0.00008 0.00006

F7 moved by 0.00000 -0.01500 0.00000
Be1 -0.00207 -0.00009 -0.00099
Be2 -0.00288 0.00127 0.00136
F1 0.00286 -0.00047 -0.00048
F2 -0.00427 -0.00670 -0.00441
F3 0.00862 0.00770 0.00196
F4 -0.00004 0.00199 -0.00127
F5 -0.00172 -0.00119 0.00182
F6 0.00015 0.00022 -0.00044
F7 -0.07731 0.08624 -0.01707
F8 0.00004 0.00060 0.00042
F9 0.00285 0.00146 0.00065
F10 0.00056 -0.00067 -0.00138
F11 0.00005 0.00405 0.00402
F12 0.00084 -0.00049 0.00136
F13 0.00136 0.00141 0.00178
F14 -0.00341 0.00197 0.00089
F15 -0.00217 0.00058 -0.00349
F16 0.00089 -0.00016 0.00403
F17 0.00002 -0.00017 -0.00038
F18 -0.00049 -0.00082 0.00221
F19 0.00139 -0.00099 -0.00178
F20 0.00031 -0.01305 -0.00055
F21 0.00278 -0.00126 0.00017
F22 0.00042 0.00052 -0.00188
F23 -0.00029 -0.00506 -0.00151
F24 0.00386 0.00084 0.00133
Cr1 -0.00290 -0.00002 -0.00017
Cr2 0.00106 0.00071 0.00146
Cr3 -0.00249 -0.00015 -0.00145
Cr4 0.00029 -0.01533 -0.01041
Pt1 0.07230 -0.06554 0.02390
Pt2 -0.00321 0.00261 0.00195
Pt3 0.00262 0.00045 -0.00057
Pt4 -0.00006 -0.00046 -0.00108

F7 moved by -0.00098 0.00000 0.01497
Be1 -0.00786 0.00398 -0.00613
Be2 -0.00117 0.00399 0.00738
F1 0.00524 -0.00127 -0.00291
F2 0.00000 0.00500 0.00918
F3 0.01036 -0.00764 -0.01684
F4 0.00095 0.00463 -0.00214
F5 -0.00110 -0.00109 0.00203
F6 0.00097 0.00021 -0.00064
F7 -0.08083 0.00839 -0.19289
F8 -0.00336 0.00032 0.00811
F9 0.00484 0.00174 0.00285
F10 0.00354 -0.00124 -0.00196
F11 0.01263 -0.00351 0.01732
F12 -0.00156 -0.00186 0.00544
F13 0.00134 0.00154 0.00205
F14 -0.01334 -0.00051 0.01491
F15 -0.00274 0.00087 -0.00368
F16 0.00007 -0.00125 0.00553
F17 0.00025 -0.00018 -0.00006
F18 0.00115 -0.00038 0.00334
F19 0.00179 -0.00112 0.00162
F20 0.00367 -0.00026 0.00613
F21 0.00341 -0.00151 -0.00064
F22 0.00014 0.00046 -0.00242
F23 -0.00663 -0.00174 -0.00179
F24 0.00954 -0.00188 -0.00667
Cr1 -0.00789 0.00003 0.00139
Cr2 0.00942 0.00048 -0.01107
Cr3 -0.00385 -0.00024 -0.00407
Cr4 0.04239 0.00385 0.11812
Pt1 0.01593 -0.01482 0.04898
Pt2 -0.00386 0.00212 0.00499
Pt3 0.00688 0.00370 -0.00399
Pt4 -0.00032 -0.00084 -0.00147

F7 moved by 0.00098 0.00000 -0.01497
Be1 0.00803 -0.00580 0.00623
Be2 0.00117 -0.00275 -0.00748
F1 -0.00298 0.00186 0.00462
F2 -0.00195 -0.00426 -0.01074
F3 -0.01280 0.00791 0.01118
F4 0.00159 -0.00424 0.00764
F5 -0.00311 -0.00135 0.00122
F6 -0.00186 0.00026 -0.00016
F7 0.08980 -0.01063 0.20000
F8 0.00412 0.00016 -0.00705
F9 -0.00132 0.00078 -0.00326
F10 -0.00517 0.00031 -0.00011
F11 -0.01658 0.00613 -0.01742
F12 0.00313 0.00095 -0.00342
F13 0.00009 0.00114 0.00059
F14 0.01225 0.00324 -0.01817
F15 -0.00032 -0.00026 -0.00300
F16 0.00307 0.00191 0.00113
F17 -0.00114 -0.00016 -0.00099
F18 -0.00486 -0.00190 -0.00068
F19 0.00241 -0.00132 -0.00491
F20 -0.00284 -0.00005 -0.00507
F21 -0.00027 -0.00044 0.00024
F22 -0.00172 0.00027 0.00010
F23 0.00349 -0.00024 0.00218
F24 -0.00803 0.00265 0.00927
Cr1 0.00890 -0.00014 -0.00242
Cr2 -0.01041 -0.00058 0.01219
Cr3 0.00456 0.00005 0.00336
Cr4 -0.04865 -0.00401 -0.12704
Pt1 -0.01586 0.01544 -0.04859
Pt2 0.00395 -0.00131 -0.00498
Pt3 -0.00653 -0.00414 0.00505
Pt4 -0.00017 0.00048 0.00047

F7 moved by 0.01482 -0.00229 0.00003
Be1 -0.00784 0.00223 -0.00420
Be2 -0.01009 0.00335 0.00543
F1 0.00761 -0.00188 -0.00412
F2 -0.01665 -0.00049 0.00593
F3 0.01204 -0.01021 0.00348
F4 0.00445 0.00153 0.00045
F5 -0.00009 -0.00093 0.00277
F6 0.00184 0.00020 -0.00041
F7 -0.23184 0.09276 -0.10428
F8 -0.00101 0.00022 -0.00205
F9 0.00545 0.00195 0.00278
F10 0.00419 -0.00125 -0.00197
F11 0.00413 -0.00075 0.01574
F12 -0.00031 -0.00121 0.00327
F13 0.00312 0.00144 0.00194
F14 -0.01103 0.00049 -0.00341
F15 -0.00304 0.00092 -0.00398
F16 0.00047 -0.00072 0.00548
F17 0.00118 -0.00018 -0.00010
F18 0.00324 0.00023 0.00479
F19 -0.00104 -0.00061 -0.00211
F20 -0.00079 -0.00214 0.00648
F21 0.00633 -0.00220 0.00123
F22 0.00403 0.00128 -0.00415
F23 0.00262 -0.00313 -0.00689
F24 0.01790 -0.00202 0.00543
Cr1 -0.01245 0.00014 -0.00016
Cr2 0.01254 0.00006 0.00374
Cr3 -0.00978 -0.00032 -0.00370
Cr4 0.04609 -0.00545 0.02856
Pt1 0.17325 -0.07674 0.04226
Pt2 -0.00985 0.00349 0.00551
Pt3 0.00662 0.00088 -0.00179
Pt4 -0.00133 -0.00097 -0.00194

F7 moved by -0.01482 0.00229 -0.00003
Be1 0.00778 -0.00396 0.00421
Be2 0.01004 -0.00209 -0.00548
F1 -0.00523 0.00242 0.00574
F2 0.01405 0.00103 -0.00770
F3 -0.01391 0.01003 -0.00857
F4 -0.00187 -0.00116 0.00498
F5 -0.00412 -0.00151 0.00047
F6 -0.00270 0.00027 -0.00040
F7 0.22393 -0.08766 0.09844
F8 0.00192 0.00025 0.00283
F9 -0.00184 0.00059 -0.00311
F10 -0.00570 0.00030 -0.00014
F11 -0.00765 0.00325 -0.01551
F12 0.00187 0.00028 -0.00118
F13 -0.00166 0.00126 0.00074
F14 0.00958 0.00217 0.00080
F15 -0.00009 -0.00028 -0.00271
F16 0.00259 0.00132 0.00124
F17 -0.00205 -0.00015 -0.00093
F18 -0.00687 -0.00249 -0.00206
F19 0.00521 -0.00181 -0.00115
F20 0.00182 0.00189 -0.00536
F21 -0.00314 0.00025 -0.00163
F22 -0.00557 -0.00054 0.00182
F23 -0.00588 0.00128 0.00741
F24 -0.01697 0.00278 -0.00342
Cr1 0.01327 -0.00026 -0.00078
Cr2 -0.01352 -0.00020 -0.00272
Cr3 0.01035 0.00013 0.00288
Cr4 -0.04751 0.00519 -0.02966
Pt1 -0.16069 0.07059 -0.03738
Pt2 0.00971 -0.00255 -0.00533
Pt3 -0.00605 -0.00124 0.00277
Pt4 0.00089 0.00059 0.00090

F9 moved by 0.00000 0.01500 0.00000
Be1 0.05028 0.05259 0.02659
Be2 0.00186 0.00154 -0.00170
F1 0.00014 0.00030 0.00157
F2 0.00029 0.00047 -0.00172
F3 -0.00066 -0.00003 -0.00263
F4 0.00210 0.00070 0.00265
F5 -0.00388 0.00276 0.00191
F6 -0.00088 -0.00003 -0.00074
F7 0.00248 -0.00131 -0.00083
F8 0.00069 0.00029 0.00008
F9 -0.06927 -0.11538 -0.03087
F10 0.00075 0.01792 0.01524
F11 -0.00135 -0.00155 0.00063
F12 0.01967 0.02072 -0.00634
F13 0.00392 0.00030 0.00050
F14 -0.00005 0.00151 -0.00160
F15 -0.00071 -0.00022 -0.00358
F16 0.00216 0.00056 0.00327
F17 -0.00186 0.01068 -0.00299
F18 0.00066 -0.00393 0.00638
F19 0.00329 -0.00149 -0.00100
F20 0.00083 -0.00018 0.00081
F21 0.00111 -0.00115 0.00077
F22 -0.00367 -0.00122 0.00096
F23 -0.00236 -0.00127 -0.00035
F24 0.00038 0.00053 0.00203
Cr1 0.00614 -0.00105 -0.00283
Cr2 -0.00438 0.00076 0.00359
Cr3 0.00011 0.01677 -0.00905
Cr4 -0.00206 -0.00016 -0.00136
Pt1 -0.00138 0.00030 0.00032
Pt2 -0.00153 -0.00066 -0.00079
Pt3 -0.00143 -0.00007 0.00049
Pt4 -0.00141 0.00098 0.00057

F9 moved by 0.00000 -0.01500 0.00000
Be1 -0.04675 -0.05294 -0.02450
Be2 -0.00183 -0.00023 0.00167
F1 0.00217 0.00028 0.00011
F2 -0.00258 0.00009 0.00002
F3 -0.00193 0.00041 -0.00282
F4 0.00052 -0.00030 0.00280
F5 -0.00049 -0.00522 0.00140
F6 0.00002 0.00051 -0.00008
F7 0.00116 -0.00093 -0.00189
F8 0.00018 0.00019 0.00072
F9 0.06830 0.11668 0.02737
F10 -0.00210 -0.01879 -0.01665
F11 -0.00235 0.00404 -0.00039
F12 -0.01728 -0.02157 0.00818
F13 -0.00240 0.00240 0.00214
F14 -0.00141 0.00117 -0.00106
F15 -0.00238 0.00083 -0.00311
F16 0.00093 0.00006 0.00342
F17 0.00072 -0.01100 0.00147
F18 -0.00424 0.00172 -0.00360
F19 0.00090 -0.00094 -0.00224
F20 0.00005 -0.00016 0.00024
F21 0.00206 -0.00082 -0.00115
F22 0.00207 0.00194 -0.00322
F23 -0.00082 -0.00071 0.00075
F24 0.00118 0.00022 0.00033
Cr1 -0.00519 0.00094 0.00178
Cr2 0.00345 -0.00088 -0.00258
Cr3 0.00094 -0.01730 0.00925
Cr4 0.00141 -0.00005 0.00219
Pt1 0.00144 0.00052 -0.00032
Pt2 0.00141 0.00146 0.00080
Pt3 0.00191 -0.00030 0.00051
Pt4 0.00092 -0.00133 -0.00155

F9 moved by -0.00098 0.00000 0.01497
Be1 0.01247 0.01203 0.03813
Be2 0.00489 0.00386 -0.01024
F1 -0.00407 0.00091 0.00492
F2 -0.00009 0.00073 -0.00168
F3 0.00018 -0.00042 -0.00266
F4 0.00414 0.00175 0.00260
F5 -0.00945 -0.00080 -0.00021
F6 -0.00540 -0.00001 0.00724
F7 0.00441 -0.00186 0.00165
F8 0.00020 0.00022 -0.00043
F9 -0.08550 -0.02369 -0.19826
F10 0.00181 0.01648 0.02440
F11 0.01811 0.00080 0.00962
F12 -0.00493 -0.00377 -0.00689
F13 0.00984 -0.00033 -0.00584
F14 0.00180 0.00173 -0.00203
F15 -0.00026 -0.00070 -0.00380
F16 0.00165 0.00051 0.00262
F17 0.00332 -0.00127 0.00386
F18 0.01277 0.00251 0.01853
F19 0.00316 -0.00140 -0.00216
F20 0.00186 -0.00015 0.00179
F21 0.00200 -0.00194 0.00594
F22 -0.00926 -0.00265 0.01377
F23 -0.00330 -0.00148 0.00080
F24 -0.00053 0.00112 0.00567
Cr1 0.01849 -0.00089 -0.01726
Cr2 -0.00037 -0.00026 0.00399
Cr3 0.04116 -0.00128 0.11234
Cr4 -0.00793 0.00035 -0.00965
Pt1 -0.00348 0.00075 0.00036
Pt2 -0.00589 -0.00385 -0.00238
Pt3 -0.00260 -0.00047 0.00088
Pt4 0.00080 0.00345 0.00437

F9 moved by 0.00098 0.00000 -0.01497
Be1 -0.01123 -0.01290 -0.03763
Be2 -0.00501 -0.00262 0.01027
F1 0.00642 -0.00033 -0.00328
F2 -0.00232 -0.00019 0.00007
F3 -0.00281 0.00081 -0.00278
F4 -0.00161 -0.00141 0.00286
F5 0.00527 -0.00162 0.00340
F6 0.00443 0.00047 -0.00787
F7 -0.00081 -0.00037 -0.00439
F8 0.00064 0.00026 0.00126
F9 0.09363 0.02539 0.20676
F10 -0.00306 -0.01701 -0.02623
F11 -0.02163 0.00175 -0.00947
F12 0.00609 0.00266 0.00921
F13 -0.00845 0.00305 0.00870
F14 -0.00328 0.00095 -0.00063
F15 -0.00287 0.00134 -0.00288
F16 0.00144 0.00011 0.00408
F17 -0.00422 0.00093 -0.00485
F18 -0.01679 -0.00484 -0.01624
F19 0.00095 -0.00102 -0.00113
F20 -0.00099 -0.00019 -0.00076
F21 0.00119 -0.00002 -0.00637
F22 0.00795 0.00344 -0.01656
F23 0.00018 -0.00047 -0.00033
F24 0.00214 -0.00038 -0.00336
Cr1 -0.01767 0.00077 0.01642
Cr2 -0.00025 0.00014 -0.00320
Cr3 -0.04619 0.00078 -0.12237
Cr4 0.00732 -0.00056 0.01057
Pt1 0.00364 0.00009 -0.00041
Pt2 0.00598 0.00475 0.00242
Pt3 0.00316 0.00008 0.00013
Pt4 -0.00130 -0.00386 -0.00542

F9 moved by 0.01482 -0.00229 0.00003
Be1 0.07246 0.03597 0.02520
Be2 0.00598 0.00111 -0.00202
F1 -0.00036 0.00018 0.00177
F2 0.00326 0.00125 -0.00340
F3 0.00137 -0.00102 -0.00261
F4 0.00444 0.00187 0.00228
F5 0.00223 -0.00302 -0.00352
F6 -0.00225 0.00036 -0.00201
F7 0.00521 -0.00213 0.00186
F8 0.00225 0.00027 -0.00096
F9 -0.16005 -0.05102 -0.09644
F10 -0.01087 0.00339 0.00880
F11 0.02238 0.00123 0.02163
F12 0.02375 0.01355 -0.00982
F13 0.01262 0.00061 0.00328
F14 0.00288 0.00216 -0.00267
F15 0.00196 -0.00164 -0.00405
F16 0.00455 0.00182 0.00301
F17 -0.00134 -0.00252 0.00482
F18 0.00344 0.00110 0.01540
F19 0.00650 -0.00217 0.00038
F20 0.00142 -0.00009 0.00175
F21 -0.00140 -0.00048 -0.00016
F22 -0.01043 -0.00055 -0.00310
F23 -0.00353 -0.00171 -0.00159
F24 -0.00138 0.00095 0.00350
Cr1 0.01409 -0.00020 0.00002
Cr2 -0.01329 0.00005 0.00848
Cr3 0.04981 -0.00054 0.03840
Cr4 -0.00740 0.00059 -0.01137
Pt1 -0.00596 0.00038 0.00099
Pt2 -0.00623 -0.00159 -0.00104
Pt3 -0.00718 -0.00004 0.00088
Pt4 -0.00894 0.00188 0.00228

F9 moved by -0.01482 0.00229 -0.00003
Be1 -0.06873 -0.03377 -0.02235
Be2 -0.00594 0.00019 0.00200
F1 0.00271 0.00039 -0.00011
F2 -0.00558 -0.00069 0.00173
F3 -0.00395 0.00139 -0.00285
F4 -0.00183 -0.00148 0.00317
F5 -0.00653 0.00070 0.00690
F6 0.00141 0.00012 0.00120
F7 -0.00156 -0.00012 -0.00455
F8 -0.00138 0.00021 0.00175
F9 0.16030 0.04962 0.09531
F10 0.00919 -0.00450 -0.01114
F11 -0.02535 0.00136 -0.02075
F12 -0.02203 -0.01429 0.01180
F13 -0.01152 0.00204 -0.00085
F14 -0.00433 0.00052 0.00001
F15 -0.00505 0.00226 -0.00263
F16 -0.00145 -0.00119 0.00369
F17 0.00056 0.00225 -0.00585
F18 -0.00704 -0.00335 -0.01282
F19 -0.00233 -0.00026 -0.00364
F20 -0.00055 -0.00024 -0.00071
F21 0.00457 -0.00148 -0.00026
F22 0.00889 0.00128 0.00080
F23 0.00034 -0.00027 0.00199
F24 0.00291 -0.00019 -0.00114
Cr1 -0.01336 0.00009 -0.00094
Cr2 0.01243 -0.00017 -0.00750
Cr3 -0.04989 0.00010 -0.04123
Cr4 0.00677 -0.00079 0.01208
Pt1 0.00603 0.00044 -0.00100
Pt2 0.00615 0.00242 0.00108
Pt3 0.00766 -0.00034 0.00013
Pt4 0.00848 -0.00228 -0.00332

F10 moved by 0.00000 0.01500 0.00000
Be1 -0.02349 0.05152 0.04701
Be2 -0.00201 0.00210 -0.00154
F1 -0.00379 -0.00293 0.00283
F2 -0.00186 0.00012 -0.00041
F3 -0.00191 0.00061 -0.00255
F4 0.00087 -0.00004 0.00281
F5 -0.00434 -0.00272 -0.00104
F6 0.00116 0.01125 -0.00141
F7 0.00108 -0.00093 -0.00218
F8 0.00014 0.00023 0.00078
F9 0.00848 0.01959 0.01668
F10 0.02806 -0.11473 -0.06562
F11 -0.01875 0.02235 0.00214
F12 0.00032 -0.00328 0.00173
F13 0.00161 0.00129 0.00093
F14 -0.00155 0.00115 -0.00118
F15 -0.00213 0.00053 -0.00347
F16 0.00079 -0.00007 0.00338
F17 -0.00002 -0.00014 -0.00008
F18 -0.00109 -0.00112 0.00280
F19 0.00119 -0.00097 -0.00180
F20 0.00111 -0.00055 0.00030
F21 0.00272 -0.00254 0.00284
F22 -0.00073 0.00004 -0.00005
F23 -0.00098 -0.00083 0.00100
F24 0.00090 0.00323 -0.00109
Cr1 0.01017 0.01740 -0.00138
Cr2 0.00127 -0.00012 -0.00132
Cr3 -0.00342 0.00057 -0.00509
Cr4 0.00113 -0.00129 0.00527
Pt1 0.00117 0.00040 -0.00017
Pt2 0.00108 -0.00048 -0.00085
Pt3 0.00184 -0.00020 0.00042
Pt4 0.00097 0.00055 0.00028

F10 moved by 0.00000 -0.01500 0.00000
Be1 0.02551 -0.05470 -0.05063
Be2 0.00205 -0.00085 0.00154
F1 0.00620 0.00345 -0.00123
F2 -0.00047 0.00044 -0.00126
F3 -0.00067 -0.00024 -0.00291
F4 0.00173 0.00042 0.00264
F5 0.00024 0.00029 0.00434
F6 -0.00254 -0.01079 0.00087
F7 0.00258 -0.00132 -0.00052
F8 0.00073 0.00025 0.00003
F9 -0.00511 -0.01711 -0.01778
F10 -0.03284 0.11507 0.06816
F11 0.01597 -0.01993 -0.00203
F12 0.00112 0.00237 0.00049
F13 -0.00018 0.00141 0.00174
F14 0.00011 0.00154 -0.00148
F15 -0.00095 0.00009 -0.00322
F16 0.00232 0.00071 0.00331
F17 -0.00086 -0.00020 -0.00097
F18 -0.00258 -0.00114 -0.00011
F19 0.00300 -0.00146 -0.00147
F20 -0.00025 0.00021 0.00074
F21 0.00044 0.00058 -0.00332
F22 -0.00084 0.00070 -0.00230
F23 -0.00219 -0.00114 -0.00058
F24 0.00070 -0.00246 0.00357
Cr1 -0.00828 -0.01716 -0.00007
Cr2 -0.00212 0.00001 0.00228
Cr3 0.00411 -0.00076 0.00438
Cr4 -0.00184 0.00107 -0.00454
Pt1 -0.00111 0.00042 0.00015
Pt2 -0.00116 0.00134 0.00089
Pt3 -0.00138 -0.00018 0.00059
Pt4 -0.00147 -0.00095 -0.00131

F10 moved by -0.00098 0.00000 0.01497
Be1 -0.02887 0.04102 0.07459
Be2 -0.00653 0.00370 -0.01062
F1 -0.01614 0.00265 0.00716
F2 -0.00519 -0.00061 0.00168
F3 -0.00335 0.00182 -0.00145
F4 -0.00030 -0.00068 0.00312
F5 0.00150 -0.00142 -0.00672
F6 -0.00565 -0.00001 -0.00103
F7 0.00062 -0.00071 -0.00266
F8 -0.00099 0.00026 0.00162
F9 0.01484 0.01691 0.02572
F10 0.11574 -0.06632 -0.18016
F11 -0.01563 0.00976 -0.00832
F12 -0.02067 -0.00114 0.02823
F13 0.00317 0.00114 0.00059
F14 -0.00142 0.00110 -0.00166
F15 -0.00304 0.00086 -0.00397
F16 0.00027 -0.00025 0.00366
F17 0.00132 -0.00016 0.00205
F18 0.00043 -0.00083 0.00608
F19 -0.00114 -0.00051 -0.00312
F20 0.00254 -0.00016 -0.00074
F21 0.00044 -0.00324 0.01565
F22 -0.00093 -0.00076 0.00388
F23 0.00104 -0.00011 0.00499
F24 0.00750 -0.00200 0.00463
Cr1 -0.05126 0.00199 0.05408
Cr2 0.01213 0.00052 -0.00820
Cr3 -0.01055 -0.00009 -0.01748
Cr4 -0.00206 -0.00034 0.01262
Pt1 0.00355 0.00109 -0.00130
Pt2 0.00332 -0.00323 -0.00452
Pt3 0.00438 -0.00098 0.00112
Pt4 0.00089 0.00071 0.00049

F10 moved by 0.00098 0.00000 -0.01497
Be1 0.03284 -0.04842 -0.08064
Be2 0.00647 -0.00236 0.01065
F1 0.01831 -0.00208 -0.00552
F2 0.00290 0.00117 -0.00337
F3 0.00075 -0.00144 -0.00399
F4 0.00289 0.00106 0.00233
F5 -0.00559 -0.00099 0.00994
F6 0.00482 0.00050 0.00011
F7 0.00300 -0.00153 -0.00008
F8 0.00187 0.00022 -0.00081
F9 -0.01140 -0.01473 -0.02632
F10 -0.11793 0.07126 0.18309
F11 0.01181 -0.00714 0.00886
F12 0.02280 0.00015 -0.02688
F13 -0.00174 0.00155 0.00209
F14 -0.00006 0.00158 -0.00100
F15 -0.00005 -0.00024 -0.00272
F16 0.00284 0.00088 0.00304
F17 -0.00220 -0.00018 -0.00309
F18 -0.00410 -0.00143 -0.00338
F19 0.00533 -0.00192 -0.00011
F20 -0.00168 -0.00018 0.00175
F21 0.00249 0.00126 -0.01558
F22 -0.00063 0.00149 -0.00621
F23 -0.00420 -0.00187 -0.00460
F24 -0.00585 0.00268 -0.00222
Cr1 0.04881 -0.00193 -0.05370
Cr2 -0.01313 -0.00065 0.00917
Cr3 0.01123 -0.00011 0.01669
Cr4 0.00151 0.00012 -0.01168
Pt1 -0.00347 -0.00028 0.00130
Pt2 -0.00336 0.00405 0.00452
Pt3 -0.00389 0.00061 -0.00012
Pt4 -0.00139 -0.00111 -0.00152

F10 moved by 0.01482 -0.00229 0.00003
Be1 0.04482 -0.02402 -0.02331
Be2 0.01122 -0.00297 0.00017
F1 0.02078 -0.00360 -0.01301
F2 0.00303 0.00135 -0.00318
F3 0.00281 -0.00271 -0.00406
F4 0.00447 0.00180 0.00216
F5 0.01528 0.00114 0.01174
F6 0.00330 -0.00064 -0.00394
F7 0.00665 -0.00245 0.00338
F8 0.00162 0.00024 -0.00082
F9 -0.00893 0.00003 -0.00076
F10 -0.21383 0.04808 0.10874
F11 0.02680 -0.02059 -0.00410
F12 0.00959 0.00034 -0.01996
F13 -0.00067 0.00112 0.00207
F14 0.00463 0.00252 -0.00354
F15 0.00216 -0.00128 -0.00302
F16 0.00586 0.00269 0.00295
F17 -0.00211 -0.00015 -0.00111
F18 -0.00299 -0.00105 -0.00121
F19 0.00685 -0.00235 -0.00043
F20 0.00751 0.00004 0.00508
F21 -0.00852 0.00211 -0.00979
F22 -0.00440 0.00035 -0.00170
F23 -0.00388 -0.00141 -0.00138
F24 -0.00319 0.00002 0.00787
Cr1 0.11712 -0.00168 -0.04776
Cr2 -0.01028 -0.00045 0.00714
Cr3 0.00933 0.00027 0.00421
Cr4 -0.01410 0.00107 -0.01671
Pt1 -0.00779 0.00069 0.00051
Pt2 -0.00603 0.00518 0.00529
Pt3 -0.00910 -0.00025 0.00158
Pt4 -0.00804 -0.00345 -0.00312

F10 moved by -0.01482 0.00229 -0.00003
Be1 -0.04397 0.02054 0.02075
Be2 -0.01127 0.00430 -0.00016
F1 -0.01895 0.00423 0.01502
F2 -0.00541 -0.00081 0.00153
F3 -0.00545 0.00312 -0.00137
F4 -0.00188 -0.00142 0.00330
F5 -0.02004 -0.00362 -0.00878
F6 -0.00410 0.00123 0.00316
F7 -0.00305 0.00022 -0.00612
F8 -0.00077 0.00024 0.00163
F9 0.01272 0.00275 0.00087
F10 0.22122 -0.04692 -0.11442
F11 -0.02991 0.02237 0.00412
F12 -0.00824 -0.00130 0.02199
F13 0.00219 0.00156 0.00055
F14 -0.00612 0.00016 0.00089
F15 -0.00527 0.00190 -0.00367
F16 -0.00278 -0.00208 0.00375
F17 0.00127 -0.00019 0.00011
F18 -0.00059 -0.00119 0.00401
F19 -0.00271 -0.00007 -0.00285
F20 -0.00647 -0.00037 -0.00394
F21 0.01195 -0.00411 0.00942
F22 0.00284 0.00037 -0.00060
F23 0.00071 -0.00057 0.00179
F24 0.00471 0.00070 -0.00554
Cr1 -0.12601 0.00164 0.05289
Cr2 0.00956 0.00034 -0.00622
Cr3 -0.00894 -0.00046 -0.00528
Cr4 0.01360 -0.00127 0.01751
Pt1 0.00792 0.00014 -0.00053
Pt2 0.00601 -0.00447 -0.00539
Pt3 0.00964 -0.00013 -0.00057
Pt4 0.00757 0.00315 0.00216

F13 moved by 0.00000 0.01500 0.00000
Be1 0.00190 -0.00045 0.00083
Be2 0.00140 0.00114 -0.00137
F1 0.00150 0.00039 0.00153
F2 -0.00136 0.00037 -0.00117
F3 -0.00130 -0.00077 -0.00351
F4 0.00212 0.00051 0.00353
F5 -0.00239 0.00536 -0.00179
F6 -0.00018 0.00025 -0.00024
F7 0.00189 -0.00118 -0.00115
F8 -0.00001 0.00025 0.00016
F9 0.00087 0.00020 -0.00196
F10 -0.00100 -0.00054 -0.00128
F11 -0.00265 0.00143 -0.00028
F12 -0.00041 -0.00067 0.00121
F13 0.04729 -0.11834 -0.07196
F14 -0.00222 0.00108 -0.00032
F15 -0.01160 -0.00421 0.00486
F16 0.00105 -0.00184 -0.00049
F17 -0.00310 0.01237 0.00090
F18 -0.00087 -0.00174 0.00336
F19 0.00011 -0.00058 -0.00326
F20 0.00008 -0.00018 0.00067
F21 0.00141 -0.00108 0.00028
F22 -0.00367 -0.00415 0.00050
F23 -0.00259 -0.00138 -0.00025
F24 -0.00014 0.00056 0.00182
Cr1 -0.00035 0.00036 -0.00085
Cr2 0.00204 0.00008 0.00211
Cr3 0.01881 0.01978 -0.00407
Cr4 0.00202 -0.00019 -0.00042
Pt1 -0.00075 0.00048 0.00008
Pt2 -0.00213 -0.00031 -0.00122
Pt3 0.00421 -0.00203 0.00186
Pt4 -0.05000 0.09499 0.07189

F13 moved by 0.00000 -0.01500 0.00000
Be1 -0.00185 -0.00126 -0.00079
Be2 -0.00137 0.00020 0.00128
F1 0.00084 0.00018 0.00016
F2 -0.00098 0.00018 -0.00050
F3 -0.00126 0.00113 -0.00190
F4 0.00049 -0.00012 0.00193
F5 -0.00170 -0.00790 0.00538
F6 -0.00067 0.00022 -0.00055
F7 0.00174 -0.00106 -0.00156
F8 0.00087 0.00023 0.00064
F9 0.00264 0.00230 0.00154
F10 -0.00053 -0.00042 -0.00083
F11 -0.00095 0.00109 0.00061
F12 0.00193 -0.00028 0.00088
F13 -0.04212 0.11961 0.06974
F14 0.00072 0.00159 -0.00232
F15 0.00809 0.00492 -0.01115
F16 0.00207 0.00243 0.00711
F17 0.00286 -0.01275 -0.00223
F18 -0.00275 -0.00048 -0.00052
F19 0.00402 -0.00184 -0.00003
F20 0.00079 -0.00016 0.00038
F21 0.00178 -0.00089 -0.00065
F22 0.00193 0.00487 -0.00273
F23 -0.00061 -0.00060 0.00066
F24 0.00168 0.00020 0.00056
Cr1 0.00114 -0.00048 -0.00019
Cr2 -0.00283 -0.00019 -0.00112
Cr3 -0.01901 -0.02059 0.00370
Cr4 -0.00261 -0.00002 0.00122
Pt1 0.00082 0.00035 -0.00010
Pt2 0.00200 0.00110 0.00120
Pt3 -0.00361 0.00162 -0.00082
Pt4 0.04642 -0.09323 -0.06899

F13 moved by -0.00098 0.00000 0.01497
Be1 0.00322 0.00029 0.00313
Be2 0.00429 0.00403 -0.00672
F1 0.00052 0.00095 0.00403
F2 -0.00165 0.00057 -0.00178
F3 0.00637 -0.00156 0.00148
F4 0.00371 0.00125 0.00423
F5 0.00596 -0.00408 0.01142
F6 0.00048 0.00021 0.00122
F7 0.00219 -0.00153 -0.00065
F8 -0.00092 0.00025 -0.00041
F9 0.00292 0.00024 -0.00794
F10 0.00002 -0.00094 -0.00191
F11 -0.00343 0.00157 -0.00081
F12 -0.00179 -0.00067 0.00060
F13 0.13265 -0.07475 -0.15824
F14 -0.00469 0.00025 0.00181
F15 -0.01613 0.01251 -0.00627
F16 -0.00159 -0.00347 0.00069
F17 -0.00665 0.00172 -0.00047
F18 -0.00350 0.00121 0.01831
F19 -0.00313 -0.00005 -0.00600
F20 -0.00039 -0.00021 0.00103
F21 0.00274 -0.00171 0.00428
F22 -0.01565 -0.00287 0.00527
F23 -0.00461 -0.00200 -0.00094
F24 -0.00181 0.00088 0.00377
Cr1 -0.00513 0.00010 -0.01089
Cr2 0.00644 0.00028 0.00557
Cr3 -0.04546 0.00097 0.04090
Cr4 0.00540 -0.00033 -0.00250
Pt1 -0.00225 0.00132 0.00053
Pt2 -0.00682 -0.00390 -0.00518
Pt3 0.00908 -0.00057 0.00247
Pt4 -0.06041 0.07001 0.09996

F13 moved by 0.00098 0.00000 -0.01497
Be1 -0.00318 -0.00202 -0.00311
Be2 -0.00429 -0.00274 0.00672
F1 0.00182 -0.00037 -0.00238
F2 -0.00068 -0.00002 0.00011
F3 -0.00918 0.00197 -0.00704
F4 -0.00112 -0.00087 0.00122
F5 -0.01009 0.00147 -0.00807
F6 -0.00136 0.00027 -0.00204
F7 0.00144 -0.00071 -0.00207
F8 0.00179 0.00023 0.00122
F9 0.00063 0.00228 0.00764
F10 -0.00157 -0.00001 -0.00019
F11 -0.00016 0.00095 0.00114
F12 0.00332 -0.00027 0.00150
F13 -0.12927 0.07254 0.15809
F14 0.00322 0.00244 -0.00447
F15 0.01256 -0.01137 -0.00040
F16 0.00477 0.00403 0.00595
F17 0.00576 -0.00208 -0.00045
F18 0.00020 -0.00347 -0.01621
F19 0.00727 -0.00237 0.00271
F20 0.00127 -0.00013 0.00001
F21 0.00043 -0.00024 -0.00470
F22 0.01425 0.00362 -0.00759
F23 0.00144 0.00003 0.00134
F24 0.00336 -0.00013 -0.00143
Cr1 0.00601 -0.00023 0.00999
Cr2 -0.00729 -0.00039 -0.00461
Cr3 0.04843 -0.00115 -0.04245
Cr4 -0.00603 0.00012 0.00331
Pt1 0.00233 -0.00051 -0.00055
Pt2 0.00679 0.00474 0.00517
Pt3 -0.00856 0.00016 -0.00136
Pt4 0.05565 -0.06577 -0.09702

F13 moved by 0.01482 -0.00229 0.00003
Be1 -0.00798 -0.00439 -0.00644
Be2 -0.00646 -0.00481 0.01019
F1 -0.00136 0.00065 -0.00012
F2 0.00160 0.00052 -0.00109
F3 0.00423 -0.00037 0.00520
F4 -0.00114 -0.00088 0.00131
F5 -0.01687 -0.00451 0.00217
F6 -0.00214 0.00028 -0.00132
F7 0.00412 -0.00174 -0.00061
F8 0.00283 0.00024 0.00121
F9 0.01463 0.00459 0.01010
F10 -0.00206 0.00043 0.00136
F11 0.00206 0.00056 0.00302
F12 0.00622 0.00039 0.00069
F13 -0.24189 0.06125 0.12700
F14 0.00455 0.00284 -0.00508
F15 0.00348 -0.01262 -0.01767
F16 0.00604 0.00054 0.00121
F17 0.00649 -0.00509 -0.00526
F18 -0.01201 -0.00365 -0.01227
F19 0.00859 -0.00271 0.00309
F20 0.00198 -0.00011 0.00021
F21 -0.00009 0.00003 -0.00560
F22 0.01907 0.00566 -0.01736
F23 0.00320 0.00050 0.00169
F24 0.00507 -0.00037 -0.00268
Cr1 0.00977 -0.00043 0.00664
Cr2 -0.01337 -0.00050 -0.00443
Cr3 0.12702 0.00604 -0.04586
Cr4 -0.01045 0.00027 0.00158
Pt1 -0.00300 0.00141 -0.00067
Pt2 0.01065 0.00282 0.00176
Pt3 -0.01218 0.00062 0.00128
Pt4 0.08937 -0.04747 -0.05324

F13 moved by -0.01482 0.00229 -0.00003
Be1 0.00791 0.00259 0.00633
Be2 0.00639 0.00598 -0.00999
F1 0.00366 -0.00007 0.00178
F2 -0.00387 0.00004 -0.00059
F3 -0.00698 0.00079 -0.01086
F4 0.00372 0.00125 0.00413
F5 0.01267 0.00203 0.00089
F6 0.00124 0.00020 0.00050
F7 -0.00045 -0.00051 -0.00209
F8 -0.00192 0.00024 -0.00039
F9 -0.01072 -0.00197 -0.01017
F10 0.00047 -0.00136 -0.00341
F11 -0.00560 0.00195 -0.00264
F12 -0.00462 -0.00131 0.00141
F13 0.23586 -0.06314 -0.12300
F14 -0.00595 -0.00014 0.00238
F15 -0.00654 0.01361 0.01151
F16 -0.00303 0.00021 0.00560
F17 -0.00734 0.00446 0.00413
F18 0.00803 0.00137 0.01488
F19 -0.00435 0.00026 -0.00629
F20 -0.00108 -0.00022 0.00083
F21 0.00319 -0.00197 0.00508
F22 -0.02008 -0.00478 0.01457
F23 -0.00630 -0.00244 -0.00126
F24 -0.00346 0.00111 0.00496
Cr1 -0.00870 0.00030 -0.00744
Cr2 0.01232 0.00037 0.00533
Cr3 -0.11580 -0.00551 0.03960
Cr4 0.00968 -0.00047 -0.00077
Pt1 0.00301 -0.00058 0.00063
Pt2 -0.01064 -0.00198 -0.00178
Pt3 0.01260 -0.00102 -0.00027
Pt4 -0.09333 0.05068 0.05639

F15 moved by 0.00000 0.01500 0.00000
Be1 0.00376 -0.00047 0.00000
Be2 0.00288 0.00108 -0.00058
F1 0.00020 -0.00056 -0.00126
F2 -0.00013 0.00064 -0.00185
F3 0.00002 -0.00035 -0.00244
F4 0.00241 -0.00062 0.00276
F5 -0.00326 -0.00285 -0.00281
F6 -0.00094 0.00023 -0.00082
F7 0.00238 -0.00139 -0.00075
F8 -0.00009 0.00025 -0.00013
F9 -0.00025 0.00074 -0.00132
F10 -0.00235 -0.00025 -0.00059
F11 -0.00335 0.00151 -0.00013
F12 -0.00158 -0.00086 0.00146
F13 -0.01308 -0.00321 0.01213
F14 -0.00057 -0.00080 0.00247
F15 0.11633 -0.12121 -0.04403
F16 0.00406 0.00385 0.00244
F17 -0.00130 -0.00008 -0.00016
F18 -0.00088 -0.00067 0.00299
F19 -0.00895 -0.00964 -0.01006
F20 -0.00022 -0.00019 0.00095
F21 0.00034 -0.00069 -0.00089
F22 -0.00363 -0.00021 0.00028
F23 -0.00335 -0.00149 -0.00150
F24 -0.00082 0.00059 0.00194
Cr1 0.00295 -0.00046 0.00172
Cr2 0.00254 0.00015 0.00644
Cr3 0.00827 0.00079 -0.00316
Cr4 0.00321 -0.00007 -0.00160
Pt1 -0.00215 0.00062 0.00021
Pt2 -0.00260 0.00024 0.00009
Pt3 -0.05575 0.05611 -0.02295
Pt4 -0.04412 0.07923 0.06117

F15 moved by 0.00000 -0.01500 0.00000
Be1 -0.00377 -0.00127 -0.00001
Be2 -0.00288 0.00020 0.00060
F1 0.00210 0.00115 0.00289
F2 -0.00218 -0.00008 0.00017
F3 -0.00262 0.00072 -0.00302
F4 0.00022 0.00100 0.00258
F5 -0.00094 0.00044 0.00614
F6 0.00006 0.00024 0.00002
F7 0.00126 -0.00085 -0.00196
F8 0.00096 0.00023 0.00094
F9 0.00385 0.00179 0.00099
F10 0.00080 -0.00070 -0.00150
F11 -0.00023 0.00101 0.00047
F12 0.00313 -0.00008 0.00063
F13 0.01492 0.00592 -0.00996
F14 -0.00088 0.00347 -0.00507
F15 -0.12050 0.12333 0.04200
F16 -0.00107 -0.00323 0.00413
F17 0.00042 -0.00026 -0.00088
F18 -0.00279 -0.00159 -0.00031
F19 0.01275 0.00705 0.00655
F20 0.00110 -0.00015 0.00009
F21 0.00283 -0.00127 0.00048
F22 0.00210 0.00096 -0.00263
F23 0.00018 -0.00048 0.00189
F24 0.00239 0.00016 0.00039
Cr1 -0.00204 0.00034 -0.00271
Cr2 -0.00344 -0.00027 -0.00545
Cr3 -0.00772 -0.00101 0.00240
Cr4 -0.00388 -0.00013 0.00241
Pt1 0.00220 0.00018 -0.00021
Pt2 0.00255 0.00061 -0.00003
Pt3 0.05447 -0.05585 0.02338
Pt4 0.04660 -0.08163 -0.06541

F15 moved by -0.00098 0.00000 0.01497
Be1 0.00112 -0.00061 0.00070
Be2 0.00091 0.00099 -0.00095
F1 0.00880 -0.00089 0.00499
F2 -0.00237 -0.00052 0.00049
F3 -0.00112 0.00039 -0.00181
F4 -0.00389 -0.00051 0.01698
F5 -0.00429 -0.00500 -0.00336
F6 -0.00029 0.00024 -0.00090
F7 0.00128 -0.00102 -0.00166
F8 0.00028 0.00023 0.00068
F9 0.00081 0.00099 -0.00077
F10 -0.00069 -0.00056 -0.00158
F11 -0.00234 0.00137 -0.00060
F12 0.00010 -0.00055 0.00140
F13 -0.01275 0.00977 -0.00158
F14 -0.00380 0.00510 -0.00401
F15 0.01187 -0.04785 -0.18507
F16 0.00788 0.00133 0.00540
F17 -0.00128 0.00004 0.00021
F18 0.00028 -0.00040 0.00380
F19 0.00683 -0.00536 -0.01613
F20 0.00007 -0.00013 0.00040
F21 0.00155 -0.00094 -0.00024
F22 -0.00232 -0.00009 0.00011
F23 -0.00223 -0.00121 -0.00012
F24 0.00004 0.00050 0.00160
Cr1 -0.00166 -0.00020 0.00318
Cr2 0.00034 0.00047 -0.00066
Cr3 0.00569 0.00104 -0.00542
Cr4 0.00193 -0.00017 0.00102
Pt1 0.00200 0.00270 -0.00188
Pt2 -0.00255 -0.00177 -0.00271
Pt3 0.04886 -0.02745 0.06928
Pt4 -0.05909 0.07004 0.11921

F15 moved by 0.00098 0.00000 -0.01497
Be1 -0.00116 -0.00113 -0.00070
Be2 -0.00095 0.00029 0.00096
F1 -0.00621 0.00143 -0.00319
F2 0.00000 0.00104 -0.00212
F3 -0.00150 0.00000 -0.00362
F4 0.00614 0.00083 -0.01077
F5 -0.00002 0.00264 0.00662
F6 -0.00057 0.00024 0.00009
F7 0.00233 -0.00122 -0.00108
F8 0.00060 0.00025 0.00014
F9 0.00279 0.00156 0.00045
F10 -0.00083 -0.00039 -0.00054
F11 -0.00123 0.00114 0.00095
F12 0.00146 -0.00038 0.00069
F13 0.01470 -0.00750 0.00420
F14 0.00239 -0.00242 0.00124
F15 -0.01832 0.05359 0.18185
F16 -0.00485 -0.00068 0.00126
F17 0.00042 -0.00039 -0.00125
F18 -0.00391 -0.00184 -0.00108
F19 -0.00285 0.00310 0.01303
F20 0.00082 -0.00020 0.00063
F21 0.00164 -0.00102 -0.00017
F22 0.00079 0.00084 -0.00247
F23 -0.00092 -0.00076 0.00055
F24 0.00155 0.00025 0.00072
Cr1 0.00247 0.00009 -0.00407
Cr2 -0.00123 -0.00060 0.00154
Cr3 -0.00516 -0.00127 0.00463
Cr4 -0.00264 -0.00003 -0.00016
Pt1 -0.00183 -0.00182 0.00182
Pt2 0.00248 0.00258 0.00274
Pt3 -0.04911 0.02723 -0.06814
Pt4 0.06269 -0.07548 -0.12478

F15 moved by 0.01482 -0.00229 0.00003
Be1 -0.00783 -0.00131 0.00047
Be2 -0.00593 0.00019 0.00043
F1 0.00690 0.00006 0.00927
F2 -0.00361 -0.00064 0.00159
F3 -0.00457 0.00158 -0.00277
F4 -0.00086 -0.00061 -0.00226
F5 0.00132 -0.00259 0.00201
F6 0.00091 0.00027 0.00030
F7 0.00037 -0.00047 -0.00273
F8 0.00181 0.00008 0.00207
F9 0.00572 0.00217 0.00153
F10 0.00308 -0.00109 -0.00235
F11 0.00153 0.00061 0.00054
F12 0.00531 0.00034 0.00000
F13 0.00641 -0.00789 -0.01465
F14 0.00369 0.00217 -0.00475
F15 -0.25471 0.13469 0.00697
F16 -0.01920 -0.00274 0.00855
F17 0.00159 -0.00041 -0.00123
F18 -0.00295 -0.00185 -0.00046
F19 0.01544 -0.00910 0.01146
F20 0.00170 -0.00014 -0.00040
F21 0.00451 -0.00162 0.00155
F22 0.00368 0.00114 -0.00315
F23 0.00192 0.00004 0.00350
F24 0.00412 -0.00012 -0.00031
Cr1 -0.00749 0.00026 -0.00433
Cr2 -0.00777 -0.00109 -0.01195
Cr3 -0.01322 -0.00079 0.00410
Cr4 -0.00748 0.00018 0.00509
Pt1 0.00521 -0.00009 -0.00037
Pt2 0.00648 0.00026 -0.00090
Pt3 0.15713 -0.05716 0.05175
Pt4 0.09675 -0.05440 -0.05858

F15 moved by -0.01482 0.00229 -0.00003
Be1 0.00788 -0.00042 -0.00050
Be2 0.00597 0.00111 -0.00041
F1 -0.00441 0.00047 -0.00731
F2 0.00138 0.00122 -0.00332
F3 0.00199 -0.00121 -0.00268
F4 0.00351 0.00100 0.00769
F5 -0.00540 0.00006 0.00113
F6 -0.00180 0.00020 -0.00111
F7 0.00330 -0.00178 0.00004
F8 -0.00094 0.00041 -0.00129
F9 -0.00216 0.00036 -0.00189
F10 -0.00466 0.00015 0.00028
F11 -0.00513 0.00190 -0.00016
F12 -0.00382 -0.00129 0.00211
F13 -0.00488 0.01014 0.01669
F14 -0.00518 0.00050 0.00213
F15 0.26078 -0.13672 -0.00362
F16 0.02242 0.00340 -0.00164
F17 -0.00246 0.00007 0.00018
F18 -0.00074 -0.00042 0.00313
F19 -0.01203 0.00712 -0.01539
F20 -0.00082 -0.00019 0.00146
F21 -0.00137 -0.00033 -0.00198
F22 -0.00526 -0.00041 0.00081
F23 -0.00513 -0.00203 -0.00316
F24 -0.00256 0.00087 0.00265
Cr1 0.00846 -0.00038 0.00335
Cr2 0.00693 0.00101 0.01320
Cr3 0.01382 0.00060 -0.00483
Cr4 0.00679 -0.00040 -0.00435
Pt1 -0.00524 0.00088 0.00040
Pt2 -0.00650 0.00058 0.00097
Pt3 -0.16916 0.06314 -0.05601
Pt4 -0.09364 0.05038 0.05343

F17 moved by 0.00000 0.01500 0.00000
Be1 0.00048 -0.00077 0.00059
Be2 0.00070 0.00073 -0.00050
F1 0.00123 0.00032 0.00076
F2 -0.00119 0.00028 -0.00083
F3 -0.00127 0.00018 -0.00272
F4 0.00138 0.00017 0.00273
F5 -0.00195 -0.00156 0.00146
F6 -0.00041 0.00024 -0.00040
F7 0.00180 -0.00112 -0.00137
F8 0.00041 0.00025 0.00039
F9 0.00126 0.01218 -0.00101
F10 -0.00075 -0.00043 -0.00103
F11 -0.00185 0.00125 0.00015
F12 0.00056 -0.00083 0.00100
F13 -0.00252 0.01394 0.00323
F14 -0.00079 0.00133 -0.00129
F15 -0.00178 0.00042 -0.00313
F16 0.00153 0.00029 0.00332
F17 0.00699 -0.25389 0.00090
F18 -0.00197 0.01169 0.00112
F19 0.00201 -0.00120 -0.00168
F20 0.00042 -0.00017 0.00053
F21 0.00150 -0.00128 0.00010
F22 -0.00185 0.01146 -0.00090
F23 -0.00160 -0.00095 0.00017
F24 0.00073 0.00037 0.00123
Cr1 0.00028 -0.00003 -0.00059
Cr2 -0.00032 -0.00002 0.00050
Cr3 -0.00274 0.20643 -0.00313
Cr4 -0.00021 -0.00011 0.00038
Pt1 0.00005 0.00042 -0.00001
Pt2 0.00003 0.00062 0.00018
Pt3 0.00039 -0.00021 0.00052
Pt4 -0.00057 -0.00005 -0.00066

F17 moved by 0.00000 -0.01500 0.00000
Be1 -0.00056 -0.00118 -0.00052
Be2 -0.00062 0.00034 0.00057
F1 0.00113 0.00026 0.00088
F2 -0.00116 0.00027 -0.00082
F3 -0.00132 0.00020 -0.00273
F4 0.00120 0.00018 0.00274
F5 -0.00216 -0.00086 0.00170
F6 -0.00046 0.00023 -0.00040
F7 0.00183 -0.00112 -0.00135
F8 0.00045 0.00023 0.00042
F9 0.00273 -0.00950 0.00128
F10 -0.00080 -0.00049 -0.00105
F11 -0.00171 0.00128 0.00020
F12 0.00085 -0.00007 0.00104
F13 0.00327 -0.01117 -0.00020
F14 -0.00068 0.00135 -0.00137
F15 -0.00132 0.00024 -0.00354
F16 0.00158 0.00034 0.00339
F17 -0.00821 0.25426 -0.00201
F18 -0.00207 -0.01399 0.00091
F19 0.00214 -0.00123 -0.00160
F20 0.00045 -0.00017 0.00052
F21 0.00162 -0.00065 -0.00038
F22 0.00090 -0.01057 -0.00186
F23 -0.00156 -0.00100 0.00024
F24 0.00083 0.00039 0.00109
Cr1 0.00056 -0.00009 -0.00041
Cr2 -0.00045 -0.00010 0.00041
Cr3 0.00388 -0.20733 0.00255
Cr4 -0.00042 -0.00010 0.00042
Pt1 0.00004 0.00040 -0.00003
Pt2 -0.00006 0.00029 -0.00021
Pt3 0.00012 -0.00017 0.00050
Pt4 -0.00003 -0.00048 -0.00041

F17 moved by -0.00098 0.00000 0.01497
Be1 -0.00499 -0.00141 -0.00319
Be2 0.00435 -0.00007 -0.00192
F1 0.00036 0.00045 0.00238
F2 -0.00055 0.00051 -0.00152
F3 -0.00071 -0.00020 -0.00318
F4 0.00279 0.00070 0.00311
F5 -0.00450 -0.00165 0.00941
F6 -0.00048 0.00025 0.00111
F7 0.00211 -0.00123 -0.00092
F8 0.00045 0.00024 -0.00003
F9 0.00699 -0.00091 0.00434
F10 -0.00121 -0.00006 0.00137
F11 -0.00058 0.00100 0.00143
F12 0.00483 -0.00020 -0.00008
F13 -0.00421 0.00311 0.00136
F14 -0.00112 0.00117 -0.00079
F15 -0.00233 0.00072 -0.00261
F16 0.00060 -0.00016 0.00320
F17 0.00367 0.00077 -0.04633
F18 0.00426 -0.00188 0.00707
F19 0.00195 -0.00115 -0.00198
F20 0.00042 -0.00017 0.00085
F21 0.00000 -0.00067 0.00755
F22 -0.00482 0.00182 -0.00166
F23 -0.00311 -0.00132 -0.00073
F24 -0.00047 0.00077 0.00239
Cr1 -0.00053 0.00010 -0.01100
Cr2 -0.00134 -0.00007 0.00356
Cr3 -0.00146 -0.00028 0.03132
Cr4 0.00003 -0.00010 -0.00181
Pt1 -0.00093 0.00014 0.00049
Pt2 -0.00467 -0.00041 -0.00156
Pt3 0.00102 0.00001 0.00007
Pt4 0.00415 0.00016 -0.00171

F17 moved by 0.00098 0.00000 -0.01497
Be1 0.00496 -0.00033 0.00321
Be2 -0.00437 0.00139 0.00186
F1 0.00196 0.00013 -0.00070
F2 -0.00179 0.00004 -0.00014
F3 -0.00188 0.00058 -0.00227
F4 -0.00020 -0.00032 0.00234
F5 0.00018 -0.00080 -0.00591
F6 -0.00039 0.00022 -0.00191
F7 0.00152 -0.00101 -0.00180
F8 0.00042 0.00024 0.00083
F9 -0.00323 0.00337 -0.00455
F10 -0.00032 -0.00089 -0.00348
F11 -0.00300 0.00152 -0.00109
F12 -0.00327 -0.00073 0.00215
F13 0.00564 -0.00041 0.00121
F14 -0.00034 0.00151 -0.00187
F15 -0.00076 -0.00011 -0.00408
F16 0.00249 0.00078 0.00350
F17 -0.00445 -0.00113 0.04537
F18 -0.00809 -0.00032 -0.00452
F19 0.00223 -0.00128 -0.00129
F20 0.00045 -0.00016 0.00019
F21 0.00329 -0.00131 -0.00816
F22 0.00331 -0.00110 -0.00060
F23 -0.00006 -0.00065 0.00115
F24 0.00204 -0.00002 -0.00004
Cr1 0.00140 -0.00021 0.01002
Cr2 0.00049 -0.00005 -0.00260
Cr3 0.00197 0.00014 -0.03219
Cr4 -0.00069 -0.00011 0.00262
Pt1 0.00101 0.00068 -0.00051
Pt2 0.00462 0.00122 0.00156
Pt3 -0.00053 -0.00039 0.00094
Pt4 -0.00464 -0.00051 0.00073

F17 moved by 0.01482 -0.00229 0.00003
Be1 -0.00079 -0.00001 -0.00481
Be2 -0.00240 0.00023 0.00587
F1 -0.00054 0.00057 0.00168
F2 0.00116 0.00079 -0.00204
F3 -0.00002 -0.00031 -0.00252
F4 0.00261 0.00072 0.00267
F5 -0.00355 -0.00135 -0.00207
F6 -0.00145 0.00023 -0.00051
F7 0.00336 -0.00157 -0.00057
F8 0.00155 0.00025 0.00049
F9 0.00073 -0.00173 0.00370
F10 -0.00241 -0.00006 0.00059
F11 -0.00074 0.00087 0.00166
F12 0.00799 -0.00109 0.00366
F13 0.00751 -0.00336 -0.00454
F14 0.00075 0.00169 -0.00206
F15 0.00038 -0.00055 -0.00409
F16 0.00271 0.00097 0.00306
F17 -0.04374 0.04614 0.00035
F18 -0.00308 -0.00302 0.00448
F19 0.00429 -0.00169 -0.00008
F20 0.00096 -0.00015 0.00054
F21 -0.00027 -0.00046 -0.00530
F22 0.00363 -0.00359 -0.00629
F23 0.00027 -0.00074 0.00012
F24 0.00196 0.00008 -0.00019
Cr1 0.00719 -0.00028 0.00179
Cr2 -0.00799 -0.00025 0.00037
Cr3 0.03469 -0.03317 0.00096
Cr4 -0.00371 -0.00001 -0.00014
Pt1 -0.00317 0.00038 0.00038
Pt2 -0.00107 -0.00023 -0.00107
Pt3 -0.00302 0.00000 0.00059
Pt4 -0.00381 0.00066 0.00332

F17 moved by -0.01482 0.00229 -0.00003
Be1 0.00085 -0.00171 0.00481
Be2 0.00242 0.00105 -0.00584
F1 0.00288 0.00000 -0.00002
F2 -0.00349 -0.00023 0.00037
F3 -0.00256 0.00069 -0.00293
F4 -0.00001 -0.00033 0.00278
F5 -0.00062 -0.00108 0.00533
F6 0.00059 0.00024 -0.00029
F7 0.00027 -0.00068 -0.00215
F8 -0.00068 0.00023 0.00031
F9 0.00279 0.00415 -0.00399
F10 0.00086 -0.00089 -0.00269
F11 -0.00285 0.00165 -0.00131
F12 -0.00625 0.00013 -0.00145
F13 -0.00631 0.00636 0.00743
F14 -0.00222 0.00099 -0.00060
F15 -0.00348 0.00118 -0.00259
F16 0.00039 -0.00034 0.00364
F17 0.04301 -0.04641 -0.00150
F18 -0.00047 0.00087 -0.00179
F19 -0.00012 -0.00074 -0.00318
F20 -0.00008 -0.00018 0.00050
F21 0.00342 -0.00149 0.00487
F22 -0.00499 0.00407 0.00377
F23 -0.00344 -0.00124 0.00029
F24 -0.00040 0.00067 0.00253
Cr1 -0.00633 0.00017 -0.00277
Cr2 0.00710 0.00013 0.00060
Cr3 -0.03438 0.03288 -0.00181
Cr4 0.00307 -0.00020 0.00095
Pt1 0.00324 0.00043 -0.00039
Pt2 0.00094 0.00106 0.00107
Pt3 0.00351 -0.00037 0.00042
Pt4 0.00330 -0.00105 -0.00436

F21 moved by 0.00000 0.01500 0.00000
Be1 -0.00182 -0.00001 0.00168
Be2 -0.04718 0.05309 -0.02459
F1 -0.00180 0.00016 0.00148
F2 -0.00185 0.00010 -0.00058
F3 -0.00213 0.00070 -0.00254
F4 0.00081 -0.00008 0.00293
F5 -0.00518 -0.00521 -0.00253
F6 0.00048 0.01138 0.00098
F7 0.00063 -0.00085 -0.00197
F8 0.00004 0.00022 0.00011
F9 0.00228 0.00111 -0.00110
F10 0.00211 -0.00203 -0.00307
F11 -0.00103 0.00098 0.00072
F12 0.00117 -0.00031 0.00020
F13 0.00171 0.00125 0.00067
F14 -0.00214 0.00096 -0.00042
F15 -0.00215 0.00060 -0.00335
F16 0.00059 -0.00019 0.00351
F17 0.00004 -0.00048 -0.00017
F18 -0.00031 0.00296 0.00225
F19 0.00140 -0.00103 -0.00218
F20 0.00018 -0.00014 0.00084
F21 0.06732 -0.11671 0.02710
F22 -0.00209 0.01902 -0.01689
F23 -0.00218 -0.00379 -0.00040
F24 -0.01696 0.02138 0.00822
Cr1 0.00169 0.01722 0.00959
Cr2 0.00133 -0.00012 0.00233
Cr3 -0.00553 -0.00115 0.00152
Cr4 0.00358 0.00071 -0.00269
Pt1 0.00168 0.00025 0.00002
Pt2 0.00192 -0.00050 -0.00145
Pt3 0.00167 -0.00003 0.00013
Pt4 0.00169 0.00050 -0.00033

F21 moved by 0.00000 -0.01500 0.00000
Be1 0.00185 -0.00175 -0.00171
Be2 0.05076 -0.05323 0.02669
F1 0.00419 0.00039 0.00017
F2 -0.00048 0.00045 -0.00109
F3 -0.00046 -0.00033 -0.00291
F4 0.00179 0.00046 0.00252
F5 0.00105 0.00276 0.00587
F6 -0.00162 -0.01091 -0.00228
F7 0.00302 -0.00140 -0.00074
F8 0.00084 0.00026 0.00070
F9 0.00131 0.00143 0.00077
F10 -0.00370 0.00110 0.00105
F11 -0.00257 0.00154 -0.00039
F12 0.00037 -0.00062 0.00191
F13 -0.00028 0.00144 0.00201
F14 0.00072 0.00173 -0.00226
F15 -0.00093 0.00002 -0.00334
F16 0.00253 0.00083 0.00319
F17 -0.00091 0.00014 -0.00088
F18 -0.00351 -0.00521 0.00053
F19 0.00278 -0.00140 -0.00109
F20 0.00070 -0.00020 0.00020
F21 -0.06877 0.11600 -0.03068
F22 0.00072 -0.01836 0.01525
F23 -0.00111 0.00186 0.00071
F24 0.01937 -0.02070 -0.00612
Cr1 -0.00039 -0.01699 -0.00957
Cr2 -0.00220 0.00000 -0.00135
Cr3 0.00623 0.00095 -0.00238
Cr4 -0.00430 -0.00092 0.00355
Pt1 -0.00161 0.00057 -0.00004
Pt2 -0.00199 0.00135 0.00150
Pt3 -0.00120 -0.00035 0.00089
Pt4 -0.00221 -0.00090 -0.00069

F21 moved by -0.00098 0.00000 0.01497
Be1 0.00490 -0.00407 -0.01025
Be2 0.01252 -0.01236 0.03811
F1 0.01034 -0.00144 -0.00633
F2 0.00138 0.00073 -0.00154
F3 0.00000 -0.00082 -0.00318
F4 0.00138 0.00038 0.00197
F5 0.01242 0.00062 0.01903
F6 0.00332 0.00097 0.00395
F7 0.00287 -0.00141 -0.00186
F8 0.00185 0.00026 0.00167
F9 0.00219 0.00226 0.00597
F10 -0.00924 0.00250 0.01385
F11 -0.00352 0.00175 0.00076
F12 -0.00055 -0.00121 0.00556
F13 -0.00448 0.00182 0.00539
F14 0.00034 0.00172 -0.00217
F15 -0.00007 -0.00028 -0.00327
F16 0.00440 0.00187 0.00324
F17 -0.00548 0.00008 0.00721
F18 -0.00903 -0.00297 -0.00080
F19 0.00468 -0.00177 0.00140
F20 0.00021 -0.00013 -0.00032
F21 -0.08682 0.02381 -0.20000
F22 0.00177 -0.01660 0.02439
F23 0.01859 -0.00049 0.00976
F24 -0.00484 0.00355 -0.00674
Cr1 0.04200 0.00093 0.11369
Cr2 -0.00804 -0.00046 -0.00964
Cr3 0.01844 0.00078 -0.01704
Cr4 -0.00027 0.00007 0.00390
Pt1 -0.00277 0.00015 0.00037
Pt2 0.00082 0.00402 0.00500
Pt3 -0.00329 0.00011 0.00086
Pt4 -0.00608 -0.00439 -0.00295

F21 moved by 0.00098 0.00000 -0.01497
Be1 -0.00502 0.00239 0.01028
Be2 -0.01129 0.01279 -0.03763
F1 -0.00807 0.00204 0.00821
F2 -0.00373 -0.00018 -0.00013
F3 -0.00263 0.00122 -0.00227
F4 0.00120 -0.00001 0.00349
F5 -0.01700 -0.00311 -0.01621
F6 -0.00421 -0.00049 -0.00470
F7 0.00070 -0.00082 -0.00089
F8 -0.00099 0.00023 -0.00088
F9 0.00142 0.00028 -0.00634
F10 0.00794 -0.00349 -0.01639
F11 -0.00001 0.00075 -0.00037
F12 0.00214 0.00028 -0.00350
F13 0.00595 0.00087 -0.00276
F14 -0.00188 0.00094 -0.00044
F15 -0.00306 0.00092 -0.00340
F16 -0.00137 -0.00128 0.00346
F17 0.00451 -0.00041 -0.00806
F18 0.00540 0.00071 0.00346
F19 -0.00054 -0.00065 -0.00469
F20 0.00064 -0.00021 0.00139
F21 0.09460 -0.02491 0.20855
F22 -0.00304 0.01693 -0.02647
F23 -0.02169 -0.00152 -0.00955
F24 0.00602 -0.00263 0.00932
Cr1 -0.04685 -0.00079 -0.12401
Cr2 0.00721 0.00035 0.01072
Cr3 -0.01787 -0.00096 0.01640
Cr4 -0.00014 -0.00028 -0.00327
Pt1 0.00292 0.00066 -0.00037
Pt2 -0.00090 -0.00324 -0.00503
Pt3 0.00385 -0.00048 0.00012
Pt4 0.00576 0.00408 0.00196

F21 moved by 0.01482 -0.00229 0.00003
Be1 0.00654 -0.00159 -0.00254
Be2 0.08900 -0.05400 0.03407
F1 0.01400 -0.00125 0.00249
F2 0.00267 0.00124 -0.00226
F3 0.00245 -0.00191 -0.00349
F4 0.00451 0.00177 0.00237
F5 0.00392 0.00048 0.01711
F6 -0.00170 -0.00116 0.00437
F7 0.00656 -0.00234 0.00086
F8 0.00153 0.00024 0.00173
F9 -0.00134 0.00083 0.00018
F10 -0.01129 0.00091 -0.00234
F11 -0.00398 0.00207 -0.00178
F12 -0.00152 -0.00109 0.00365
F13 -0.00110 0.00118 0.00247
F14 0.00410 0.00238 -0.00417
F15 0.00131 -0.00097 -0.00321
F16 0.00497 0.00214 0.00288
F17 -0.00235 -0.00018 -0.00231
F18 0.00193 -0.00037 -0.00348
F19 0.00570 -0.00202 0.00178
F20 0.00234 -0.00015 -0.00092
F21 -0.18325 0.08755 -0.10746
F22 -0.01056 -0.00919 0.01352
F23 0.02311 -0.00004 0.02213
F24 0.02929 -0.02004 -0.01184
Cr1 0.04991 -0.00466 0.03610
Cr2 -0.00803 -0.00066 -0.01193
Cr3 0.01561 0.00055 -0.00060
Cr4 -0.01436 -0.00049 0.00934
Pt1 -0.00783 0.00066 0.00038
Pt2 -0.00900 0.00278 0.00308
Pt3 -0.00620 -0.00031 0.00159
Pt4 -0.00698 -0.00237 -0.00174

F21 moved by -0.01482 0.00229 -0.00003
Be1 -0.00648 -0.00016 0.00252
Be2 -0.08216 0.04908 -0.02924
F1 -0.01203 0.00181 -0.00107
F2 -0.00499 -0.00068 0.00059
F3 -0.00504 0.00229 -0.00195
F4 -0.00190 -0.00138 0.00308
F5 -0.00806 -0.00292 -0.01396
F6 0.00093 0.00171 -0.00515
F7 -0.00291 0.00010 -0.00357
F8 -0.00066 0.00024 -0.00091
F9 0.00492 0.00170 -0.00053
F10 0.00976 -0.00183 0.00030
F11 0.00036 0.00046 0.00211
F12 0.00302 0.00015 -0.00153
F13 0.00257 0.00151 0.00018
F14 -0.00555 0.00030 0.00150
F15 -0.00439 0.00158 -0.00348
F16 -0.00185 -0.00151 0.00381
F17 0.00151 -0.00016 0.00127
F18 -0.00565 -0.00186 0.00629
F19 -0.00150 -0.00042 -0.00501
F20 -0.00146 -0.00019 0.00196
F21 0.17982 -0.08275 0.10442
F22 0.00881 0.00996 -0.01601
F23 -0.02568 -0.00196 -0.02118
F24 -0.02725 0.02013 0.01397
Cr1 -0.04988 0.00460 -0.03927
Cr2 0.00717 0.00054 0.01277
Cr3 -0.01508 -0.00076 -0.00013
Cr4 0.01368 0.00027 -0.00847
Pt1 0.00788 0.00016 -0.00039
Pt2 0.00893 -0.00199 -0.00309
Pt3 0.00666 -0.00006 -0.00057
Pt4 0.00646 0.00200 0.00075

F22 moved by 0.00000 0.01500 0.00000
Be1 0.00206 0.00063 0.00154
Be2 0.02568 0.05436 -0.05045
F1 0.00026 0.00037 0.00124
F2 -0.00033 0.00044 -0.00098
F3 -0.00073 -0.00002 -0.00259
F4 0.00200 0.00061 0.00264
F5 -0.00296 -0.00139 0.00022
F6 -0.00087 0.00029 -0.00086
F7 0.00272 -0.00128 -0.00121
F8 -0.00025 -0.00011 0.00063
F9 0.00062 -0.00031 -0.00334
F10 -0.00083 -0.00081 -0.00218
F11 -0.00239 0.00141 -0.00061
F12 0.00070 0.00236 0.00346
F13 0.00536 -0.00316 -0.00165
F14 -0.00001 0.00152 -0.00179
F15 -0.00084 -0.00028 -0.00377
F16 0.00202 0.00053 0.00325
F17 -0.00286 0.01085 0.00093
F18 0.00072 -0.00160 0.00381
F19 0.00288 -0.00139 -0.00076
F20 0.00074 -0.00017 0.00014
F21 -0.00529 0.01774 -0.01783
F22 -0.03297 -0.11542 0.06758
F23 0.01588 0.02010 -0.00189
F24 0.00117 -0.00246 0.00056
Cr1 0.00428 0.00068 0.00431
Cr2 -0.00199 -0.00121 -0.00451
Cr3 -0.00813 0.01696 0.00074
Cr4 -0.00206 -0.00019 0.00223
Pt1 -0.00156 0.00044 0.00008
Pt2 -0.00112 -0.00048 -0.00061
Pt3 -0.00098 -0.00017 0.00066
Pt4 -0.00093 0.00113 0.00099

F22 moved by 0.00000 -0.01500 0.00000
Be1 -0.00202 -0.00233 -0.00153
Be2 -0.02365 -0.05163 0.04683
F1 0.00205 0.00021 0.00044
F2 -0.00197 0.00012 -0.00070
F3 -0.00186 0.00039 -0.00286
F4 0.00061 -0.00022 0.00281
F5 -0.00127 -0.00105 0.00300
F6 0.00000 0.00018 0.00005
F7 0.00093 -0.00097 -0.00151
F8 0.00111 0.00060 0.00017
F9 0.00295 0.00285 0.00292
F10 -0.00071 -0.00014 0.00007
F11 -0.00119 0.00110 0.00096
F12 0.00089 -0.00332 -0.00122
F13 -0.00382 0.00586 0.00425
F14 -0.00145 0.00116 -0.00088
F15 -0.00224 0.00089 -0.00292
F16 0.00109 0.00010 0.00344
F17 0.00148 -0.01118 -0.00171
F18 -0.00428 -0.00062 -0.00105
F19 0.00131 -0.00105 -0.00248
F20 0.00014 -0.00016 0.00090
F21 0.00824 -0.01964 0.01666
F22 0.02817 0.11485 -0.06527
F23 -0.01826 -0.02198 0.00207
F24 0.00029 0.00317 0.00191
Cr1 -0.00335 -0.00080 -0.00522
Cr2 0.00106 0.00111 0.00539
Cr3 0.00976 -0.01750 -0.00200
Cr4 0.00144 -0.00002 -0.00142
Pt1 0.00161 0.00038 -0.00009
Pt2 0.00103 0.00128 0.00060
Pt3 0.00144 -0.00020 0.00035
Pt4 0.00044 -0.00147 -0.00198

F22 moved by -0.00098 0.00000 0.01497
Be1 -0.00654 -0.00391 -0.01061
Be2 -0.02891 -0.04112 0.07434
F1 0.00363 0.00004 0.00007
F2 -0.00186 0.00004 -0.00116
F3 -0.00278 0.00074 -0.00334
F4 0.00002 -0.00038 0.00304
F5 0.00014 -0.00096 0.00638
F6 0.00134 0.00017 0.00219
F7 -0.00138 -0.00034 -0.00287
F8 0.00254 0.00019 -0.00087
F9 0.00066 0.00355 0.01573
F10 -0.00092 0.00065 0.00400
F11 0.00083 0.00039 0.00494
F12 0.00748 0.00190 0.00450
F13 -0.01651 0.00314 0.00760
F14 -0.00475 0.00065 0.00116
F15 -0.00359 0.00195 -0.00208
F16 -0.00003 -0.00056 0.00373
F17 -0.00569 0.00039 -0.00119
F18 0.00156 -0.00115 -0.00699
F19 0.00089 -0.00092 -0.00294
F20 -0.00100 -0.00025 0.00172
F21 0.01455 -0.01675 0.02580
F22 0.11569 0.06576 -0.17986
F23 -0.01529 -0.00938 -0.00826
F24 -0.02076 0.00110 0.02827
Cr1 -0.01049 -0.00024 -0.01764
Cr2 -0.00217 0.00018 0.01269
Cr3 -0.05110 -0.00182 0.05399
Cr4 0.01225 -0.00070 -0.00823
Pt1 0.00414 -0.00043 0.00061
Pt2 0.00113 0.00136 0.00101
Pt3 0.00377 0.00051 -0.00076
Pt4 0.00313 -0.00383 -0.00497

F22 moved by 0.00098 0.00000 -0.01497
Be1 0.00648 0.00214 0.01065
Be2 0.03289 0.04806 -0.08035
F1 -0.00133 0.00054 0.00161
F2 -0.00049 0.00051 -0.00050
F3 0.00019 -0.00037 -0.00211
F4 0.00258 0.00076 0.00242
F5 -0.00436 -0.00148 -0.00314
F6 -0.00222 0.00030 -0.00299
F7 0.00503 -0.00191 0.00019
F8 -0.00169 0.00029 0.00164
F9 0.00269 -0.00100 -0.01560
F10 -0.00062 -0.00159 -0.00609
F11 -0.00440 0.00213 -0.00461
F12 -0.00585 -0.00276 -0.00235
F13 0.01780 -0.00045 -0.00497
F14 0.00333 0.00203 -0.00385
F15 0.00049 -0.00133 -0.00460
F16 0.00313 0.00119 0.00296
F17 0.00486 -0.00074 0.00003
F18 -0.00510 -0.00108 0.00967
F19 0.00327 -0.00151 -0.00035
F20 0.00189 -0.00009 -0.00068
F21 -0.01152 0.01514 -0.02646
F22 -0.11793 -0.07090 0.18252
F23 0.01189 0.00731 0.00887
F24 0.02291 -0.00030 -0.02667
Cr1 0.01141 0.00012 0.01666
Cr2 0.00140 -0.00028 -0.01161
Cr3 0.04843 0.00147 -0.05342
Cr4 -0.01303 0.00051 0.00904
Pt1 -0.00406 0.00125 -0.00064
Pt2 -0.00122 -0.00056 -0.00102
Pt3 -0.00328 -0.00090 0.00178
Pt4 -0.00359 0.00345 0.00394

F22 moved by 0.01482 -0.00229 0.00003
Be1 0.01060 0.00229 -0.00030
Be2 0.03720 0.00708 -0.00756
F1 0.00003 0.00007 0.00148
F2 0.00396 0.00146 -0.00300
F3 0.00224 -0.00134 -0.00244
F4 0.00538 0.00245 0.00235
F5 -0.00299 -0.00100 -0.00054
F6 -0.00199 0.00023 -0.00085
F7 0.00626 -0.00228 -0.00017
F8 0.00779 0.00017 0.00493
F9 -0.00800 -0.00130 -0.00883
F10 -0.00437 -0.00036 -0.00123
F11 -0.00390 0.00163 -0.00116
F12 -0.00317 -0.00100 0.00703
F13 0.01893 -0.00071 -0.01160
F14 0.00326 0.00221 -0.00353
F15 0.00236 -0.00241 -0.00454
F16 0.00456 0.00186 0.00282
F17 0.00399 -0.00316 -0.00446
F18 0.01449 0.00191 0.01065
F19 0.00670 -0.00226 0.00286
F20 0.00155 -0.00012 -0.00058
F21 -0.00715 -0.00531 0.00439
F22 -0.20344 -0.01215 0.08736
F23 0.02136 0.01384 -0.00333
F24 0.00962 0.00040 -0.01975
Cr1 0.00835 -0.00052 0.00271
Cr2 -0.01375 -0.00074 -0.01514
Cr3 0.11937 -0.00318 -0.04790
Cr4 -0.00972 0.00026 0.00649
Pt1 -0.00879 0.00043 0.00106
Pt2 -0.00744 -0.00271 -0.00244
Pt3 -0.00725 0.00002 0.00095
Pt4 -0.00605 0.00422 0.00427

F22 moved by -0.01482 0.00229 -0.00003
Be1 -0.01066 -0.00407 0.00031
Be2 -0.03691 -0.00529 0.00688
F1 0.00237 0.00049 0.00017
F2 -0.00632 -0.00091 0.00135
F3 -0.00485 0.00172 -0.00301
F4 -0.00280 -0.00208 0.00310
F5 -0.00114 -0.00143 0.00388
F6 0.00115 0.00025 0.00008
F7 -0.00267 0.00005 -0.00256
F8 -0.00672 0.00031 -0.00401
F9 0.01182 0.00388 0.00852
F10 0.00283 -0.00058 -0.00083
F11 0.00031 0.00089 0.00151
F12 0.00467 0.00006 -0.00498
F13 -0.01795 0.00344 0.01458
F14 -0.00476 0.00046 0.00090
F15 -0.00549 0.00307 -0.00213
F16 -0.00148 -0.00125 0.00388
F17 -0.00486 0.00294 0.00346
F18 -0.01866 -0.00424 -0.00821
F19 -0.00256 -0.00016 -0.00614
F20 -0.00070 -0.00022 0.00163
F21 0.01054 0.00325 -0.00446
F22 0.21144 0.01276 -0.09506
F23 -0.02437 -0.01560 0.00351
F24 -0.00822 0.00041 0.02198
Cr1 -0.00770 0.00040 -0.00396
Cr2 0.01303 0.00063 0.01612
Cr3 -0.12828 0.00242 0.05314
Cr4 0.00921 -0.00048 -0.00572
Pt1 0.00892 0.00038 -0.00107
Pt2 0.00739 0.00359 0.00250
Pt3 0.00780 -0.00039 0.00004
Pt4 0.00562 -0.00469 -0.00540

Cr1 moved by 0.00000 0.01500 0.00000
Be1 -0.00363 0.00047 0.00225
Be2 -0.00202 0.00191 -0.00376
F1 0.00878 0.01924 0.00249
F2 -0.00095 0.00031 -0.00087
F3 -0.00135 0.00067 -0.00174
F4 0.00126 0.00035 0.00265
F5 -0.00025 0.01512 -0.00461
F6 -0.00002 0.20727 0.00030
F7 0.00200 -0.00116 -0.00127
F8 0.00053 0.00024 0.00044
F9 0.00146 0.00025 -0.00097
F10 -0.00008 0.01666 0.00107
F11 -0.00204 0.00206 0.00036
F12 0.00119 -0.00054 0.00046
F13 0.00045 0.00177 0.00146
F14 -0.00033 0.00147 -0.00163
F15 -0.00128 -0.00009 -0.00348
F16 0.00256 0.00049 0.00290
F17 -0.00066 -0.00014 -0.00038
F18 -0.00178 -0.00189 0.00078
F19 0.00248 -0.00132 -0.00137
F20 0.00063 -0.00013 0.00055
F21 -0.00056 0.01597 0.00024
F22 -0.00114 0.00109 -0.00137
F23 -0.00095 -0.00105 0.00066
F24 0.00158 -0.00081 0.00098
Cr1 0.00196 -0.27780 0.00157
Cr2 -0.00114 -0.00010 0.00011
Cr3 0.00126 -0.00001 -0.00027
Cr4 -0.00125 0.00005 0.00063
Pt1 -0.00018 0.00033 0.00005
Pt2 -0.00361 -0.00061 -0.00139
Pt3 -0.00043 -0.00014 0.00066
Pt4 -0.00253 0.00006 0.00250

Cr1 moved by 0.00000 -0.01500 0.00000
Be1 0.00377 -0.00183 -0.00217
Be2 0.00195 -0.00024 0.00387
F1 -0.00578 -0.01823 -0.00108
F2 -0.00138 0.00024 -0.00080
F3 -0.00125 -0.00021 -0.00370
F4 0.00136 0.00005 0.00282
F5 -0.00375 -0.01789 0.00848
F6 -0.00138 -0.20692 -0.00120
F7 0.00161 -0.00108 -0.00147
F8 0.00033 0.00024 0.00036
F9 0.00207 0.00223 0.00074
F10 -0.00205 -0.01790 -0.00299
F11 -0.00156 0.00042 -0.00001
F12 0.00036 -0.00041 0.00158
F13 0.00105 0.00093 0.00117
F14 -0.00117 0.00121 -0.00101
F15 -0.00181 0.00071 -0.00322
F16 0.00050 0.00007 0.00383
F17 -0.00021 -0.00020 -0.00066
F18 -0.00176 -0.00036 0.00184
F19 0.00168 -0.00111 -0.00189
F20 0.00025 -0.00021 0.00050
F21 0.00352 -0.01823 -0.00122
F22 -0.00044 -0.00040 -0.00096
F23 -0.00217 -0.00093 -0.00023
F24 -0.00017 0.00151 0.00132
Cr1 -0.00049 0.27784 -0.00242
Cr2 0.00028 -0.00002 0.00084
Cr3 -0.00067 -0.00019 -0.00054
Cr4 0.00073 -0.00026 0.00012
Pt1 0.00029 0.00049 -0.00006
Pt2 0.00327 0.00107 0.00143
Pt3 0.00093 -0.00022 0.00032
Pt4 0.00206 -0.00017 -0.00358

Cr1 moved by -0.00098 0.00000 0.01497
Be1 -0.02424 0.00845 0.02122
Be2 0.03975 -0.02026 0.02174
F1 -0.05253 -0.00293 0.04228
F2 0.00052 0.00129 -0.00401
F3 0.00360 -0.00300 -0.00767
F4 0.00619 0.00242 0.00347
F5 0.02251 -0.01693 0.11837
F6 -0.00189 0.00028 0.03138
F7 0.00289 -0.00165 0.00117
F8 0.00010 0.00025 -0.00187
F9 0.00094 -0.00141 -0.01824
F10 -0.05798 -0.00184 0.05150
F11 0.00764 -0.00209 0.00437
F12 0.00788 0.00143 -0.00802
F13 0.00724 0.00105 -0.00834
F14 -0.00459 -0.00011 0.00305
F15 -0.00458 0.00236 0.00022
F16 -0.00980 -0.00545 0.00146
F17 0.00143 -0.00025 -0.01085
F18 0.00055 -0.00018 -0.01077
F19 -0.00043 -0.00055 -0.00526
F20 0.00083 -0.00021 0.00369
F21 0.04068 0.00835 0.12322
F22 0.00277 0.00486 -0.01737
F23 -0.01328 -0.00271 -0.01025
F24 -0.01492 0.00523 0.01245
Cr1 0.02775 0.00188 -0.40994
Cr2 -0.00016 0.00026 0.01645
Cr3 -0.00696 0.00028 0.05191
Cr4 0.00445 0.00002 -0.01830
Pt1 -0.00462 -0.00064 0.00247
Pt2 -0.02308 0.00558 0.01267
Pt3 0.00663 0.00176 -0.00324
Pt4 0.03469 0.01441 0.01104

Cr1 moved by 0.00098 0.00000 -0.01497
Be1 0.02455 -0.01010 -0.02099
Be2 -0.03950 0.02149 -0.02164
F1 0.05192 0.00362 -0.03988
F2 -0.00287 -0.00074 0.00235
F3 -0.00622 0.00345 0.00230
F4 -0.00358 -0.00203 0.00200
F5 -0.03251 0.01502 -0.12585
F6 0.00116 0.00022 -0.03215
F7 0.00073 -0.00059 -0.00388
F8 0.00076 0.00023 0.00267
F9 0.00254 0.00393 0.01792
F10 0.06027 0.00068 -0.05508
F11 -0.01121 0.00458 -0.00407
F12 -0.00638 -0.00238 0.01007
F13 -0.00571 0.00161 0.01096
F14 0.00314 0.00279 -0.00572
F15 0.00150 -0.00174 -0.00690
F16 0.01284 0.00603 0.00525
F17 -0.00230 -0.00009 0.00981
F18 -0.00401 -0.00201 0.01349
F19 0.00460 -0.00188 0.00200
F20 0.00006 -0.00013 -0.00264
F21 -0.03136 -0.01063 -0.11339
F22 -0.00437 -0.00415 0.01503
F23 0.01007 0.00073 0.01065
F24 0.01642 -0.00445 -0.01003
Cr1 -0.02835 -0.00198 0.41021
Cr2 -0.00064 -0.00037 -0.01548
Cr3 0.00753 -0.00047 -0.05274
Cr4 -0.00512 -0.00023 0.01908
Pt1 0.00472 0.00146 -0.00249
Pt2 0.02275 -0.00500 -0.01292
Pt3 -0.00615 -0.00214 0.00425
Pt4 -0.03529 -0.01476 -0.01218

Cr1 moved by 0.01482 -0.00229 0.00003
Be1 0.01681 -0.02183 -0.04277
Be2 0.01362 -0.00721 0.02724
F1 0.11983 0.01251 -0.03473
F2 -0.01094 -0.00229 0.00420
F3 -0.01360 0.00804 0.00171
F4 -0.00536 -0.00331 0.00459
F5 0.04382 -0.00654 0.04979
F6 0.03375 -0.02635 -0.00010
F7 -0.01056 0.00216 -0.01050
F8 -0.00293 0.00022 0.00052
F9 0.01643 0.00703 0.01883
F10 0.12736 0.00593 -0.04612
F11 -0.01520 0.00498 -0.00078
F12 -0.00897 -0.00213 0.01300
F13 0.00990 0.00056 -0.00363
F14 -0.01331 -0.00109 0.00472
F15 -0.00917 0.00285 -0.00582
F16 -0.00558 -0.00271 0.00376
F17 0.00634 -0.00031 -0.00108
F18 0.01096 0.00045 0.01205
F19 -0.00769 0.00114 -0.00643
F20 -0.00715 -0.00024 -0.00087
F21 0.05236 -0.00259 0.04854
F22 0.00793 0.00402 -0.01144
F23 -0.00899 -0.00273 -0.00793
F24 -0.01301 0.00207 -0.00150
Cr1 -0.42371 0.04378 -0.00134
Cr2 0.02219 0.00065 0.00227
Cr3 -0.03757 -0.00135 -0.00992
Cr4 0.03969 -0.00121 0.00767
Pt1 0.01989 -0.00027 -0.00092
Pt2 0.02095 -0.01881 -0.02478
Pt3 0.01922 -0.00070 -0.00120
Pt4 0.01265 0.00530 0.01297

Cr1 moved by -0.01482 0.00229 -0.00003
Be1 -0.01667 0.02004 0.04249
Be2 -0.01389 0.00860 -0.02698
F1 -0.12929 -0.01232 0.04241
F2 0.00861 0.00284 -0.00588
F3 0.01098 -0.00760 -0.00711
F4 0.00794 0.00369 0.00085
F5 -0.04868 0.00406 -0.04886
F6 -0.03431 0.02699 -0.00069
F7 0.01417 -0.00440 0.00777
F8 0.00380 0.00027 0.00029
F9 -0.01276 -0.00446 -0.01908
F10 -0.11827 -0.00703 0.03738
F11 0.01159 -0.00249 0.00115
F12 0.01051 0.00119 -0.01088
F13 -0.00849 0.00215 0.00630
F14 0.01181 0.00376 -0.00735
F15 0.00611 -0.00221 -0.00079
F16 0.00858 0.00329 0.00297
F17 -0.00722 -0.00003 0.00004
F18 -0.01464 -0.00269 -0.00938
F19 0.01186 -0.00357 0.00319
F20 0.00798 -0.00010 0.00192
F21 -0.04833 0.00054 -0.04620
F22 -0.00945 -0.00331 0.00912
F23 0.00588 0.00076 0.00833
F24 0.01456 -0.00132 0.00373
Cr1 0.42526 -0.04338 0.00063
Cr2 -0.02308 -0.00077 -0.00134
Cr3 0.03819 0.00116 0.00912
Cr4 -0.04018 0.00100 -0.00686
Pt1 -0.01980 0.00108 0.00091
Pt2 -0.02123 0.01957 0.02486
Pt3 -0.01873 0.00036 0.00217
Pt4 -0.01286 -0.00569 -0.01422

Cr3 moved by 0.00000 0.01500 0.00000
Be1 0.00218 0.00025 0.00410
Be2 0.00352 0.00173 -0.00239
F1 0.00156 0.00072 0.00041
F2 -0.00151 0.00023 -0.00069
F3 -0.00148 -0.00002 -0.00291
F4 0.00158 -0.00009 0.00235
F5 -0.00126 -0.00191 0.00132
F6 -0.00019 0.00027 -0.00060
F7 0.00159 -0.00107 -0.00152
F8 0.00023 0.00027 0.00035
F9 0.00400 0.01845 -0.00134
F10 -0.00031 0.00022 -0.00100
F11 -0.00246 0.00121 -0.00032
F12 -0.00030 -0.00162 0.00119
F13 0.00998 0.02176 0.00285
F14 -0.00110 0.00126 -0.00113
F15 -0.00211 0.00125 -0.00222
F16 0.00126 0.00035 0.00340
F17 -0.00220 0.20712 -0.00091
F18 0.00128 0.01415 -0.00206
F19 0.00162 -0.00110 -0.00194
F20 0.00034 -0.00017 0.00051
F21 0.00205 -0.00200 0.00076
F22 -0.00125 0.01775 -0.00274
F23 -0.00134 -0.00015 0.00005
F24 0.00042 0.00030 0.00173
Cr1 -0.00084 0.00003 -0.00021
Cr2 0.00073 0.00010 0.00040
Cr3 -0.01364 -0.27866 0.00070
Cr4 0.00043 -0.00014 0.00059
Pt1 0.00051 0.00046 -0.00006
Pt2 -0.00065 0.00198 0.00368
Pt3 0.00103 -0.00030 0.00055
Pt4 -0.00368 -0.00265 -0.00292

Cr3 moved by 0.00000 -0.01500 0.00000
Be1 -0.00225 -0.00236 -0.00398
Be2 -0.00338 -0.00082 0.00245
F1 0.00082 -0.00013 0.00123
F2 -0.00085 0.00032 -0.00096
F3 -0.00111 0.00039 -0.00254
F4 0.00099 0.00041 0.00314
F5 -0.00284 -0.00051 0.00183
F6 -0.00068 0.00021 -0.00020
F7 0.00203 -0.00118 -0.00120
F8 0.00064 0.00021 0.00046
F9 -0.00061 -0.01562 0.00042
F10 -0.00125 -0.00112 -0.00109
F11 -0.00108 0.00132 0.00068
F12 0.00170 0.00074 0.00086
F13 -0.00791 -0.01861 -0.00045
F14 -0.00037 0.00142 -0.00153
F15 -0.00099 -0.00055 -0.00446
F16 0.00186 0.00029 0.00330
F17 0.00080 -0.20667 -0.00030
F18 -0.00473 -0.01673 0.00542
F19 0.00253 -0.00132 -0.00134
F20 0.00054 -0.00016 0.00053
F21 0.00106 0.00009 -0.00104
F22 -0.00089 -0.01670 0.00058
F23 -0.00185 -0.00178 0.00037
F24 0.00115 0.00046 0.00056
Cr1 0.00168 -0.00015 -0.00080
Cr2 -0.00146 -0.00021 0.00050
Cr3 0.01491 0.27747 -0.00134
Cr4 -0.00106 -0.00007 0.00022
Pt1 -0.00042 0.00037 0.00002
Pt2 0.00060 -0.00089 -0.00376
Pt3 -0.00052 -0.00008 0.00047
Pt4 0.00295 0.00193 0.00194

Cr3 moved by -0.00098 0.00000 0.01497
Be1 0.03962 0.01991 0.02165
Be2 -0.02408 -0.00868 0.02112
F1 0.00772 -0.00018 -0.00894
F2 -0.00503 -0.00128 0.00356
F3 -0.00440 0.00229 0.00079
F4 -0.00997 -0.00563 0.00090
F5 0.00037 -0.00035 -0.01070
F6 0.00143 0.00030 -0.01072
F7 -0.00070 -0.00026 -0.00497
F8 0.00084 0.00020 0.00357
F9 0.04014 -0.00765 0.12171
F10 0.00274 -0.00494 -0.01718
F11 -0.01341 0.00292 -0.01021
F12 -0.01490 -0.00528 0.01233
F13 -0.05276 -0.00375 0.04304
F14 0.00097 0.00231 -0.00450
F15 0.00335 -0.00295 -0.00837
F16 0.00645 0.00255 0.00412
F17 -0.00174 -0.00280 0.03130
F18 0.02311 -0.01251 0.11746
F19 0.00318 -0.00166 0.00092
F20 0.00011 -0.00014 -0.00174
F21 0.00068 0.00136 -0.01816
F22 -0.05784 0.00243 0.05119
F23 0.00781 0.00240 0.00439
F24 0.00787 -0.00156 -0.00785
Cr1 -0.00680 0.00001 0.05181
Cr2 0.00433 -0.00038 -0.01823
Cr3 0.02815 0.00169 -0.40759
Cr4 -0.00007 -0.00024 0.01628
Pt1 0.00644 0.00228 -0.00378
Pt2 0.03453 0.01565 0.01153
Pt3 -0.00443 -0.00127 0.00294
Pt4 -0.02372 0.00520 0.01232

Cr3 moved by 0.00098 0.00000 -0.01497
Be1 -0.03937 -0.02159 -0.02153
Be2 0.02439 0.00988 -0.02090
F1 -0.00532 0.00073 0.01058
F2 0.00271 0.00184 -0.00524
F3 0.00182 -0.00191 -0.00623
F4 0.01251 0.00598 0.00457
F5 -0.00438 -0.00205 0.01395
F6 -0.00229 0.00018 0.00992
F7 0.00433 -0.00198 0.00225
F8 0.00004 0.00028 -0.00276
F9 -0.03046 0.01055 -0.11191
F10 -0.00432 0.00402 0.01509
F11 0.00979 -0.00040 0.01054
F12 0.01638 0.00431 -0.01016
F13 0.05125 0.00648 -0.03964
F14 -0.00245 0.00037 0.00185
F15 -0.00647 0.00364 0.00176
F16 -0.00334 -0.00192 0.00260
F17 0.00099 0.00243 -0.03226
F18 -0.03258 0.01014 -0.12540
F19 0.00099 -0.00077 -0.00418
F20 0.00076 -0.00020 0.00278
F21 0.00238 -0.00331 0.01778
F22 0.06010 -0.00147 -0.05500
F23 -0.01097 -0.00435 -0.00402
F24 -0.00636 0.00232 0.01015
Cr1 0.00761 -0.00013 -0.05284
Cr2 -0.00523 0.00026 0.01915
Cr3 -0.02885 -0.00220 0.40796
Cr4 -0.00051 0.00003 -0.01546
Pt1 -0.00637 -0.00146 0.00377
Pt2 -0.03472 -0.01481 -0.01165
Pt3 0.00495 0.00090 -0.00193
Pt4 0.02298 -0.00581 -0.01359

Cr3 moved by 0.01482 -0.00229 0.00003
Be1 0.01302 0.00661 0.02594
Be2 0.01590 0.02125 -0.04192
F1 0.01028 -0.00069 -0.00408
F2 -0.01367 -0.00243 0.00517
F3 -0.00884 0.00271 -0.00520
F4 -0.00572 -0.00280 0.00317
F5 0.01056 -0.00049 0.01213
F6 0.00626 0.00025 -0.00091
F7 -0.00779 0.00163 -0.00613
F8 -0.00708 0.00017 -0.00097
F9 0.05161 -0.00161 0.04800
F10 0.00777 -0.00429 -0.01131
F11 -0.00901 0.00298 -0.00782
F12 -0.01274 -0.00175 -0.00167
F13 0.11789 0.01655 -0.03428
F14 -0.01039 -0.00093 0.00365
F15 -0.01377 0.00810 0.00106
F16 -0.00500 -0.00319 0.00517
F17 0.03398 -0.03494 0.00015
F18 0.04409 -0.00321 0.04914
F19 -0.01026 0.00151 -0.01070
F20 -0.00292 -0.00027 0.00066
F21 0.01596 -0.00664 0.01859
F22 0.12690 -0.01079 -0.04536
F23 -0.01503 -0.00499 -0.00069
F24 -0.00890 0.00211 0.01296
Cr1 -0.03711 0.00088 -0.01008
Cr2 0.03926 0.00090 0.00780
Cr3 -0.41948 0.02818 -0.00053
Cr4 0.02213 -0.00083 0.00210
Pt1 0.01875 -0.00028 -0.00171
Pt2 0.01250 0.00609 0.01308
Pt3 0.02005 -0.00069 -0.00037
Pt4 0.02082 -0.01912 -0.02503

Cr3 moved by -0.01482 0.00229 -0.00003
Be1 -0.01330 -0.00843 -0.02572
Be2 -0.01579 -0.01991 0.04166
F1 -0.00800 0.00128 0.00576
F2 0.01130 0.00297 -0.00681
F3 0.00628 -0.00231 -0.00017
F4 0.00823 0.00313 0.00232
F5 -0.01479 -0.00193 -0.00890
F6 -0.00713 0.00022 0.00011
F7 0.01142 -0.00387 0.00343
F8 0.00791 0.00031 0.00178
F9 -0.04723 0.00444 -0.04571
F10 -0.00927 0.00337 0.00923
F11 0.00549 -0.00046 0.00815
F12 0.01427 0.00084 0.00365
F13 -0.12796 -0.01468 0.04286
F14 0.00894 0.00361 -0.00632
F15 0.01065 -0.00741 -0.00770
F16 0.00808 0.00381 0.00152
F17 -0.03453 0.03471 -0.00116
F18 -0.04840 0.00077 -0.04870
F19 0.01441 -0.00393 0.00742
F20 0.00380 -0.00007 0.00039
F21 -0.01271 0.00465 -0.01892
F22 -0.11803 0.01212 0.03653
F23 0.01183 0.00303 0.00113
F24 0.01047 -0.00136 -0.01059
Cr1 0.03797 -0.00100 0.00909
Cr2 -0.03997 -0.00101 -0.00684
Cr3 0.42085 -0.02837 0.00001
Cr4 -0.02279 0.00063 -0.00132
Pt1 -0.01867 0.00113 0.00165
Pt2 -0.01230 -0.00528 -0.01330
Pt3 -0.01954 0.00031 0.00139
Pt4 -0.02151 0.01868 0.02408

Pt1 moved by 0.00000 0.01500 0.00000
Be1 -0.00051 0.00089 -0.00328
Be2 -0.00053 0.00243 0.00312
F1 0.00176 -0.00160 0.00034
F2 0.03047 0.09061 -0.06256
F3 -0.05349 0.05683 -0.03429
F4 0.04473 0.08007 -0.06933
F5 -0.00135 -0.00098 0.00233
F6 -0.00023 0.00022 -0.00019
F7 -0.06420 0.06498 -0.02160
F8 -0.00046 0.00053 -0.00004
F9 0.00175 0.00116 0.00015
F10 -0.00050 -0.00048 -0.00034
F11 0.00038 0.00020 0.00460
F12 -0.00398 -0.00137 0.00439
F13 0.00174 0.00141 0.00232
F14 -0.00303 0.00064 0.00285
F15 -0.00201 0.00053 -0.00111
F16 0.00172 0.00013 0.00552
F17 -0.00046 -0.00016 -0.00079
F18 -0.00451 -0.00331 -0.00052
F19 0.00303 -0.00173 0.00233
F20 0.00108 0.00000 0.00139
F21 0.00181 -0.00114 -0.00045
F22 -0.00075 0.00040 -0.00201
F23 -0.00384 -0.00191 -0.00358
F24 0.00410 -0.00051 0.00043
Cr1 -0.00026 -0.00014 -0.00158
Cr2 0.01912 -0.00096 -0.00354
Cr3 -0.00040 -0.00005 0.00143
Cr4 -0.00631 0.00140 -0.01519
Pt1 0.03163 -0.31091 0.18847
Pt2 0.00345 0.02136 0.00942
Pt3 0.00071 0.00357 -0.00581
Pt4 -0.00068 -0.00212 -0.00290

Pt1 moved by 0.00000 -0.01500 0.00000
Be1 0.00052 -0.00264 0.00328
Be2 0.00053 -0.00115 -0.00314
F1 0.00058 0.00214 0.00127
F2 -0.03648 -0.09261 0.06574
F3 0.05389 -0.05722 0.03016
F4 -0.03859 -0.07759 0.07057
F5 -0.00286 -0.00146 0.00091
F6 -0.00064 0.00026 -0.00061
F7 0.06426 -0.06657 0.01717
F8 0.00133 -0.00005 0.00084
F9 0.00184 0.00138 -0.00050
F10 -0.00105 -0.00047 -0.00175
F11 -0.00398 0.00231 -0.00431
F12 0.00551 0.00045 -0.00229
F13 -0.00029 0.00129 0.00036
F14 0.00162 0.00205 -0.00550
F15 -0.00109 0.00009 -0.00558
F16 0.00135 0.00049 0.00114
F17 -0.00041 -0.00018 -0.00025
F18 0.00091 0.00106 0.00327
F19 0.00117 -0.00070 -0.00556
F20 -0.00017 -0.00033 -0.00033
F21 0.00136 -0.00082 0.00004
F22 -0.00081 0.00034 -0.00033
F23 0.00067 -0.00005 0.00399
F24 -0.00255 0.00126 0.00192
Cr1 0.00113 0.00002 0.00061
Cr2 -0.02001 0.00072 0.00449
Cr3 0.00102 -0.00014 -0.00223
Cr4 0.00556 -0.00147 0.01612
Pt1 -0.03101 0.31222 -0.18883
Pt2 -0.00334 -0.02044 -0.00941
Pt3 -0.00024 -0.00395 0.00682
Pt4 0.00023 0.00175 0.00188

Pt1 moved by -0.00098 0.00000 0.01497
Be1 -0.00207 -0.00243 0.00382
Be2 -0.00178 -0.00113 -0.00344
F1 0.00298 0.00128 0.00228
F2 -0.05238 -0.07420 0.09900
F3 0.03908 -0.02044 0.06564
F4 -0.05087 -0.06229 0.12363
F5 -0.00341 -0.00177 0.00057
F6 -0.00012 0.00024 -0.00087
F7 0.02740 -0.01939 0.04797
F8 0.00455 0.00007 -0.00081
F9 0.00325 0.00168 0.00054
F10 0.00023 -0.00071 -0.00251
F11 -0.00255 0.00195 -0.00190
F12 0.00640 0.00047 -0.00331
F13 0.00029 0.00149 0.00200
F14 0.00021 0.00245 -0.00605
F15 -0.00222 0.00066 -0.00536
F16 0.00021 0.00006 0.00072
F17 0.00016 -0.00016 0.00008
F18 0.00397 0.00101 0.00698
F19 -0.00046 -0.00011 -0.00672
F20 -0.00055 -0.00036 -0.00081
F21 0.00247 -0.00106 0.00041
F22 0.00091 0.00055 -0.00070
F23 0.00186 0.00061 0.00539
F24 -0.00132 0.00091 0.00196
Cr1 -0.00179 0.00001 0.00215
Cr2 -0.02709 0.00108 0.01306
Cr3 -0.00262 -0.00016 -0.00479
Cr4 0.01258 -0.00381 0.01066
Pt1 0.06090 0.18670 -0.33515
Pt2 -0.02119 -0.00886 -0.02432
Pt3 0.00009 -0.00653 0.00888
Pt4 0.00283 0.00216 0.00099

Pt1 moved by 0.00098 0.00000 -0.01497
Be1 0.00208 0.00070 -0.00383
Be2 0.00180 0.00242 0.00343
F1 -0.00064 -0.00070 -0.00063
F2 0.04531 0.06921 -0.09651
F3 -0.04018 0.02001 -0.07107
F4 0.05844 0.06829 -0.12260
F5 -0.00080 -0.00067 0.00268
F6 -0.00076 0.00023 0.00006
F7 -0.02474 0.01792 -0.05093
F8 -0.00368 0.00040 0.00161
F9 0.00033 0.00085 -0.00089
F10 -0.00179 -0.00024 0.00042
F11 -0.00102 0.00055 0.00222
F12 -0.00491 -0.00141 0.00543
F13 0.00116 0.00121 0.00068
F14 -0.00163 0.00030 0.00329
F15 -0.00087 -0.00005 -0.00132
F16 0.00289 0.00051 0.00602
F17 -0.00104 -0.00018 -0.00112
F18 -0.00759 -0.00324 -0.00426
F19 0.00466 -0.00231 0.00350
F20 0.00141 0.00002 0.00183
F21 0.00069 -0.00090 -0.00082
F22 -0.00248 0.00018 -0.00163
F23 -0.00504 -0.00259 -0.00499
F24 0.00286 -0.00016 0.00036
Cr1 0.00268 -0.00013 -0.00312
Cr2 0.02625 -0.00128 -0.01205
Cr3 0.00325 -0.00003 0.00399
Cr4 -0.01353 0.00370 -0.00970
Pt1 -0.06147 -0.18574 0.33547
Pt2 0.02122 0.00948 0.02435
Pt3 0.00037 0.00615 -0.00787
Pt4 -0.00327 -0.00252 -0.00202

Pt1 moved by 0.01482 -0.00229 0.00003
Be1 0.01148 -0.00155 -0.00003
Be2 0.01709 0.00071 -0.00076
F1 -0.01067 0.00463 0.00875
F2 0.07604 0.03210 -0.04112
F3 0.16606 -0.06746 0.06350
F4 0.08563 0.03451 -0.04376
F5 -0.00334 -0.00101 0.00136
F6 -0.00369 0.00033 0.00011
F7 0.16125 -0.07781 0.02503
F8 -0.00316 0.00070 0.00466
F9 -0.00440 -0.00011 -0.00415
F10 -0.00850 0.00066 0.00182
F11 -0.00854 0.00288 -0.00685
F12 -0.00438 -0.00143 0.00346
F13 -0.00256 0.00056 -0.00129
F14 0.01001 0.00349 -0.00803
F15 0.00341 -0.00188 -0.00148
F16 0.00762 0.00289 0.00090
F17 -0.00364 -0.00017 -0.00165
F18 -0.01065 -0.00392 -0.00277
F19 0.00795 -0.00319 0.00472
F20 -0.00065 -0.00023 -0.00428
F21 -0.00604 0.00067 -0.00348
F22 -0.00988 -0.00120 0.00242
F23 -0.00987 -0.00276 0.00106
F24 -0.00734 0.00158 0.00196
Cr1 0.02035 -0.00028 -0.00363
Cr2 0.01717 0.00334 -0.02008
Cr3 0.01918 0.00036 0.00688
Cr4 0.01274 0.00030 0.03792
Pt1 -0.53470 0.07912 -0.00391
Pt2 0.03563 -0.00603 -0.02015
Pt3 -0.01618 -0.00041 0.00027
Pt4 -0.00347 0.00063 0.00258

Pt1 moved by -0.01482 0.00229 -0.00003
Be1 -0.01147 -0.00018 0.00003
Be2 -0.01713 0.00056 0.00072
F1 0.01304 -0.00410 -0.00723
F2 -0.08012 -0.03368 0.04193
F3 -0.15573 0.06100 -0.06332
F4 -0.08104 -0.03167 0.04641
F5 -0.00089 -0.00143 0.00187
F6 0.00282 0.00014 -0.00092
F7 -0.17063 0.08308 -0.03325
F8 0.00401 -0.00023 -0.00389
F9 0.00798 0.00265 0.00381
F10 0.00696 -0.00160 -0.00391
F11 0.00493 -0.00035 0.00712
F12 0.00585 0.00051 -0.00135
F13 0.00399 0.00213 0.00396
F14 -0.01140 -0.00082 0.00540
F15 -0.00650 0.00249 -0.00522
F16 -0.00453 -0.00226 0.00575
F17 0.00276 -0.00017 0.00061
F18 0.00708 0.00163 0.00558
F19 -0.00376 0.00076 -0.00794
F20 0.00152 -0.00009 0.00533
F21 0.00922 -0.00263 0.00308
F22 0.00833 0.00194 -0.00476
F23 0.00676 0.00082 -0.00069
F24 0.00886 -0.00082 0.00040
Cr1 -0.01950 0.00016 0.00267
Cr2 -0.01796 -0.00373 0.02133
Cr3 -0.01855 -0.00055 -0.00769
Cr4 -0.01359 -0.00049 -0.03711
Pt1 0.53425 -0.07924 0.00400
Pt2 -0.03528 0.00712 0.02011
Pt3 0.01664 0.00003 0.00075
Pt4 0.00304 -0.00098 -0.00358

Pt3 moved by 0.00000 0.01500 0.00000
Be1 -0.00043 -0.00263 0.00310
Be2 -0.00041 -0.00110 -0.00327
F1 0.00212 0.00027 0.00175
F2 -0.00335 -0.00038 0.00320
F3 -0.00176 0.00046 -0.00050
F4 0.00152 -0.00001 0.00496
F5 -0.00504 -0.00334 -0.00034
F6 -0.00047 0.00025 -0.00068
F7 0.00280 -0.00175 0.00265
F8 0.00108 0.00036 0.00113
F9 0.00196 0.00138 -0.00044
F10 -0.00083 -0.00048 -0.00185
F11 -0.00407 0.00241 -0.00365
F12 0.00399 0.00027 0.00034
F13 0.00128 -0.00050 0.00097
F14 0.03265 0.09419 -0.06459
F15 -0.05216 0.05590 -0.03354
F16 0.04406 0.08187 -0.06904
F17 -0.00025 -0.00019 -0.00031
F18 -0.00108 -0.00086 0.00207
F19 -0.06479 0.06404 -0.02222
F20 -0.00046 0.00004 0.00013
F21 0.00148 -0.00082 0.00008
F22 -0.00058 0.00038 -0.00045
F23 0.00050 -0.00030 0.00457
F24 -0.00394 0.00168 0.00452
Cr1 -0.00010 -0.00002 0.00142
Cr2 -0.00603 0.00013 -0.01444
Cr3 -0.00020 -0.00021 -0.00151
Cr4 0.01915 -0.00245 -0.00384
Pt1 0.00040 0.00417 -0.00633
Pt2 -0.00052 -0.00152 -0.00238
Pt3 0.03020 -0.31172 0.18983
Pt4 0.00326 0.02043 0.00864

Pt3 moved by 0.00000 -0.01500 0.00000
Be1 0.00043 0.00090 -0.00310
Be2 0.00042 0.00239 0.00326
F1 0.00021 0.00031 -0.00005
F2 0.00108 0.00094 -0.00486
F3 -0.00084 -0.00009 -0.00494
F4 0.00106 0.00039 0.00046
F5 0.00088 0.00089 0.00363
F6 -0.00040 0.00023 -0.00012
F7 0.00086 -0.00050 -0.00533
F8 -0.00017 0.00012 -0.00032
F9 0.00162 0.00115 0.00009
F10 -0.00071 -0.00046 -0.00025
F11 0.00049 0.00011 0.00398
F12 -0.00246 -0.00122 0.00175
F13 0.00018 0.00315 0.00164
F14 -0.03785 -0.09402 0.06682
F15 0.05195 -0.05604 0.02811
F16 -0.03738 -0.07897 0.07139
F17 -0.00062 -0.00015 -0.00074
F18 -0.00258 -0.00140 0.00064
F19 0.06562 -0.06609 0.01734
F20 0.00134 -0.00039 0.00092
F21 0.00169 -0.00114 -0.00049
F22 -0.00099 0.00035 -0.00189
F23 -0.00369 -0.00170 -0.00420
F24 0.00549 -0.00092 -0.00216
Cr1 0.00097 -0.00010 -0.00241
Cr2 0.00507 -0.00010 0.01553
Cr3 0.00083 0.00001 0.00074
Cr4 -0.01982 0.00213 0.00464
Pt1 -0.00035 -0.00335 0.00632
Pt2 0.00049 0.00234 0.00238
Pt3 -0.02928 0.31186 -0.18909
Pt4 -0.00355 -0.02068 -0.00966

Pt3 moved by -0.00098 0.00000 0.01497
Be1 -0.00188 0.00094 -0.00342
Be2 -0.00204 0.00220 0.00380
F1 0.00074 0.00044 0.00152
F2 -0.00026 0.00119 -0.00533
F3 -0.00194 0.00054 -0.00473
F4 -0.00002 0.00000 -0.00006
F5 0.00376 0.00065 0.00720
F6 0.00014 0.00025 0.00020
F7 -0.00069 0.00010 -0.00647
F8 -0.00055 0.00022 -0.00087
F9 0.00268 0.00136 0.00044
F10 0.00090 -0.00066 -0.00059
F11 0.00177 0.00012 0.00522
F12 -0.00128 -0.00119 0.00183
F13 0.00250 0.00243 0.00277
F14 -0.05341 -0.07491 0.09974
F15 0.03954 -0.01958 0.06479
F16 -0.04894 -0.06299 0.12365
F17 -0.00013 -0.00017 -0.00099
F18 -0.00310 -0.00172 0.00030
F19 0.02966 -0.01971 0.04852
F20 0.00453 -0.00006 -0.00072
F21 0.00303 -0.00145 0.00049
F22 0.00021 0.00060 -0.00260
F23 -0.00238 -0.00104 -0.00192
F24 0.00627 -0.00115 -0.00313
Cr1 -0.00248 0.00016 -0.00485
Cr2 0.01277 -0.00320 0.01074
Cr3 -0.00189 -0.00011 0.00221
Cr4 -0.02689 0.00205 0.01317
Pt1 -0.00013 -0.00593 0.00836
Pt2 0.00295 0.00277 0.00150
Pt3 0.05827 0.18701 -0.33650
Pt4 -0.02175 -0.00920 -0.02430

Pt3 moved by 0.00098 0.00000 -0.01497
Be1 0.00189 -0.00267 0.00342
Be2 0.00205 -0.00092 -0.00382
F1 0.00159 0.00014 0.00018
F2 -0.00203 -0.00056 0.00354
F3 -0.00065 -0.00017 -0.00072
F4 0.00262 0.00033 0.00555
F5 -0.00794 -0.00305 -0.00394
F6 -0.00102 0.00022 -0.00100
F7 0.00435 -0.00234 0.00379
F8 0.00142 0.00026 0.00164
F9 0.00090 0.00117 -0.00080
F10 -0.00245 -0.00028 -0.00150
F11 -0.00536 0.00240 -0.00490
F12 0.00280 0.00024 0.00024
F13 -0.00103 0.00027 -0.00013
F14 0.04715 0.07201 -0.09823
F15 -0.04114 0.01941 -0.07148
F16 0.05688 0.06930 -0.12137
F17 -0.00075 -0.00017 -0.00006
F18 -0.00056 -0.00054 0.00240
F19 -0.02650 0.01801 -0.05198
F20 -0.00367 -0.00028 0.00176
F21 0.00014 -0.00051 -0.00090
F22 -0.00178 0.00014 0.00027
F23 -0.00078 -0.00094 0.00232
F24 -0.00476 0.00191 0.00550
Cr1 0.00335 -0.00027 0.00386
Cr2 -0.01393 0.00317 -0.00963
Cr3 0.00253 -0.00008 -0.00299
Cr4 0.02626 -0.00236 -0.01232
Pt1 0.00017 0.00674 -0.00838
Pt2 -0.00297 -0.00194 -0.00150
Pt3 -0.05817 -0.18726 0.33784
Pt4 0.02137 0.00861 0.02331

Pt3 moved by 0.01482 -0.00229 0.00003
Be1 0.01729 -0.00099 -0.00074
Be2 0.01151 0.00129 -0.00004
F1 -0.00217 -0.00035 -0.00183
F2 0.00964 0.00259 -0.00756
F3 0.00365 -0.00201 -0.00095
F4 0.00742 0.00280 0.00023
F5 -0.01095 -0.00369 -0.00242
F6 -0.00364 0.00021 -0.00152
F7 0.00763 -0.00336 0.00507
F8 -0.00072 0.00060 -0.00448
F9 -0.00590 -0.00040 -0.00349
F10 -0.00988 0.00111 0.00257
F11 -0.01029 0.00224 0.00120
F12 -0.00737 -0.00180 0.00180
F13 -0.01115 0.00547 0.00927
F14 0.07696 0.03335 -0.04175
F15 0.16767 -0.06621 0.06311
F16 0.08451 0.03389 -0.04147
F17 -0.00371 -0.00003 0.00000
F18 -0.00309 -0.00099 0.00109
F19 0.16752 -0.07868 0.02695
F20 -0.00303 0.00005 0.00468
F21 -0.00460 0.00041 -0.00419
F22 -0.00853 -0.00083 0.00170
F23 -0.00833 -0.00302 -0.00679
F24 -0.00447 0.00087 0.00360
Cr1 0.01938 -0.00074 0.00676
Cr2 0.01267 0.00219 0.03826
Cr3 0.02030 0.00068 -0.00354
Cr4 0.01738 0.00338 -0.02054
Pt1 -0.01637 0.00028 -0.00023
Pt2 -0.00326 0.00117 0.00319
Pt3 -0.54135 0.07706 -0.00694
Pt4 0.03526 -0.00656 -0.02098

Pt3 moved by -0.01482 0.00229 -0.00003
Be1 -0.01734 -0.00072 0.00071
Be2 -0.01149 0.00000 0.00004
F1 0.00447 0.00093 0.00351
F2 -0.01189 -0.00204 0.00592
F3 -0.00624 0.00238 -0.00451
F4 -0.00483 -0.00242 0.00518
F5 0.00683 0.00121 0.00577
F6 0.00277 0.00027 0.00072
F7 -0.00398 0.00112 -0.00775
F8 0.00159 -0.00012 0.00529
F9 0.00949 0.00294 0.00315
F10 0.00835 -0.00206 -0.00467
F11 0.00678 0.00030 -0.00090
F12 0.00887 0.00085 0.00032
F13 0.01264 -0.00282 -0.00676
F14 -0.08024 -0.03283 0.04160
F15 -0.15764 0.06010 -0.06411
F16 -0.07958 -0.03089 0.04548
F17 0.00284 -0.00031 -0.00104
F18 -0.00058 -0.00127 0.00160
F19 -0.17703 0.08364 -0.03596
F20 0.00388 -0.00041 -0.00367
F21 0.00777 -0.00237 0.00378
F22 0.00697 0.00156 -0.00404
F23 0.00513 0.00104 0.00713
F24 0.00596 -0.00008 -0.00124
Cr1 -0.01849 0.00062 -0.00777
Cr2 -0.01373 -0.00229 -0.03730
Cr3 -0.01969 -0.00088 0.00278
Cr4 -0.01797 -0.00388 0.02165
Pt1 0.01642 0.00053 0.00023
Pt2 0.00324 -0.00033 -0.00315
Pt3 0.54201 -0.07826 0.00809
Pt4 -0.03532 0.00648 0.01992
```

### The stretched cell

Its vectors, as rows in Å, are:

```
 0.0000   3.8433   0.0000
-0.5813   0.0000   8.8658
12.4343  -1.9216   0.0232
```

It returned this stress in GPa, positive in tension:

```
 0.7067   0.0000  -0.0025
 0.0000   0.6931   0.0000
-0.0025   0.0000   0.6992
```

So its pressure is -0.6995 GPa from the relaxed cell's -0.0002, at a volume +1.20% from it. The largest force left on an atom is 3.7 meV/Å. Its displaced cells returned these forces in eV/Å, with the shifts in Å:

```
at rest
Be1 -0.00001 -0.00059 0.00000
Be2 0.00000 0.00061 0.00000
F1 0.00100 0.00027 0.00076
F2 -0.00099 0.00027 -0.00077
F3 -0.00114 0.00023 -0.00268
F4 0.00114 0.00022 0.00268
F5 -0.00195 -0.00120 0.00142
F6 -0.00039 0.00026 -0.00039
F7 0.00178 -0.00117 -0.00115
F8 0.00039 0.00026 0.00039
F9 0.00166 0.00121 0.00002
F10 -0.00060 -0.00053 -0.00094
F11 -0.00167 0.00121 -0.00003
F12 0.00060 -0.00052 0.00094
F13 0.00054 0.00124 0.00126
F14 -0.00053 0.00124 -0.00126
F15 -0.00140 0.00039 -0.00336
F16 0.00140 0.00038 0.00336
F17 -0.00041 -0.00015 -0.00048
F18 -0.00178 -0.00117 0.00115
F19 0.00196 -0.00121 -0.00142
F20 0.00041 -0.00015 0.00049
F21 0.00159 -0.00107 0.00009
F22 -0.00063 0.00041 -0.00106
F23 -0.00159 -0.00107 -0.00009
F24 0.00063 0.00042 0.00106
Cr1 0.00043 -0.00010 -0.00048
Cr2 -0.00042 -0.00011 0.00048
Cr3 0.00031 -0.00008 -0.00039
Cr4 -0.00030 -0.00007 0.00038
Pt1 0.00004 0.00044 0.00007
Pt2 -0.00004 0.00044 -0.00007
Pt3 0.00029 -0.00016 0.00060
Pt4 -0.00029 -0.00016 -0.00060

Be1 moved by 0.01482 -0.00229 0.00003
Be1 -0.27198 0.03523 -0.00453
Be2 -0.01640 0.00124 0.00064
F1 -0.00622 0.00214 0.00531
F2 -0.00652 -0.00130 0.00279
F3 -0.00672 0.00319 -0.00205
F4 -0.00432 -0.00259 0.00320
F5 -0.01193 -0.00316 -0.00085
F6 -0.00275 -0.00031 0.00363
F7 -0.00622 0.00106 -0.01020
F8 -0.00184 0.00083 0.00465
F9 0.06743 0.03652 0.01335
F10 0.04225 -0.03179 -0.03319
F11 0.08141 -0.05441 0.02195
F12 0.03928 0.01602 -0.02038
F13 -0.00672 0.00300 0.00391
F14 -0.00886 -0.00064 0.00169
F15 -0.00857 0.00407 -0.00277
F16 -0.00590 -0.00342 0.00401
F17 -0.00134 0.00030 -0.00539
F18 -0.00884 -0.00314 -0.00638
F19 -0.00722 0.00050 -0.00254
F20 -0.00027 -0.00068 -0.00461
F21 0.00799 -0.00303 0.00611
F22 0.00961 0.00221 -0.00655
F23 0.00461 0.00061 0.00490
F24 0.01192 -0.00183 -0.00533
Cr1 0.02042 -0.00369 -0.02439
Cr2 0.01307 0.00320 -0.02111
Cr3 0.01290 0.00173 0.03551
Cr4 0.01473 -0.00239 0.04279
Pt1 0.01151 -0.00042 -0.00099
Pt2 0.01132 0.00073 -0.00164
Pt3 0.01747 -0.00041 -0.00046
Pt4 0.01672 0.00061 -0.00110

Be1 moved by -0.01482 0.00229 -0.00003
Be1 0.26964 -0.02880 0.00029
Be2 0.01639 -0.00001 -0.00063
F1 0.00819 -0.00160 -0.00379
F2 0.00458 0.00185 -0.00433
F3 0.00444 -0.00272 -0.00330
F4 0.00659 0.00304 0.00216
F5 0.00809 0.00075 0.00364
F6 0.00196 0.00085 -0.00445
F7 0.00980 -0.00339 0.00793
F8 0.00263 -0.00029 -0.00382
F9 -0.06763 -0.03773 -0.01614
F10 -0.04410 0.03230 0.03373
F11 -0.07816 0.05103 -0.01709
F12 -0.03817 -0.01676 0.02183
F13 0.00776 -0.00051 -0.00137
F14 0.00781 0.00313 -0.00424
F15 0.00577 -0.00329 -0.00394
F16 0.00870 0.00419 0.00270
F17 0.00051 -0.00062 0.00447
F18 0.00525 0.00081 0.00863
F19 0.01108 -0.00293 -0.00024
F20 0.00109 0.00036 0.00555
F21 -0.00484 0.00089 -0.00593
F22 -0.01087 -0.00139 0.00442
F23 -0.00776 -0.00276 -0.00509
F24 -0.01064 0.00266 0.00744
Cr1 -0.01940 0.00358 0.02372
Cr2 -0.01414 -0.00332 0.02186
Cr3 -0.01219 -0.00198 -0.03633
Cr4 -0.01532 0.00213 -0.04189
Pt1 -0.01145 0.00129 0.00113
Pt2 -0.01138 0.00015 0.00151
Pt3 -0.01684 0.00007 0.00167
Pt4 -0.01735 -0.00096 -0.00012

Be1 moved by -0.00098 0.00000 0.01497
Be1 0.01619 -0.00532 -0.27764
Be2 0.00166 0.00063 0.02343
F1 0.01143 -0.00151 -0.00583
F2 0.00946 0.00204 -0.00736
F3 -0.00048 -0.00048 -0.00364
F4 0.00180 0.00094 0.00172
F5 0.00435 0.00008 0.00935
F6 0.00561 0.00069 -0.00243
F7 -0.00210 -0.00023 -0.00722
F8 0.00634 -0.00015 -0.00164
F9 0.02366 0.02362 0.03907
F10 -0.02054 0.04947 0.07611
F11 0.02139 -0.02186 0.03920
F12 -0.01532 -0.04518 0.07213
F13 -0.00555 0.00197 0.00393
F14 -0.00662 0.00051 0.00143
F15 -0.00045 0.00013 -0.00263
F16 0.00234 0.00064 0.00408
F17 -0.00505 0.00035 -0.00377
F18 -0.00566 -0.00210 -0.00497
F19 0.00825 -0.00249 0.00649
F20 -0.00428 -0.00067 -0.00279
F21 -0.00114 0.00074 -0.01063
F22 -0.00097 0.00184 -0.01114
F23 -0.00435 -0.00290 -0.01085
F24 0.00020 -0.00099 -0.00904
Cr1 -0.04265 0.00232 0.01996
Cr2 -0.04334 -0.00240 0.02091
Cr3 0.02562 0.00357 0.02124
Cr4 0.02526 -0.00381 0.02180
Pt1 -0.00115 -0.00292 0.00405
Pt2 -0.00123 0.00379 0.00391
Pt3 -0.00106 0.00310 -0.00302
Pt4 -0.00162 -0.00343 -0.00421

Be2 moved by 0.01482 -0.00229 0.00003
Be1 -0.01640 0.00004 0.00061
Be2 -0.27042 0.02901 -0.00045
F1 -0.00735 0.00243 0.00374
F2 -0.00822 -0.00171 0.00186
F3 -0.00847 0.00403 -0.00204
F4 -0.00606 -0.00344 0.00326
F5 -0.00997 -0.00295 -0.00767
F6 -0.00107 -0.00009 -0.00548
F7 -0.00808 0.00181 -0.00365
F8 -0.00053 0.00060 -0.00459
F9 0.00783 0.00290 0.00502
F10 0.01065 -0.00276 -0.00732
F11 0.00476 -0.00077 0.00599
F12 0.01082 0.00128 -0.00454
F13 -0.00505 0.00252 0.00482
F14 -0.00774 -0.00018 0.00327
F15 -0.00684 0.00321 -0.00284
F16 -0.00418 -0.00257 0.00396
F17 -0.00270 0.00045 0.00374
F18 -0.01073 -0.00391 -0.00033
F19 -0.00509 0.00043 -0.00891
F20 -0.00199 -0.00084 0.00456
F21 0.07837 -0.05152 0.01728
F22 0.03826 0.01681 -0.02196
F23 0.06781 0.03837 0.01613
F24 0.04429 -0.03260 -0.03365
Cr1 0.01549 -0.00196 0.04193
Cr2 0.01210 0.00154 0.03653
Cr3 0.01420 0.00287 -0.02163
Cr4 0.01972 -0.00351 -0.02368
Pt1 0.01686 -0.00044 -0.00033
Pt2 0.01685 0.00073 -0.00106
Pt3 0.01167 -0.00038 -0.00095
Pt4 0.01122 0.00061 -0.00163

Be2 moved by -0.01482 0.00229 -0.00003
Be1 0.01639 -0.00121 -0.00063
Be2 0.27277 -0.03542 0.00470
F1 0.00934 -0.00190 -0.00220
F2 0.00627 0.00226 -0.00342
F3 0.00618 -0.00356 -0.00333
F4 0.00835 0.00389 0.00211
F5 0.00605 0.00054 0.01050
F6 0.00028 0.00063 0.00473
F7 0.01159 -0.00412 0.00140
F8 0.00132 -0.00007 0.00533
F9 -0.00454 -0.00049 -0.00496
F10 -0.01187 0.00171 0.00545
F11 -0.00807 0.00319 -0.00604
F12 -0.00962 -0.00231 0.00642
F13 0.00608 -0.00004 -0.00230
F14 0.00671 0.00268 -0.00580
F15 0.00405 -0.00243 -0.00386
F16 0.00697 0.00334 0.00275
F17 0.00188 -0.00077 -0.00476
F18 0.00721 0.00161 0.00257
F19 0.00903 -0.00286 0.00610
F20 0.00282 0.00052 -0.00354
F21 -0.08178 0.05523 -0.02201
F22 -0.03942 -0.01629 0.02027
F23 -0.06748 -0.03687 -0.01350
F24 -0.04237 0.03185 0.03334
Cr1 -0.01464 0.00187 -0.04303
Cr2 -0.01303 -0.00166 -0.03552
Cr3 -0.01335 -0.00312 0.02107
Cr4 -0.02047 0.00328 0.02415
Pt1 -0.01675 0.00129 0.00050
Pt2 -0.01696 0.00012 0.00091
Pt3 -0.01111 0.00006 0.00214
Pt4 -0.01179 -0.00094 0.00043

Be2 moved by -0.00098 0.00000 0.01497
Be1 0.00167 -0.00060 0.02342
Be2 0.01607 0.00534 -0.27739
F1 -0.00509 0.00113 0.00347
F2 -0.00708 -0.00059 0.00196
F3 -0.00021 -0.00003 -0.00197
F4 0.00207 0.00048 0.00339
F5 -0.00580 -0.00174 -0.00473
F6 -0.00504 -0.00018 -0.00365
F7 0.00804 -0.00277 0.00673
F8 -0.00431 0.00072 -0.00286
F9 -0.00106 -0.00061 -0.01069
F10 -0.00095 -0.00195 -0.01102
F11 -0.00443 0.00304 -0.01078
F12 0.00017 0.00089 -0.00917
F13 0.01094 -0.00019 -0.00530
F14 0.00988 0.00268 -0.00783
F15 -0.00075 -0.00033 -0.00433
F16 0.00205 0.00111 0.00239
F17 0.00560 -0.00074 -0.00246
F18 0.00448 0.00044 0.00904
F19 -0.00188 -0.00067 -0.00753
F20 0.00637 0.00041 -0.00149
F21 0.02364 -0.02358 0.03915
F22 -0.02061 -0.04965 0.07592
F23 0.02150 0.02209 0.03912
F24 -0.01533 0.04515 0.07222
Cr1 0.02583 -0.00351 0.02116
Cr2 0.02523 0.00339 0.02192
Cr3 -0.04272 -0.00266 0.01990
Cr4 -0.04317 0.00238 0.02066
Pt1 -0.00132 0.00374 -0.00355
Pt2 -0.00138 -0.00287 -0.00368
Pt3 -0.00092 -0.00349 0.00457
Pt4 -0.00150 0.00316 0.00337

F1 moved by 0.00000 0.01500 0.00000
Be1 0.00175 -0.00158 -0.00170
Be2 0.00212 0.00001 0.00102
F1 0.04816 -0.11079 -0.06689
F2 -0.00267 -0.00008 0.00037
F3 -0.01072 -0.00416 0.00528
F4 0.00060 -0.00197 -0.00110
F5 -0.00058 -0.00178 0.00364
F6 -0.00023 0.01270 -0.00051
F7 -0.00029 -0.00038 -0.00289
F8 -0.00001 0.00025 0.00055
F9 0.00161 0.00125 0.00072
F10 -0.00528 -0.00346 0.00146
F11 -0.00273 0.00143 -0.00057
F12 -0.00050 -0.00069 0.00181
F13 0.00089 0.00134 0.00191
F14 -0.00079 0.00133 -0.00156
F15 -0.00130 -0.00037 -0.00410
F16 0.00226 0.00075 0.00418
F17 -0.00010 -0.00013 -0.00028
F18 -0.00171 0.00540 -0.00285
F19 0.00196 -0.00125 -0.00124
F20 -0.00012 -0.00015 0.00021
F21 -0.00013 -0.00122 -0.00188
F22 -0.00077 0.00051 -0.00137
F23 -0.00254 -0.00125 -0.00064
F24 -0.00061 0.00059 0.00123
Cr1 0.01456 0.01798 -0.00262
Cr2 0.00222 -0.00006 -0.00042
Cr3 -0.00077 0.00032 -0.00109
Cr4 0.00252 -0.00012 0.00217
Pt1 0.00424 -0.00153 0.00130
Pt2 -0.04808 0.08814 0.06702
Pt3 -0.00035 -0.00010 0.00069
Pt4 -0.00260 -0.00094 -0.00185

F1 moved by 0.00000 -0.01500 0.00000
Be1 -0.00174 0.00036 0.00162
Be2 -0.00208 0.00119 -0.00099
F1 -0.04256 0.11005 0.06386
F2 0.00065 0.00062 -0.00188
F3 0.00804 0.00470 -0.01028
F4 0.00169 0.00240 0.00640
F5 -0.00330 -0.00060 -0.00066
F6 0.00004 -0.01213 -0.00055
F7 0.00381 -0.00194 0.00056
F8 0.00078 0.00027 0.00024
F9 0.00172 0.00118 -0.00063
F10 0.00393 0.00249 -0.00323
F11 -0.00064 0.00100 0.00051
F12 0.00167 -0.00036 0.00009
F13 0.00020 0.00114 0.00061
F14 -0.00029 0.00116 -0.00096
F15 -0.00146 0.00114 -0.00258
F16 0.00054 0.00002 0.00255
F17 -0.00071 -0.00018 -0.00068
F18 -0.00176 -0.00784 0.00548
F19 0.00195 -0.00116 -0.00160
F20 0.00092 -0.00016 0.00076
F21 0.00323 -0.00091 0.00199
F22 -0.00048 0.00032 -0.00077
F23 -0.00065 -0.00090 0.00044
F24 0.00184 0.00025 0.00090
Cr1 -0.01456 -0.01879 0.00210
Cr2 -0.00300 -0.00015 0.00137
Cr3 0.00131 -0.00048 0.00025
Cr4 -0.00304 -0.00002 -0.00137
Pt1 -0.00404 0.00236 -0.00113
Pt2 0.04509 -0.08539 -0.06355
Pt3 0.00094 -0.00022 0.00051
Pt4 0.00197 0.00058 0.00061

F1 moved by -0.00098 0.00000 0.01497
Be1 0.00452 -0.00417 -0.00697
Be2 0.00336 -0.00070 0.00334
F1 0.13189 -0.07022 -0.15423
F2 -0.00511 -0.00096 0.00248
F3 -0.01546 0.01223 -0.00547
F4 -0.00203 -0.00342 0.00000
F5 -0.00296 0.00095 0.01848
F6 -0.00624 0.00117 -0.00045
F7 -0.00348 0.00035 -0.00566
F8 -0.00045 0.00024 0.00091
F9 0.00292 0.00203 0.00463
F10 -0.01588 0.00201 0.00628
F11 -0.00484 0.00222 -0.00126
F12 -0.00208 -0.00100 0.00365
F13 -0.00022 0.00186 0.00444
F14 -0.00099 0.00155 -0.00218
F15 0.00478 -0.00118 -0.00030
F16 0.00390 0.00150 0.00488
F17 0.00059 -0.00021 0.00117
F18 0.00652 -0.00439 0.01155
F19 0.00231 -0.00158 -0.00070
F20 -0.00097 -0.00015 -0.00034
F21 0.00230 -0.00015 -0.00797
F22 0.00027 0.00090 -0.00204
F23 -0.00327 -0.00138 -0.00114
F24 -0.00198 0.00064 0.00067
Cr1 -0.04467 0.00140 0.04124
Cr2 0.00543 -0.00004 -0.00253
Cr3 -0.00553 -0.00053 -0.01105
Cr4 0.00676 -0.00024 0.00559
Pt1 0.00895 -0.00030 0.00212
Pt2 -0.05902 0.06537 0.09578
Pt3 -0.00192 0.00066 0.00108
Pt4 -0.00738 -0.00448 -0.00601

F1 moved by 0.00098 0.00000 -0.01497
Be1 -0.00453 0.00300 0.00698
Be2 -0.00333 0.00192 -0.00333
F1 -0.12820 0.06622 0.15309
F2 0.00312 0.00151 -0.00401
F3 0.01269 -0.01127 0.00012
F4 0.00440 0.00381 0.00530
F5 -0.00063 -0.00336 -0.01623
F6 0.00542 -0.00068 -0.00021
F7 0.00701 -0.00267 0.00334
F8 0.00123 0.00029 -0.00013
F9 0.00038 0.00038 -0.00460
F10 0.01485 -0.00307 -0.00815
F11 0.00150 0.00020 0.00120
F12 0.00328 -0.00004 -0.00178
F13 0.00131 0.00061 -0.00195
F14 -0.00008 0.00094 -0.00034
F15 -0.00773 0.00198 -0.00649
F16 -0.00111 -0.00074 0.00183
F17 -0.00141 -0.00010 -0.00216
F18 -0.01001 0.00186 -0.00914
F19 0.00160 -0.00083 -0.00215
F20 0.00179 -0.00016 0.00131
F21 0.00082 -0.00200 0.00821
F22 -0.00153 -0.00008 -0.00008
F23 0.00008 -0.00077 0.00095
F24 0.00322 0.00021 0.00146
Cr1 0.04806 -0.00166 -0.04310
Cr2 -0.00625 -0.00018 0.00350
Cr3 0.00616 0.00037 0.01037
Cr4 -0.00734 0.00010 -0.00483
Pt1 -0.00884 0.00113 -0.00187
Pt2 0.05471 -0.06011 -0.09202
Pt3 0.00251 -0.00099 0.00011
Pt4 0.00684 0.00416 0.00480

F1 moved by 0.01482 -0.00229 0.00003
Be1 -0.00670 0.00497 0.01026
Be2 -0.00813 0.00430 -0.00675
F1 -0.23388 0.05983 0.12529
F2 0.00448 0.00197 -0.00469
F3 0.00438 -0.01256 -0.01701
F4 0.00614 0.00038 0.00034
F5 -0.01244 -0.00325 -0.01211
F6 0.00554 -0.00265 -0.00477
F7 0.00836 -0.00304 0.00376
F8 0.00192 0.00029 0.00007
F9 -0.00010 0.00016 -0.00544
F10 0.01907 -0.00510 -0.01757
F11 0.00320 -0.00026 0.00157
F12 0.00494 0.00020 -0.00298
F13 -0.00180 0.00151 0.00030
F14 0.00213 0.00139 -0.00151
F15 0.00260 0.00005 0.00302
F16 -0.00108 -0.00075 0.00187
F17 -0.00217 -0.00012 -0.00145
F18 -0.01665 -0.00537 0.00096
F19 0.00411 -0.00169 -0.00074
F20 0.00279 -0.00014 0.00130
F21 0.01510 -0.00408 0.01048
F22 -0.00204 -0.00053 0.00151
F23 0.00228 -0.00037 0.00284
F24 0.00610 -0.00047 0.00061
Cr1 0.12282 0.00347 -0.04586
Cr2 -0.01059 -0.00035 0.00185
Cr3 0.00981 0.00025 0.00697
Cr4 -0.01326 0.00028 -0.00463
Pt1 -0.01252 0.00139 0.00082
Pt2 0.08774 -0.04276 -0.04948
Pt3 -0.00246 0.00072 -0.00008
Pt4 0.01031 0.00232 0.00121

F1 moved by -0.01482 0.00229 -0.00003
Be1 0.00661 -0.00602 -0.01006
Be2 0.00806 -0.00301 0.00663
F1 0.22877 -0.06331 -0.12241
F2 -0.00640 -0.00141 0.00312
F3 -0.00665 0.01339 0.01218
F4 -0.00398 0.00019 0.00515
F5 0.00820 0.00082 0.01486
F6 -0.00637 0.00295 0.00393
F7 -0.00473 0.00069 -0.00599
F8 -0.00112 0.00023 0.00071
F9 0.00335 0.00222 0.00537
F10 -0.01972 0.00395 0.01522
F11 -0.00647 0.00265 -0.00161
F12 -0.00368 -0.00123 0.00479
F13 0.00285 0.00098 0.00221
F14 -0.00314 0.00110 -0.00103
F15 -0.00550 0.00076 -0.00988
F16 0.00386 0.00150 0.00484
F17 0.00132 -0.00019 0.00045
F18 0.01308 0.00302 0.00113
F19 -0.00017 -0.00074 -0.00209
F20 -0.00194 -0.00016 -0.00032
F21 -0.01158 0.00189 -0.01002
F22 0.00074 0.00133 -0.00358
F23 -0.00542 -0.00177 -0.00299
F24 -0.00478 0.00130 0.00152
Cr1 -0.11163 -0.00337 0.03935
Cr2 0.00963 0.00013 -0.00088
Cr3 -0.00898 -0.00040 -0.00756
Cr4 0.01248 -0.00041 0.00533
Pt1 0.01253 -0.00054 -0.00067
Pt2 -0.09135 0.04711 0.05346
Pt3 0.00298 -0.00103 0.00126
Pt4 -0.01081 -0.00263 -0.00244

F3 moved by 0.00000 0.01500 0.00000
Be1 0.00291 -0.00104 -0.00052
Be2 0.00377 0.00020 -0.00002
F1 -0.01265 -0.00415 0.01139
F2 -0.00075 -0.00192 0.00290
F3 0.11635 -0.11878 -0.03847
F4 0.00398 0.00446 0.00187
F5 -0.00102 -0.00080 0.00301
F6 -0.00122 0.00032 -0.00005
F7 -0.00987 -0.00819 -0.00994
F8 -0.00026 0.00024 0.00082
F9 0.00039 0.00098 -0.00072
F10 -0.00343 -0.00009 0.00054
F11 -0.00348 0.00172 -0.00179
F12 -0.00097 -0.00075 0.00170
F13 0.00020 0.00046 -0.00020
F14 0.00055 0.00156 -0.00232
F15 -0.00009 -0.00015 -0.00311
F16 0.00240 -0.00026 0.00389
F17 -0.00092 -0.00016 -0.00092
F18 -0.00288 -0.00298 -0.00333
F19 0.00253 -0.00146 -0.00080
F20 -0.00013 -0.00015 -0.00007
F21 -0.00046 -0.00056 -0.00106
F22 -0.00220 0.00020 -0.00059
F23 -0.00312 -0.00134 -0.00040
F24 -0.00175 0.00085 0.00152
Cr1 0.00829 0.00023 -0.00332
Cr2 0.00306 0.00003 -0.00154
Cr3 0.00288 -0.00026 0.00196
Cr4 0.00282 -0.00032 0.00654
Pt1 -0.05619 0.05813 -0.02492
Pt2 -0.04397 0.07432 0.05779
Pt3 -0.00191 0.00007 0.00084
Pt4 -0.00286 -0.00041 -0.00072

F3 moved by 0.00000 -0.01500 0.00000
Be1 -0.00292 -0.00013 0.00053
Be2 -0.00378 0.00102 0.00000
F1 0.01502 0.00471 -0.01034
F2 -0.00121 0.00245 -0.00438
F3 -0.11924 0.12030 0.03749
F4 -0.00179 -0.00402 0.00336
F5 -0.00291 -0.00162 -0.00019
F6 0.00044 0.00020 -0.00074
F7 0.01304 0.00574 0.00736
F8 0.00104 0.00028 -0.00004
F9 0.00292 0.00143 0.00076
F10 0.00226 -0.00097 -0.00244
F11 0.00014 0.00070 0.00171
F12 0.00218 -0.00029 0.00016
F13 0.00084 0.00204 0.00268
F14 -0.00160 0.00093 -0.00022
F15 -0.00270 0.00093 -0.00361
F16 0.00041 0.00101 0.00273
F17 0.00010 -0.00015 -0.00005
F18 -0.00069 0.00068 0.00571
F19 0.00138 -0.00095 -0.00204
F20 0.00095 -0.00016 0.00105
F21 0.00365 -0.00159 0.00126
F22 0.00094 0.00063 -0.00152
F23 -0.00005 -0.00081 0.00022
F24 0.00300 0.00000 0.00060
Cr1 -0.00750 -0.00045 0.00239
Cr2 -0.00392 -0.00025 0.00250
Cr3 -0.00221 0.00011 -0.00274
Cr4 -0.00344 0.00019 -0.00575
Pt1 0.05423 -0.05649 0.02436
Pt2 0.04667 -0.07519 -0.06077
Pt3 0.00248 -0.00041 0.00037
Pt4 0.00229 0.00011 -0.00044

F3 moved by -0.00098 0.00000 0.01497
Be1 0.00092 -0.00094 -0.00094
Be2 0.00107 0.00036 0.00072
F1 -0.01255 0.00844 -0.00205
F2 -0.00430 0.00398 -0.00347
F3 0.01614 -0.04307 -0.18251
F4 0.00731 0.00117 0.00518
F5 0.00012 -0.00057 0.00378
F6 -0.00117 0.00041 0.00030
F7 0.00657 -0.00525 -0.01511
F8 0.00003 0.00029 0.00029
F9 0.00161 0.00125 -0.00002
F10 -0.00213 -0.00031 0.00036
F11 -0.00233 0.00133 -0.00037
F12 -0.00015 -0.00064 0.00140
F13 0.00676 0.00074 0.00446
F14 -0.00175 0.00051 0.00002
F15 -0.00121 0.00056 -0.00251
F16 -0.00299 0.00025 0.01653
F17 -0.00028 -0.00016 -0.00095
F18 -0.00353 -0.00494 -0.00382
F19 0.00144 -0.00114 -0.00172
F20 0.00029 -0.00015 0.00078
F21 0.00062 -0.00084 -0.00051
F22 -0.00056 0.00051 -0.00157
F23 -0.00213 -0.00129 -0.00089
F24 0.00002 0.00055 0.00142
Cr1 0.00564 0.00085 -0.00552
Cr2 0.00183 -0.00001 0.00102
Cr3 -0.00169 -0.00025 0.00305
Cr4 0.00055 0.00033 -0.00082
Pt1 0.04721 -0.02889 0.06994
Pt2 -0.06063 0.06727 0.11843
Pt3 0.00222 0.00201 -0.00125
Pt4 -0.00292 -0.00237 -0.00365

F3 moved by 0.00098 0.00000 -0.01497
Be1 -0.00097 -0.00023 0.00095
Be2 -0.00112 0.00087 -0.00073
F1 0.01505 -0.00831 0.00350
F2 0.00236 -0.00343 0.00184
F3 -0.02184 0.04821 0.18077
F4 -0.00511 -0.00069 0.00014
F5 -0.00401 -0.00184 -0.00092
F6 0.00040 0.00010 -0.00108
F7 -0.00321 0.00309 0.01298
F8 0.00077 0.00023 0.00049
F9 0.00172 0.00116 0.00007
F10 0.00097 -0.00075 -0.00227
F11 -0.00099 0.00109 0.00033
F12 0.00138 -0.00040 0.00046
F13 -0.00547 0.00173 -0.00184
F14 0.00063 0.00195 -0.00250
F15 -0.00160 0.00023 -0.00418
F16 0.00549 0.00049 -0.00911
F17 -0.00053 -0.00015 -0.00002
F18 -0.00015 0.00268 0.00613
F19 0.00245 -0.00127 -0.00115
F20 0.00054 -0.00016 0.00020
F21 0.00258 -0.00131 0.00071
F22 -0.00068 0.00032 -0.00057
F23 -0.00102 -0.00085 0.00071
F24 0.00126 0.00029 0.00070
Cr1 -0.00487 -0.00108 0.00457
Cr2 -0.00273 -0.00021 0.00000
Cr3 0.00225 0.00011 -0.00374
Cr4 -0.00118 -0.00047 0.00150
Pt1 -0.04797 0.03004 -0.06976
Pt2 0.06483 -0.07119 -0.12304
Pt3 -0.00154 -0.00227 0.00240
Pt4 0.00233 0.00203 0.00244

F3 moved by 0.01482 -0.00229 0.00003
Be1 -0.00595 -0.00011 0.00038
Be2 -0.00782 0.00106 0.00043
F1 0.00725 -0.00852 -0.01489
F2 0.00391 0.00115 -0.00417
F3 -0.24611 0.13361 0.01146
F4 -0.01979 -0.00326 0.00771
F5 -0.00315 -0.00188 -0.00049
F6 0.00158 0.00008 -0.00112
F7 0.01432 -0.00958 0.01202
F8 0.00165 0.00027 -0.00050
F9 0.00458 0.00186 0.00184
F10 0.00383 -0.00122 -0.00300
F11 0.00186 0.00035 0.00328
F12 0.00391 -0.00005 -0.00059
F13 0.00472 0.00163 0.00810
F14 -0.00296 0.00044 0.00116
F15 -0.00457 0.00176 -0.00341
F16 -0.00093 -0.00059 -0.00114
F17 0.00092 -0.00012 0.00027
F18 0.00209 -0.00215 0.00190
F19 0.00052 -0.00061 -0.00281
F20 0.00182 -0.00025 0.00211
F21 0.00551 -0.00197 0.00182
F22 0.00317 0.00100 -0.00234
F23 0.00171 -0.00054 0.00034
F24 0.00516 -0.00034 -0.00006
Cr1 -0.01303 -0.00022 0.00426
Cr2 -0.00764 -0.00011 0.00516
Cr3 -0.00743 -0.00024 -0.00458
Cr4 -0.00782 -0.00031 -0.01191
Pt1 0.14811 -0.05731 0.04930
Pt2 0.09911 -0.05298 -0.05937
Pt3 0.00539 -0.00064 0.00024
Pt4 0.00612 -0.00022 -0.00145

F3 moved by -0.01482 0.00229 -0.00003
Be1 0.00598 -0.00107 -0.00036
Be2 0.00786 0.00016 -0.00047
F1 -0.00515 0.00864 0.01578
F2 -0.00597 -0.00061 0.00267
F3 0.25176 -0.13578 -0.00665
F4 0.02218 0.00373 -0.00213
F5 -0.00080 -0.00053 0.00329
F6 -0.00236 0.00043 0.00033
F7 -0.01145 0.00774 -0.01498
F8 -0.00087 0.00025 0.00129
F9 -0.00129 0.00055 -0.00181
F10 -0.00504 0.00016 0.00111
F11 -0.00524 0.00208 -0.00341
F12 -0.00272 -0.00098 0.00246
F13 -0.00353 0.00083 -0.00537
F14 0.00199 0.00207 -0.00374
F15 0.00179 -0.00099 -0.00331
F16 0.00378 0.00136 0.00782
F17 -0.00176 -0.00018 -0.00124
F18 -0.00552 -0.00026 0.00030
F19 0.00342 -0.00182 -0.00001
F20 -0.00101 -0.00005 -0.00117
F21 -0.00235 -0.00017 -0.00165
F22 -0.00446 -0.00018 0.00025
F23 -0.00489 -0.00161 -0.00050
F24 -0.00395 0.00119 0.00219
Cr1 0.01386 0.00001 -0.00515
Cr2 0.00676 -0.00012 -0.00425
Cr3 0.00816 0.00009 0.00380
Cr4 0.00726 0.00019 0.01294
Pt1 -0.15971 0.06455 -0.05423
Pt2 -0.09520 0.05012 0.05485
Pt3 -0.00490 0.00028 0.00100
Pt4 -0.00664 -0.00008 0.00031

F5 moved by 0.00000 0.01500 0.00000
Be1 -0.00186 0.00017 0.00113
Be2 -0.00170 0.00092 -0.00064
F1 -0.00112 -0.00033 0.00273
F2 -0.00051 0.00023 -0.00036
F3 -0.00176 0.00064 -0.00209
F4 0.00057 -0.00003 0.00258
F5 -0.07487 -0.08763 -0.01282
F6 0.00131 0.01231 0.00229
F7 0.00206 -0.00119 -0.00101
F8 0.00077 0.00026 0.00051
F9 0.00066 0.00410 0.00016
F10 0.00158 -0.00217 -0.00113
F11 -0.00063 0.00093 0.00025
F12 0.00172 -0.00029 0.00029
F13 -0.00172 0.00731 -0.00118
F14 0.00094 0.00189 -0.00241
F15 -0.00289 -0.00129 -0.00719
F16 0.01098 -0.00740 0.00841
F17 -0.00059 -0.00040 -0.00088
F18 -0.00233 -0.00138 0.00103
F19 0.00308 -0.00140 -0.00071
F20 0.00088 -0.00014 0.00045
F21 0.00278 -0.00502 0.00217
F22 -0.00047 0.00024 -0.00076
F23 -0.00079 -0.00089 0.00054
F24 0.00172 0.00024 0.00081
Cr1 -0.00267 0.01695 -0.01704
Cr2 -0.00278 -0.00022 -0.00038
Cr3 0.00109 -0.00070 0.00041
Cr4 -0.00309 0.00005 0.00068
Pt1 0.00030 0.00067 -0.00045
Pt2 0.00206 -0.00010 -0.00108
Pt3 -0.00252 -0.00232 0.00235
Pt4 0.06983 0.06598 0.02329

F5 moved by 0.00000 -0.01500 0.00000
Be1 0.00186 -0.00139 -0.00119
Be2 0.00173 0.00027 0.00066
F1 0.00319 0.00085 -0.00131
F2 -0.00148 0.00032 -0.00117
F3 -0.00051 -0.00018 -0.00328
F4 0.00172 0.00048 0.00279
F5 0.07384 0.08481 0.01771
F6 -0.00181 -0.01178 -0.00252
F7 0.00149 -0.00114 -0.00129
F8 0.00001 0.00027 0.00027
F9 0.00280 -0.00167 -0.00016
F10 -0.00288 0.00110 -0.00075
F11 -0.00272 0.00150 -0.00030
F12 -0.00052 -0.00075 0.00158
F13 0.00267 -0.00475 0.00341
F14 -0.00202 0.00059 -0.00010
F15 0.00010 0.00207 0.00052
F16 -0.00857 0.00818 -0.00182
F17 -0.00022 0.00009 -0.00008
F18 -0.00123 -0.00095 0.00125
F19 0.00082 -0.00101 -0.00214
F20 -0.00007 -0.00017 0.00053
F21 0.00032 0.00287 -0.00209
F22 -0.00078 0.00060 -0.00138
F23 -0.00240 -0.00127 -0.00074
F24 -0.00048 0.00060 0.00132
Cr1 0.00310 -0.01663 0.01516
Cr2 0.00197 0.00000 0.00136
Cr3 -0.00053 0.00054 -0.00111
Cr4 0.00254 -0.00018 0.00007
Pt1 -0.00021 0.00020 0.00059
Pt2 -0.00217 0.00100 0.00098
Pt3 0.00315 0.00203 -0.00119
Pt4 -0.07267 -0.06651 -0.02556

F5 moved by -0.00098 0.00000 0.01497
Be1 -0.00110 0.00282 0.00747
Be2 -0.00795 0.00562 -0.00644
F1 -0.01182 0.00235 0.01765
F2 -0.00042 0.00009 -0.00002
F3 -0.00275 0.00179 -0.00055
F4 -0.00010 -0.00036 0.00235
F5 -0.09254 -0.01126 -0.19231
F6 0.00297 0.00244 0.00490
F7 0.00275 -0.00133 -0.00078
F8 0.00110 0.00025 0.00088
F9 -0.00318 0.00141 -0.00167
F10 0.00814 -0.00310 -0.00928
F11 0.00025 0.00065 -0.00043
F12 0.00161 -0.00040 -0.00034
F13 0.00067 -0.00152 0.01021
F14 0.00375 0.00271 -0.00516
F15 -0.00162 -0.00400 -0.00826
F16 0.01296 0.00803 -0.01027
F17 -0.00345 -0.00027 0.00550
F18 -0.00197 -0.00125 0.00436
F19 0.00508 -0.00186 0.00070
F20 0.00183 -0.00011 0.00022
F21 0.01636 -0.00504 0.01750
F22 -0.00303 -0.00092 0.00346
F23 0.00154 -0.00057 0.00308
F24 0.00501 -0.00042 0.00006
Cr1 0.04826 -0.00678 0.12130
Cr2 -0.00473 -0.00036 -0.00338
Cr3 0.01009 -0.00035 -0.01214
Cr4 -0.00877 0.00022 0.00245
Pt1 0.00007 0.00108 -0.00090
Pt2 0.00677 -0.00348 -0.00469
Pt3 -0.00398 -0.00189 0.00562
Pt4 0.01826 0.01580 0.04888

F5 moved by 0.00098 0.00000 -0.01497
Be1 0.00109 -0.00396 -0.00739
Be2 0.00778 -0.00430 0.00634
F1 0.01348 -0.00176 -0.01555
F2 -0.00155 0.00045 -0.00150
F3 0.00044 -0.00129 -0.00477
F4 0.00235 0.00080 0.00301
F5 0.08351 0.00946 0.18574
F6 -0.00370 -0.00183 -0.00570
F7 0.00082 -0.00101 -0.00151
F8 -0.00030 0.00027 -0.00009
F9 0.00648 0.00097 0.00173
F10 -0.00930 0.00199 0.00714
F11 -0.00356 0.00176 0.00037
F12 -0.00039 -0.00064 0.00219
F13 0.00005 0.00410 -0.00777
F14 -0.00475 -0.00021 0.00259
F15 -0.00110 0.00480 0.00150
F16 -0.01032 -0.00738 0.01721
F17 0.00271 -0.00002 -0.00665
F18 -0.00161 -0.00109 -0.00203
F19 -0.00110 -0.00057 -0.00350
F20 -0.00099 -0.00019 0.00074
F21 -0.01283 0.00281 -0.01689
F22 0.00175 0.00173 -0.00551
F23 -0.00465 -0.00157 -0.00321
F24 -0.00367 0.00124 0.00204
Cr1 -0.04185 0.00616 -0.11300
Cr2 0.00380 0.00014 0.00427
Cr3 -0.00935 0.00022 0.01121
Cr4 0.00804 -0.00035 -0.00165
Pt1 0.00001 -0.00020 0.00102
Pt2 -0.00670 0.00428 0.00451
Pt3 0.00439 0.00155 -0.00442
Pt4 -0.01896 -0.01636 -0.05052

F5 moved by 0.01482 -0.00229 0.00003
Be1 -0.00930 0.00211 0.00547
Be2 -0.00727 0.00364 -0.00422
F1 -0.00881 0.00169 -0.00135
F2 0.00107 0.00028 -0.00034
F3 -0.00207 0.00110 -0.00079
F4 -0.00012 -0.00030 0.00211
F5 -0.20246 -0.05877 -0.09705
F6 -0.00176 -0.00024 0.00535
F7 0.00365 -0.00154 -0.00008
F8 0.00185 0.00025 0.00079
F9 0.00475 -0.00082 -0.00650
F10 0.01731 -0.00263 0.00336
F11 0.00277 0.00005 0.00131
F12 0.00496 0.00031 -0.00187
F13 -0.01384 0.00028 0.00837
F14 0.00552 0.00302 -0.00590
F15 0.00220 -0.00058 -0.00447
F16 0.01142 0.01212 0.00827
F17 -0.00187 -0.00001 -0.00222
F18 -0.00451 -0.00179 0.00078
F19 0.00671 -0.00230 0.00185
F20 0.00250 -0.00010 0.00048
F21 0.00734 -0.00363 0.01495
F22 -0.00183 -0.00044 0.00126
F23 0.00178 -0.00043 0.00272
F24 0.00518 -0.00034 0.00017
Cr1 0.04822 -0.00090 0.03313
Cr2 -0.00957 -0.00050 -0.00262
Cr3 0.01277 0.00081 0.00195
Cr4 -0.01221 0.00038 0.00076
Pt1 -0.00106 0.00112 -0.00114
Pt2 0.00553 -0.00049 -0.00217
Pt3 -0.00884 -0.00254 0.00537
Pt4 0.14000 0.05117 0.03226

F5 moved by -0.01482 0.00229 -0.00003
Be1 0.00931 -0.00326 -0.00542
Be2 0.00729 -0.00242 0.00420
F1 0.01079 -0.00119 0.00283
F2 -0.00306 0.00028 -0.00121
F3 -0.00018 -0.00065 -0.00458
F4 0.00242 0.00076 0.00326
F5 0.20595 0.06204 0.10157
F6 0.00084 0.00070 -0.00621
F7 -0.00008 -0.00080 -0.00220
F8 -0.00108 0.00027 0.00000
F9 -0.00137 0.00315 0.00646
F10 -0.01785 0.00155 -0.00492
F11 -0.00610 0.00236 -0.00137
F12 -0.00377 -0.00135 0.00374
F13 0.01513 0.00224 -0.00583
F14 -0.00662 -0.00054 0.00341
F15 -0.00504 0.00132 -0.00226
F16 -0.00909 -0.01192 -0.00180
F17 0.00103 -0.00030 0.00127
F18 0.00095 -0.00053 0.00152
F19 -0.00280 -0.00012 -0.00470
F20 -0.00168 -0.00021 0.00050
F21 -0.00421 0.00150 -0.01463
F22 0.00056 0.00127 -0.00337
F23 -0.00497 -0.00172 -0.00291
F24 -0.00394 0.00119 0.00197
Cr1 -0.04654 0.00070 -0.03210
Cr2 0.00876 0.00028 0.00360
Cr3 -0.01206 -0.00097 -0.00278
Cr4 0.01163 -0.00052 -0.00003
Pt1 0.00111 -0.00025 0.00129
Pt2 -0.00566 0.00138 0.00205
Pt3 0.00945 0.00228 -0.00428
Pt4 -0.14910 -0.05652 -0.03708

F6 moved by 0.00000 0.01500 0.00000
Be1 -0.00055 -0.00041 0.00041
Be2 -0.00039 0.00080 -0.00045
F1 -0.00025 0.01272 0.00182
F2 -0.00102 0.00027 -0.00074
F3 -0.00131 0.00031 -0.00253
F4 0.00114 0.00021 0.00265
F5 -0.00077 0.01081 0.00333
F6 -0.00582 -0.23523 -0.00383
F7 0.00174 -0.00115 -0.00119
F8 0.00039 0.00026 0.00039
F9 0.00170 0.00099 -0.00008
F10 0.00051 0.01066 -0.00143
F11 -0.00172 0.00125 -0.00001
F12 0.00061 -0.00053 0.00090
F13 0.00059 0.00125 0.00122
F14 -0.00055 0.00125 -0.00127
F15 -0.00136 0.00039 -0.00335
F16 0.00155 0.00038 0.00339
F17 -0.00041 -0.00014 -0.00047
F18 -0.00168 -0.00144 0.00105
F19 0.00196 -0.00121 -0.00142
F20 0.00039 -0.00014 0.00049
F21 0.00209 0.01023 0.00111
F22 -0.00063 0.00045 -0.00112
F23 -0.00157 -0.00110 -0.00010
F24 0.00067 0.00011 0.00110
Cr1 0.00577 0.18826 -0.00060
Cr2 -0.00039 -0.00011 0.00047
Cr3 0.00029 -0.00004 -0.00037
Cr4 -0.00018 -0.00003 0.00041
Pt1 0.00014 0.00041 0.00008
Pt2 -0.00060 0.00065 0.00009
Pt3 0.00027 -0.00015 0.00060
Pt4 -0.00060 0.00001 -0.00061

F6 moved by 0.00000 -0.01500 0.00000
Be1 0.00060 -0.00055 -0.00035
Be2 0.00031 0.00064 0.00050
F1 0.00158 -0.01210 0.00008
F2 -0.00097 0.00028 -0.00079
F3 -0.00098 0.00019 -0.00282
F4 0.00115 0.00025 0.00272
F5 -0.00353 -0.01327 -0.00113
F6 0.00478 0.23562 0.00306
F7 0.00180 -0.00118 -0.00112
F8 0.00039 0.00026 0.00039
F9 0.00157 0.00139 0.00023
F10 -0.00112 -0.01186 -0.00087
F11 -0.00162 0.00115 -0.00004
F12 0.00059 -0.00051 0.00095
F13 0.00052 0.00123 0.00126
F14 -0.00055 0.00123 -0.00124
F15 -0.00143 0.00040 -0.00336
F16 0.00121 0.00035 0.00334
F17 -0.00040 -0.00017 -0.00050
F18 -0.00180 -0.00089 0.00117
F19 0.00194 -0.00120 -0.00143
F20 0.00042 -0.00017 0.00049
F21 0.00151 -0.01251 -0.00032
F22 -0.00063 0.00035 -0.00098
F23 -0.00159 -0.00106 -0.00008
F24 0.00047 0.00070 0.00098
Cr1 -0.00451 -0.18834 -0.00026
Cr2 -0.00044 -0.00011 0.00050
Cr3 0.00030 -0.00012 -0.00042
Cr4 -0.00031 -0.00011 0.00031
Pt1 -0.00004 0.00045 0.00006
Pt2 0.00041 0.00007 -0.00028
Pt3 0.00033 -0.00017 0.00057
Pt4 0.00006 -0.00025 -0.00063

F6 moved by -0.00098 0.00000 0.01497
Be1 0.00432 0.00001 -0.00217
Be2 -0.00504 0.00113 -0.00327
F1 -0.00379 0.00029 0.00067
F2 -0.00139 0.00010 -0.00022
F3 -0.00194 0.00063 -0.00200
F4 0.00022 -0.00025 0.00255
F5 0.00422 0.00107 0.00684
F6 0.00300 -0.00285 -0.04489
F7 0.00162 -0.00108 -0.00151
F8 0.00038 0.00026 0.00073
F9 0.00063 0.00101 0.00655
F10 -0.00474 -0.00186 -0.00125
F11 -0.00325 0.00155 -0.00097
F12 -0.00064 -0.00090 0.00217
F13 -0.00028 0.00138 0.00280
F14 0.00009 0.00145 -0.00196
F15 -0.00081 0.00000 -0.00380
F16 0.00291 0.00090 0.00375
F17 -0.00046 -0.00015 0.00099
F18 -0.00365 -0.00111 0.00751
F19 0.00227 -0.00131 -0.00096
F20 0.00042 -0.00014 0.00004
F21 0.00685 0.00045 0.00443
F22 -0.00110 -0.00001 0.00142
F23 -0.00035 -0.00080 0.00120
F24 0.00439 0.00011 -0.00013
Cr1 -0.00177 0.00044 0.03311
Cr2 -0.00011 -0.00014 -0.00179
Cr3 -0.00040 -0.00028 -0.01050
Cr4 -0.00115 -0.00003 0.00352
Pt1 0.00083 0.00061 -0.00035
Pt2 0.00443 0.00078 -0.00139
Pt3 -0.00069 -0.00042 0.00108
Pt4 -0.00501 -0.00086 -0.00222

F6 moved by 0.00098 0.00000 -0.01497
Be1 -0.00435 -0.00121 0.00212
Be2 0.00500 0.00010 0.00328
F1 0.00577 0.00024 0.00078
F2 -0.00060 0.00045 -0.00131
F3 -0.00034 -0.00017 -0.00337
F4 0.00205 0.00069 0.00282
F5 -0.00831 -0.00352 -0.00415
F6 -0.00372 0.00334 0.04413
F7 0.00194 -0.00125 -0.00078
F8 0.00040 0.00026 0.00006
F9 0.00276 0.00142 -0.00665
F10 0.00360 0.00082 -0.00057
F11 -0.00009 0.00086 0.00092
F12 0.00185 -0.00014 -0.00029
F13 0.00135 0.00110 -0.00027
F14 -0.00116 0.00104 -0.00057
F15 -0.00199 0.00079 -0.00291
F16 -0.00013 -0.00014 0.00296
F17 -0.00036 -0.00015 -0.00196
F18 -0.00001 -0.00122 -0.00503
F19 0.00164 -0.00111 -0.00188
F20 0.00039 -0.00017 0.00093
F21 -0.00351 -0.00255 -0.00412
F22 -0.00014 0.00084 -0.00354
F23 -0.00282 -0.00134 -0.00139
F24 -0.00312 0.00072 0.00223
Cr1 0.00254 -0.00065 -0.03407
Cr2 -0.00074 -0.00008 0.00275
Cr3 0.00102 0.00013 0.00972
Cr4 0.00058 -0.00010 -0.00276
Pt1 -0.00075 0.00026 0.00049
Pt2 -0.00450 0.00012 0.00130
Pt3 0.00128 0.00010 0.00011
Pt4 0.00446 0.00052 0.00101

F6 moved by 0.01482 -0.00229 0.00003
Be1 -0.00221 -0.00021 0.00571
Be2 -0.00072 -0.00021 -0.00462
F1 0.00698 -0.00165 -0.00466
F2 0.00047 0.00066 -0.00150
F3 0.00072 -0.00059 -0.00335
F4 0.00230 0.00087 0.00240
F5 -0.00318 -0.00145 0.00432
F6 -0.04140 0.03091 0.00058
F7 0.00393 -0.00175 0.00039
F8 0.00089 0.00027 0.00042
F9 -0.00029 0.00076 -0.00436
F10 0.00314 -0.00043 -0.00602
F11 0.00024 0.00096 -0.00009
F12 0.00176 -0.00023 -0.00041
F13 -0.00112 0.00148 0.00210
F14 0.00175 0.00167 -0.00247
F15 -0.00014 -0.00011 -0.00313
F16 0.00268 0.00091 0.00330
F17 -0.00140 -0.00013 -0.00060
F18 -0.00322 -0.00151 -0.00206
F19 0.00348 -0.00158 -0.00063
F20 0.00151 -0.00014 0.00057
F21 0.00041 -0.00186 0.00376
F22 -0.00226 -0.00003 0.00064
F23 -0.00057 -0.00069 0.00137
F24 0.00690 0.00108 0.00328
Cr1 0.03510 -0.02798 0.00012
Cr2 -0.00374 -0.00021 -0.00003
Cr3 0.00686 0.00016 0.00171
Cr4 -0.00770 0.00013 0.00020
Pt1 -0.00314 0.00066 0.00016
Pt2 -0.00370 0.00121 0.00369
Pt3 -0.00288 -0.00018 0.00097
Pt4 -0.00145 -0.00078 -0.00175

F6 moved by -0.01482 0.00229 -0.00003
Be1 0.00222 -0.00096 -0.00569
Be2 0.00077 0.00142 0.00462
F1 -0.00517 0.00240 0.00638
F2 -0.00246 -0.00012 -0.00003
F3 -0.00301 0.00106 -0.00200
F4 -0.00002 -0.00042 0.00297
F5 -0.00064 -0.00086 -0.00149
F6 0.04072 -0.03038 -0.00147
F7 -0.00036 -0.00059 -0.00269
F8 -0.00011 0.00026 0.00037
F9 0.00358 0.00165 0.00440
F10 -0.00421 -0.00076 0.00398
F11 -0.00357 0.00146 0.00003
F12 -0.00057 -0.00081 0.00228
F13 0.00221 0.00099 0.00041
F14 -0.00281 0.00082 -0.00006
F15 -0.00265 0.00089 -0.00358
F16 0.00012 -0.00014 0.00342
F17 0.00059 -0.00018 -0.00036
F18 -0.00032 -0.00082 0.00437
F19 0.00043 -0.00083 -0.00221
F20 -0.00069 -0.00017 0.00040
F21 0.00270 -0.00038 -0.00355
F22 0.00100 0.00086 -0.00276
F23 -0.00261 -0.00146 -0.00155
F24 -0.00549 -0.00021 -0.00106
Cr1 -0.03447 0.02768 -0.00111
Cr2 0.00291 0.00000 0.00100
Cr3 -0.00625 -0.00031 -0.00248
Cr4 0.00708 -0.00026 0.00056
Pt1 0.00322 0.00021 -0.00003
Pt2 0.00361 -0.00035 -0.00386
Pt3 0.00346 -0.00015 0.00023
Pt4 0.00081 0.00046 0.00054

F7 moved by 0.00000 0.01500 0.00000
Be1 0.00209 -0.00140 0.00105
Be2 0.00290 -0.00003 -0.00139
F1 -0.00075 0.00105 0.00215
F2 0.00228 0.00694 0.00272
F3 -0.01077 -0.00672 -0.00744
F4 0.00237 -0.00161 0.00656
F5 -0.00233 -0.00123 0.00124
F6 -0.00097 0.00027 -0.00035
F7 0.07673 -0.08833 0.01337
F8 0.00078 -0.00001 0.00036
F9 0.00059 0.00101 -0.00084
F10 -0.00194 -0.00032 -0.00059
F11 -0.00361 -0.00151 -0.00397
F12 0.00057 -0.00049 0.00058
F13 -0.00004 0.00117 0.00083
F14 0.00215 0.00061 -0.00346
F15 -0.00077 0.00011 -0.00321
F16 0.00206 0.00084 0.00267
F17 -0.00086 -0.00015 -0.00063
F18 -0.00315 -0.00148 0.00026
F19 0.00263 -0.00142 -0.00129
F20 0.00044 0.01223 0.00127
F21 0.00038 -0.00079 -0.00030
F22 -0.00184 0.00024 -0.00033
F23 -0.00273 0.00200 0.00154
F24 -0.00253 -0.00014 0.00100
Cr1 0.00379 -0.00015 -0.00085
Cr2 -0.00199 -0.00081 -0.00041
Cr3 0.00310 -0.00001 0.00071
Cr4 -0.00048 0.01585 0.01218
Pt1 -0.06862 0.06676 -0.02310
Pt2 0.00313 -0.00177 -0.00204
Pt3 -0.00209 -0.00081 0.00172
Pt4 -0.00048 0.00010 -0.00004

F7 moved by 0.00000 -0.01500 0.00000
Be1 -0.00216 0.00026 -0.00109
Be2 -0.00290 0.00129 0.00144
F1 0.00279 -0.00052 -0.00065
F2 -0.00415 -0.00630 -0.00396
F3 0.00889 0.00721 0.00221
F4 -0.00010 0.00206 -0.00124
F5 -0.00158 -0.00118 0.00161
F6 0.00020 0.00025 -0.00044
F7 -0.07632 0.08598 -0.01785
F8 0.00000 0.00053 0.00042
F9 0.00274 0.00140 0.00090
F10 0.00076 -0.00074 -0.00130
F11 0.00035 0.00386 0.00400
F12 0.00062 -0.00056 0.00132
F13 0.00112 0.00132 0.00168
F14 -0.00329 0.00186 0.00104
F15 -0.00203 0.00067 -0.00350
F16 0.00073 -0.00009 0.00406
F17 0.00005 -0.00015 -0.00033
F18 -0.00040 -0.00085 0.00205
F19 0.00128 -0.00099 -0.00154
F20 0.00009 -0.01261 -0.00085
F21 0.00281 -0.00136 0.00047
F22 0.00059 0.00059 -0.00179
F23 -0.00058 -0.00414 -0.00167
F24 0.00389 0.00093 0.00112
Cr1 -0.00298 -0.00006 -0.00010
Cr2 0.00121 0.00060 0.00131
Cr3 -0.00251 -0.00014 -0.00151
Cr4 0.00032 -0.01553 -0.01047
Pt1 0.07121 -0.06635 0.02441
Pt2 -0.00326 0.00268 0.00195
Pt3 0.00271 0.00051 -0.00055
Pt4 -0.00010 -0.00043 -0.00116

F7 moved by -0.00098 0.00000 0.01497
Be1 -0.00778 0.00425 -0.00631
Be2 -0.00140 0.00392 0.00733
F1 0.00522 -0.00131 -0.00310
F2 -0.00057 0.00452 0.00911
F3 0.01052 -0.00770 -0.01640
F4 0.00099 0.00467 -0.00217
F5 -0.00100 -0.00109 0.00178
F6 0.00101 0.00023 -0.00065
F7 -0.08126 0.00941 -0.18450
F8 -0.00282 0.00033 0.00666
F9 0.00468 0.00168 0.00311
F10 0.00368 -0.00132 -0.00192
F11 0.01270 -0.00356 0.01671
F12 -0.00175 -0.00190 0.00537
F13 0.00109 0.00145 0.00199
F14 -0.01301 -0.00066 0.01532
F15 -0.00261 0.00097 -0.00370
F16 -0.00018 -0.00117 0.00550
F17 0.00029 -0.00016 0.00000
F18 0.00128 -0.00037 0.00325
F19 0.00176 -0.00114 0.00176
F20 0.00367 -0.00009 0.00569
F21 0.00349 -0.00162 -0.00028
F22 0.00039 0.00052 -0.00234
F23 -0.00603 -0.00184 -0.00210
F24 0.00931 -0.00180 -0.00699
Cr1 -0.00791 0.00000 0.00153
Cr2 0.00941 0.00040 -0.01092
Cr3 -0.00393 -0.00023 -0.00414
Cr4 0.04182 0.00369 0.11209
Pt1 0.01637 -0.01511 0.04889
Pt2 -0.00418 0.00211 0.00496
Pt3 0.00704 0.00371 -0.00401
Pt4 -0.00027 -0.00080 -0.00155

F7 moved by 0.00098 0.00000 -0.01497
Be1 0.00793 -0.00552 0.00640
Be2 0.00139 -0.00274 -0.00742
F1 -0.00329 0.00186 0.00466
F2 -0.00105 -0.00379 -0.01054
F3 -0.01265 0.00806 0.01081
F4 0.00122 -0.00421 0.00758
F5 -0.00293 -0.00133 0.00106
F6 -0.00181 0.00029 -0.00013
F7 0.08998 -0.01172 0.19147
F8 0.00352 0.00020 -0.00570
F9 -0.00143 0.00072 -0.00312
F10 -0.00497 0.00028 0.00007
F11 -0.01640 0.00607 -0.01720
F12 0.00298 0.00088 -0.00357
F13 -0.00003 0.00103 0.00051
F14 0.01231 0.00320 -0.01844
F15 -0.00016 -0.00020 -0.00300
F16 0.00301 0.00197 0.00118
F17 -0.00112 -0.00015 -0.00097
F18 -0.00490 -0.00198 -0.00100
F19 0.00217 -0.00128 -0.00463
F20 -0.00289 -0.00020 -0.00470
F21 -0.00034 -0.00052 0.00046
F22 -0.00166 0.00030 0.00024
F23 0.00288 -0.00031 0.00190
F24 -0.00809 0.00267 0.00936
Cr1 0.00891 -0.00021 -0.00253
Cr2 -0.01038 -0.00060 0.01205
Cr3 0.00464 0.00008 0.00345
Cr4 -0.04798 -0.00372 -0.12050
Pt1 -0.01621 0.01572 -0.04828
Pt2 0.00427 -0.00125 -0.00509
Pt3 -0.00660 -0.00411 0.00526
Pt4 -0.00032 0.00048 0.00036

F7 moved by 0.01482 -0.00229 0.00003
Be1 -0.00789 0.00267 -0.00451
Be2 -0.00989 0.00351 0.00578
F1 0.00755 -0.00190 -0.00427
F2 -0.01648 -0.00076 0.00590
F3 0.01186 -0.01032 0.00378
F4 0.00458 0.00159 0.00063
F5 0.00001 -0.00092 0.00253
F6 0.00184 0.00023 -0.00042
F7 -0.22348 0.09151 -0.10380
F8 -0.00109 0.00024 -0.00150
F9 0.00532 0.00188 0.00308
F10 0.00434 -0.00133 -0.00194
F11 0.00472 -0.00092 0.01570
F12 -0.00060 -0.00131 0.00337
F13 0.00274 0.00135 0.00180
F14 -0.01104 0.00036 -0.00282
F15 -0.00285 0.00100 -0.00399
F16 0.00028 -0.00063 0.00547
F17 0.00118 -0.00017 -0.00004
F18 0.00332 0.00024 0.00468
F19 -0.00096 -0.00063 -0.00180
F20 -0.00068 -0.00197 0.00638
F21 0.00633 -0.00231 0.00151
F22 0.00408 0.00130 -0.00405
F23 0.00137 -0.00284 -0.00664
F24 0.01827 -0.00210 0.00478
Cr1 -0.01239 0.00012 0.00004
Cr2 0.01237 0.00007 0.00305
Cr3 -0.00960 -0.00032 -0.00380
Cr4 0.04635 -0.00560 0.02796
Pt1 0.16529 -0.07543 0.04162
Pt2 -0.01006 0.00333 0.00530
Pt3 0.00657 0.00098 -0.00181
Pt4 -0.00132 -0.00092 -0.00196

F7 moved by -0.01482 0.00229 -0.00003
Be1 0.00783 -0.00384 0.00451
Be2 0.00983 -0.00231 -0.00584
F1 -0.00549 0.00241 0.00574
F2 0.01424 0.00130 -0.00753
F3 -0.01345 0.01023 -0.00879
F4 -0.00232 -0.00115 0.00471
F5 -0.00393 -0.00149 0.00031
F6 -0.00262 0.00030 -0.00037
F7 0.21636 -0.08660 0.09857
F8 0.00191 0.00028 0.00227
F9 -0.00198 0.00053 -0.00301
F10 -0.00551 0.00026 0.00004
F11 -0.00800 0.00333 -0.01588
F12 0.00181 0.00028 -0.00150
F13 -0.00166 0.00114 0.00073
F14 0.00998 0.00210 0.00036
F15 0.00003 -0.00021 -0.00272
F16 0.00247 0.00137 0.00126
F17 -0.00199 -0.00014 -0.00092
F18 -0.00686 -0.00258 -0.00236
F19 0.00487 -0.00178 -0.00105
F20 0.00164 0.00176 -0.00533
F21 -0.00314 0.00017 -0.00133
F22 -0.00531 -0.00047 0.00193
F23 -0.00460 0.00079 0.00654
F24 -0.01766 0.00296 -0.00299
Cr1 0.01320 -0.00033 -0.00096
Cr2 -0.01332 -0.00030 -0.00202
Cr3 0.01016 0.00017 0.00299
Cr4 -0.04785 0.00543 -0.02925
Pt1 -0.15346 0.06945 -0.03661
Pt2 0.00991 -0.00235 -0.00527
Pt3 -0.00590 -0.00128 0.00299
Pt4 0.00078 0.00058 0.00074

F9 moved by 0.00000 0.01500 0.00000
Be1 0.04703 0.05099 0.02683
Be2 0.00187 0.00154 -0.00172
F1 -0.00004 0.00031 0.00153
F2 0.00046 0.00049 -0.00169
F3 -0.00051 0.00001 -0.00259
F4 0.00194 0.00074 0.00261
F5 -0.00358 0.00167 0.00157
F6 -0.00087 0.00006 -0.00064
F7 0.00243 -0.00136 -0.00062
F8 0.00064 0.00031 0.00006
F9 -0.06654 -0.11172 -0.03149
F10 0.00052 0.01703 0.01579
F11 -0.00115 -0.00153 0.00050
F12 0.02026 0.02022 -0.00633
F13 0.00380 0.00013 0.00036
F14 0.00014 0.00141 -0.00153
F15 -0.00056 -0.00014 -0.00358
F16 0.00199 0.00064 0.00327
F17 -0.00181 0.01098 -0.00290
F18 0.00081 -0.00383 0.00618
F19 0.00317 -0.00149 -0.00078
F20 0.00078 -0.00017 0.00077
F21 0.00116 -0.00125 0.00109
F22 -0.00349 -0.00117 0.00112
F23 -0.00241 -0.00136 -0.00069
F24 0.00021 0.00056 0.00190
Cr1 0.00610 -0.00100 -0.00289
Cr2 -0.00434 0.00064 0.00378
Cr3 -0.00032 0.01682 -0.00917
Cr4 -0.00198 -0.00012 -0.00138
Pt1 -0.00138 0.00032 0.00040
Pt2 -0.00151 -0.00067 -0.00088
Pt3 -0.00137 -0.00002 0.00057
Pt4 -0.00143 0.00096 0.00054

F9 moved by 0.00000 -0.01500 0.00000
Be1 -0.04371 -0.05087 -0.02473
Be2 -0.00186 -0.00029 0.00169
F1 0.00203 0.00023 0.00001
F2 -0.00242 0.00007 0.00014
F3 -0.00176 0.00045 -0.00277
F4 0.00035 -0.00028 0.00275
F5 -0.00045 -0.00409 0.00133
F6 0.00009 0.00046 -0.00015
F7 0.00113 -0.00097 -0.00167
F8 0.00015 0.00021 0.00072
F9 0.06551 0.11298 0.02844
F10 -0.00156 -0.01801 -0.01701
F11 -0.00230 0.00391 -0.00065
F12 -0.01823 -0.02117 0.00797
F13 -0.00265 0.00236 0.00215
F14 -0.00121 0.00108 -0.00099
F15 -0.00223 0.00091 -0.00313
F16 0.00081 0.00013 0.00344
F17 0.00073 -0.01127 0.00146
F18 -0.00430 0.00154 -0.00381
F19 0.00075 -0.00092 -0.00205
F20 0.00003 -0.00014 0.00020
F21 0.00202 -0.00090 -0.00089
F22 0.00219 0.00199 -0.00316
F23 -0.00078 -0.00079 0.00049
F24 0.00105 0.00028 0.00024
Cr1 -0.00516 0.00080 0.00187
Cr2 0.00344 -0.00085 -0.00276
Cr3 0.00136 -0.01732 0.00934
Cr4 0.00138 -0.00002 0.00215
Pt1 0.00144 0.00054 -0.00026
Pt2 0.00140 0.00152 0.00075
Pt3 0.00195 -0.00030 0.00062
Pt4 0.00084 -0.00126 -0.00171

F9 moved by -0.00098 0.00000 0.01497
Be1 0.01303 0.01278 0.03879
Be2 0.00509 0.00389 -0.01020
F1 -0.00423 0.00095 0.00494
F2 0.00018 0.00074 -0.00168
F3 0.00039 -0.00041 -0.00262
F4 0.00400 0.00184 0.00257
F5 -0.00866 -0.00097 -0.00042
F6 -0.00475 0.00010 0.00606
F7 0.00447 -0.00196 0.00193
F8 0.00020 0.00024 -0.00045
F9 -0.08609 -0.02488 -0.19187
F10 0.00092 0.01685 0.02499
F11 0.01816 0.00069 0.01042
F12 -0.00407 -0.00351 -0.00756
F13 0.00967 -0.00045 -0.00616
F14 0.00206 0.00164 -0.00202
F15 -0.00008 -0.00063 -0.00381
F16 0.00157 0.00059 0.00263
F17 0.00346 -0.00123 0.00379
F18 0.01293 0.00264 0.01792
F19 0.00302 -0.00141 -0.00189
F20 0.00181 -0.00013 0.00179
F21 0.00204 -0.00206 0.00619
F22 -0.00898 -0.00259 0.01382
F23 -0.00343 -0.00160 0.00037
F24 -0.00085 0.00116 0.00551
Cr1 0.01840 -0.00094 -0.01717
Cr2 -0.00068 -0.00030 0.00425
Cr3 0.03995 -0.00131 0.10665
Cr4 -0.00795 0.00042 -0.00995
Pt1 -0.00358 0.00081 0.00043
Pt2 -0.00593 -0.00399 -0.00257
Pt3 -0.00262 -0.00044 0.00102
Pt4 0.00055 0.00347 0.00430

F9 moved by 0.00098 0.00000 -0.01497
Be1 -0.01158 -0.01291 -0.03814
Be2 -0.00522 -0.00272 0.01023
F1 0.00625 -0.00041 -0.00344
F2 -0.00225 -0.00021 0.00021
F3 -0.00270 0.00089 -0.00274
F4 -0.00179 -0.00142 0.00280
F5 0.00476 -0.00143 0.00322
F6 0.00391 0.00041 -0.00671
F7 -0.00094 -0.00037 -0.00425
F8 0.00055 0.00028 0.00126
F9 0.09362 0.02627 0.20014
F10 -0.00185 -0.01747 -0.02660
F11 -0.02141 0.00176 -0.01064
F12 0.00486 0.00228 0.00966
F13 -0.00865 0.00297 0.00888
F14 -0.00315 0.00084 -0.00050
F15 -0.00275 0.00143 -0.00289
F16 0.00121 0.00017 0.00409
F17 -0.00429 0.00092 -0.00470
F18 -0.01687 -0.00505 -0.01603
F19 0.00083 -0.00099 -0.00099
F20 -0.00100 -0.00018 -0.00083
F21 0.00115 -0.00008 -0.00603
F22 0.00796 0.00347 -0.01638
F23 0.00030 -0.00053 -0.00050
F24 0.00215 -0.00033 -0.00342
Cr1 -0.01758 0.00073 0.01635
Cr2 0.00008 0.00008 -0.00346
Cr3 -0.04488 0.00087 -0.11619
Cr4 0.00739 -0.00056 0.01081
Pt1 0.00374 0.00007 -0.00033
Pt2 0.00601 0.00494 0.00246
Pt3 0.00327 0.00010 0.00019
Pt4 -0.00114 -0.00383 -0.00554

F9 moved by 0.01482 -0.00229 0.00003
Be1 0.06841 0.03303 0.02472
Be2 0.00605 0.00124 -0.00207
F1 -0.00057 0.00021 0.00179
F2 0.00347 0.00127 -0.00346
F3 0.00151 -0.00099 -0.00258
F4 0.00431 0.00194 0.00224
F5 0.00114 -0.00266 -0.00314
F6 -0.00223 0.00035 -0.00153
F7 0.00517 -0.00221 0.00205
F8 0.00226 0.00030 -0.00100
F9 -0.15408 -0.04878 -0.09580
F10 -0.01094 0.00322 0.00837
F11 0.02089 0.00109 0.02122
F12 0.02411 0.01443 -0.00959
F13 0.01294 0.00050 0.00294
F14 0.00306 0.00204 -0.00264
F15 0.00210 -0.00158 -0.00405
F16 0.00434 0.00187 0.00300
F17 -0.00128 -0.00256 0.00492
F18 0.00390 0.00121 0.01515
F19 0.00636 -0.00220 0.00067
F20 0.00137 -0.00008 0.00173
F21 -0.00127 -0.00061 0.00018
F22 -0.01037 -0.00061 -0.00236
F23 -0.00364 -0.00183 -0.00200
F24 -0.00155 0.00098 0.00338
Cr1 0.01361 -0.00024 -0.00031
Cr2 -0.01339 -0.00002 0.00881
Cr3 0.04988 -0.00069 0.03720
Cr4 -0.00739 0.00063 -0.01119
Pt1 -0.00597 0.00043 0.00109
Pt2 -0.00629 -0.00172 -0.00117
Pt3 -0.00708 0.00006 0.00095
Pt4 -0.00880 0.00195 0.00244

F9 moved by -0.01482 0.00229 -0.00003
Be1 -0.06496 -0.03054 -0.02188
Be2 -0.00601 -0.00001 0.00206
F1 0.00261 0.00032 -0.00028
F2 -0.00546 -0.00072 0.00193
F3 -0.00378 0.00145 -0.00279
F4 -0.00202 -0.00148 0.00312
F5 -0.00512 0.00034 0.00609
F6 0.00148 0.00017 0.00074
F7 -0.00160 -0.00013 -0.00432
F8 -0.00147 0.00022 0.00178
F9 0.15448 0.04754 0.09524
F10 0.00961 -0.00444 -0.01051
F11 -0.02368 0.00140 -0.02077
F12 -0.02272 -0.01524 0.01136
F13 -0.01223 0.00194 -0.00065
F14 -0.00412 0.00045 0.00011
F15 -0.00490 0.00236 -0.00265
F16 -0.00154 -0.00110 0.00371
F17 0.00056 0.00231 -0.00589
F18 -0.00743 -0.00354 -0.01299
F19 -0.00245 -0.00022 -0.00351
F20 -0.00056 -0.00023 -0.00076
F21 0.00445 -0.00153 -0.00001
F22 0.00915 0.00143 0.00028
F23 0.00044 -0.00032 0.00181
F24 0.00277 -0.00014 -0.00125
Cr1 -0.01289 0.00004 -0.00058
Cr2 0.01256 -0.00020 -0.00782
Cr3 -0.05006 0.00029 -0.04012
Cr4 0.00681 -0.00075 0.01185
Pt1 0.00604 0.00045 -0.00095
Pt2 0.00620 0.00260 0.00106
Pt3 0.00766 -0.00039 0.00025
Pt4 0.00824 -0.00231 -0.00367

F10 moved by 0.00000 0.01500 0.00000
Be1 -0.02360 0.04994 0.04406
Be2 -0.00202 0.00203 -0.00155
F1 -0.00400 -0.00274 0.00294
F2 -0.00169 0.00011 -0.00033
F3 -0.00176 0.00067 -0.00250
F4 0.00071 0.00000 0.00277
F5 -0.00427 -0.00284 -0.00126
F6 0.00128 0.01152 -0.00147
F7 0.00102 -0.00096 -0.00199
F8 0.00010 0.00025 0.00075
F9 0.00811 0.01869 0.01729
F10 0.02946 -0.11110 -0.06289
F11 -0.01949 0.02185 0.00158
F12 0.00007 -0.00325 0.00173
F13 0.00146 0.00118 0.00083
F14 -0.00140 0.00105 -0.00110
F15 -0.00198 0.00062 -0.00348
F16 0.00062 -0.00002 0.00338
F17 0.00002 -0.00013 -0.00004
F18 -0.00100 -0.00113 0.00258
F19 0.00108 -0.00098 -0.00160
F20 0.00101 -0.00047 0.00023
F21 0.00283 -0.00263 0.00313
F22 -0.00060 0.00008 0.00009
F23 -0.00100 -0.00093 0.00069
F24 0.00098 0.00237 -0.00083
Cr1 0.01001 0.01728 -0.00174
Cr2 0.00128 -0.00017 -0.00129
Cr3 -0.00353 0.00052 -0.00506
Cr4 0.00124 -0.00116 0.00533
Pt1 0.00119 0.00042 -0.00009
Pt2 0.00105 -0.00052 -0.00095
Pt3 0.00190 -0.00018 0.00049
Pt4 0.00093 0.00062 0.00024

F10 moved by 0.00000 -0.01500 0.00000
Be1 0.02561 -0.05247 -0.04749
Be2 0.00205 -0.00084 0.00155
F1 0.00608 0.00322 -0.00149
F2 -0.00030 0.00044 -0.00121
F3 -0.00050 -0.00021 -0.00287
F4 0.00158 0.00045 0.00259
F5 0.00045 0.00043 0.00415
F6 -0.00255 -0.01101 0.00096
F7 0.00256 -0.00138 -0.00028
F8 0.00068 0.00027 0.00003
F9 -0.00499 -0.01634 -0.01796
F10 -0.03388 0.11124 0.06544
F11 0.01694 -0.01954 -0.00184
F12 0.00103 0.00225 0.00025
F13 -0.00040 0.00131 0.00169
F14 0.00036 0.00144 -0.00143
F15 -0.00080 0.00016 -0.00323
F16 0.00219 0.00080 0.00333
F17 -0.00084 -0.00018 -0.00093
F18 -0.00259 -0.00121 -0.00031
F19 0.00284 -0.00144 -0.00125
F20 -0.00021 0.00016 0.00074
F21 0.00034 0.00049 -0.00302
F22 -0.00065 0.00075 -0.00222
F23 -0.00218 -0.00121 -0.00087
F24 0.00031 -0.00151 0.00305
Cr1 -0.00818 -0.01713 0.00031
Cr2 -0.00211 -0.00005 0.00226
Cr3 0.00421 -0.00068 0.00436
Cr4 -0.00190 0.00101 -0.00466
Pt1 -0.00113 0.00046 0.00022
Pt2 -0.00113 0.00142 0.00084
Pt3 -0.00134 -0.00015 0.00071
Pt4 -0.00154 -0.00097 -0.00146

F10 moved by -0.00098 0.00000 0.01497
Be1 -0.02844 0.03806 0.07043
Be2 -0.00672 0.00380 -0.01049
F1 -0.01653 0.00291 0.00783
F2 -0.00504 -0.00065 0.00185
F3 -0.00325 0.00191 -0.00140
F4 -0.00049 -0.00065 0.00309
F5 0.00108 -0.00153 -0.00718
F6 -0.00571 -0.00007 -0.00087
F7 0.00052 -0.00072 -0.00252
F8 -0.00105 0.00029 0.00161
F9 0.01427 0.01731 0.02642
F10 0.11577 -0.06389 -0.17426
F11 -0.01520 0.00966 -0.00913
F12 -0.02071 -0.00131 0.02674
F13 0.00313 0.00100 0.00043
F14 -0.00133 0.00100 -0.00153
F15 -0.00287 0.00096 -0.00397
F16 0.00005 -0.00023 0.00367
F17 0.00138 -0.00013 0.00215
F18 0.00068 -0.00080 0.00593
F19 -0.00127 -0.00049 -0.00295
F20 0.00217 -0.00014 -0.00083
F21 0.00114 -0.00338 0.01590
F22 -0.00087 -0.00074 0.00401
F23 0.00103 -0.00022 0.00464
F24 0.00678 -0.00158 0.00344
Cr1 -0.05047 0.00186 0.05495
Cr2 0.01204 0.00051 -0.00833
Cr3 -0.01085 -0.00009 -0.01765
Cr4 -0.00167 -0.00027 0.01236
Pt1 0.00366 0.00109 -0.00122
Pt2 0.00337 -0.00339 -0.00482
Pt3 0.00445 -0.00097 0.00118
Pt4 0.00097 0.00089 0.00048

F10 moved by 0.00098 0.00000 -0.01497
Be1 0.03243 -0.04459 -0.07617
Be2 0.00665 -0.00254 0.01051
F1 0.01835 -0.00238 -0.00633
F2 0.00309 0.00121 -0.00340
F3 0.00097 -0.00144 -0.00396
F4 0.00276 0.00110 0.00227
F5 -0.00487 -0.00086 0.00999
F6 0.00497 0.00060 -0.00003
F7 0.00303 -0.00161 0.00020
F8 0.00184 0.00024 -0.00083
F9 -0.01109 -0.01528 -0.02665
F10 -0.11743 0.06839 0.17688
F11 0.01161 -0.00713 0.00926
F12 0.02247 0.00022 -0.02554
F13 -0.00208 0.00148 0.00210
F14 0.00024 0.00149 -0.00099
F15 0.00008 -0.00018 -0.00274
F16 0.00275 0.00100 0.00305
F17 -0.00220 -0.00018 -0.00311
F18 -0.00426 -0.00153 -0.00365
F19 0.00519 -0.00193 0.00014
F20 -0.00138 -0.00017 0.00177
F21 0.00182 0.00121 -0.01527
F22 -0.00039 0.00156 -0.00613
F23 -0.00420 -0.00193 -0.00484
F24 -0.00545 0.00235 -0.00128
Cr1 0.04782 -0.00189 -0.05433
Cr2 -0.01301 -0.00074 0.00930
Cr3 0.01153 -0.00007 0.01688
Cr4 0.00117 0.00012 -0.01147
Pt1 -0.00357 -0.00023 0.00137
Pt2 -0.00341 0.00426 0.00466
Pt3 -0.00386 0.00065 0.00001
Pt4 -0.00157 -0.00124 -0.00170

F10 moved by 0.01482 -0.00229 0.00003
Be1 0.04519 -0.02370 -0.02326
Be2 0.01101 -0.00294 0.00054
F1 0.02022 -0.00380 -0.01339
F2 0.00323 0.00137 -0.00320
F3 0.00293 -0.00263 -0.00396
F4 0.00427 0.00181 0.00212
F5 0.01602 0.00123 0.01149
F6 0.00315 -0.00060 -0.00408
F7 0.00659 -0.00253 0.00356
F8 0.00159 0.00026 -0.00082
F9 -0.00934 -0.00029 -0.00168
F10 -0.20801 0.04876 0.10883
F11 0.02770 -0.02134 -0.00315
F12 0.01029 0.00036 -0.01992
F13 -0.00097 0.00106 0.00207
F14 0.00484 0.00240 -0.00351
F15 0.00225 -0.00120 -0.00304
F16 0.00570 0.00279 0.00301
F17 -0.00207 -0.00014 -0.00112
F18 -0.00307 -0.00114 -0.00144
F19 0.00660 -0.00234 -0.00012
F20 0.00653 0.00002 0.00467
F21 -0.00864 0.00198 -0.00936
F22 -0.00404 0.00043 -0.00167
F23 -0.00390 -0.00150 -0.00183
F24 -0.00340 0.00044 0.00713
Cr1 0.11097 -0.00179 -0.04703
Cr2 -0.01044 -0.00055 0.00730
Cr3 0.00942 0.00030 0.00451
Cr4 -0.01392 0.00108 -0.01679
Pt1 -0.00769 0.00075 0.00057
Pt2 -0.00604 0.00523 0.00526
Pt3 -0.00893 -0.00017 0.00169
Pt4 -0.00803 -0.00361 -0.00341

F10 moved by -0.01482 0.00229 -0.00003
Be1 -0.04417 0.02063 0.02050
Be2 -0.01107 0.00421 -0.00053
F1 -0.01870 0.00439 0.01525
F2 -0.00526 -0.00083 0.00169
F3 -0.00526 0.00313 -0.00137
F4 -0.00201 -0.00137 0.00326
F5 -0.02052 -0.00368 -0.00893
F6 -0.00386 0.00123 0.00331
F7 -0.00306 0.00020 -0.00587
F8 -0.00083 0.00027 0.00160
F9 0.01285 0.00295 0.00220
F10 0.21496 -0.04755 -0.11402
F11 -0.03053 0.02300 0.00280
F12 -0.00926 -0.00142 0.02170
F13 0.00212 0.00141 0.00041
F14 -0.00593 0.00008 0.00100
F15 -0.00506 0.00198 -0.00368
F16 -0.00293 -0.00205 0.00371
F17 0.00129 -0.00017 0.00019
F18 -0.00042 -0.00118 0.00383
F19 -0.00273 -0.00007 -0.00274
F20 -0.00558 -0.00032 -0.00362
F21 0.01206 -0.00417 0.00956
F22 0.00279 0.00039 -0.00041
F23 0.00072 -0.00065 0.00165
F24 0.00462 0.00038 -0.00502
Cr1 -0.11926 0.00167 0.05212
Cr2 0.00973 0.00034 -0.00637
Cr3 -0.00904 -0.00045 -0.00556
Cr4 0.01347 -0.00121 0.01753
Pt1 0.00782 0.00012 -0.00045
Pt2 0.00602 -0.00446 -0.00551
Pt3 0.00957 -0.00016 -0.00050
Pt4 0.00746 0.00336 0.00227

F13 moved by 0.00000 0.01500 0.00000
Be1 0.00185 -0.00015 0.00087
Be2 0.00139 0.00113 -0.00139
F1 0.00129 0.00037 0.00141
F2 -0.00116 0.00036 -0.00108
F3 -0.00084 -0.00056 -0.00314
F4 0.00192 0.00054 0.00346
F5 -0.00197 0.00478 -0.00124
F6 -0.00013 0.00027 -0.00023
F7 0.00187 -0.00124 -0.00093
F8 -0.00005 0.00027 0.00015
F9 0.00073 0.00008 -0.00178
F10 -0.00078 -0.00060 -0.00120
F11 -0.00251 0.00138 -0.00049
F12 -0.00055 -0.00072 0.00111
F13 0.04543 -0.11184 -0.06941
F14 -0.00202 0.00100 -0.00026
F15 -0.01120 -0.00442 0.00481
F16 0.00101 -0.00175 -0.00049
F17 -0.00297 0.01206 0.00096
F18 -0.00080 -0.00177 0.00321
F19 0.00004 -0.00055 -0.00303
F20 0.00006 -0.00017 0.00063
F21 0.00146 -0.00119 0.00061
F22 -0.00353 -0.00399 0.00071
F23 -0.00259 -0.00146 -0.00055
F24 -0.00027 0.00060 0.00171
Cr1 -0.00041 0.00029 -0.00096
Cr2 0.00201 0.00002 0.00209
Cr3 0.01867 0.01963 -0.00450
Cr4 0.00199 -0.00015 -0.00047
Pt1 -0.00073 0.00057 0.00013
Pt2 -0.00209 -0.00034 -0.00143
Pt3 0.00419 -0.00211 0.00190
Pt4 -0.04928 0.08966 0.06880

F13 moved by 0.00000 -0.01500 0.00000
Be1 -0.00182 -0.00099 -0.00084
Be2 -0.00136 0.00015 0.00131
F1 0.00073 0.00017 0.00012
F2 -0.00084 0.00019 -0.00045
F3 -0.00141 0.00102 -0.00219
F4 0.00037 -0.00009 0.00192
F5 -0.00186 -0.00728 0.00440
F6 -0.00063 0.00025 -0.00055
F7 0.00169 -0.00109 -0.00136
F8 0.00082 0.00025 0.00063
F9 0.00252 0.00230 0.00176
F10 -0.00041 -0.00047 -0.00070
F11 -0.00085 0.00105 0.00042
F12 0.00173 -0.00033 0.00076
F13 -0.04083 0.11327 0.06743
F14 0.00092 0.00149 -0.00225
F15 0.00802 0.00528 -0.01115
F16 0.00180 0.00249 0.00714
F17 0.00275 -0.01240 -0.00222
F18 -0.00274 -0.00053 -0.00078
F19 0.00383 -0.00185 0.00015
F20 0.00075 -0.00014 0.00034
F21 0.00173 -0.00097 -0.00039
F22 0.00211 0.00481 -0.00272
F23 -0.00062 -0.00070 0.00036
F24 0.00151 0.00025 0.00044
Cr1 0.00119 -0.00050 -0.00006
Cr2 -0.00278 -0.00024 -0.00109
Cr3 -0.01884 -0.02042 0.00414
Cr4 -0.00253 0.00002 0.00121
Pt1 0.00081 0.00031 0.00001
Pt2 0.00197 0.00118 0.00127
Pt3 -0.00349 0.00174 -0.00067
Pt4 0.04579 -0.08821 -0.06640

F13 moved by -0.00098 0.00000 0.01497
Be1 0.00335 0.00070 0.00330
Be2 0.00452 0.00416 -0.00694
F1 0.00029 0.00089 0.00394
F2 -0.00145 0.00056 -0.00168
F3 0.00508 -0.00117 0.00045
F4 0.00360 0.00134 0.00418
F5 0.00585 -0.00342 0.01095
F6 0.00057 0.00024 0.00125
F7 0.00211 -0.00155 -0.00043
F8 -0.00098 0.00027 -0.00043
F9 0.00246 0.00009 -0.00801
F10 0.00027 -0.00102 -0.00190
F11 -0.00335 0.00152 -0.00107
F12 -0.00200 -0.00075 0.00055
F13 0.13394 -0.07226 -0.15641
F14 -0.00465 0.00016 0.00197
F15 -0.01601 0.01220 -0.00614
F16 -0.00168 -0.00335 0.00058
F17 -0.00653 0.00174 -0.00033
F18 -0.00294 0.00125 0.01847
F19 -0.00335 0.00005 -0.00594
F20 -0.00044 -0.00020 0.00100
F21 0.00283 -0.00184 0.00465
F22 -0.01578 -0.00297 0.00607
F23 -0.00476 -0.00213 -0.00132
F24 -0.00206 0.00094 0.00376
Cr1 -0.00534 0.00007 -0.01102
Cr2 0.00662 0.00024 0.00569
Cr3 -0.04477 0.00094 0.04156
Cr4 0.00555 -0.00031 -0.00263
Pt1 -0.00214 0.00130 0.00054
Pt2 -0.00708 -0.00400 -0.00559
Pt3 0.00926 -0.00082 0.00270
Pt4 -0.06099 0.06712 0.09823

F13 moved by 0.00098 0.00000 -0.01497
Be1 -0.00332 -0.00187 -0.00330
Be2 -0.00453 -0.00294 0.00695
F1 0.00173 -0.00036 -0.00245
F2 -0.00054 -0.00001 0.00015
F3 -0.00752 0.00166 -0.00589
F4 -0.00133 -0.00089 0.00119
F5 -0.00971 0.00087 -0.00801
F6 -0.00135 0.00028 -0.00205
F7 0.00145 -0.00078 -0.00187
F8 0.00176 0.00025 0.00122
F9 0.00081 0.00230 0.00812
F10 -0.00147 -0.00004 0.00001
F11 0.00000 0.00090 0.00101
F12 0.00318 -0.00030 0.00133
F13 -0.13102 0.06996 0.15617
F14 0.00357 0.00234 -0.00449
F15 0.01273 -0.01092 -0.00056
F16 0.00456 0.00406 0.00607
F17 0.00570 -0.00208 -0.00051
F18 -0.00029 -0.00359 -0.01678
F19 0.00723 -0.00245 0.00307
F20 0.00125 -0.00011 -0.00003
F21 0.00034 -0.00030 -0.00449
F22 0.01469 0.00382 -0.00818
F23 0.00158 -0.00002 0.00113
F24 0.00331 -0.00010 -0.00164
Cr1 0.00621 -0.00029 0.01016
Cr2 -0.00745 -0.00045 -0.00473
Cr3 0.04792 -0.00107 -0.04323
Cr4 -0.00613 0.00018 0.00339
Pt1 0.00222 -0.00043 -0.00041
Pt2 0.00705 0.00489 0.00545
Pt3 -0.00864 0.00046 -0.00140
Pt4 0.05602 -0.06298 -0.09541

F13 moved by 0.01482 -0.00229 0.00003
Be1 -0.00809 -0.00423 -0.00673
Be2 -0.00666 -0.00489 0.01018
F1 -0.00132 0.00060 -0.00024
F2 0.00165 0.00051 -0.00101
F3 0.00283 0.00005 0.00364
F4 -0.00129 -0.00089 0.00124
F5 -0.01675 -0.00431 0.00110
F6 -0.00210 0.00029 -0.00134
F7 0.00390 -0.00173 -0.00047
F8 0.00275 0.00026 0.00120
F9 0.01502 0.00460 0.01035
F10 -0.00200 0.00041 0.00161
F11 0.00217 0.00052 0.00288
F12 0.00605 0.00038 0.00048
F13 -0.23489 0.05867 0.12848
F14 0.00491 0.00274 -0.00516
F15 0.00414 -0.01213 -0.01770
F16 0.00615 0.00068 0.00124
F17 0.00622 -0.00502 -0.00532
F18 -0.01217 -0.00377 -0.01236
F19 0.00855 -0.00277 0.00346
F20 0.00193 -0.00009 0.00016
F21 -0.00016 -0.00003 -0.00533
F22 0.01885 0.00575 -0.01752
F23 0.00325 0.00042 0.00149
F24 0.00495 -0.00033 -0.00283
Cr1 0.00986 -0.00047 0.00683
Cr2 -0.01330 -0.00056 -0.00451
Cr3 0.12110 0.00578 -0.04531
Cr4 -0.01041 0.00033 0.00176
Pt1 -0.00265 0.00133 -0.00060
Pt2 0.01046 0.00303 0.00180
Pt3 -0.01228 0.00080 0.00128
Pt4 0.08930 -0.04591 -0.05275

F13 moved by -0.01482 0.00229 -0.00003
Be1 0.00801 0.00299 0.00660
Be2 0.00657 0.00600 -0.00998
F1 0.00331 -0.00006 0.00175
F2 -0.00359 0.00005 -0.00054
F3 -0.00522 0.00044 -0.00916
F4 0.00355 0.00133 0.00412
F5 0.01285 0.00187 0.00154
F6 0.00129 0.00023 0.00053
F7 -0.00030 -0.00061 -0.00180
F8 -0.00194 0.00026 -0.00040
F9 -0.01137 -0.00211 -0.01002
F10 0.00076 -0.00145 -0.00344
F11 -0.00546 0.00189 -0.00290
F12 -0.00479 -0.00141 0.00140
F13 0.22913 -0.06069 -0.12482
F14 -0.00592 -0.00024 0.00260
F15 -0.00692 0.01327 0.01152
F16 -0.00345 0.00020 0.00560
F17 -0.00702 0.00444 0.00427
F18 0.00828 0.00141 0.01457
F19 -0.00458 0.00034 -0.00625
F20 -0.00110 -0.00021 0.00081
F21 0.00327 -0.00209 0.00539
F22 -0.01957 -0.00478 0.01495
F23 -0.00635 -0.00254 -0.00166
F24 -0.00364 0.00116 0.00489
Cr1 -0.00880 0.00025 -0.00760
Cr2 0.01228 0.00034 0.00541
Cr3 -0.11041 -0.00522 0.03909
Cr4 0.00970 -0.00046 -0.00100
Pt1 0.00266 -0.00045 0.00071
Pt2 -0.01046 -0.00214 -0.00197
Pt3 0.01281 -0.00115 -0.00007
Pt4 -0.09353 0.04911 0.05584

F15 moved by 0.00000 0.01500 0.00000
Be1 0.00378 -0.00018 -0.00002
Be2 0.00292 0.00107 -0.00053
F1 0.00052 -0.00048 -0.00087
F2 0.00010 0.00064 -0.00183
F3 0.00017 -0.00031 -0.00243
F4 0.00223 -0.00041 0.00282
F5 -0.00317 -0.00287 -0.00303
F6 -0.00090 0.00026 -0.00082
F7 0.00235 -0.00145 -0.00052
F8 -0.00014 0.00028 -0.00016
F9 -0.00041 0.00068 -0.00113
F10 -0.00218 -0.00030 -0.00047
F11 -0.00321 0.00146 -0.00033
F12 -0.00179 -0.00093 0.00140
F13 -0.01289 -0.00359 0.01171
F14 -0.00045 -0.00088 0.00248
F15 0.11484 -0.11777 -0.03969
F16 0.00430 0.00416 0.00250
F17 -0.00126 -0.00007 -0.00012
F18 -0.00085 -0.00070 0.00277
F19 -0.00918 -0.00907 -0.01000
F20 -0.00024 -0.00018 0.00091
F21 0.00032 -0.00078 -0.00064
F22 -0.00345 -0.00017 0.00043
F23 -0.00340 -0.00159 -0.00186
F24 -0.00095 0.00063 0.00183
Cr1 0.00299 -0.00049 0.00184
Cr2 0.00267 0.00012 0.00661
Cr3 0.00818 0.00077 -0.00328
Cr4 0.00319 -0.00005 -0.00165
Pt1 -0.00216 0.00064 0.00031
Pt2 -0.00259 0.00021 -0.00014
Pt3 -0.05547 0.05681 -0.02410
Pt4 -0.04385 0.07455 0.05798

F15 moved by 0.00000 -0.01500 0.00000
Be1 -0.00380 -0.00100 0.00000
Be2 -0.00292 0.00016 0.00054
F1 0.00146 0.00103 0.00236
F2 -0.00207 -0.00008 0.00028
F3 -0.00244 0.00078 -0.00294
F4 0.00007 0.00086 0.00244
F5 -0.00074 0.00049 0.00595
F6 0.00011 0.00026 0.00004
F7 0.00122 -0.00089 -0.00177
F8 0.00093 0.00024 0.00095
F9 0.00373 0.00173 0.00120
F10 0.00097 -0.00076 -0.00140
F11 -0.00012 0.00095 0.00028
F12 0.00298 -0.00011 0.00048
F13 0.01435 0.00611 -0.00967
F14 -0.00060 0.00336 -0.00495
F15 -0.11837 0.11973 0.03740
F16 -0.00159 -0.00341 0.00409
F17 0.00044 -0.00024 -0.00085
F18 -0.00273 -0.00164 -0.00050
F19 0.01271 0.00651 0.00688
F20 0.00105 -0.00013 0.00006
F21 0.00285 -0.00136 0.00081
F22 0.00223 0.00100 -0.00257
F23 0.00022 -0.00056 0.00165
F24 0.00222 0.00021 0.00028
Cr1 -0.00208 0.00028 -0.00280
Cr2 -0.00354 -0.00033 -0.00561
Cr3 -0.00763 -0.00094 0.00253
Cr4 -0.00381 -0.00008 0.00240
Pt1 0.00222 0.00021 -0.00015
Pt2 0.00253 0.00069 0.00005
Pt3 0.05411 -0.05638 0.02462
Pt4 0.04607 -0.07673 -0.06213

F15 moved by -0.00098 0.00000 0.01497
Be1 0.00108 -0.00034 0.00073
Be2 0.00091 0.00095 -0.00095
F1 0.00722 -0.00051 0.00390
F2 -0.00224 -0.00049 0.00054
F3 -0.00097 0.00041 -0.00184
F4 -0.00333 -0.00031 0.01585
F5 -0.00394 -0.00491 -0.00356
F6 -0.00024 0.00026 -0.00087
F7 0.00124 -0.00106 -0.00146
F8 0.00025 0.00025 0.00069
F9 0.00069 0.00093 -0.00057
F10 -0.00052 -0.00061 -0.00146
F11 -0.00223 0.00134 -0.00081
F12 -0.00002 -0.00060 0.00130
F13 -0.01300 0.00963 -0.00152
F14 -0.00360 0.00502 -0.00406
F15 0.01424 -0.04334 -0.18322
F16 0.00746 0.00138 0.00549
F17 -0.00122 0.00006 0.00025
F18 0.00030 -0.00043 0.00356
F19 0.00697 -0.00559 -0.01551
F20 0.00005 -0.00012 0.00037
F21 0.00155 -0.00104 0.00006
F22 -0.00211 -0.00005 0.00024
F23 -0.00223 -0.00129 -0.00041
F24 -0.00011 0.00054 0.00151
Cr1 -0.00159 -0.00024 0.00301
Cr2 0.00039 0.00042 -0.00080
Cr3 0.00552 0.00108 -0.00550
Cr4 0.00193 -0.00013 0.00095
Pt1 0.00206 0.00261 -0.00178
Pt2 -0.00265 -0.00175 -0.00304
Pt3 0.04802 -0.02865 0.07076
Pt4 -0.05986 0.06656 0.11814

F15 moved by 0.00098 0.00000 -0.01497
Be1 -0.00113 -0.00084 -0.00074
Be2 -0.00095 0.00027 0.00096
F1 -0.00501 0.00103 -0.00227
F2 0.00021 0.00101 -0.00203
F3 -0.00133 0.00007 -0.00351
F4 0.00531 0.00071 -0.00978
F5 -0.00009 0.00258 0.00642
F6 -0.00053 0.00026 0.00008
F7 0.00229 -0.00127 -0.00086
F8 0.00054 0.00028 0.00011
F9 0.00265 0.00149 0.00065
F10 -0.00066 -0.00045 -0.00043
F11 -0.00109 0.00108 0.00075
F12 0.00124 -0.00044 0.00057
F13 0.01458 -0.00756 0.00398
F14 0.00259 -0.00254 0.00143
F15 -0.02037 0.04891 0.18015
F16 -0.00474 -0.00059 0.00118
F17 0.00042 -0.00038 -0.00121
F18 -0.00385 -0.00190 -0.00125
F19 -0.00326 0.00334 0.01282
F20 0.00077 -0.00019 0.00059
F21 0.00164 -0.00111 0.00012
F22 0.00089 0.00088 -0.00238
F23 -0.00092 -0.00085 0.00024
F24 0.00140 0.00029 0.00060
Cr1 0.00239 0.00004 -0.00388
Cr2 -0.00126 -0.00064 0.00169
Cr3 -0.00500 -0.00127 0.00473
Cr4 -0.00258 0.00000 -0.00014
Pt1 -0.00188 -0.00168 0.00187
Pt2 0.00257 0.00261 0.00290
Pt3 -0.04827 0.02860 -0.06952
Pt4 0.06345 -0.07176 -0.12386

F15 moved by 0.01482 -0.00229 0.00003
Be1 -0.00779 -0.00105 0.00044
Be2 -0.00594 0.00014 0.00038
F1 0.00519 0.00045 0.00758
F2 -0.00345 -0.00062 0.00170
F3 -0.00432 0.00160 -0.00272
F4 -0.00120 -0.00066 -0.00168
F5 0.00168 -0.00248 0.00201
F6 0.00093 0.00029 0.00034
F7 0.00037 -0.00051 -0.00253
F8 0.00178 0.00009 0.00205
F9 0.00559 0.00211 0.00176
F10 0.00319 -0.00114 -0.00223
F11 0.00159 0.00059 0.00040
F12 0.00514 0.00031 -0.00019
F13 0.00673 -0.00771 -0.01465
F14 0.00417 0.00196 -0.00459
F15 -0.24687 0.13247 0.00912
F16 -0.01945 -0.00309 0.00829
F17 0.00159 -0.00041 -0.00122
F18 -0.00293 -0.00190 -0.00077
F19 0.01500 -0.00946 0.01180
F20 0.00164 -0.00013 -0.00040
F21 0.00450 -0.00171 0.00189
F22 0.00379 0.00121 -0.00311
F23 0.00196 -0.00004 0.00322
F24 0.00392 -0.00008 -0.00045
Cr1 -0.00729 0.00022 -0.00457
Cr2 -0.00793 -0.00116 -0.01189
Cr3 -0.01315 -0.00083 0.00435
Cr4 -0.00742 0.00023 0.00504
Pt1 0.00513 -0.00003 -0.00031
Pt2 0.00631 0.00041 -0.00093
Pt3 0.14995 -0.05643 0.05072
Pt4 0.09762 -0.05265 -0.05888

F15 moved by -0.01482 0.00229 -0.00003
Be1 0.00783 -0.00012 -0.00049
Be2 0.00597 0.00109 -0.00035
F1 -0.00307 0.00006 -0.00585
F2 0.00156 0.00119 -0.00329
F3 0.00205 -0.00115 -0.00264
F4 0.00354 0.00112 0.00702
F5 -0.00546 -0.00001 0.00073
F6 -0.00173 0.00023 -0.00112
F7 0.00323 -0.00183 0.00026
F8 -0.00100 0.00044 -0.00130
F9 -0.00229 0.00030 -0.00171
F10 -0.00442 0.00009 0.00038
F11 -0.00493 0.00183 -0.00043
F12 -0.00398 -0.00136 0.00207
F13 -0.00555 0.00977 0.01654
F14 -0.00529 0.00052 0.00211
F15 0.25230 -0.13432 -0.00570
F16 0.02235 0.00388 -0.00136
F17 -0.00240 0.00009 0.00024
F18 -0.00067 -0.00044 0.00301
F19 -0.01181 0.00751 -0.01532
F20 -0.00082 -0.00018 0.00139
F21 -0.00135 -0.00043 -0.00174
F22 -0.00506 -0.00038 0.00098
F23 -0.00517 -0.00212 -0.00348
F24 -0.00267 0.00091 0.00256
Cr1 0.00826 -0.00043 0.00361
Cr2 0.00712 0.00098 0.01313
Cr3 0.01374 0.00068 -0.00506
Cr4 0.00678 -0.00037 -0.00434
Pt1 -0.00515 0.00087 0.00049
Pt2 -0.00633 0.00049 0.00085
Pt3 -0.16114 0.06244 -0.05466
Pt4 -0.09440 0.04865 0.05343

F17 moved by 0.00000 0.01500 0.00000
Be1 0.00045 -0.00048 0.00057
Be2 0.00068 0.00073 -0.00050
F1 0.00106 0.00030 0.00069
F2 -0.00102 0.00028 -0.00076
F3 -0.00111 0.00023 -0.00268
F4 0.00122 0.00021 0.00269
F5 -0.00180 -0.00144 0.00127
F6 -0.00036 0.00027 -0.00039
F7 0.00176 -0.00117 -0.00115
F8 0.00037 0.00027 0.00038
F9 0.00112 0.01240 -0.00080
F10 -0.00058 -0.00049 -0.00091
F11 -0.00173 0.00120 -0.00006
F12 0.00042 -0.00082 0.00089
F13 -0.00270 0.01351 0.00317
F14 -0.00060 0.00123 -0.00122
F15 -0.00165 0.00050 -0.00314
F16 0.00138 0.00036 0.00332
F17 0.00726 -0.23520 0.00112
F18 -0.00201 0.01122 0.00076
F19 0.00188 -0.00119 -0.00147
F20 0.00039 -0.00015 0.00049
F21 0.00152 -0.00130 0.00034
F22 -0.00176 0.01177 -0.00072
F23 -0.00160 -0.00104 -0.00013
F24 0.00057 0.00042 0.00113
Cr1 0.00030 -0.00006 -0.00059
Cr2 -0.00031 -0.00006 0.00051
Cr3 -0.00293 0.18770 -0.00326
Cr4 -0.00019 -0.00007 0.00035
Pt1 0.00004 0.00044 0.00007
Pt2 0.00008 0.00066 0.00014
Pt3 0.00045 -0.00019 0.00061
Pt4 -0.00058 -0.00003 -0.00075

F17 moved by 0.00000 -0.01500 0.00000
Be1 -0.00054 -0.00090 -0.00052
Be2 -0.00062 0.00029 0.00057
F1 0.00098 0.00025 0.00080
F2 -0.00100 0.00027 -0.00075
F3 -0.00117 0.00024 -0.00268
F4 0.00103 0.00021 0.00269
F5 -0.00202 -0.00095 0.00150
F6 -0.00041 0.00025 -0.00039
F7 0.00179 -0.00117 -0.00114
F8 0.00041 0.00025 0.00041
F9 0.00261 -0.00984 0.00146
F10 -0.00063 -0.00054 -0.00095
F11 -0.00159 0.00123 0.00000
F12 0.00066 -0.00019 0.00094
F13 0.00310 -0.01094 -0.00028
F14 -0.00048 0.00126 -0.00130
F15 -0.00117 0.00032 -0.00355
F16 0.00142 0.00041 0.00339
F17 -0.00832 0.23564 -0.00212
F18 -0.00195 -0.01361 0.00088
F19 0.00201 -0.00122 -0.00139
F20 0.00042 -0.00015 0.00048
F21 0.00161 -0.00082 -0.00006
F22 0.00111 -0.01079 -0.00183
F23 -0.00157 -0.00108 -0.00005
F24 0.00069 0.00043 0.00097
Cr1 0.00053 -0.00015 -0.00039
Cr2 -0.00043 -0.00015 0.00041
Cr3 0.00394 -0.18862 0.00263
Cr4 -0.00039 -0.00006 0.00040
Pt1 0.00005 0.00043 0.00005
Pt2 -0.00011 0.00031 -0.00031
Pt3 0.00016 -0.00014 0.00059
Pt4 -0.00011 -0.00045 -0.00051

F17 moved by -0.00098 0.00000 0.01497
Be1 -0.00502 -0.00113 -0.00330
Be2 0.00434 0.00000 -0.00211
F1 0.00018 0.00044 0.00231
F2 -0.00037 0.00051 -0.00146
F3 -0.00053 -0.00017 -0.00311
F4 0.00262 0.00075 0.00308
F5 -0.00374 -0.00159 0.00768
F6 -0.00045 0.00028 0.00108
F7 0.00210 -0.00129 -0.00069
F8 0.00041 0.00026 -0.00005
F9 0.00693 -0.00092 0.00442
F10 -0.00109 -0.00011 0.00154
F11 -0.00043 0.00095 0.00127
F12 0.00434 -0.00022 -0.00024
F13 -0.00448 0.00302 0.00138
F14 -0.00094 0.00108 -0.00072
F15 -0.00220 0.00081 -0.00263
F16 0.00048 -0.00008 0.00321
F17 0.00321 0.00093 -0.04508
F18 0.00427 -0.00219 0.00646
F19 0.00180 -0.00114 -0.00179
F20 0.00040 -0.00016 0.00082
F21 0.00047 -0.00085 0.00672
F22 -0.00480 0.00195 -0.00142
F23 -0.00316 -0.00142 -0.00104
F24 -0.00062 0.00080 0.00229
Cr1 -0.00027 0.00000 -0.01060
Cr2 -0.00129 -0.00012 0.00362
Cr3 -0.00168 -0.00030 0.03318
Cr4 0.00002 -0.00006 -0.00189
Pt1 -0.00095 0.00019 0.00055
Pt2 -0.00466 -0.00038 -0.00173
Pt3 0.00109 0.00002 0.00018
Pt4 0.00405 0.00014 -0.00198

F17 moved by 0.00098 0.00000 -0.01497
Be1 0.00497 -0.00004 0.00331
Be2 -0.00436 0.00125 0.00205
F1 0.00181 0.00009 -0.00079
F2 -0.00162 0.00004 -0.00007
F3 -0.00175 0.00063 -0.00225
F4 -0.00035 -0.00030 0.00229
F5 -0.00026 -0.00083 -0.00465
F6 -0.00033 0.00024 -0.00186
F7 0.00146 -0.00105 -0.00161
F8 0.00037 0.00026 0.00083
F9 -0.00345 0.00327 -0.00425
F10 -0.00010 -0.00095 -0.00342
F11 -0.00290 0.00147 -0.00133
F12 -0.00313 -0.00081 0.00209
F13 0.00553 -0.00053 0.00106
F14 -0.00013 0.00141 -0.00181
F15 -0.00059 -0.00003 -0.00409
F16 0.00231 0.00085 0.00350
F17 -0.00396 -0.00128 0.04417
F18 -0.00801 -0.00009 -0.00431
F19 0.00211 -0.00128 -0.00106
F20 0.00042 -0.00015 0.00015
F21 0.00279 -0.00132 -0.00669
F22 0.00361 -0.00115 -0.00063
F23 -0.00002 -0.00073 0.00087
F24 0.00188 0.00003 -0.00016
Cr1 0.00113 -0.00021 0.00965
Cr2 0.00047 -0.00010 -0.00266
Cr3 0.00222 0.00021 -0.03400
Cr4 -0.00063 -0.00007 0.00264
Pt1 0.00103 0.00069 -0.00042
Pt2 0.00461 0.00125 0.00159
Pt3 -0.00050 -0.00034 0.00101
Pt4 -0.00463 -0.00045 0.00081

F17 moved by 0.01482 -0.00229 0.00003
Be1 -0.00086 0.00018 -0.00477
Be2 -0.00245 0.00019 0.00586
F1 -0.00069 0.00057 0.00164
F2 0.00130 0.00079 -0.00198
F3 0.00012 -0.00027 -0.00248
F4 0.00246 0.00076 0.00265
F5 -0.00343 -0.00135 -0.00169
F6 -0.00138 0.00026 -0.00051
F7 0.00330 -0.00162 -0.00035
F8 0.00149 0.00027 0.00048
F9 0.00063 -0.00181 0.00400
F10 -0.00223 -0.00011 0.00073
F11 -0.00064 0.00084 0.00143
F12 0.00685 -0.00108 0.00315
F13 0.00705 -0.00331 -0.00455
F14 0.00094 0.00159 -0.00200
F15 0.00050 -0.00046 -0.00407
F16 0.00253 0.00102 0.00308
F17 -0.04362 0.04345 -0.00007
F18 -0.00286 -0.00318 0.00432
F19 0.00412 -0.00168 0.00012
F20 0.00092 -0.00014 0.00051
F21 -0.00031 -0.00054 -0.00444
F22 0.00358 -0.00362 -0.00631
F23 0.00032 -0.00083 -0.00014
F24 0.00182 0.00013 -0.00032
Cr1 0.00701 -0.00032 0.00163
Cr2 -0.00783 -0.00030 0.00029
Cr3 0.03617 -0.03035 0.00077
Cr4 -0.00365 0.00004 -0.00013
Pt1 -0.00313 0.00042 0.00045
Pt2 -0.00120 -0.00019 -0.00126
Pt3 -0.00292 0.00005 0.00068
Pt4 -0.00390 0.00060 0.00322

F17 moved by -0.01482 0.00229 -0.00003
Be1 0.00090 -0.00133 0.00476
Be2 0.00245 0.00103 -0.00584
F1 0.00271 -0.00003 -0.00013
F2 -0.00328 -0.00024 0.00045
F3 -0.00239 0.00073 -0.00289
F4 -0.00018 -0.00030 0.00272
F5 -0.00045 -0.00105 0.00455
F6 0.00061 0.00026 -0.00028
F7 0.00026 -0.00072 -0.00195
F8 -0.00071 0.00025 0.00030
F9 0.00262 0.00411 -0.00389
F10 0.00102 -0.00095 -0.00261
F11 -0.00271 0.00158 -0.00149
F12 -0.00549 0.00002 -0.00118
F13 -0.00621 0.00608 0.00728
F14 -0.00201 0.00090 -0.00052
F15 -0.00330 0.00125 -0.00263
F16 0.00026 -0.00026 0.00364
F17 0.04292 -0.04372 -0.00099
F18 -0.00061 0.00096 -0.00206
F19 -0.00021 -0.00073 -0.00297
F20 -0.00011 -0.00017 0.00046
F21 0.00346 -0.00160 0.00460
F22 -0.00466 0.00419 0.00401
F23 -0.00350 -0.00132 -0.00005
F24 -0.00057 0.00071 0.00243
Cr1 -0.00616 0.00011 -0.00259
Cr2 0.00697 0.00008 0.00068
Cr3 -0.03578 0.03013 -0.00160
Cr4 0.00307 -0.00017 0.00088
Pt1 0.00321 0.00044 -0.00031
Pt2 0.00107 0.00106 0.00112
Pt3 0.00350 -0.00037 0.00051
Pt4 0.00330 -0.00094 -0.00446

F21 moved by 0.00000 0.01500 0.00000
Be1 -0.00184 0.00030 0.00169
Be2 -0.04427 0.05138 -0.02485
F1 -0.00201 0.00010 0.00148
F2 -0.00168 0.00010 -0.00050
F3 -0.00197 0.00075 -0.00250
F4 0.00064 -0.00004 0.00287
F5 -0.00513 -0.00516 -0.00268
F6 0.00048 0.01163 0.00093
F7 0.00058 -0.00088 -0.00177
F8 0.00001 0.00024 0.00010
F9 0.00210 0.00103 -0.00093
F10 0.00225 -0.00208 -0.00301
F11 -0.00087 0.00093 0.00056
F12 0.00101 -0.00038 0.00011
F13 0.00155 0.00113 0.00056
F14 -0.00196 0.00087 -0.00031
F15 -0.00200 0.00068 -0.00336
F16 0.00043 -0.00013 0.00351
F17 0.00009 -0.00040 -0.00022
F18 -0.00048 0.00191 0.00203
F19 0.00128 -0.00102 -0.00197
F20 0.00016 -0.00013 0.00081
F21 0.06479 -0.11338 0.02810
F22 -0.00157 0.01823 -0.01717
F23 -0.00225 -0.00381 -0.00076
F24 -0.01786 0.02105 0.00802
Cr1 0.00216 0.01725 0.00973
Cr2 0.00131 -0.00017 0.00232
Cr3 -0.00547 -0.00104 0.00165
Cr4 0.00360 0.00069 -0.00289
Pt1 0.00167 0.00027 0.00010
Pt2 0.00191 -0.00050 -0.00150
Pt3 0.00172 -0.00001 0.00022
Pt4 0.00165 0.00059 -0.00039

F21 moved by 0.00000 -0.01500 0.00000
Be1 0.00185 -0.00150 -0.00172
Be2 0.04764 -0.05150 0.02698
F1 0.00409 0.00041 0.00003
F2 -0.00031 0.00045 -0.00103
F3 -0.00030 -0.00029 -0.00286
F4 0.00164 0.00049 0.00249
F5 0.00128 0.00273 0.00561
F6 -0.00153 -0.01111 -0.00220
F7 0.00300 -0.00145 -0.00051
F8 0.00078 0.00028 0.00069
F9 0.00122 0.00138 0.00100
F10 -0.00349 0.00104 0.00121
F11 -0.00248 0.00150 -0.00063
F12 0.00019 -0.00066 0.00177
F13 -0.00049 0.00135 0.00197
F14 0.00092 0.00163 -0.00223
F15 -0.00079 0.00010 -0.00335
F16 0.00237 0.00091 0.00320
F17 -0.00091 0.00008 -0.00075
F18 -0.00320 -0.00423 0.00032
F19 0.00264 -0.00140 -0.00088
F20 0.00066 -0.00018 0.00015
F21 -0.06605 0.11240 -0.03107
F22 0.00048 -0.01748 0.01572
F23 -0.00103 0.00170 0.00047
F24 0.01995 -0.02030 -0.00612
Cr1 -0.00087 -0.01709 -0.00974
Cr2 -0.00215 -0.00005 -0.00133
Cr3 0.00617 0.00087 -0.00249
Cr4 -0.00426 -0.00083 0.00370
Pt1 -0.00160 0.00061 0.00003
Pt2 -0.00198 0.00140 0.00139
Pt3 -0.00115 -0.00032 0.00099
Pt4 -0.00227 -0.00094 -0.00082

F21 moved by -0.00098 0.00000 0.01497
Be1 0.00510 -0.00385 -0.01021
Be2 0.01311 -0.01289 0.03879
F1 0.01017 -0.00154 -0.00668
F2 0.00161 0.00075 -0.00153
F3 0.00018 -0.00078 -0.00314
F4 0.00131 0.00043 0.00194
F5 0.01270 0.00081 0.01843
F6 0.00346 0.00096 0.00382
F7 0.00283 -0.00146 -0.00159
F8 0.00179 0.00027 0.00169
F9 0.00210 0.00222 0.00612
F10 -0.00892 0.00243 0.01389
F11 -0.00352 0.00174 0.00043
F12 -0.00088 -0.00126 0.00539
F13 -0.00468 0.00175 0.00539
F14 0.00064 0.00163 -0.00218
F15 0.00013 -0.00024 -0.00328
F16 0.00426 0.00200 0.00327
F17 -0.00486 0.00005 0.00608
F18 -0.00836 -0.00284 -0.00101
F19 0.00465 -0.00179 0.00168
F20 0.00022 -0.00011 -0.00036
F21 -0.08742 0.02469 -0.19341
F22 0.00091 -0.01692 0.02487
F23 0.01854 -0.00052 0.01045
F24 -0.00401 0.00330 -0.00739
Cr1 0.04092 0.00095 0.10802
Cr2 -0.00809 -0.00052 -0.00990
Cr3 0.01836 0.00076 -0.01694
Cr4 -0.00055 0.00010 0.00413
Pt1 -0.00283 0.00017 0.00049
Pt2 0.00062 0.00406 0.00492
Pt3 -0.00334 0.00019 0.00095
Pt4 -0.00614 -0.00452 -0.00316

F21 moved by 0.00098 0.00000 -0.01497
Be1 -0.00523 0.00273 0.01023
Be2 -0.01168 0.01308 -0.03815
F1 -0.00822 0.00210 0.00840
F2 -0.00362 -0.00021 0.00000
F3 -0.00249 0.00127 -0.00223
F4 0.00096 0.00001 0.00344
F5 -0.01698 -0.00327 -0.01599
F6 -0.00426 -0.00043 -0.00455
F7 0.00068 -0.00086 -0.00073
F8 -0.00101 0.00025 -0.00092
F9 0.00124 0.00018 -0.00609
F10 0.00795 -0.00354 -0.01621
F11 0.00023 0.00066 -0.00044
F12 0.00212 0.00023 -0.00355
F13 0.00578 0.00073 -0.00291
F14 -0.00179 0.00084 -0.00029
F15 -0.00296 0.00104 -0.00343
F16 -0.00153 -0.00127 0.00345
F17 0.00398 -0.00035 -0.00691
F18 0.00482 0.00051 0.00327
F19 -0.00077 -0.00061 -0.00455
F20 0.00056 -0.00020 0.00136
F21 0.09488 -0.02578 0.20190
F22 -0.00189 0.01732 -0.02672
F23 -0.02162 -0.00166 -0.01081
F24 0.00486 -0.00228 0.00974
Cr1 -0.04568 -0.00091 -0.11782
Cr2 0.00728 0.00031 0.01097
Cr3 -0.01778 -0.00091 0.01630
Cr4 0.00019 -0.00023 -0.00355
Pt1 0.00298 0.00069 -0.00034
Pt2 -0.00070 -0.00323 -0.00509
Pt3 0.00400 -0.00050 0.00022
Pt4 0.00572 0.00427 0.00199

F21 moved by 0.01482 -0.00229 0.00003
Be1 0.00662 -0.00149 -0.00260
Be2 0.08406 -0.05031 0.03371
F1 0.01438 -0.00138 0.00211
F2 0.00283 0.00124 -0.00222
F3 0.00261 -0.00188 -0.00344
F4 0.00429 0.00178 0.00230
F5 0.00453 0.00061 0.01688
F6 -0.00160 -0.00115 0.00445
F7 0.00652 -0.00241 0.00115
F8 0.00147 0.00025 0.00173
F9 -0.00134 0.00081 0.00043
F10 -0.01120 0.00096 -0.00156
F11 -0.00397 0.00206 -0.00212
F12 -0.00171 -0.00113 0.00352
F13 -0.00135 0.00112 0.00249
F14 0.00436 0.00228 -0.00425
F15 0.00144 -0.00091 -0.00323
F16 0.00485 0.00226 0.00290
F17 -0.00237 -0.00017 -0.00178
F18 0.00080 -0.00056 -0.00317
F19 0.00557 -0.00203 0.00197
F20 0.00236 -0.00014 -0.00100
F21 -0.17660 0.08411 -0.10714
F22 -0.01074 -0.00876 0.01322
F23 0.02158 -0.00006 0.02166
F24 0.02985 -0.02075 -0.01158
Cr1 0.04994 -0.00460 0.03503
Cr2 -0.00805 -0.00069 -0.01173
Cr3 0.01516 0.00053 -0.00094
Cr4 -0.01446 -0.00043 0.00968
Pt1 -0.00778 0.00075 0.00041
Pt2 -0.00878 0.00287 0.00326
Pt3 -0.00617 -0.00025 0.00172
Pt4 -0.00707 -0.00253 -0.00190

F21 moved by -0.01482 0.00229 -0.00003
Be1 -0.00657 0.00030 0.00257
Be2 -0.07770 0.04572 -0.02887
F1 -0.01275 0.00191 -0.00083
F2 -0.00480 -0.00069 0.00069
F3 -0.00488 0.00235 -0.00191
F4 -0.00200 -0.00133 0.00306
F5 -0.00838 -0.00303 -0.01414
F6 0.00092 0.00175 -0.00520
F7 -0.00295 0.00008 -0.00344
F8 -0.00069 0.00027 -0.00094
F9 0.00465 0.00160 -0.00038
F10 0.01002 -0.00199 -0.00025
F11 0.00060 0.00037 0.00204
F12 0.00287 0.00008 -0.00163
F13 0.00245 0.00135 0.00001
F14 -0.00541 0.00021 0.00171
F15 -0.00422 0.00168 -0.00349
F16 -0.00204 -0.00149 0.00381
F17 0.00158 -0.00014 0.00081
F18 -0.00441 -0.00175 0.00555
F19 -0.00164 -0.00039 -0.00479
F20 -0.00154 -0.00017 0.00196
F21 0.17378 -0.07989 0.10484
F22 0.00932 0.00965 -0.01551
F23 -0.02422 -0.00211 -0.02134
F24 -0.02809 0.02090 0.01350
Cr1 -0.05002 0.00445 -0.03829
Cr2 0.00721 0.00047 0.01258
Cr3 -0.01463 -0.00069 0.00022
Cr4 0.01383 0.00028 -0.00886
Pt1 0.00783 0.00012 -0.00028
Pt2 0.00871 -0.00202 -0.00343
Pt3 0.00673 -0.00008 -0.00052
Pt4 0.00647 0.00220 0.00072

F22 moved by 0.00000 0.01500 0.00000
Be1 0.00205 0.00086 0.00155
Be2 0.02579 0.05257 -0.04755
F1 0.00007 0.00037 0.00120
F2 -0.00012 0.00045 -0.00093
F3 -0.00057 0.00002 -0.00255
F4 0.00185 0.00065 0.00260
F5 -0.00286 -0.00139 0.00002
F6 -0.00084 0.00031 -0.00085
F7 0.00265 -0.00134 -0.00098
F8 -0.00023 -0.00003 0.00066
F9 0.00038 -0.00038 -0.00313
F10 -0.00063 -0.00087 -0.00210
F11 -0.00226 0.00135 -0.00081
F12 0.00028 0.00141 0.00293
F13 0.00523 -0.00315 -0.00187
F14 0.00019 0.00142 -0.00173
F15 -0.00068 -0.00020 -0.00378
F16 0.00187 0.00060 0.00326
F17 -0.00286 0.01113 0.00106
F18 0.00090 -0.00169 0.00359
F19 0.00277 -0.00139 -0.00053
F20 0.00071 -0.00016 0.00012
F21 -0.00503 0.01681 -0.01785
F22 -0.03392 -0.11186 0.06497
F23 0.01669 0.01965 -0.00182
F24 0.00110 -0.00235 0.00033
Cr1 0.00438 0.00058 0.00429
Cr2 -0.00206 -0.00115 -0.00460
Cr3 -0.00809 0.01691 0.00113
Cr4 -0.00204 -0.00015 0.00219
Pt1 -0.00157 0.00046 0.00017
Pt2 -0.00117 -0.00050 -0.00072
Pt3 -0.00094 -0.00013 0.00074
Pt4 -0.00104 0.00116 0.00096

F22 moved by 0.00000 -0.01500 0.00000
Be1 -0.00203 -0.00200 -0.00156
Be2 -0.02375 -0.04999 0.04411
F1 0.00192 0.00017 0.00033
F2 -0.00185 0.00011 -0.00061
F3 -0.00170 0.00044 -0.00281
F4 0.00044 -0.00020 0.00277
F5 -0.00108 -0.00102 0.00280
F6 0.00005 0.00021 0.00006
F7 0.00092 -0.00100 -0.00132
F8 0.00099 0.00056 0.00013
F9 0.00292 0.00279 0.00311
F10 -0.00057 -0.00020 0.00021
F11 -0.00108 0.00107 0.00076
F12 0.00095 -0.00247 -0.00096
F13 -0.00407 0.00565 0.00432
F14 -0.00126 0.00107 -0.00079
F15 -0.00211 0.00097 -0.00294
F16 0.00093 0.00017 0.00345
F17 0.00156 -0.01143 -0.00176
F18 -0.00438 -0.00061 -0.00124
F19 0.00116 -0.00103 -0.00230
F20 0.00011 -0.00015 0.00085
F21 0.00802 -0.01890 0.01731
F22 0.02945 0.11146 -0.06264
F23 -0.01907 -0.02170 0.00143
F24 0.00006 0.00315 0.00190
Cr1 -0.00346 -0.00079 -0.00518
Cr2 0.00116 0.00095 0.00548
Cr3 0.00968 -0.01741 -0.00238
Cr4 0.00147 0.00001 -0.00143
Pt1 0.00163 0.00041 -0.00003
Pt2 0.00107 0.00135 0.00057
Pt3 0.00151 -0.00019 0.00045
Pt4 0.00045 -0.00146 -0.00214

F22 moved by -0.00098 0.00000 0.01497
Be1 -0.00673 -0.00377 -0.01049
Be2 -0.02847 -0.03814 0.07040
F1 0.00361 -0.00002 -0.00010
F2 -0.00179 0.00003 -0.00104
F3 -0.00261 0.00080 -0.00328
F4 -0.00020 -0.00039 0.00300
F5 0.00049 -0.00091 0.00622
F6 0.00141 0.00019 0.00224
F7 -0.00142 -0.00036 -0.00270
F8 0.00217 0.00021 -0.00093
F9 0.00119 0.00354 0.01589
F10 -0.00084 0.00062 0.00413
F11 0.00094 0.00036 0.00469
F12 0.00674 0.00147 0.00331
F13 -0.01693 0.00313 0.00823
F14 -0.00459 0.00055 0.00134
F15 -0.00351 0.00207 -0.00208
F16 -0.00021 -0.00050 0.00376
F17 -0.00577 0.00049 -0.00101
F18 0.00104 -0.00131 -0.00743
F19 0.00069 -0.00088 -0.00279
F20 -0.00104 -0.00024 0.00170
F21 0.01412 -0.01723 0.02648
F22 0.11601 0.06341 -0.17431
F23 -0.01499 -0.00942 -0.00915
F24 -0.02084 0.00126 0.02695
Cr1 -0.01078 -0.00029 -0.01776
Cr2 -0.00179 0.00006 0.01245
Cr3 -0.05056 -0.00173 0.05492
Cr4 0.01220 -0.00068 -0.00838
Pt1 0.00416 -0.00041 0.00065
Pt2 0.00126 0.00153 0.00103
Pt3 0.00392 0.00050 -0.00067
Pt4 0.00315 -0.00396 -0.00529

F22 moved by 0.00098 0.00000 -0.01497
Be1 0.00665 0.00255 0.01051
Be2 0.03247 0.04472 -0.07610
F1 -0.00163 0.00056 0.00164
F2 -0.00022 0.00052 -0.00048
F3 0.00033 -0.00034 -0.00208
F4 0.00249 0.00084 0.00237
F5 -0.00442 -0.00150 -0.00338
F6 -0.00220 0.00033 -0.00302
F7 0.00499 -0.00198 0.00044
F8 -0.00141 0.00031 0.00168
F9 0.00191 -0.00111 -0.01538
F10 -0.00036 -0.00167 -0.00601
F11 -0.00427 0.00207 -0.00477
F12 -0.00546 -0.00244 -0.00141
F13 0.01783 -0.00065 -0.00574
F14 0.00356 0.00194 -0.00388
F15 0.00070 -0.00129 -0.00462
F16 0.00300 0.00126 0.00295
F17 0.00499 -0.00080 -0.00007
F18 -0.00449 -0.00101 0.00970
F19 0.00320 -0.00153 -0.00008
F20 0.00187 -0.00007 -0.00072
F21 -0.01108 0.01546 -0.02658
F22 -0.11776 -0.06814 0.17667
F23 0.01156 0.00716 0.00915
F24 0.02267 -0.00037 -0.02549
Cr1 0.01170 0.00009 0.01680
Cr2 0.00105 -0.00027 -0.01136
Cr3 0.04769 0.00141 -0.05414
Cr4 -0.01293 0.00056 0.00914
Pt1 -0.00407 0.00129 -0.00053
Pt2 -0.00135 -0.00069 -0.00118
Pt3 -0.00333 -0.00084 0.00187
Pt4 -0.00369 0.00363 0.00407

F22 moved by 0.01482 -0.00229 0.00003
Be1 0.01040 0.00253 0.00006
Be2 0.03747 0.00755 -0.00834
F1 -0.00023 0.00010 0.00147
F2 0.00412 0.00145 -0.00297
F3 0.00234 -0.00128 -0.00241
F4 0.00521 0.00250 0.00236
F5 -0.00294 -0.00102 -0.00076
F6 -0.00193 0.00025 -0.00088
F7 0.00613 -0.00234 0.00012
F8 0.00677 0.00020 0.00452
F9 -0.00822 -0.00134 -0.00850
F10 -0.00400 -0.00045 -0.00120
F11 -0.00379 0.00160 -0.00153
F12 -0.00333 -0.00114 0.00642
F13 0.01838 -0.00085 -0.01195
F14 0.00349 0.00209 -0.00356
F15 0.00246 -0.00231 -0.00451
F16 0.00437 0.00191 0.00283
F17 0.00384 -0.00324 -0.00459
F18 0.01500 0.00205 0.01039
F19 0.00654 -0.00226 0.00304
F20 0.00154 -0.00009 -0.00061
F21 -0.00748 -0.00491 0.00372
F22 -0.19775 -0.01386 0.08853
F23 0.02183 0.01455 -0.00265
F24 0.01030 0.00036 -0.01973
Cr1 0.00839 -0.00054 0.00298
Cr2 -0.01359 -0.00078 -0.01514
Cr3 0.11382 -0.00306 -0.04752
Cr4 -0.00986 0.00034 0.00663
Pt1 -0.00867 0.00049 0.00113
Pt2 -0.00738 -0.00283 -0.00268
Pt3 -0.00710 0.00010 0.00105
Pt4 -0.00610 0.00423 0.00423

F22 moved by -0.01482 0.00229 -0.00003
Be1 -0.01047 -0.00375 -0.00007
Be2 -0.03709 -0.00570 0.00749
F1 0.00231 0.00042 0.00001
F2 -0.00614 -0.00091 0.00144
F3 -0.00463 0.00175 -0.00296
F4 -0.00296 -0.00207 0.00301
F5 -0.00090 -0.00138 0.00369
F6 0.00119 0.00027 0.00013
F7 -0.00260 0.00001 -0.00244
F8 -0.00584 0.00032 -0.00365
F9 0.01176 0.00379 0.00859
F10 0.00281 -0.00060 -0.00065
F11 0.00046 0.00082 0.00147
F12 0.00449 0.00010 -0.00458
F13 -0.01776 0.00337 0.01479
F14 -0.00460 0.00039 0.00106
F15 -0.00530 0.00312 -0.00218
F16 -0.00159 -0.00116 0.00389
F17 -0.00464 0.00305 0.00367
F18 -0.01911 -0.00447 -0.00837
F19 -0.00266 -0.00014 -0.00590
F20 -0.00074 -0.00021 0.00159
F21 0.01086 0.00264 -0.00318
F22 0.20542 0.01440 -0.09581
F23 -0.02484 -0.01646 0.00226
F24 -0.00918 0.00054 0.02173
Cr1 -0.00776 0.00033 -0.00420
Cr2 0.01288 0.00057 0.01613
Cr3 -0.12218 0.00236 0.05272
Cr4 0.00939 -0.00047 -0.00592
Pt1 0.00880 0.00038 -0.00100
Pt2 0.00733 0.00377 0.00260
Pt3 0.00774 -0.00042 0.00014
Pt4 0.00558 -0.00466 -0.00554

Cr1 moved by 0.00000 0.01500 0.00000
Be1 -0.00344 0.00083 0.00216
Be2 -0.00180 0.00184 -0.00352
F1 0.00761 0.01889 0.00258
F2 -0.00076 0.00032 -0.00082
F3 -0.00121 0.00061 -0.00172
F4 0.00112 0.00038 0.00259
F5 -0.00006 0.01541 -0.00465
F6 0.00027 0.18848 0.00018
F7 0.00199 -0.00121 -0.00104
F8 0.00049 0.00026 0.00043
F9 0.00135 0.00028 -0.00077
F10 0.00002 0.01653 0.00109
F11 -0.00189 0.00193 0.00016
F12 0.00107 -0.00059 0.00032
F13 0.00026 0.00164 0.00140
F14 -0.00012 0.00137 -0.00157
F15 -0.00113 0.00000 -0.00348
F16 0.00243 0.00057 0.00291
F17 -0.00062 -0.00011 -0.00039
F18 -0.00181 -0.00187 0.00060
F19 0.00236 -0.00132 -0.00115
F20 0.00060 -0.00011 0.00052
F21 -0.00045 0.01594 0.00062
F22 -0.00097 0.00108 -0.00127
F23 -0.00097 -0.00114 0.00037
F24 0.00140 -0.00066 0.00093
Cr1 0.00185 -0.25941 0.00128
Cr2 -0.00117 -0.00015 0.00015
Cr3 0.00129 0.00005 -0.00017
Cr4 -0.00128 0.00012 0.00057
Pt1 -0.00023 0.00035 0.00014
Pt2 -0.00313 -0.00028 -0.00158
Pt3 -0.00038 -0.00012 0.00076
Pt4 -0.00268 0.00009 0.00235

Cr1 moved by 0.00000 -0.01500 0.00000
Be1 0.00355 -0.00163 -0.00211
Be2 0.00174 -0.00025 0.00362
F1 -0.00496 -0.01789 -0.00131
F2 -0.00123 0.00023 -0.00071
F3 -0.00108 -0.00006 -0.00364
F4 0.00117 0.00009 0.00279
F5 -0.00365 -0.01817 0.00807
F6 -0.00145 -0.18815 -0.00102
F7 0.00154 -0.00112 -0.00127
F8 0.00028 0.00026 0.00035
F9 0.00191 0.00208 0.00093
F10 -0.00178 -0.01788 -0.00278
F11 -0.00147 0.00044 -0.00020
F12 0.00014 -0.00047 0.00150
F13 0.00087 0.00085 0.00108
F14 -0.00099 0.00111 -0.00093
F15 -0.00167 0.00078 -0.00324
F16 0.00034 0.00013 0.00383
F17 -0.00019 -0.00020 -0.00058
F18 -0.00166 -0.00046 0.00161
F19 0.00154 -0.00110 -0.00170
F20 0.00022 -0.00020 0.00047
F21 0.00342 -0.01839 -0.00100
F22 -0.00030 -0.00029 -0.00085
F23 -0.00216 -0.00102 -0.00054
F24 -0.00028 0.00144 0.00115
Cr1 -0.00052 0.25942 -0.00216
Cr2 0.00035 -0.00007 0.00082
Cr3 -0.00070 -0.00020 -0.00062
Cr4 0.00082 -0.00026 0.00013
Pt1 0.00034 0.00052 0.00000
Pt2 0.00280 0.00079 0.00147
Pt3 0.00099 -0.00020 0.00041
Pt4 0.00211 -0.00014 -0.00362

Cr1 moved by -0.00098 0.00000 0.01497
Be1 -0.02400 0.00920 0.02177
Be2 0.03879 -0.01998 0.02246
F1 -0.05185 -0.00296 0.04305
F2 0.00089 0.00134 -0.00403
F3 0.00398 -0.00310 -0.00769
F4 0.00602 0.00247 0.00337
F5 0.02238 -0.01685 0.11233
F6 -0.00216 -0.00022 0.03323
F7 0.00303 -0.00176 0.00152
F8 0.00009 0.00028 -0.00192
F9 0.00048 -0.00154 -0.01797
F10 -0.05656 -0.00226 0.05226
F11 0.00813 -0.00232 0.00448
F12 0.00788 0.00136 -0.00824
F13 0.00720 0.00083 -0.00854
F14 -0.00448 -0.00019 0.00323
F15 -0.00469 0.00254 0.00000
F16 -0.00985 -0.00554 0.00133
F17 0.00130 -0.00025 -0.01045
F18 -0.00007 -0.00038 -0.01088
F19 -0.00068 -0.00050 -0.00514
F20 0.00070 -0.00020 0.00371
F21 0.03966 0.00839 0.11734
F22 0.00317 0.00487 -0.01735
F23 -0.01309 -0.00278 -0.01078
F24 -0.01509 0.00536 0.01207
Cr1 0.02802 0.00154 -0.40195
Cr2 -0.00024 0.00018 0.01669
Cr3 -0.00667 0.00032 0.05069
Cr4 0.00435 0.00006 -0.01883
Pt1 -0.00490 -0.00052 0.00248
Pt2 -0.02247 0.00602 0.01334
Pt3 0.00689 0.00164 -0.00310
Pt4 0.03389 0.01494 0.01152

Cr1 moved by 0.00098 0.00000 -0.01497
Be1 0.02428 -0.01029 -0.02157
Be2 -0.03856 0.02116 -0.02235
F1 0.05073 0.00365 -0.04063
F2 -0.00289 -0.00079 0.00251
F3 -0.00629 0.00363 0.00241
F4 -0.00374 -0.00201 0.00201
F5 -0.03203 0.01492 -0.11964
F6 0.00149 0.00078 -0.03400
F7 0.00053 -0.00057 -0.00381
F8 0.00068 0.00025 0.00270
F9 0.00273 0.00394 0.01805
F10 0.05937 0.00097 -0.05585
F11 -0.01145 0.00472 -0.00457
F12 -0.00672 -0.00241 0.01007
F13 -0.00606 0.00162 0.01102
F14 0.00342 0.00268 -0.00575
F15 0.00190 -0.00176 -0.00671
F16 0.01259 0.00626 0.00540
F17 -0.00210 -0.00006 0.00948
F18 -0.00331 -0.00189 0.01317
F19 0.00459 -0.00192 0.00229
F20 0.00012 -0.00011 -0.00273
F21 -0.03044 -0.01084 -0.10743
F22 -0.00446 -0.00407 0.01523
F23 0.00988 0.00063 0.01058
F24 0.01629 -0.00449 -0.00987
Cr1 -0.02853 -0.00176 0.40226
Cr2 -0.00053 -0.00039 -0.01571
Cr3 0.00723 -0.00048 -0.05150
Cr4 -0.00496 -0.00019 0.01956
Pt1 0.00500 0.00140 -0.00234
Pt2 0.02216 -0.00539 -0.01372
Pt3 -0.00631 -0.00197 0.00429
Pt4 -0.03458 -0.01524 -0.01285

Cr1 moved by 0.01482 -0.00229 0.00003
Be1 0.01739 -0.02118 -0.04191
Be2 0.01398 -0.00761 0.02690
F1 0.11387 0.01173 -0.03462
F2 -0.01075 -0.00231 0.00438
F3 -0.01338 0.00801 0.00159
F4 -0.00553 -0.00324 0.00452
F5 0.04428 -0.00667 0.04901
F6 0.03516 -0.02329 -0.00022
F7 -0.01053 0.00219 -0.01030
F8 -0.00294 0.00024 0.00048
F9 0.01581 0.00692 0.01891
F10 0.12076 0.00576 -0.04554
F11 -0.01520 0.00492 -0.00130
F12 -0.00930 -0.00218 0.01278
F13 0.00979 0.00040 -0.00390
F14 -0.01306 -0.00115 0.00496
F15 -0.00882 0.00297 -0.00575
F16 -0.00588 -0.00276 0.00379
F17 0.00619 -0.00028 -0.00078
F18 0.01080 0.00053 0.01181
F19 -0.00763 0.00116 -0.00631
F20 -0.00703 -0.00022 -0.00087
F21 0.05257 -0.00223 0.04772
F22 0.00815 0.00418 -0.01161
F23 -0.00902 -0.00278 -0.00828
F24 -0.01302 0.00218 -0.00124
Cr1 -0.41309 0.04080 -0.00019
Cr2 0.02210 0.00065 0.00216
Cr3 -0.03728 -0.00137 -0.00964
Cr4 0.03910 -0.00123 0.00748
Pt1 0.01971 -0.00037 -0.00078
Pt2 0.02095 -0.01857 -0.02447
Pt3 0.01900 -0.00074 -0.00119
Pt4 0.01287 0.00555 0.01238

Cr1 moved by -0.01482 0.00229 -0.00003
Be1 -0.01727 0.01996 0.04164
Be2 -0.01424 0.00893 -0.02665
F1 -0.12310 -0.01146 0.04217
F2 0.00877 0.00285 -0.00592
F3 0.01108 -0.00748 -0.00690
F4 0.00779 0.00369 0.00084
F5 -0.04899 0.00421 -0.04863
F6 -0.03572 0.02393 -0.00055
F7 0.01406 -0.00451 0.00799
F8 0.00373 0.00029 0.00031
F9 -0.01242 -0.00448 -0.01877
F10 -0.11195 -0.00697 0.03707
F11 0.01184 -0.00252 0.00127
F12 0.01050 0.00114 -0.01089
F13 -0.00876 0.00210 0.00641
F14 0.01196 0.00362 -0.00746
F15 0.00605 -0.00217 -0.00089
F16 0.00859 0.00347 0.00295
F17 -0.00701 -0.00003 -0.00019
F18 -0.01439 -0.00285 -0.00955
F19 0.01154 -0.00357 0.00348
F20 0.00780 -0.00009 0.00184
F21 -0.04841 -0.00002 -0.04468
F22 -0.00936 -0.00338 0.00951
F23 0.00591 0.00063 0.00809
F24 0.01425 -0.00134 0.00326
Cr1 0.41481 -0.04059 -0.00053
Cr2 -0.02296 -0.00087 -0.00122
Cr3 0.03791 0.00122 0.00886
Cr4 -0.03955 0.00109 -0.00672
Pt1 -0.01961 0.00123 0.00093
Pt2 -0.02122 0.01938 0.02439
Pt3 -0.01841 0.00046 0.00234
Pt4 -0.01318 -0.00587 -0.01381

Cr3 moved by 0.00000 0.01500 0.00000
Be1 0.00203 0.00055 0.00389
Be2 0.00330 0.00175 -0.00228
F1 0.00142 0.00067 0.00032
F2 -0.00136 0.00022 -0.00061
F3 -0.00134 0.00005 -0.00288
F4 0.00142 -0.00007 0.00232
F5 -0.00110 -0.00182 0.00115
F6 -0.00014 0.00030 -0.00058
F7 0.00154 -0.00110 -0.00132
F8 0.00019 0.00030 0.00035
F9 0.00370 0.01842 -0.00120
F10 -0.00014 0.00009 -0.00092
F11 -0.00234 0.00117 -0.00056
F12 -0.00046 -0.00158 0.00104
F13 0.00947 0.02150 0.00270
F14 -0.00092 0.00116 -0.00104
F15 -0.00204 0.00128 -0.00222
F16 0.00110 0.00040 0.00341
F17 -0.00219 0.18844 -0.00089
F18 0.00148 0.01435 -0.00205
F19 0.00147 -0.00109 -0.00175
F20 0.00030 -0.00016 0.00047
F21 0.00203 -0.00200 0.00101
F22 -0.00101 0.01773 -0.00255
F23 -0.00135 -0.00029 -0.00024
F24 0.00024 0.00035 0.00163
Cr1 -0.00087 0.00002 -0.00017
Cr2 0.00079 0.00008 0.00041
Cr3 -0.01337 -0.26032 0.00106
Cr4 0.00050 -0.00011 0.00056
Pt1 0.00055 0.00046 0.00003
Pt2 -0.00078 0.00209 0.00354
Pt3 0.00110 -0.00029 0.00064
Pt4 -0.00318 -0.00256 -0.00331

Cr3 moved by 0.00000 -0.01500 0.00000
Be1 -0.00211 -0.00209 -0.00379
Be2 -0.00317 -0.00089 0.00234
F1 0.00063 -0.00013 0.00117
F2 -0.00067 0.00032 -0.00090
F3 -0.00094 0.00042 -0.00249
F4 0.00083 0.00045 0.00308
F5 -0.00271 -0.00057 0.00162
F6 -0.00064 0.00022 -0.00020
F7 0.00202 -0.00123 -0.00097
F8 0.00060 0.00022 0.00044
F9 -0.00058 -0.01571 0.00071
F10 -0.00108 -0.00111 -0.00096
F11 -0.00096 0.00126 0.00052
F12 0.00152 0.00059 0.00078
F13 -0.00780 -0.01855 -0.00045
F14 -0.00015 0.00133 -0.00148
F15 -0.00077 -0.00043 -0.00449
F16 0.00171 0.00038 0.00332
F17 0.00100 -0.18790 -0.00018
F18 -0.00485 -0.01703 0.00496
F19 0.00241 -0.00132 -0.00112
F20 0.00051 -0.00015 0.00050
F21 0.00110 -0.00010 -0.00072
F22 -0.00081 -0.01658 0.00061
F23 -0.00184 -0.00181 0.00006
F24 0.00103 0.00050 0.00044
Cr1 0.00170 -0.00023 -0.00081
Cr2 -0.00150 -0.00030 0.00051
Cr3 0.01447 0.25914 -0.00173
Cr4 -0.00108 -0.00002 0.00019
Pt1 -0.00045 0.00041 0.00009
Pt2 0.00072 -0.00093 -0.00376
Pt3 -0.00049 -0.00004 0.00056
Pt4 0.00236 0.00188 0.00213

Cr3 moved by -0.00098 0.00000 0.01497
Be1 0.03866 0.01988 0.02243
Be2 -0.02388 -0.00917 0.02162
F1 0.00767 -0.00035 -0.00915
F2 -0.00493 -0.00131 0.00372
F3 -0.00452 0.00241 0.00062
F4 -0.01002 -0.00572 0.00075
F5 -0.00017 -0.00048 -0.01078
F6 0.00132 0.00029 -0.01034
F7 -0.00085 -0.00024 -0.00484
F8 0.00070 0.00021 0.00361
F9 0.03882 -0.00780 0.11573
F10 0.00319 -0.00497 -0.01723
F11 -0.01308 0.00286 -0.01066
F12 -0.01512 -0.00542 0.01195
F13 -0.05217 -0.00429 0.04379
F14 0.00137 0.00223 -0.00452
F15 0.00371 -0.00299 -0.00844
F16 0.00626 0.00264 0.00408
F17 -0.00202 -0.00288 0.03315
F18 0.02272 -0.01257 0.11127
F19 0.00321 -0.00170 0.00126
F20 0.00011 -0.00012 -0.00182
F21 0.00038 0.00138 -0.01778
F22 -0.05673 0.00286 0.05204
F23 0.00816 0.00248 0.00439
F24 0.00789 -0.00150 -0.00806
Cr1 -0.00652 0.00006 0.05060
Cr2 0.00422 -0.00040 -0.01873
Cr3 0.02919 0.00210 -0.39944
Cr4 -0.00016 -0.00020 0.01649
Pt1 0.00663 0.00217 -0.00363
Pt2 0.03380 0.01613 0.01193
Pt3 -0.00465 -0.00115 0.00298
Pt4 -0.02320 0.00554 0.01296

Cr3 moved by 0.00098 0.00000 -0.01497
Be1 -0.03844 -0.02102 -0.02233
Be2 0.02416 0.01031 -0.02142
F1 -0.00560 0.00086 0.01063
F2 0.00295 0.00186 -0.00526
F3 0.00225 -0.00195 -0.00599
F4 0.01224 0.00613 0.00464
F5 -0.00356 -0.00189 0.01363
F6 -0.00209 0.00024 0.00956
F7 0.00440 -0.00209 0.00254
F8 0.00009 0.00031 -0.00282
F9 -0.02953 0.01055 -0.10604
F10 -0.00443 0.00393 0.01534
F11 0.00972 -0.00044 0.01059
F12 0.01625 0.00435 -0.01001
F13 0.05011 0.00680 -0.04037
F14 -0.00246 0.00026 0.00201
F15 -0.00654 0.00385 0.00180
F16 -0.00346 -0.00186 0.00265
F17 0.00131 0.00254 -0.03408
F18 -0.03203 0.01008 -0.11903
F19 0.00070 -0.00072 -0.00410
F20 0.00069 -0.00019 0.00279
F21 0.00269 -0.00351 0.01799
F22 0.05947 -0.00181 -0.05584
F23 -0.01133 -0.00461 -0.00461
F24 -0.00668 0.00234 0.01014
Cr1 0.00732 -0.00027 -0.05160
Cr2 -0.00508 0.00018 0.01966
Cr3 -0.02986 -0.00248 0.39986
Cr4 -0.00037 0.00007 -0.01573
Pt1 -0.00655 -0.00131 0.00376
Pt2 -0.03399 -0.01523 -0.01219
Pt3 0.00526 0.00083 -0.00179
Pt4 0.02238 -0.00611 -0.01441

Cr3 moved by 0.01482 -0.00229 0.00003
Be1 0.01336 0.00723 0.02565
Be2 0.01653 0.02088 -0.04116
F1 0.01018 -0.00081 -0.00438
F2 -0.01342 -0.00248 0.00540
F3 -0.00851 0.00279 -0.00505
F4 -0.00604 -0.00287 0.00315
F5 0.01044 -0.00031 0.01187
F6 0.00613 0.00025 -0.00065
F7 -0.00764 0.00160 -0.00599
F8 -0.00698 0.00019 -0.00094
F9 0.05160 -0.00210 0.04696
F10 0.00801 -0.00445 -0.01148
F11 -0.00890 0.00288 -0.00805
F12 -0.01274 -0.00190 -0.00140
F13 0.11234 0.01633 -0.03415
F14 -0.01019 -0.00097 0.00385
F15 -0.01355 0.00810 0.00089
F16 -0.00513 -0.00308 0.00515
F17 0.03541 -0.03218 0.00003
F18 0.04434 -0.00329 0.04818
F19 -0.01032 0.00156 -0.01051
F20 -0.00292 -0.00026 0.00059
F21 0.01552 -0.00669 0.01878
F22 0.12094 -0.01068 -0.04503
F23 -0.01516 -0.00505 -0.00130
F24 -0.00921 0.00216 0.01276
Cr1 -0.03682 0.00086 -0.00977
Cr2 0.03865 0.00090 0.00763
Cr3 -0.41002 0.02578 0.00127
Cr4 0.02203 -0.00084 0.00194
Pt1 0.01849 -0.00027 -0.00171
Pt2 0.01280 0.00629 0.01250
Pt3 0.01989 -0.00084 -0.00022
Pt4 0.02085 -0.01874 -0.02484

Cr3 moved by -0.01482 0.00229 -0.00003
Be1 -0.01363 -0.00850 -0.02545
Be2 -0.01643 -0.01961 0.04091
F1 -0.00822 0.00137 0.00590
F2 0.01140 0.00301 -0.00690
F3 0.00626 -0.00230 -0.00024
F4 0.00822 0.00326 0.00225
F5 -0.01437 -0.00209 -0.00905
F6 -0.00691 0.00027 -0.00013
F7 0.01119 -0.00393 0.00371
F8 0.00772 0.00033 0.00172
F9 -0.04739 0.00480 -0.04417
F10 -0.00918 0.00341 0.00962
F11 0.00562 -0.00046 0.00798
F12 0.01393 0.00089 0.00317
F13 -0.12226 -0.01466 0.04259
F14 0.00913 0.00346 -0.00637
F15 0.01073 -0.00726 -0.00756
F16 0.00791 0.00384 0.00156
F17 -0.03598 0.03195 -0.00098
F18 -0.04870 0.00074 -0.04829
F19 0.01420 -0.00397 0.00765
F20 0.00374 -0.00005 0.00039
F21 -0.01228 0.00452 -0.01852
F22 -0.11235 0.01209 0.03645
F23 0.01196 0.00293 0.00114
F24 0.01047 -0.00132 -0.01061
Cr1 0.03768 -0.00107 0.00881
Cr2 -0.03933 -0.00111 -0.00666
Cr3 0.41147 -0.02582 -0.00176
Cr4 -0.02265 0.00071 -0.00121
Pt1 -0.01841 0.00118 0.00180
Pt2 -0.01260 -0.00541 -0.01285
Pt3 -0.01929 0.00050 0.00142
Pt4 -0.02163 0.01833 0.02369

Pt1 moved by 0.00000 0.01500 0.00000
Be1 -0.00057 0.00125 -0.00340
Be2 -0.00060 0.00244 0.00327
F1 0.00169 -0.00169 0.00006
F2 0.02941 0.08588 -0.05924
F3 -0.05225 0.05709 -0.03497
F4 0.04356 0.07594 -0.06596
F5 -0.00123 -0.00097 0.00210
F6 -0.00017 0.00024 -0.00020
F7 -0.06295 0.06577 -0.02163
F8 -0.00044 0.00055 0.00001
F9 0.00163 0.00110 0.00040
F10 -0.00029 -0.00055 -0.00026
F11 0.00067 0.00011 0.00457
F12 -0.00417 -0.00148 0.00447
F13 0.00146 0.00138 0.00220
F14 -0.00301 0.00048 0.00304
F15 -0.00183 0.00060 -0.00124
F16 0.00146 0.00014 0.00553
F17 -0.00042 -0.00015 -0.00074
F18 -0.00429 -0.00339 -0.00068
F19 0.00299 -0.00176 0.00255
F20 0.00103 0.00002 0.00135
F21 0.00188 -0.00124 -0.00016
F22 -0.00056 0.00044 -0.00190
F23 -0.00390 -0.00202 -0.00390
F24 0.00411 -0.00051 0.00018
Cr1 -0.00040 -0.00019 -0.00148
Cr2 0.01886 -0.00071 -0.00398
Cr3 -0.00042 -0.00005 0.00130
Cr4 -0.00647 0.00152 -0.01568
Pt1 0.03156 -0.30349 0.18299
Pt2 0.00338 0.02175 0.00982
Pt3 0.00090 0.00355 -0.00552
Pt4 -0.00061 -0.00205 -0.00293

Pt1 moved by 0.00000 -0.01500 0.00000
Be1 0.00057 -0.00243 0.00339
Be2 0.00059 -0.00122 -0.00328
F1 0.00034 0.00220 0.00140
F2 -0.03492 -0.08763 0.06226
F3 0.05306 -0.05750 0.03101
F4 -0.03787 -0.07354 0.06740
F5 -0.00269 -0.00144 0.00073
F6 -0.00061 0.00028 -0.00058
F7 0.06284 -0.06732 0.01752
F8 0.00122 -0.00003 0.00077
F9 0.00168 0.00132 -0.00034
F10 -0.00091 -0.00051 -0.00162
F11 -0.00402 0.00230 -0.00468
F12 0.00535 0.00045 -0.00258
F13 -0.00038 0.00111 0.00034
F14 0.00199 0.00201 -0.00555
F15 -0.00097 0.00018 -0.00548
F16 0.00131 0.00062 0.00116
F17 -0.00040 -0.00016 -0.00023
F18 0.00077 0.00106 0.00302
F19 0.00095 -0.00066 -0.00536
F20 -0.00018 -0.00033 -0.00037
F21 0.00129 -0.00090 0.00033
F22 -0.00069 0.00039 -0.00021
F23 0.00073 -0.00012 0.00371
F24 -0.00286 0.00134 0.00195
Cr1 0.00126 -0.00002 0.00054
Cr2 -0.01972 0.00036 0.00494
Cr3 0.00105 -0.00010 -0.00209
Cr4 0.00578 -0.00151 0.01655
Pt1 -0.03098 0.30474 -0.18316
Pt2 -0.00329 -0.02079 -0.00996
Pt3 -0.00033 -0.00388 0.00672
Pt4 0.00006 0.00173 0.00173

Pt1 moved by -0.00098 0.00000 0.01497
Be1 -0.00209 -0.00223 0.00391
Be2 -0.00181 -0.00126 -0.00365
F1 0.00273 0.00121 0.00228
F2 -0.05091 -0.07061 0.09580
F3 0.03825 -0.02118 0.06660
F4 -0.05108 -0.05923 0.12178
F5 -0.00320 -0.00174 0.00038
F6 -0.00008 0.00027 -0.00084
F7 0.02709 -0.01988 0.04790
F8 0.00448 0.00003 -0.00098
F9 0.00315 0.00163 0.00074
F10 0.00039 -0.00076 -0.00240
F11 -0.00248 0.00192 -0.00222
F12 0.00627 0.00044 -0.00364
F13 0.00007 0.00135 0.00186
F14 0.00052 0.00249 -0.00629
F15 -0.00208 0.00076 -0.00535
F16 0.00009 0.00029 0.00049
F17 0.00019 -0.00014 0.00010
F18 0.00388 0.00105 0.00682
F19 -0.00070 -0.00004 -0.00662
F20 -0.00069 -0.00037 -0.00095
F21 0.00244 -0.00115 0.00074
F22 0.00106 0.00062 -0.00063
F23 0.00211 0.00049 0.00510
F24 -0.00165 0.00099 0.00192
Cr1 -0.00171 -0.00002 0.00212
Cr2 -0.02670 0.00118 0.01378
Cr3 -0.00268 -0.00014 -0.00471
Cr4 0.01207 -0.00370 0.01111
Pt1 0.06047 0.18118 -0.32948
Pt2 -0.02009 -0.00930 -0.02523
Pt3 0.00023 -0.00630 0.00865
Pt4 0.00250 0.00214 0.00089

Pt1 moved by 0.00098 0.00000 -0.01497
Be1 0.00209 0.00106 -0.00393
Be2 0.00182 0.00248 0.00365
F1 -0.00071 -0.00067 -0.00077
F2 0.04417 0.06582 -0.09320
F3 -0.03901 0.02077 -0.07191
F4 0.05836 0.06506 -0.12071
F5 -0.00073 -0.00067 0.00246
F6 -0.00070 0.00026 0.00006
F7 -0.02457 0.01837 -0.05051
F8 -0.00370 0.00047 0.00176
F9 0.00016 0.00078 -0.00069
F10 -0.00160 -0.00030 0.00053
F11 -0.00084 0.00049 0.00214
F12 -0.00513 -0.00149 0.00554
F13 0.00100 0.00114 0.00068
F14 -0.00155 0.00006 0.00369
F15 -0.00071 0.00001 -0.00136
F16 0.00269 0.00043 0.00625
F17 -0.00100 -0.00017 -0.00107
F18 -0.00742 -0.00335 -0.00452
F19 0.00464 -0.00237 0.00382
F20 0.00149 0.00006 0.00190
F21 0.00073 -0.00100 -0.00057
F22 -0.00232 0.00021 -0.00149
F23 -0.00529 -0.00264 -0.00530
F24 0.00289 -0.00015 0.00018
Cr1 0.00260 -0.00019 -0.00307
Cr2 0.02589 -0.00148 -0.01276
Cr3 0.00331 -0.00001 0.00394
Cr4 -0.01295 0.00368 -0.01020
Pt1 -0.06103 -0.18016 0.32989
Pt2 0.02014 0.00999 0.02511
Pt3 0.00033 0.00596 -0.00745
Pt4 -0.00304 -0.00246 -0.00210

Pt1 moved by 0.01482 -0.00229 0.00003
Be1 0.01150 -0.00129 0.00009
Be2 0.01692 0.00064 -0.00076
F1 -0.01098 0.00464 0.00882
F2 0.07559 0.03186 -0.04092
F3 0.15850 -0.06661 0.06197
F4 0.08624 0.03476 -0.04455
F5 -0.00313 -0.00099 0.00126
F6 -0.00359 0.00036 0.00015
F7 0.15397 -0.07686 0.02515
F8 -0.00322 0.00071 0.00461
F9 -0.00455 -0.00017 -0.00406
F10 -0.00823 0.00062 0.00204
F11 -0.00850 0.00282 -0.00711
F12 -0.00457 -0.00144 0.00337
F13 -0.00238 0.00046 -0.00122
F14 0.01005 0.00337 -0.00825
F15 0.00347 -0.00181 -0.00142
F16 0.00731 0.00295 0.00080
F17 -0.00358 -0.00016 -0.00163
F18 -0.01084 -0.00400 -0.00331
F19 0.00771 -0.00321 0.00504
F20 -0.00080 -0.00027 -0.00431
F21 -0.00600 0.00057 -0.00324
F22 -0.00961 -0.00117 0.00256
F23 -0.00965 -0.00283 0.00058
F24 -0.00745 0.00167 0.00201
Cr1 0.02017 -0.00037 -0.00392
Cr2 0.01729 0.00277 -0.01942
Cr3 0.01894 0.00041 0.00707
Cr4 0.01309 0.00045 0.03725
Pt1 -0.52003 0.07783 -0.00217
Pt2 0.03595 -0.00601 -0.01919
Pt3 -0.01605 -0.00022 0.00045
Pt4 -0.00352 0.00050 0.00224

Pt1 moved by -0.01482 0.00229 -0.00003
Be1 -0.01150 0.00011 -0.00010
Be2 -0.01697 0.00056 0.00072
F1 0.01304 -0.00414 -0.00745
F2 -0.07945 -0.03346 0.04196
F3 -0.14850 0.06028 -0.06183
F4 -0.08179 -0.03177 0.04702
F5 -0.00081 -0.00142 0.00156
F6 0.00281 0.00017 -0.00094
F7 -0.16266 0.08193 -0.03292
F8 0.00400 -0.00021 -0.00386
F9 0.00786 0.00258 0.00412
F10 0.00703 -0.00168 -0.00392
F11 0.00513 -0.00039 0.00699
F12 0.00569 0.00041 -0.00148
F13 0.00344 0.00202 0.00374
F14 -0.01105 -0.00089 0.00575
F15 -0.00627 0.00259 -0.00530
F16 -0.00453 -0.00218 0.00587
F17 0.00276 -0.00015 0.00066
F18 0.00735 0.00163 0.00572
F19 -0.00378 0.00080 -0.00785
F20 0.00161 -0.00003 0.00529
F21 0.00919 -0.00272 0.00343
F22 0.00837 0.00200 -0.00468
F23 0.00654 0.00071 -0.00081
F24 0.00867 -0.00083 0.00014
Cr1 -0.01933 0.00017 0.00299
Cr2 -0.01806 -0.00326 0.02066
Cr3 -0.01830 -0.00057 -0.00788
Cr4 -0.01388 -0.00056 -0.03650
Pt1 0.51940 -0.07791 0.00252
Pt2 -0.03561 0.00712 0.01901
Pt3 0.01661 -0.00012 0.00076
Pt4 0.00299 -0.00080 -0.00342

Pt3 moved by 0.00000 0.01500 0.00000
Be1 -0.00053 -0.00239 0.00323
Be2 -0.00049 -0.00120 -0.00337
F1 0.00190 0.00033 0.00166
F2 -0.00336 -0.00048 0.00341
F3 -0.00157 0.00047 -0.00057
F4 0.00124 -0.00003 0.00488
F5 -0.00470 -0.00338 -0.00047
F6 -0.00041 0.00027 -0.00065
F7 0.00283 -0.00183 0.00286
F8 0.00102 0.00039 0.00113
F9 0.00191 0.00134 -0.00023
F10 -0.00061 -0.00054 -0.00175
F11 -0.00399 0.00232 -0.00384
F12 0.00400 0.00027 0.00009
F13 0.00124 -0.00070 0.00063
F14 0.03213 0.08910 -0.06190
F15 -0.05114 0.05653 -0.03474
F16 0.04279 0.07705 -0.06533
F17 -0.00020 -0.00018 -0.00029
F18 -0.00107 -0.00090 0.00183
F19 -0.06440 0.06526 -0.02264
F20 -0.00041 0.00005 0.00014
F21 0.00152 -0.00092 0.00043
F22 -0.00037 0.00044 -0.00037
F23 0.00067 -0.00032 0.00444
F24 -0.00409 0.00173 0.00457
Cr1 -0.00017 -0.00007 0.00129
Cr2 -0.00623 0.00008 -0.01496
Cr3 -0.00038 -0.00020 -0.00141
Cr4 0.01880 -0.00235 -0.00421
Pt1 0.00056 0.00415 -0.00604
Pt2 -0.00038 -0.00145 -0.00240
Pt3 0.03079 -0.30378 0.18550
Pt4 0.00313 0.02092 0.00905

Pt3 moved by 0.00000 -0.01500 0.00000
Be1 0.00052 0.00122 -0.00325
Be2 0.00050 0.00243 0.00336
F1 0.00011 0.00021 -0.00012
F2 0.00142 0.00104 -0.00493
F3 -0.00071 -0.00001 -0.00480
F4 0.00102 0.00048 0.00046
F5 0.00084 0.00097 0.00335
F6 -0.00038 0.00025 -0.00013
F7 0.00076 -0.00051 -0.00512
F8 -0.00020 0.00014 -0.00034
F9 0.00140 0.00107 0.00028
F10 -0.00060 -0.00052 -0.00013
F11 0.00065 0.00010 0.00377
F12 -0.00281 -0.00132 0.00178
F13 -0.00015 0.00315 0.00183
F14 -0.03674 -0.08876 0.06393
F15 0.05136 -0.05664 0.02938
F16 -0.03657 -0.07420 0.06802
F17 -0.00062 -0.00013 -0.00068
F18 -0.00250 -0.00143 0.00046
F19 0.06486 -0.06721 0.01808
F20 0.00122 -0.00037 0.00084
F21 0.00165 -0.00123 -0.00025
F22 -0.00089 0.00038 -0.00175
F23 -0.00386 -0.00185 -0.00467
F24 0.00533 -0.00088 -0.00243
Cr1 0.00104 -0.00014 -0.00225
Cr2 0.00530 -0.00015 0.01604
Cr3 0.00101 0.00005 0.00065
Cr4 -0.01941 0.00209 0.00496
Pt1 -0.00051 -0.00328 0.00618
Pt2 0.00034 0.00233 0.00226
Pt3 -0.02985 0.30387 -0.18456
Pt4 -0.00353 -0.02116 -0.01026

Pt3 moved by -0.00098 0.00000 0.01497
Be1 -0.00191 0.00131 -0.00366
Be2 -0.00207 0.00225 0.00390
F1 0.00053 0.00040 0.00137
F2 0.00002 0.00138 -0.00568
F3 -0.00180 0.00061 -0.00467
F4 -0.00017 0.00018 -0.00027
F5 0.00382 0.00076 0.00710
F6 0.00019 0.00028 0.00020
F7 -0.00083 0.00013 -0.00638
F8 -0.00069 0.00023 -0.00100
F9 0.00250 0.00129 0.00068
F10 0.00108 -0.00074 -0.00052
F11 0.00216 0.00001 0.00507
F12 -0.00165 -0.00129 0.00179
F13 0.00221 0.00228 0.00282
F14 -0.05315 -0.07205 0.09823
F15 0.03888 -0.02077 0.06624
F16 -0.04971 -0.05978 0.12271
F17 -0.00011 -0.00015 -0.00093
F18 -0.00299 -0.00174 0.00011
F19 0.02976 -0.02052 0.04877
F20 0.00451 -0.00005 -0.00093
F21 0.00307 -0.00155 0.00079
F22 0.00035 0.00064 -0.00250
F23 -0.00244 -0.00117 -0.00234
F24 0.00618 -0.00117 -0.00346
Cr1 -0.00254 0.00012 -0.00480
Cr2 0.01226 -0.00320 0.01134
Cr3 -0.00181 -0.00009 0.00218
Cr4 -0.02661 0.00242 0.01386
Pt1 -0.00002 -0.00571 0.00812
Pt2 0.00269 0.00275 0.00142
Pt3 0.05895 0.18262 -0.33414
Pt4 -0.02064 -0.00968 -0.02545

Pt3 moved by 0.00098 0.00000 -0.01497
Be1 0.00191 -0.00249 0.00365
Be2 0.00207 -0.00103 -0.00392
F1 0.00148 0.00014 0.00017
F2 -0.00196 -0.00077 0.00407
F3 -0.00048 -0.00015 -0.00069
F4 0.00244 0.00023 0.00565
F5 -0.00771 -0.00314 -0.00425
F6 -0.00097 0.00024 -0.00098
F7 0.00442 -0.00246 0.00413
F8 0.00146 0.00029 0.00176
F9 0.00080 0.00112 -0.00064
F10 -0.00229 -0.00032 -0.00136
F11 -0.00549 0.00241 -0.00515
F12 0.00283 0.00025 0.00006
F13 -0.00113 0.00021 -0.00032
F14 0.04715 0.06912 -0.09649
F15 -0.04012 0.02066 -0.07289
F16 0.05742 0.06601 -0.12034
F17 -0.00071 -0.00016 -0.00003
F18 -0.00059 -0.00060 0.00218
F19 -0.02694 0.01890 -0.05189
F20 -0.00370 -0.00027 0.00189
F21 0.00010 -0.00059 -0.00061
F22 -0.00162 0.00019 0.00039
F23 -0.00072 -0.00099 0.00214
F24 -0.00498 0.00202 0.00562
Cr1 0.00341 -0.00033 0.00385
Cr2 -0.01338 0.00308 -0.01023
Cr3 0.00245 -0.00007 -0.00295
Cr4 0.02604 -0.00265 -0.01305
Pt1 0.00006 0.00658 -0.00798
Pt2 -0.00273 -0.00186 -0.00156
Pt3 -0.05870 -0.18275 0.33549
Pt4 0.02017 0.00916 0.02425

Pt3 moved by 0.01482 -0.00229 0.00003
Be1 0.01715 -0.00068 -0.00073
Be2 0.01153 0.00127 0.00007
F1 -0.00196 -0.00038 -0.00175
F2 0.00963 0.00265 -0.00778
F3 0.00373 -0.00197 -0.00083
F4 0.00711 0.00281 0.00011
F5 -0.01106 -0.00370 -0.00300
F6 -0.00356 0.00023 -0.00153
F7 0.00748 -0.00344 0.00539
F8 -0.00087 0.00057 -0.00448
F9 -0.00599 -0.00045 -0.00335
F10 -0.00960 0.00107 0.00270
F11 -0.00996 0.00217 0.00080
F12 -0.00750 -0.00187 0.00184
F13 -0.01152 0.00531 0.00936
F14 0.07737 0.03341 -0.04254
F15 0.15977 -0.06590 0.06186
F16 0.08549 0.03439 -0.04284
F17 -0.00363 -0.00001 0.00006
F18 -0.00299 -0.00102 0.00099
F19 0.16086 -0.07821 0.02760
F20 -0.00311 0.00004 0.00458
F21 -0.00462 0.00032 -0.00400
F22 -0.00828 -0.00080 0.00192
F23 -0.00841 -0.00313 -0.00712
F24 -0.00464 0.00097 0.00352
Cr1 0.01912 -0.00079 0.00699
Cr2 0.01299 0.00225 0.03761
Cr3 0.02013 0.00073 -0.00383
Cr4 0.01763 0.00288 -0.01996
Pt1 -0.01629 0.00046 -0.00009
Pt2 -0.00326 0.00107 0.00283
Pt3 -0.52833 0.07632 -0.00445
Pt4 0.03565 -0.00656 -0.01998

Pt3 moved by -0.01482 0.00229 -0.00003
Be1 -0.01720 -0.00048 0.00068
Be2 -0.01152 -0.00004 -0.00008
F1 0.00394 0.00092 0.00328
F2 -0.01155 -0.00211 0.00627
F3 -0.00601 0.00244 -0.00454
F4 -0.00484 -0.00236 0.00521
F5 0.00722 0.00124 0.00595
F6 0.00278 0.00029 0.00075
F7 -0.00390 0.00110 -0.00765
F8 0.00165 -0.00004 0.00527
F9 0.00931 0.00286 0.00341
F10 0.00842 -0.00213 -0.00459
F11 0.00671 0.00027 -0.00091
F12 0.00866 0.00082 0.00006
F13 0.01264 -0.00287 -0.00699
F14 -0.08042 -0.03312 0.04268
F15 -0.15020 0.05994 -0.06300
F16 -0.08068 -0.03115 0.04674
F17 0.00281 -0.00030 -0.00103
F18 -0.00060 -0.00132 0.00129
F19 -0.16992 0.08313 -0.03621
F20 0.00391 -0.00036 -0.00364
F21 0.00779 -0.00246 0.00419
F22 0.00703 0.00163 -0.00404
F23 0.00521 0.00098 0.00687
F24 0.00583 -0.00010 -0.00138
Cr1 -0.01824 0.00058 -0.00797
Cr2 -0.01402 -0.00244 -0.03664
Cr3 -0.01952 -0.00088 0.00307
Cr4 -0.01816 -0.00330 0.02100
Pt1 0.01634 0.00040 0.00024
Pt2 0.00324 -0.00018 -0.00294
Pt3 0.52910 -0.07746 0.00588
Pt4 -0.03581 0.00649 0.01873
```

### The modes' shifts

Each relaxed mode's eigenvector was applied to the two cells' dynamical matrices, which gives its frequency in each to first order and keeps the modes paired. The bulk modulus from the two cells is 1.4137/0.02400 = 58.9 GPa. For the highest mode the slope is (868.53 − 859.04)/1.4137 = 6.72 cm⁻¹ per GPa, and its Grüneisen parameter, the modulus times the slope over the frequency, is 58.9 × 6.72/864.0 = 0.46. An error bar is half the difference between the slopes from squeezing and from stretching, so it holds both the noise and the curvature.

| cm⁻¹ | Symmetry | Squeezed | Stretched | Slope (cm⁻¹ per GPa) | Grüneisen parameter | Kinetic energy and motion |
| --- | --- | --- | --- | --- | --- | --- |
| 25.43 | A | 24.78 | 26.33 | -1.10 ± 0.19 | -2.54 | Pt 71%, F 27% |
| 59.52 | B | 60.49 | 58.75 | 1.23 ± 0.14 | 1.22 | F 41%, Pt 37%, Cr 22% |
| 64.33 | A | 64.82 | 64.03 | 0.56 ± 0.12 | 0.51 | F 53%, Pt 24%, Cr 21% |
| 68.08 | B | 69.69 | 66.69 | 2.12 ± 0.14 | 1.83 | Pt 77%, F 19% |
| 75.50 | A | 76.67 | 74.51 | 1.53 ± 0.12 | 1.19 | Pt 58%, F 29% |
| 76.63 | B | 77.55 | 75.80 | 1.24 ± 0.05 | 0.95 | Pt 76%, F 18% |
| 94.90 | A | 95.06 | 94.89 | 0.12 ± 0.11 | 0.07 | Pt 70%, F 25% |
| 97.64 | B | 98.08 | 97.27 | 0.57 ± 0.05 | 0.35 | Pt 75%, F 25% |
| 105.14 | B | 105.66 | 104.73 | 0.66 ± 0.07 | 0.37 | Pt 45%, F 39% |
| 113.73 | A | 114.99 | 112.90 | 1.48 ± 0.29 | 0.77 | F 69%, Pt 23% |
| 114.77 | B | 116.14 | 113.60 | 1.80 ± 0.13 | 0.92 | F 48%, Cr 47% |
| 118.67 | A | 119.89 | 117.57 | 1.64 ± 0.08 | 0.81 | Pt 38%, F 36%, Cr 26% |
| 125.75 | B | 127.12 | 124.53 | 1.83 ± 0.10 | 0.86 | F 54%, Pt 28%, Cr 16% |
| 126.50 | A | 127.31 | 125.83 | 1.05 ± 0.09 | 0.49 | Pt 48%, F 38% |
| 131.01 | B | 132.85 | 129.42 | 2.42 ± 0.16 | 1.09 | F 60%, Cr 24% |
| 133.43 | A | 134.42 | 132.68 | 1.23 ± 0.16 | 0.54 | F 51%, Cr 36% |
| 139.91 | A | 142.14 | 138.07 | 2.88 ± 0.25 | 1.21 | F 82% |
| 141.29 | B | 143.11 | 139.77 | 2.36 ± 0.18 | 0.98 | F 54%, Cr 32% |
| 148.19 | B | 149.29 | 147.24 | 1.45 ± 0.09 | 0.58 | F 58%, Cr 28% |
| 148.32 | A | 149.13 | 147.72 | 1.00 ± 0.14 | 0.40 | F 69%, Pt 19% |
| 155.50 | A | 157.06 | 154.18 | 2.04 ± 0.16 | 0.77 | F 80%; shifts BeF₄ groups |
| 157.86 | B | 160.53 | 155.73 | 3.40 ± 0.35 | 1.27 | F 95% |
| 159.88 | A | 161.33 | 158.58 | 1.95 ± 0.09 | 0.72 | F 68%, Cr 20% |
| 174.01 | B | 177.73 | 170.74 | 4.95 ± 0.27 | 1.67 | F 81% |
| 174.52 | A | 176.89 | 172.47 | 3.13 ± 0.20 | 1.06 | F 69%, Pt 18% |
| 178.81 | A | 180.43 | 177.41 | 2.14 ± 0.13 | 0.70 | F 68%, Pt 21% |
| 186.12 | B | 188.04 | 184.61 | 2.43 ± 0.27 | 0.77 | F 96% |
| 188.35 | A | 193.49 | 183.71 | 6.92 ± 0.28 | 2.16 | F 85% |
| 192.72 | B | 194.68 | 191.09 | 2.54 ± 0.21 | 0.78 | F 95% |
| 201.13 | B | 202.92 | 199.66 | 2.31 ± 0.20 | 0.68 | F 90% |
| 201.91 | B | 204.08 | 200.08 | 2.83 ± 0.21 | 0.83 | F 93% |
| 204.22 | A | 206.70 | 202.06 | 3.28 ± 0.19 | 0.95 | F 83% |
| 207.55 | A | 210.13 | 205.32 | 3.40 ± 0.22 | 0.97 | F 95% |
| 209.01 | A | 211.78 | 206.57 | 3.69 ± 0.20 | 1.04 | F 83% |
| 210.69 | B | 212.58 | 209.09 | 2.47 ± 0.19 | 0.69 | F 88% |
| 216.54 | A | 217.65 | 215.62 | 1.44 ± 0.13 | 0.39 | F 70%, Cr 23% |
| 220.72 | B | 222.41 | 219.30 | 2.20 ± 0.18 | 0.59 | F 88% |
| 225.74 | A | 227.64 | 224.12 | 2.49 ± 0.18 | 0.65 | F 92% |
| 227.17 | B | 229.35 | 225.29 | 2.88 ± 0.18 | 0.75 | F 90% |
| 232.45 | B | 232.92 | 232.13 | 0.56 ± 0.11 | 0.14 | F 83% |
| 237.71 | B | 238.39 | 237.20 | 0.84 ± 0.11 | 0.21 | F 85% |
| 239.52 | A | 241.36 | 237.93 | 2.42 ± 0.16 | 0.60 | F 86% |
| 244.52 | B | 245.22 | 244.00 | 0.87 ± 0.12 | 0.21 | F 84% |
| 245.88 | B | 247.20 | 244.76 | 1.73 ± 0.12 | 0.41 | F 86% |
| 246.35 | A | 247.91 | 244.96 | 2.08 ± 0.11 | 0.50 | F 86% |
| 256.95 | A | 257.61 | 256.40 | 0.85 ± 0.08 | 0.20 | F 71%, Cr 25% |
| 264.64 | B | 266.08 | 263.40 | 1.90 ± 0.13 | 0.42 | F 77%, Cr 19% |
| 266.39 | A | 266.47 | 266.40 | 0.06 ± 0.06 | 0.01 | F 65%, Cr 32% |
| 273.79 | A | 275.80 | 271.99 | 2.70 ± 0.13 | 0.58 | F 78%, Cr 18% |
| 288.59 | A | 290.38 | 287.03 | 2.37 ± 0.14 | 0.48 | F 88%; bends BeF₄ groups |
| 300.21 | B | 302.56 | 298.02 | 3.21 ± 0.07 | 0.63 | F 90% |
| 309.94 | B | 312.35 | 307.60 | 3.36 ± 0.02 | 0.64 | F 93% |
| 314.72 | A | 317.71 | 312.01 | 4.03 ± 0.16 | 0.76 | F 94%; bends BeF₄ groups |
| 315.61 | B | 317.56 | 313.77 | 2.68 ± 0.06 | 0.50 | F 84% |
| 319.23 | B | 321.15 | 317.41 | 2.64 ± 0.05 | 0.49 | F 88% |
| 345.53 | A | 350.02 | 341.07 | 6.33 ± 0.05 | 1.08 | F 93% |
| 357.98 | A | 362.09 | 353.90 | 5.80 ± 0.05 | 0.95 | F 94% |
| 358.05 | B | 361.59 | 354.46 | 5.04 ± 0.09 | 0.83 | F 80% |
| 370.95 | B | 374.64 | 367.25 | 5.23 ± 0.07 | 0.83 | F 74%, Cr 21% |
| 376.07 | A | 380.16 | 371.94 | 5.81 ± 0.10 | 0.91 | F 75%, Cr 17% |
| 388.03 | B | 392.64 | 383.44 | 6.51 ± 0.05 | 0.99 | F 85% |
| 388.82 | A | 393.24 | 384.38 | 6.26 ± 0.08 | 0.95 | F 83% |
| 398.10 | B | 402.50 | 393.71 | 6.22 ± 0.06 | 0.92 | F 81% |
| 422.14 | A | 426.29 | 417.91 | 5.93 ± 0.13 | 0.83 | F 65%, Cr 31% |
| 433.86 | A | 437.41 | 430.27 | 5.05 ± 0.08 | 0.69 | F 94% |
| 440.46 | B | 442.83 | 437.94 | 3.46 ± 0.14 | 0.46 | F 87%; stretches Pt–F |
| 442.32 | A | 446.53 | 438.04 | 6.00 ± 0.11 | 0.80 | F 63%, Cr 29% |
| 448.32 | A | 451.24 | 445.28 | 4.22 ± 0.13 | 0.55 | F 95%; stretches Pt–F |
| 467.70 | B | 471.02 | 464.29 | 4.76 ± 0.12 | 0.60 | F 88%; stretches Pt–F |
| 496.13 | B | 499.42 | 492.66 | 4.79 ± 0.18 | 0.57 | F 72%, Cr 21%; stretches Cr–F |
| 514.05 | A | 517.63 | 510.18 | 5.27 ± 0.26 | 0.60 | F 79%; bends BeF₄ groups |
| 514.56 | B | 518.10 | 510.76 | 5.19 ± 0.25 | 0.59 | F 68%, Cr 24%; stretches Cr–F |
| 518.13 | B | 521.84 | 514.16 | 5.43 ± 0.24 | 0.62 | F 74%, Cr 23%; stretches Cr–F |
| 528.59 | B | 532.43 | 524.53 | 5.59 ± 0.23 | 0.62 | F 66%, Cr 29%; stretches Cr–F |
| 529.78 | A | 534.06 | 525.23 | 6.24 ± 0.27 | 0.69 | F 75%, Cr 19%; stretches Cr–F |
| 539.74 | A | 545.24 | 533.95 | 7.99 ± 0.30 | 0.87 | F 85%; stretches Pt–F and Cr–F |
| 543.15 | B | 551.95 | 534.21 | 12.55 ± 0.24 | 1.36 | F 78%, Cr 19%; stretches Cr–F |
| 544.38 | B | 554.93 | 533.74 | 14.99 ± 0.22 | 1.62 | F 77%, Cr 23%; stretches Cr–F |
| 545.19 | A | 555.07 | 535.22 | 14.04 ± 0.22 | 1.52 | F 79%, Cr 20%; stretches Cr–F |
| 546.11 | A | 554.22 | 537.81 | 11.61 ± 0.26 | 1.25 | F 82%; stretches Cr–F |
| 547.63 | A | 553.62 | 541.44 | 8.61 ± 0.24 | 0.93 | F 83%; stretches Cr–F and Pt–F |
| 550.93 | B | 557.29 | 544.32 | 9.17 ± 0.28 | 0.98 | F 84%; stretches Cr–F and Pt–F |
| 564.22 | B | 568.59 | 559.46 | 6.46 ± 0.36 | 0.67 | F 86%; stretches Cr–F and Pt–F |
| 568.74 | B | 572.22 | 564.87 | 5.20 ± 0.34 | 0.54 | F 86%; stretches Pt–F |
| 569.16 | A | 573.33 | 564.57 | 6.20 ± 0.36 | 0.64 | F 91%; stretches Pt–F and Cr–F |
| 581.41 | A | 584.69 | 577.71 | 4.94 ± 0.35 | 0.50 | F 91%; stretches Pt–F and Cr–F |
| 585.62 | B | 588.86 | 581.94 | 4.90 ± 0.36 | 0.49 | F 89%; stretches Pt–F and Cr–F |
| 601.75 | A | 604.26 | 598.80 | 3.86 ± 0.35 | 0.38 | F 94%; stretches Pt–F and Cr–F |
| 609.49 | B | 612.54 | 606.04 | 4.60 ± 0.33 | 0.44 | F 91%; stretches Pt–F |
| 611.85 | B | 614.83 | 608.49 | 4.49 ± 0.32 | 0.43 | F 92%; stretches Pt–F |
| 635.09 | A | 636.92 | 632.84 | 2.88 ± 0.33 | 0.27 | F 98%; stretches Cr–F and Pt–F |
| 664.49 | A | 666.58 | 661.97 | 3.26 ± 0.34 | 0.29 | F 81%, Cr 19%; stretches Be–F symmetrically |
| 681.14 | A | 683.87 | 678.00 | 4.16 ± 0.34 | 0.36 | F 75%, Cr 22%; stretches Cr–F |
| 724.84 | A | 731.87 | 717.21 | 10.37 ± 0.54 | 0.84 | Be 74%, F 25%; stretches Be–F out of phase |
| 753.70 | A | 759.71 | 747.09 | 8.93 ± 0.52 | 0.70 | Be 68%, F 31%; stretches Be–F out of phase |
| 778.43 | B | 783.28 | 773.01 | 7.26 ± 0.49 | 0.55 | Be 82%, F 18%; stretches Be–F out of phase |
| 787.74 | B | 794.10 | 780.86 | 9.36 ± 0.48 | 0.70 | Be 82%, F 16%; stretches Be–F out of phase |
| 855.10 | B | 860.10 | 849.56 | 7.45 ± 0.46 | 0.51 | Be 75%, F 25%; stretches Be–F out of phase |
| 864.02 | B | 868.53 | 859.04 | 6.72 ± 0.41 | 0.46 | Be 78%, F 21%; stretches Be–F out of phase |

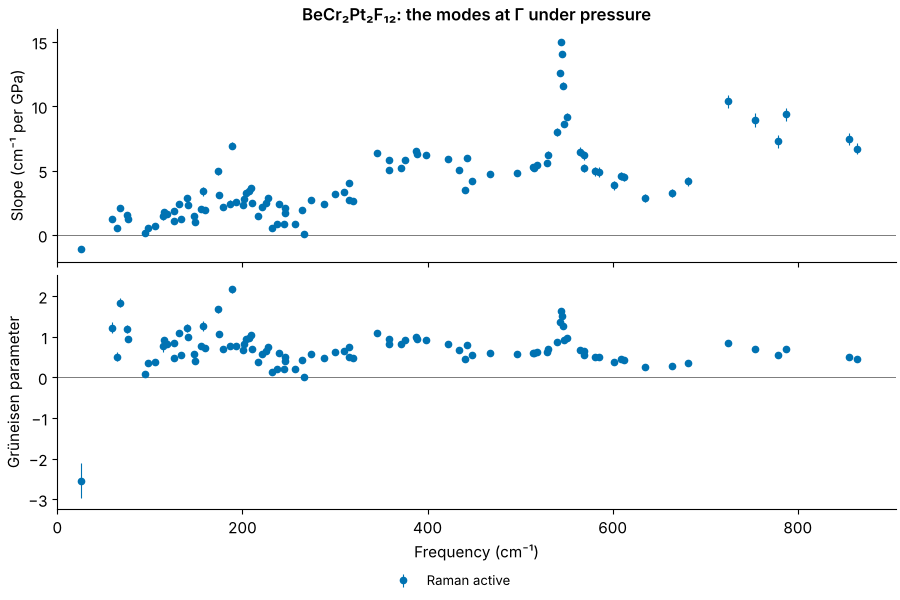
The slope with pressure (top) and the Grüneisen parameter (bottom) of each mode at Γ of polymorph S1 of BeCr2Pt2F12. An error bar is half the difference between the slopes from squeezing and from stretching.

The error bars are numerical, and rounded up. They leave out the functional's own error, which is usually the larger, and all effects of temperature.


```
Our DFT code, r²SCAN+rVV10+U with spin, the forces in the squeezed cell: 34 atoms (C2 at rest), 6×3×2 k-points, 500 eV, 5 s (median of 103 runs) on one NVIDIA H100 GPU
Our DFT code, r²SCAN+rVV10+U with spin, the forces in the stretched cell: 34 atoms (C2 at rest), 6×3×2 k-points, 500 eV, 5 s (median of 103 runs) on one NVIDIA H100 GPU
```

## The linear electro-optic effect: polymorph S1 of BeCr2Pt2F12

The modes are from r²SCAN+rVV10 with a Hubbard U of 3.07 eV on Cr and 2.78 eV on Pt, and the response to a field from HSE06, in our DFT code. The log of the vibrations tells of the spins and the U.

A field changes the inverse of ε∞ by r times the field, which is the linear electro-optic effect. In a field too fast for the crystal to change its shape, r has two parts. The electrons' is −4d/n⁴ along a principal axis, from the second-harmonic tensor d that was calculated with the piezoelectricity. In pm/V, with the light's pairs xx, yy, zz, yz, xz and xy as rows and the field along x, y and z as columns, it is:

```
 0.000  -0.054   0.000
 0.000  -0.088   0.000
 0.000   0.264   0.000
 0.469   0.000   0.246
 0.000   0.443   0.000
-0.064   0.000   0.424
```

The ions' part comes from modes that both carry a dipole p and have a Raman tensor R. A field E moves the mode by p·E/ω², which changes ε∞ by 4πR/V times that. The dipoles and tensors are those calculated for the infrared and Raman spectra. Each mode gives the following to r₅₂, the largest entry of the whole, and to its own largest entry, in pm/V:

| cm⁻¹ | Symmetry | Size of p (e/√amu) | Size of R (Å²/√amu) | To r₅₂ | Its largest |
| --- | --- | --- | --- | --- | --- |
| 25.4 | A | 0.0038 | 0.006 | 0.0006 | 0.0030 |
| 59.5 | B | 0.0244 | 0.073 | 0.0000 | 0.0324 |
| 64.3 | A | 0.0037 | 0.083 | -0.0048 | 0.0048 |
| 68.1 | B | 0.0063 | 0.028 | 0.0000 | 0.0023 |
| 75.5 | A | 0.0008 | 0.197 | -0.0016 | 0.0018 |
| 76.6 | B | 0.0069 | 0.053 | 0.0000 | 0.0046 |
| 94.9 | A | 0.0069 | 0.009 | 0.0001 | 0.0006 |
| 97.6 | B | 0.0114 | 0.009 | 0.0000 | 0.0007 |
| 105.1 | B | 0.0312 | 0.129 | 0.0000 | 0.0257 |
| 113.7 | A | 0.0098 | 0.050 | 0.0013 | 0.0028 |
| 114.8 | B | 0.0019 | 0.040 | 0.0000 | 0.0003 |
| 118.7 | A | 0.0059 | 0.356 | 0.0040 | 0.0132 |
| 125.7 | B | 0.0655 | 0.164 | 0.0000 | 0.0485 |
| 126.5 | A | 0.0204 | 0.158 | -0.0063 | 0.0150 |
| 131.0 | B | 0.0176 | 0.248 | 0.0000 | 0.0184 |
| 133.4 | A | 0.0155 | 0.122 | 0.0038 | 0.0073 |
| 139.9 | A | 0.0172 | 0.147 | -0.0035 | 0.0100 |
| 141.3 | B | 0.0248 | 0.165 | 0.0000 | 0.0149 |
| 148.2 | B | 0.0215 | 0.102 | 0.0000 | 0.0072 |
| 148.3 | A | 0.0002 | 0.164 | -0.0001 | 0.0001 |
| 155.5 | A | 0.0005 | 0.101 | 0.0001 | 0.0001 |
| 157.9 | B | 0.0319 | 0.017 | 0.0000 | 0.0017 |
| 159.9 | A | 0.0216 | 0.018 | 0.0002 | 0.0011 |
| 174.0 | B | 0.0145 | 0.146 | 0.0000 | 0.0039 |
| 174.5 | A | 0.0029 | 0.182 | 0.0004 | 0.0020 |
| 178.8 | A | 0.0010 | 0.229 | -0.0003 | 0.0007 |
| 186.1 | B | 0.0876 | 0.058 | 0.0000 | 0.0092 |
| 188.4 | A | 0.0324 | 0.412 | -0.0091 | 0.0251 |
| 192.7 | B | 0.0333 | 0.042 | 0.0000 | 0.0030 |
| 201.1 | B | 0.0994 | 0.079 | 0.0000 | 0.0133 |
| 201.9 | B | 0.0254 | 0.102 | 0.0000 | 0.0037 |
| 204.2 | A | 0.0659 | 0.197 | 0.0017 | 0.0247 |
| 207.6 | A | 0.0011 | 0.176 | 0.0000 | 0.0004 |
| 209.0 | A | 0.0578 | 0.070 | -0.0028 | 0.0078 |
| 210.7 | B | 0.0259 | 0.117 | 0.0000 | 0.0054 |
| 216.5 | A | 0.2073 | 0.168 | 0.0487 | 0.0487 |
| 220.7 | B | 0.1583 | 0.181 | 0.0000 | 0.0329 |
| 225.7 | A | 0.1091 | 0.165 | 0.0094 | 0.0324 |
| 227.2 | B | 0.1158 | 0.177 | 0.0000 | 0.0251 |
| 232.4 | B | 0.1632 | 0.090 | 0.0000 | 0.0166 |
| 237.7 | B | 0.0727 | 0.091 | 0.0000 | 0.0080 |
| 239.5 | A | 0.1674 | 0.200 | 0.0271 | 0.0532 |
| 244.5 | B | 0.3220 | 0.102 | 0.0000 | 0.0277 |
| 245.9 | B | 0.2741 | 0.157 | 0.0000 | 0.0423 |
| 246.3 | A | 0.0191 | 0.060 | -0.0003 | 0.0018 |
| 256.9 | A | 0.0067 | 0.207 | -0.0009 | 0.0014 |
| 264.6 | B | 0.3251 | 0.112 | 0.0000 | 0.0401 |
| 266.4 | A | 0.2493 | 0.246 | 0.0315 | 0.0525 |
| 273.8 | A | 0.2148 | 0.274 | 0.0545 | 0.0545 |
| 288.6 | A | 0.0172 | 0.184 | 0.0023 | 0.0027 |
| 300.2 | B | 0.0541 | 0.279 | 0.0000 | 0.0101 |
| 309.9 | B | 0.2204 | 0.296 | 0.0000 | 0.0355 |
| 314.7 | A | 0.0582 | 0.599 | -0.0112 | 0.0286 |
| 315.6 | B | 0.3651 | 0.129 | 0.0000 | 0.0319 |
| 319.2 | B | 0.2836 | 0.038 | 0.0000 | 0.0084 |
| 345.5 | A | 0.0819 | 1.212 | 0.0054 | 0.0532 |
| 358.0 | A | 0.0904 | 1.079 | 0.0053 | 0.0492 |
| 358.1 | B | 0.0358 | 0.115 | 0.0000 | 0.0021 |
| 371.0 | B | 0.4538 | 0.245 | 0.0000 | 0.0565 |
| 376.1 | A | 0.1144 | 0.262 | 0.0010 | 0.0145 |
| 388.0 | B | 0.0054 | 0.035 | 0.0000 | 0.0001 |
| 388.8 | A | 0.1972 | 0.377 | 0.0063 | 0.0428 |
| 398.1 | B | 0.3739 | 0.343 | 0.0000 | 0.0528 |
| 422.1 | A | 0.0055 | 0.623 | -0.0005 | 0.0019 |
| 433.9 | A | 0.0413 | 0.048 | 0.0002 | 0.0009 |
| 440.5 | B | 0.2284 | 0.325 | 0.0000 | 0.0265 |
| 442.3 | A | 0.0569 | 0.023 | 0.0002 | 0.0006 |
| 448.3 | A | 0.0042 | 1.310 | 0.0004 | 0.0027 |
| 467.7 | B | 0.0069 | 0.010 | 0.0000 | 0.0000 |
| 496.1 | B | 0.5765 | 0.173 | 0.0000 | 0.0320 |
| 514.0 | A | 0.2360 | 0.464 | -0.0291 | 0.0291 |
| 514.6 | B | 1.0515 | 0.065 | 0.0000 | 0.0187 |
| 518.1 | B | 0.1384 | 0.054 | 0.0000 | 0.0018 |
| 528.6 | B | 0.0224 | 0.025 | 0.0000 | 0.0001 |
| 529.8 | A | 0.2342 | 0.043 | 0.0027 | 0.0027 |
| 539.7 | A | 1.3453 | 0.333 | -0.0757 | 0.1192 |
| 543.2 | B | 0.0497 | 0.010 | 0.0000 | 0.0001 |
| 544.4 | B | 0.3415 | 0.261 | 0.0000 | 0.0216 |
| 545.2 | A | 0.2486 | 0.178 | 0.0044 | 0.0150 |
| 546.1 | A | 0.8202 | 0.272 | 0.0510 | 0.0510 |
| 547.6 | A | 0.4965 | 0.177 | 0.0213 | 0.0213 |
| 550.9 | B | 0.1063 | 0.059 | 0.0000 | 0.0012 |
| 564.2 | B | 1.1597 | 0.205 | 0.0000 | 0.0467 |
| 568.7 | B | 1.3695 | 0.553 | 0.0000 | 0.1742 |
| 569.2 | A | 0.1417 | 0.262 | -0.0025 | 0.0087 |
| 581.4 | A | 0.2535 | 0.035 | 0.0007 | 0.0026 |
| 585.6 | B | 0.0880 | 0.125 | 0.0000 | 0.0023 |
| 601.7 | A | 0.0738 | 0.105 | 0.0003 | 0.0016 |
| 609.5 | B | 0.0321 | 0.033 | 0.0000 | 0.0002 |
| 611.8 | B | 0.6937 | 0.703 | 0.0000 | 0.1067 |
| 635.1 | A | 0.0335 | 2.027 | 0.0012 | 0.0160 |
| 664.5 | A | 0.0423 | 0.023 | -0.0001 | 0.0001 |
| 681.1 | A | 0.0117 | 0.471 | -0.0003 | 0.0010 |
| 724.8 | A | 0.0042 | 1.452 | -0.0007 | 0.0007 |
| 753.7 | A | 0.8735 | 0.040 | 0.0040 | 0.0040 |
| 778.4 | B | 1.1726 | 0.076 | 0.0000 | 0.0098 |
| 787.7 | B | 0.0248 | 0.097 | 0.0000 | 0.0002 |
| 855.1 | B | 1.3454 | 0.530 | 0.0000 | 0.0793 |
| 864.0 | B | 0.0246 | 0.102 | 0.0000 | 0.0003 |

Together with the electrons' part, the tensor at zero strain is:

```
 0.000  -0.142   0.000
 0.000  -0.154   0.000
 0.000   0.299   0.000
 0.415   0.000   0.263
 0.000   0.583   0.000
 0.065   0.000   0.451
```

So r₅₂ is 0.443 from the electrons plus 0.140 from the ions, or 0.583 pm/V. The estimate for d gives an error under 0.001, an error of 0.0168 Å² in each atom's Raman slopes 0.004, the tests of the frequencies 0.000 and the error of ε∞ 0.002, which is 0.004 in quadrature. A slow field also strains the crystal, which adds a part that isn't included. The light's frequency is taken as zero.

The error bars are numerical, and rounded up. They leave out the functional's own error, which is usually the larger, and all effects of temperature.

## Photoelasticity: polymorph S1 of BeCr2Pt2F12

The modes are from r²SCAN+rVV10 with a Hubbard U of 3.07 eV on Cr and 2.78 eV on Pt, and the response to a field from HSE06, in our DFT code. The log of the vibrations tells of the spins and the U.

A strain changes the refractive indices. The photoelastic tensor p is the slope of the inverse of ε∞ against the strain.

The relaxed cell was strained in each of the six ways, in both senses, with the atoms held at their fractional places. The stress in GPa, positive in tension, and the forces in eV/Å are from r²SCAN+rVV10 with a Hubbard U of 3.07 eV on Cr and 2.78 eV on Pt on a mesh of 7×3×3 k-points. ε∞ is from HSE06 on a mesh of 4×2×2. Shears are engineering strains, and tensors are listed as xx, yy, zz, yz, xz and xy. Our DFT code returned:

```
strain xx +1%
stress 2.7168 0.7502 1.1064 0.0000 -0.0971 0.0000
ε∞ 2.899335 2.699921 2.582662 -0.000015 -0.043083 0.000173
Be1 0.00000 -0.02571 0.00000
Be2 0.00000 0.02544 0.00000
F1 0.11563 0.05238 -0.01742
F2 -0.11562 0.05238 0.01743
F3 -0.10758 0.03127 -0.11911
F4 0.10758 0.03127 0.11911
F5 -0.13260 -0.08906 -0.00270
F6 0.00427 0.00197 0.00338
F7 0.12315 -0.08248 -0.00038
F8 -0.00427 0.00200 -0.00337
F9 0.04497 0.04568 -0.02220
F10 -0.13965 -0.03063 0.04261
F11 -0.04497 0.04569 0.02220
F12 0.13965 -0.03063 -0.04262
F13 0.11363 0.05814 -0.01668
F14 -0.11363 0.05814 0.01668
F15 -0.11355 0.03080 -0.11970
F16 0.11354 0.03080 0.11970
F17 0.00382 0.00265 0.00363
F18 -0.12315 -0.08247 0.00038
F19 0.13260 -0.08907 0.00270
F20 -0.00382 0.00263 -0.00363
F21 0.04475 -0.04780 -0.02172
F22 -0.13896 0.02945 0.04243
F23 -0.04475 -0.04780 0.02172
F24 0.13897 0.02945 -0.04243
Cr1 -0.00705 -0.00767 -0.00683
Cr2 0.00705 -0.00766 0.00683
Cr3 -0.00643 0.00303 -0.00627
Cr4 0.00644 0.00301 0.00627
Pt1 0.01897 0.00123 -0.00062
Pt2 -0.01897 0.00123 0.00062
Pt3 0.00955 0.00119 -0.00047
Pt4 -0.00955 0.00119 0.00047

strain xx -1%
stress -2.9060 -0.8049 -1.1831 0.0000 0.1008 0.0000
ε∞ 2.883560 2.714336 2.596076 -0.000015 -0.043530 0.000181
Be1 0.00000 0.03008 0.00000
Be2 0.00000 -0.02991 0.00000
F1 -0.13280 -0.05400 0.02487
F2 0.13280 -0.05400 -0.02486
F3 0.12219 -0.03876 0.12786
F4 -0.12219 -0.03876 -0.12786
F5 0.14727 0.09835 0.00964
F6 -0.00458 -0.00170 -0.00370
F7 -0.13648 0.09148 -0.00601
F8 0.00459 -0.00168 0.00370
F9 -0.04842 -0.04847 0.02097
F10 0.15489 0.03079 -0.05166
F11 0.04842 -0.04847 -0.02097
F12 -0.15489 0.03078 0.05166
F13 -0.13048 -0.06039 0.02375
F14 0.13048 -0.06038 -0.02375
F15 0.12860 -0.03841 0.12846
F16 -0.12860 -0.03841 -0.12846
F17 -0.00413 -0.00285 -0.00384
F18 0.13648 0.09148 0.00601
F19 -0.14726 0.09834 -0.00964
F20 0.00413 -0.00287 0.00384
F21 -0.04797 0.05070 0.02080
F22 0.15407 -0.02952 -0.05164
F23 0.04797 0.05070 -0.02080
F24 -0.15407 -0.02952 0.05164
Cr1 0.01036 0.00836 0.00540
Cr2 -0.01036 0.00837 -0.00540
Cr3 0.00937 -0.00231 0.00523
Cr4 -0.00937 -0.00233 -0.00523
Pt1 -0.02091 -0.00167 0.00127
Pt2 0.02091 -0.00167 -0.00127
Pt3 -0.01011 -0.00166 0.00088
Pt4 0.01011 -0.00166 -0.00088

strain yy +1%
stress 0.7606 2.1629 0.5896 0.0000 -0.0987 0.0000
ε∞ 2.882389 2.703638 2.581835 -0.000015 -0.042434 0.000175
Be1 0.00000 0.00064 0.00000
Be2 0.00000 0.00028 0.00000
F1 -0.03281 0.05034 0.06879
F2 0.03281 0.05034 -0.06879
F3 -0.00031 -0.01849 -0.09603
F4 0.00031 -0.01848 0.09604
F5 -0.04503 -0.02730 -0.01419
F6 0.00299 0.00199 -0.00095
F7 0.04792 -0.02757 0.01520
F8 -0.00298 0.00203 0.00095
F9 0.05127 0.05683 0.01490
F10 0.01870 -0.05716 -0.05085
F11 -0.05127 0.05682 -0.01490
F12 -0.01870 -0.05716 0.05085
F13 -0.03282 0.05103 0.06885
F14 0.03282 0.05103 -0.06885
F15 0.00168 -0.02039 -0.09616
F16 -0.00168 -0.02039 0.09616
F17 0.00272 -0.01000 -0.00030
F18 -0.04793 -0.02757 -0.01520
F19 0.04503 -0.02730 0.01418
F20 -0.00272 -0.01003 0.00030
F21 0.05205 -0.05602 0.01509
F22 0.01828 0.05732 -0.05111
F23 -0.05205 -0.05603 -0.01509
F24 -0.01827 0.05732 0.05112
Cr1 -0.00884 0.00042 -0.00096
Cr2 0.00884 0.00044 0.00096
Cr3 -0.00928 0.00374 -0.00266
Cr4 0.00929 0.00372 0.00266
Pt1 0.00415 -0.00206 0.00009
Pt2 -0.00415 -0.00206 -0.00009
Pt3 0.00689 -0.00312 -0.00053
Pt4 -0.00689 -0.00312 0.00053

strain yy -1%
stress -0.7938 -2.3585 -0.6177 0.0000 0.1071 0.0000
ε∞ 2.899836 2.711271 2.596542 -0.000015 -0.044083 0.000180
Be1 0.00000 -0.00159 0.00000
Be2 0.00000 0.00047 0.00000
F1 0.03506 -0.05073 -0.07225
F2 -0.03506 -0.05074 0.07225
F3 -0.00090 0.01901 0.09901
F4 0.00089 0.01901 -0.09901
F5 0.04596 0.02641 0.01536
F6 -0.00370 -0.00147 0.00083
F7 -0.04902 0.02698 -0.01646
F8 0.00370 -0.00145 -0.00084
F9 -0.05326 -0.05687 -0.01560
F10 -0.01972 0.05769 0.05275
F11 0.05326 -0.05688 0.01560
F12 0.01973 0.05769 -0.05275
F13 0.03514 -0.05118 -0.07255
F14 -0.03514 -0.05117 0.07255
F15 -0.00331 0.02101 0.09912
F16 0.00330 0.02101 -0.09912
F17 -0.00346 0.01039 0.00017
F18 0.04903 0.02697 0.01646
F19 -0.04595 0.02641 -0.01536
F20 0.00346 0.01037 -0.00017
F21 -0.05391 0.05605 -0.01547
F22 -0.01937 -0.05789 0.05286
F23 0.05391 0.05604 0.01546
F24 0.01937 -0.05789 -0.05286
Cr1 0.01012 -0.00044 0.00032
Cr2 -0.01012 -0.00042 -0.00032
Cr3 0.01040 -0.00403 0.00246
Cr4 -0.01040 -0.00405 -0.00246
Pt1 -0.00411 0.00233 0.00024
Pt2 0.00411 0.00233 -0.00024
Pt3 -0.00667 0.00333 0.00072
Pt4 0.00667 0.00333 -0.00072

strain zz +1%
stress 1.1118 0.5876 1.8845 0.0000 0.0500 0.0000
ε∞ 2.884206 2.699167 2.586305 -0.000015 -0.044449 0.000177
Be1 0.00000 0.02414 0.00000
Be2 0.00000 -0.02362 0.00000
F1 -0.00273 0.06001 0.02574
F2 0.00274 0.06002 -0.02574
F3 0.02800 -0.04920 -0.08953
F4 -0.02799 -0.04920 0.08954
F5 0.03211 -0.02444 0.16366
F6 -0.00100 -0.00149 -0.00081
F7 -0.03299 -0.01786 -0.16179
F8 0.00100 -0.00147 0.00081
F9 -0.04134 0.03042 -0.13484
F10 -0.02571 -0.04595 -0.03983
F11 0.04133 0.03041 0.13484
F12 0.02572 -0.04595 0.03983
F13 -0.00399 0.06464 0.02590
F14 0.00399 0.06465 -0.02590
F15 0.02695 -0.05081 -0.08881
F16 -0.02695 -0.05080 0.08882
F17 -0.00108 0.00029 -0.00058
F18 0.03299 -0.01787 0.16178
F19 -0.03212 -0.02443 -0.16367
F20 0.00108 0.00027 0.00058
F21 -0.04202 -0.03066 -0.13623
F22 -0.02555 0.04595 -0.03973
F23 0.04202 -0.03067 0.13623
F24 0.02554 0.04595 0.03973
Cr1 0.01221 -0.00374 -0.01154
Cr2 -0.01221 -0.00373 0.01154
Cr3 0.01147 0.00653 -0.01120
Cr4 -0.01146 0.00651 0.01120
Pt1 -0.00916 0.00851 -0.01024
Pt2 0.00916 0.00851 0.01024
Pt3 -0.01224 0.00756 -0.01043
Pt4 0.01224 0.00756 0.01043

strain zz -1%
stress -1.1773 -0.6199 -2.0062 0.0000 -0.0735 0.0000
ε∞ 2.898369 2.715020 2.592803 -0.000015 -0.041831 0.000178
Be1 0.00000 -0.03045 0.00000
Be2 0.00000 0.02973 0.00000
F1 0.00526 -0.06316 -0.02666
F2 -0.00525 -0.06316 0.02666
F3 -0.03087 0.05265 0.08965
F4 0.03087 0.05265 -0.08965
F5 -0.04115 0.02420 -0.17963
F6 0.00130 0.00191 0.00066
F7 0.04208 0.01695 0.17757
F8 -0.00130 0.00194 -0.00066
F9 0.05033 -0.03010 0.15038
F10 0.02440 0.04942 0.04302
F11 -0.05033 -0.03009 -0.15039
F12 -0.02440 0.04942 -0.04302
F13 0.00666 -0.06773 -0.02709
F14 -0.00666 -0.06772 0.02709
F15 -0.03002 0.05442 0.08879
F16 0.03002 0.05442 -0.08878
F17 0.00133 -0.00038 0.00056
F18 -0.04208 0.01695 -0.17757
F19 0.04114 0.02420 0.17963
F20 -0.00133 -0.00040 -0.00056
F21 0.05127 0.03036 0.15224
F22 0.02413 -0.04941 0.04270
F23 -0.05127 0.03037 -0.15224
F24 -0.02414 -0.04941 -0.04270
Cr1 -0.01259 0.00356 0.01203
Cr2 0.01258 0.00357 -0.01203
Cr3 -0.01193 -0.00654 0.01197
Cr4 0.01193 -0.00655 -0.01197
Pt1 0.00857 -0.00834 0.01109
Pt2 -0.00857 -0.00834 -0.01109
Pt3 0.01226 -0.00744 0.01109
Pt4 -0.01226 -0.00744 -0.01109

strain yz +2%
stress -0.0285 -0.0202 -0.0264 1.2453 0.0135 -0.1923
ε∞ 2.892413 2.708167 2.589816 0.012864 -0.043465 0.001942
Be1 -0.19074 -0.00494 0.09740
Be2 0.18261 0.00480 -0.09455
F1 -0.10390 0.12220 0.12136
F2 -0.11477 -0.13092 0.13523
F3 0.17172 -0.16669 -0.09925
F4 0.18088 0.17440 -0.11129
F5 -0.07004 -0.01653 -0.04162
F6 -0.00638 -0.00165 0.00217
F7 -0.06287 0.01811 -0.02620
F8 -0.00646 0.00146 0.00183
F9 0.03170 0.02168 0.04919
F10 0.02959 -0.09456 -0.10585
F11 0.03457 -0.02531 0.05357
F12 0.03309 0.10295 -0.11651
F13 -0.09884 0.12166 0.12117
F14 -0.10997 -0.13034 0.13531
F15 0.17124 -0.16625 -0.10444
F16 0.18102 0.17454 -0.11670
F17 -0.00087 -0.00186 -0.00239
F18 -0.06105 -0.01830 -0.02458
F19 -0.07166 0.01531 -0.04288
F20 -0.00098 0.00202 -0.00283
F21 -0.03065 0.02453 -0.05185
F22 -0.02469 -0.10213 0.11225
F23 -0.02791 -0.02099 -0.04770
F24 -0.02112 0.09354 0.10179
Cr1 0.00030 -0.00381 -0.02522
Cr2 -0.00020 0.00322 -0.02459
Cr3 -0.03105 -0.00489 0.03788
Cr4 -0.03134 0.00618 0.03827
Pt1 0.01193 0.00134 0.00592
Pt2 0.01128 0.00019 0.00571
Pt3 0.01322 -0.00189 0.00977
Pt4 0.01236 0.00299 0.00964

strain yz -2%
stress -0.0286 -0.0202 -0.0264 -1.2453 0.0135 0.1923
ε∞ 2.892357 2.708113 2.589783 -0.012892 -0.043433 -0.001615
Be1 0.19074 -0.00494 -0.09740
Be2 -0.18261 0.00480 0.09455
F1 0.11477 -0.13092 -0.13523
F2 0.10390 0.12220 -0.12136
F3 -0.18088 0.17439 0.11129
F4 -0.17172 -0.16669 0.09924
F5 0.07166 0.01530 0.04289
F6 0.00646 0.00143 -0.00183
F7 0.06104 -0.01830 0.02457
F8 0.00639 -0.00162 -0.00217
F9 -0.03457 -0.02531 -0.05357
F10 -0.03308 0.10295 0.11650
F11 -0.03169 0.02168 -0.04918
F12 -0.02960 -0.09457 0.10585
F13 0.10997 -0.13034 -0.13530
F14 0.09884 0.12166 -0.12117
F15 -0.18101 0.17453 0.11670
F16 -0.17123 -0.16625 0.10444
F17 0.00098 0.00204 0.00283
F18 0.06286 0.01811 0.02621
F19 0.07003 -0.01653 0.04161
F20 0.00087 -0.00189 0.00239
F21 0.02791 -0.02099 0.04769
F22 0.02113 0.09354 -0.10179
F23 0.03066 0.02453 0.05186
F24 0.02468 -0.10213 -0.11225
Cr1 0.00020 0.00321 0.02459
Cr2 -0.00030 -0.00380 0.02522
Cr3 0.03134 0.00620 -0.03827
Cr4 0.03105 -0.00490 -0.03788
Pt1 -0.01128 0.00019 -0.00571
Pt2 -0.01193 0.00134 -0.00593
Pt3 -0.01236 0.00299 -0.00965
Pt4 -0.01322 -0.00189 -0.00977

strain xz +2%
stress -0.2854 -0.2410 0.0529 0.0000 2.2810 0.0000
ε∞ 2.891781 2.707012 2.584437 -0.000013 -0.033725 0.000177
Be1 0.00000 -0.23115 0.00000
Be2 0.00000 0.23236 0.00000
F1 -0.05397 -0.11903 -0.03271
F2 0.05397 -0.11903 0.03272
F3 -0.22307 0.17131 0.05937
F4 0.22307 0.17131 -0.05937
F5 -0.03816 -0.07249 0.08535
F6 0.00856 -0.00580 0.00036
F7 0.03101 -0.06769 -0.08662
F8 -0.00856 -0.00577 -0.00036
F9 -0.00902 0.04355 -0.07417
F10 0.09331 0.04779 -0.02322
F11 0.00902 0.04354 0.07417
F12 -0.09332 0.04779 0.02322
F13 -0.05202 -0.12505 -0.03574
F14 0.05202 -0.12505 0.03574
F15 -0.22419 0.16887 0.05675
F16 0.22420 0.16887 -0.05675
F17 0.00876 -0.00525 0.00059
F18 -0.03101 -0.06769 0.08662
F19 0.03815 -0.07249 -0.08535
F20 -0.00876 -0.00527 -0.00059
F21 -0.00918 -0.04453 -0.07541
F22 0.09303 -0.04773 -0.02223
F23 0.00918 -0.04454 0.07541
F24 -0.09303 -0.04774 0.02222
Cr1 -0.01202 -0.00214 0.02884
Cr2 0.01202 -0.00213 -0.02885
Cr3 -0.01159 -0.00523 0.02656
Cr4 0.01159 -0.00525 -0.02656
Pt1 -0.02073 0.02805 -0.02810
Pt2 0.02073 0.02805 0.02810
Pt3 -0.02052 0.03480 -0.03629
Pt4 0.02052 0.03480 0.03629

strain xz -2%
stress 0.1113 0.1713 -0.1932 0.0000 -2.2656 0.0000
ε∞ 2.892052 2.707856 2.595011 -0.000016 -0.052804 0.000179
Be1 0.00000 0.23074 0.00000
Be2 0.00000 -0.23204 0.00000
F1 0.04833 0.10734 0.02961
F2 -0.04833 0.10733 -0.02960
F3 0.22094 -0.16465 -0.04883
F4 -0.22093 -0.16464 0.04883
F5 0.04020 0.07801 -0.09999
F6 -0.00889 0.00605 -0.00053
F7 -0.03216 0.07218 0.10146
F8 0.00890 0.00607 0.00054
F9 0.01207 -0.04658 0.08928
F10 -0.07663 -0.04446 0.01883
F11 -0.01208 -0.04659 -0.08928
F12 0.07663 -0.04447 -0.01882
F13 0.04668 0.11277 0.03214
F14 -0.04669 0.11277 -0.03213
F15 0.22250 -0.16222 -0.04661
F16 -0.22249 -0.16221 0.04661
F17 -0.00909 0.00487 -0.00060
F18 0.03215 0.07217 -0.10146
F19 -0.04021 0.07802 0.09998
F20 0.00909 0.00485 0.00060
F21 0.01240 0.04740 0.09100
F22 -0.07661 0.04452 0.01775
F23 -0.01240 0.04739 -0.09100
F24 0.07661 0.04452 -0.01776
Cr1 0.00847 0.00325 -0.02794
Cr2 -0.00847 0.00326 0.02794
Cr3 0.00824 0.00441 -0.02519
Cr4 -0.00823 0.00439 0.02519
Pt1 0.01995 -0.02791 0.02889
Pt2 -0.01995 -0.02791 -0.02889
Pt3 0.02129 -0.03429 0.03623
Pt4 -0.02129 -0.03429 -0.03623

strain xy +2%
stress -0.0561 -0.0227 -0.0324 -0.1925 -0.0006 1.5227
ε∞ 2.891901 2.707916 2.589530 0.000989 -0.043275 0.008802
Be1 -0.09124 0.00391 -0.19701
Be2 0.08853 -0.00405 0.19953
F1 0.09923 -0.04664 -0.10738
F2 0.09266 0.03937 -0.09761
F3 0.07430 0.00534 0.19460
F4 0.06491 -0.00451 0.17687
F5 -0.16872 -0.06838 -0.04812
F6 0.00508 0.00306 -0.00061
F7 -0.18431 0.08028 -0.06715
F8 0.00484 -0.00307 -0.00052
F9 0.10164 0.09673 0.02965
F10 -0.06093 0.03257 0.04291
F11 0.11239 -0.10457 0.03296
F12 -0.05640 -0.02857 0.04000
F13 0.09824 -0.04628 -0.10537
F14 0.09153 0.03975 -0.09524
F15 0.07310 0.01091 0.19427
F16 0.06426 -0.00942 0.17677
F17 -0.00282 0.00348 -0.00294
F18 -0.16673 -0.07357 -0.05788
F19 -0.18563 0.07433 -0.05732
F20 -0.00300 -0.00296 -0.00301
F21 -0.11610 0.10633 -0.03327
F22 0.05422 0.02763 -0.03544
F23 -0.10543 -0.09892 -0.03035
F24 0.05877 -0.03167 -0.03810
Cr1 -0.03121 -0.00346 -0.03624
Cr2 -0.03171 0.00261 -0.03507
Cr3 0.03533 -0.00348 -0.01212
Cr4 0.03494 0.00426 -0.01136
Pt1 0.01300 0.01384 -0.00212
Pt2 0.01351 -0.01455 -0.00322
Pt3 0.01167 0.01966 -0.00467
Pt4 0.01208 -0.01992 -0.00543

strain xy -2%
stress -0.0561 -0.0227 -0.0324 0.1925 -0.0006 -1.5227
ε∞ 2.891857 2.707799 2.589532 -0.001018 -0.043276 -0.008455
Be1 0.09124 0.00391 0.19701
Be2 -0.08854 -0.00405 -0.19953
F1 -0.09266 0.03937 0.09761
F2 -0.09923 -0.04664 0.10738
F3 -0.06491 -0.00451 -0.17687
F4 -0.07430 0.00534 -0.19460
F5 0.18563 0.07433 0.05733
F6 -0.00485 -0.00308 0.00052
F7 0.16673 -0.07357 0.05788
F8 -0.00508 0.00308 0.00061
F9 -0.11239 -0.10457 -0.03296
F10 0.05641 -0.02856 -0.04000
F11 -0.10165 0.09673 -0.02965
F12 0.06092 0.03257 -0.04290
F13 -0.09153 0.03974 0.09524
F14 -0.09823 -0.04628 0.10538
F15 -0.06426 -0.00942 -0.17678
F16 -0.07310 0.01091 -0.19427
F17 0.00300 -0.00297 0.00301
F18 0.18431 0.08028 0.06715
F19 0.16872 -0.06838 0.04812
F20 0.00283 0.00345 0.00294
F21 0.10543 -0.09892 0.03035
F22 -0.05877 -0.03166 0.03809
F23 0.11610 0.10633 0.03327
F24 -0.05422 0.02762 0.03544
Cr1 0.03171 0.00261 0.03507
Cr2 0.03122 -0.00347 0.03624
Cr3 -0.03494 0.00427 0.01136
Cr4 -0.03534 -0.00349 0.01212
Pt1 -0.01351 -0.01455 0.00322
Pt2 -0.01300 0.01384 0.00212
Pt3 -0.01208 -0.01992 0.00543
Pt4 -0.01167 0.01966 0.00467
```

For the strain xx, ε∞ xx has the slope (2.899335 − 2.883560)/0.02 = 0.7887. The slope of the inverse is −ε∞⁻¹ (slope) ε∞⁻¹. Here and for the indices, ε∞ is the unstrained one of the permittivity's run, from a mesh of 4×2×2, whose xx, yy, zz, yz, xz and xy are 2.8932, 2.7089, 2.5905, 0.0000, -0.0430, 0.0000. With the light's pairs xx, yy, zz, yz, xz and xy as rows and the strains as columns, and averaged over the symmetry, p with the atoms held is:

```
-0.094   0.104   0.085   0.000  -0.001   0.000
 0.098   0.052   0.108   0.000   0.003   0.000
 0.100   0.109   0.049   0.000   0.037   0.000
 0.000   0.000   0.000  -0.092   0.000  -0.008
-0.003  -0.008   0.020   0.000  -0.063   0.000
 0.000   0.000   0.000  -0.013   0.000  -0.055
```

The strain's forces shift the atoms by the inverse of the force constants times those forces, and the Raman tensors turn the shifts into a further change of ε∞, 4π/V times their product. That adds:

```
 0.147   0.048   0.131   0.000  -0.005   0.000
 0.111   0.045   0.089   0.000  -0.018   0.000
 0.163   0.052   0.144   0.000   0.008   0.000
 0.000   0.000   0.000   0.020   0.000  -0.008
-0.002  -0.006  -0.009   0.000  -0.011   0.000
 0.000   0.000   0.000   0.015   0.000  -0.002
```

So the whole tensor is:

```
 0.052   0.152   0.216   0.000  -0.006   0.000
 0.209   0.097   0.197   0.000  -0.015   0.000
 0.263   0.161   0.193   0.000   0.045   0.000
 0.000   0.000   0.000  -0.072   0.000  -0.016
-0.005  -0.014   0.011   0.000  -0.074   0.000
 0.000   0.000   0.000   0.002   0.000  -0.057
```

The strain yy was repeated from a mesh of 6×3×2, which returned these values of ε∞ for its two senses:

```
2.882331 2.708182 2.581964 -0.000003 -0.042509 0.000044
2.899781 2.715912 2.596664 -0.000003 -0.044159 0.000045
```

Its largest entry is p₃₁ = 0.263. The entries with the atoms held miss the crystal's symmetry by up to 0.0004, the tests of the frequencies move the ions' part by up to 0.0004, and the Raman tensors' error by up to 0.0010. That repeat moves its column by up to 0.0007. In quadrature, and rounded up, that is ±0.002. The cutoff and the size of the strains weren't tested.

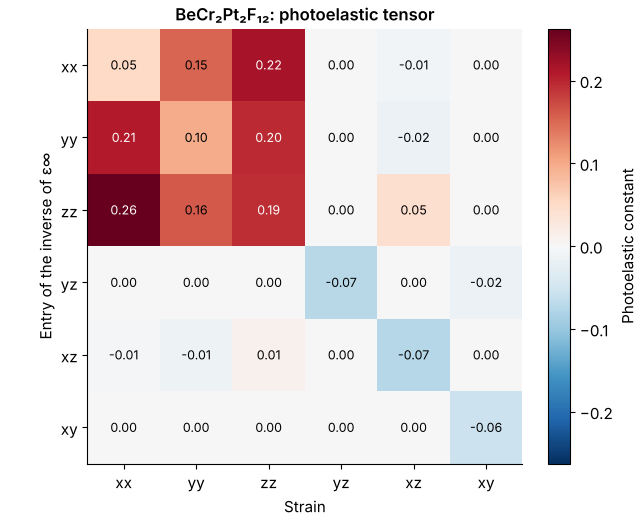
The photoelastic constants of polymorph S1 of BeCr2Pt2F12, with the atoms free: the change of each entry of the inverse of ε∞ for each strain.

The same stresses and forces give the elastic constants in GPa, with the atoms free:

```
122.5   29.6   42.6    0.0   -0.9    0.0
 29.6  186.9   24.0    0.0   -7.0    0.0
 42.6   24.0   79.1    0.0    4.7    0.0
  0.0    0.0    0.0   24.3    0.0   -2.2
 -0.9   -7.0    4.7    0.0   30.2    0.0
  0.0    0.0    0.0   -2.2    0.0   27.1
```

Their inverse gives the strains for a pressure of 1 GPa as -0.4038, -0.3474, -0.9447, 0.0000, 0.0546, 0.0000%. Through p, ε∞ then changes by 0.02332, 0.02237 and 0.02295 along x, y and z, and over 2n that is 0.00686, 0.00680 and 0.00713 in the index for each GPa.

Sound bends light in proportion to n⁶p²/ρv³. The density ρ is 5800 kg/m³, and the speed v of a compression along each axis, taken as √(C/ρ) with that axis's own constant, is 4595, 5678 and 3693 m/s. With the light's polarisation as rows and the sound's direction as columns, the figures in 10⁻¹⁵ s³/kg are:

```
0.12  0.53  3.88
1.55  0.18  2.64
2.13  0.42  2.22
```

That leaves out the coupling to shear waves along an axis of low symmetry.

The error bars are numerical, and rounded up. They leave out the functional's own error, which is usually the larger, and all effects of temperature.


These are this log's own runs. The modes and the unstrained crystal's tensors are from those of the earlier logs, whose wall times name their builds.

```
Our DFT code, r²SCAN+rVV10+U with spin, the stress and forces of a strained cell: 34 atoms (C2 at rest), 7×3×3 k-points, 500 eV, 36 s (median of 12 runs) on one NVIDIA H100 GPU
Our DFT code, HSE06 with spin, ε∞ of a strained cell: 34 atoms (C2 at rest), 4×2×2 k-points, 561 eV, 20 s (median of 12 runs) on one NVIDIA H100 GPU
Our DFT code, HSE06 with spin, ε∞ of a strained cell, from a finer mesh: 34 atoms (C2 at rest), 6×3×2 k-points, 561 eV, 27 s (median of 2 runs) on one NVIDIA H100 GPU
```

## Thermal expansion and heat capacity of polymorph S1

The phonons here are calculated in the learned interatomic potential that was used for the structure search.

A harmonic crystal doesn't expand. A real one does because its frequencies change with strain, so that straining it can lower the phonons' free energy at the cost of some elastic energy. Two routes are taken. The first expands to first order about the static structure, which gives every direction. The second finds the least of the free energy over several volumes, which also gives the bulk modulus against temperature, but it keeps the static shape of the cell at each volume. Neither includes the change of frequency that the phonons' own amplitudes bring.

### Polymorph S1

The structure (C2, 34 atoms) was taken from DFT and relaxed again in the learned potential, since phonons need a structure at rest in the forces that are used. Its volume went from 12.241 to 12.382 Å³ per atom, a change of 1.2%, and the furthest that an atom moved within the cell was 0.067 Å. The conventional cell is then a = 24.838, b = 3.816 and c = 8.903 Å, with α = 90.0°, β = 93.8° and γ = 90.0°.

The force constants come from moving each of the 34 atoms of the primitive cell by ±0.02 Å along three axes, in a supercell of 3332 atoms whose shortest repeat is 36.3 Å. On a mesh of 16×6×4 wave vectors, which avoids Γ, the frequencies reach 25.96 THz and average 10.43 THz. The lowest is 0.32 THz, so none is imaginary.

The mesh's modes are spread as follows, per atom of the crystal. Each mode is divided among the elements by their shares of its kinetic energy.

| Frequency (THz) | All | Be | F | Cr | Pt |
| --- | --- | --- | --- | --- | --- |
| 0.00 to 0.87 | 0.0100 | 0.0001 | 0.0029 | 0.0009 | 0.0061 |
| 0.87 to 1.73 | 0.0728 | 0.0003 | 0.0201 | 0.0042 | 0.0481 |
| 1.73 to 2.60 | 0.1313 | 0.0006 | 0.0383 | 0.0080 | 0.0843 |
| 2.60 to 3.46 | 0.1751 | 0.0020 | 0.0791 | 0.0119 | 0.0821 |
| 3.46 to 4.33 | 0.1809 | 0.0027 | 0.1203 | 0.0190 | 0.0390 |
| 4.33 to 5.19 | 0.1890 | 0.0030 | 0.1423 | 0.0219 | 0.0217 |
| 5.19 to 6.06 | 0.1815 | 0.0024 | 0.1503 | 0.0160 | 0.0128 |
| 6.06 to 6.92 | 0.2016 | 0.0022 | 0.1725 | 0.0176 | 0.0093 |
| 6.92 to 7.79 | 0.2008 | 0.0018 | 0.1668 | 0.0259 | 0.0063 |
| 7.79 to 8.65 | 0.1316 | 0.0014 | 0.1039 | 0.0232 | 0.0031 |
| 8.65 to 9.52 | 0.1057 | 0.0022 | 0.0903 | 0.0120 | 0.0012 |
| 9.52 to 10.38 | 0.1166 | 0.0021 | 0.1007 | 0.0118 | 0.0020 |
| 10.38 to 11.25 | 0.0960 | 0.0021 | 0.0681 | 0.0232 | 0.0027 |
| 11.25 to 12.12 | 0.1097 | 0.0024 | 0.0779 | 0.0250 | 0.0044 |
| 12.12 to 12.98 | 0.0688 | 0.0004 | 0.0392 | 0.0272 | 0.0020 |
| 12.98 to 13.85 | 0.1008 | 0.0002 | 0.0764 | 0.0172 | 0.0070 |
| 13.85 to 14.71 | 0.0455 | 0.0001 | 0.0402 | 0.0005 | 0.0047 |
| 14.71 to 15.58 | 0.0585 | 0.0031 | 0.0404 | 0.0145 | 0.0005 |
| 15.58 to 16.44 | 0.1078 | 0.0045 | 0.0798 | 0.0227 | 0.0009 |
| 16.44 to 17.31 | 0.1676 | 0.0005 | 0.1426 | 0.0151 | 0.0093 |
| 17.31 to 18.17 | 0.1134 | 0.0013 | 0.0998 | 0.0098 | 0.0025 |
| 18.17 to 19.04 | 0.1440 | 0.0046 | 0.1264 | 0.0109 | 0.0020 |
| 19.04 to 19.90 | 0.0784 | 0.0028 | 0.0679 | 0.0069 | 0.0008 |
| 19.90 to 20.77 | 0.0355 | 0.0007 | 0.0304 | 0.0044 | 0.0001 |
| 20.77 to 21.63 | 0.0018 | 0.0009 | 0.0008 | 0.0001 | 0.0000 |
| 21.63 to 22.50 | 0.0193 | 0.0142 | 0.0048 | 0.0003 | 0.0000 |
| 22.50 to 23.36 | 0.0420 | 0.0331 | 0.0083 | 0.0006 | 0.0000 |
| 23.36 to 24.23 | 0.0342 | 0.0261 | 0.0076 | 0.0005 | 0.0000 |
| 24.23 to 25.10 | 0.0579 | 0.0420 | 0.0148 | 0.0011 | 0.0001 |
| 25.10 to 25.96 | 0.0219 | 0.0166 | 0.0049 | 0.0003 | 0.0000 |

#### Heat capacity and entropy

With x = hν/kT, a mode adds k·x²eˣ/(eˣ − 1)² to the heat capacity, k[x/(eˣ − 1) − ln(1 − e⁻ˣ)] to the entropy, and hν/2 + kT ln(1 − e⁻ˣ) to the free energy. These are averaged over the mesh, and given per atom. The mean square frequency is 148.90 THz², which corresponds to a Debye temperature of (h/k)·√(5⟨ν²⟩/3) = 756 K.

| T (K) | Free energy (meV) | Energy (meV) | Entropy (k) | Cv (k) | Cv (J/(g K)) |
| --- | --- | --- | --- | --- | --- |
| 0 | 64.69 | 64.69 | 0.0000 | 0.0000 | 0.0000 |
| 30 | 64.64 | 64.82 | 0.0722 | 0.1689 | 0.0326 |
| 40 | 64.55 | 65.02 | 0.1368 | 0.2880 | 0.0557 |
| 50 | 64.40 | 65.32 | 0.2148 | 0.4167 | 0.0806 |
| 75 | 63.69 | 66.57 | 0.4453 | 0.7389 | 0.1428 |
| 100 | 62.46 | 68.48 | 0.6985 | 1.0295 | 0.1990 |
| 125 | 60.68 | 70.98 | 0.9562 | 1.2834 | 0.2481 |
| 150 | 58.35 | 73.99 | 1.2102 | 1.5049 | 0.2909 |
| 200 | 52.07 | 81.28 | 1.6948 | 1.8634 | 0.3602 |
| 250 | 43.80 | 89.91 | 2.1405 | 2.1271 | 0.4112 |
| 300 | 33.69 | 99.51 | 2.5462 | 2.3190 | 0.4483 |
| 350 | 21.91 | 109.82 | 2.9147 | 2.4591 | 0.4754 |
| 400 | 8.62 | 120.65 | 3.2502 | 2.5627 | 0.4954 |
| 450 | −6.06 | 131.87 | 3.5567 | 2.6407 | 0.5105 |
| 500 | −22.00 | 143.38 | 3.8382 | 2.7004 | 0.5220 |
| 600 | −57.28 | 167.04 | 4.3385 | 2.7836 | 0.5381 |
| 700 | −96.58 | 191.27 | 4.7719 | 2.8371 | 0.5485 |
| 800 | −139.37 | 215.88 | 5.1532 | 2.8732 | 0.5554 |
| 900 | −185.27 | 240.76 | 5.4932 | 2.8987 | 0.5604 |
| 1000 | −233.95 | 265.82 | 5.7996 | 2.9173 | 0.5640 |

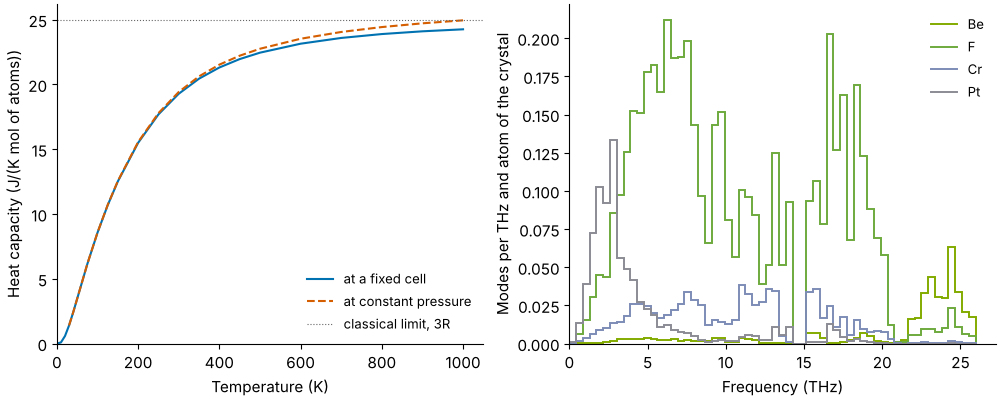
The lattice's heat capacity in S1 (left), and the density of the phonons from which it comes, divided among the elements by their shares of each mode's kinetic energy (right).

#### Stiffness

The cell was strained by ±0.6% in each of the six Voigt directions, with shears as engineering strains, and its atoms were relaxed each time. x, y and z are the Cartesian axes in which the conventional cell's unit vectors are a = (1.000, 0.000, 0.000), b = (0.000, 1.000, 0.000), c = (−0.067, 0.000, 0.998). Stresses are in GPa, and positive in tension.

| Strain | xx | yy | zz | yz | xz | xy | Energy (meV/atom) | Largest shift (Å) |
| --- | --- | --- | --- | --- | --- | --- | --- | --- |
| +xx | 0.727 | 0.144 | 0.218 | 0.000 | −0.048 | 0.000 | 0.171 | 0.017 |
| −xx | −0.741 | −0.154 | −0.232 | 0.000 | 0.040 | 0.000 | 0.173 | 0.017 |
| +yy | 0.145 | 1.067 | 0.120 | 0.000 | −0.033 | 0.000 | 0.252 | 0.008 |
| −yy | −0.153 | −1.135 | −0.125 | 0.000 | 0.036 | 0.000 | 0.262 | 0.008 |
| +zz | 0.219 | 0.119 | 0.448 | 0.000 | 0.000 | 0.000 | 0.106 | 0.018 |
| −zz | −0.231 | −0.126 | −0.463 | 0.000 | −0.004 | 0.000 | 0.108 | 0.017 |
| +yz | 0.000 | 0.000 | 0.000 | 0.155 | 0.000 | −0.013 | 0.038 | 0.006 |
| −yz | 0.000 | 0.000 | 0.000 | −0.155 | 0.000 | 0.013 | 0.038 | 0.006 |
| +xz | −0.044 | −0.038 | 0.001 | 0.000 | 0.178 | 0.000 | 0.043 | 0.029 |
| −xz | 0.045 | 0.030 | −0.003 | 0.000 | −0.178 | 0.000 | 0.043 | 0.030 |
| +xy | −0.001 | −0.001 | −0.001 | −0.013 | 0.000 | 0.164 | 0.040 | 0.016 |
| −xy | −0.001 | −0.001 | −0.001 | 0.013 | 0.000 | −0.164 | 0.040 | 0.016 |

Each column of the stiffness is the difference between two such stresses over 0.012. So C₁₁ = (0.727 − (−0.741))/0.012 = 122.4 GPa. Making the matrix symmetric and giving it the relaxed structure's symmetry changes no entry by more than 0.1 GPa.

| C (GPa) | xx | yy | zz | yz | xz | xy |
| --- | --- | --- | --- | --- | --- | --- |
| xx | 122.4 | 24.8 | 37.5 | 0.0 | −7.4 | 0.0 |
| yy | 24.8 | 183.5 | 20.4 | 0.0 | −5.7 | 0.0 |
| zz | 37.5 | 20.4 | 75.9 | 0.0 | 0.3 | 0.0 |
| yz | 0.0 | 0.0 | 0.0 | 25.9 | 0.0 | −2.1 |
| xz | −7.4 | −5.7 | 0.3 | 0.0 | 29.7 | 0.0 |
| xy | 0.0 | 0.0 | 0.0 | −2.1 | 0.0 | 27.4 |

Its least eigenvalue is 24.4 GPa, so it resists every strain. Its inverse is the compliance S, and one over the sum of S's upper left nine entries is the static bulk modulus under even pressure, 55.0 GPa.

#### Grüneisen parameters

The force constants were calculated again in each of the twelve strained cells. A mode with eigenvector e and angular frequency ω then has γᵢ = −⟨e|∂D/∂εᵢ|e⟩/(2ω²) = −∂ln ω/∂εᵢ, where D is the dynamical matrix, and its volume parameter is the mean of γ along x, y and z. The optical modes at Γ are these. Each tensor is given the relaxed structure's symmetry, since a supercell can have less. Modes within 0.005 THz share their mean. No separate long-range electric term is added to the phonons, so the splitting of longitudinal from transverse optical modes is missing at Γ and rough near it.

| Mode | THz | Mostly | γ xx | γ yy | γ zz | γ volume |
| --- | --- | --- | --- | --- | --- | --- |
| 4 | 0.87 | Pt 72% | −2.84 | 1.92 | −3.67 | −1.53 |
| 5 | 1.79 | F 41% | 0.79 | 1.91 | 0.88 | 1.20 |
| 6 | 1.97 | F 53% | −0.03 | 0.98 | 0.43 | 0.46 |
| 7 | 2.01 | Pt 76% | 1.97 | 0.89 | 1.99 | 1.62 |
| 8 | 2.22 | Pt 56% | 2.11 | 0.81 | 1.51 | 1.48 |
| 9 | 2.34 | Pt 75% | −0.18 | 0.77 | 1.58 | 0.72 |
| 10 | 2.97 | Pt 71% | −0.29 | 0.42 | −0.09 | 0.01 |
| 11 | 3.01 | Pt 75% | 0.07 | 0.34 | 0.23 | 0.21 |
| 12 | 3.22 | F 44% | 0.95 | 0.71 | 0.50 | 0.72 |
| 13 | 3.47 | F 69% | 0.52 | 1.25 | 0.56 | 0.78 |
| 14 | 3.48 | F 49% | 0.00 | 0.73 | 1.20 | 0.64 |
| 15 | 3.59 | Pt 40% | 0.72 | 0.61 | 1.12 | 0.82 |
| 16 | 3.81 | F 53% | 1.29 | 0.53 | 0.91 | 0.91 |
| 17 | 3.84 | F 42% | 0.63 | 0.78 | 1.17 | 0.86 |
| 18 | 3.95 | F 61% | 0.82 | 1.29 | 0.94 | 1.02 |
| 19 | 4.06 | F 63% | 0.99 | 0.94 | 0.87 | 0.94 |
| 20 | 4.21 | F 68% | 0.43 | 0.68 | 0.66 | 0.59 |
| 21 | 4.27 | F 57% | 0.93 | 0.61 | 1.13 | 0.89 |
| 22 | 4.57 | F 80% | 0.55 | 0.91 | 0.28 | 0.58 |
| 23 | 4.59 | F 55% | 0.60 | 0.05 | 0.47 | 0.37 |
| 24 | 4.74 | F 92% | 1.05 | 1.12 | 1.14 | 1.11 |
| 25 | 4.77 | F 75% | 0.79 | 0.54 | 0.53 | 0.62 |
| 26 | 4.91 | F 66% | 0.92 | 0.15 | 1.11 | 0.73 |
| 27 | 5.14 | F 78% | 1.40 | 1.36 | 1.72 | 1.49 |
| 28 | 5.26 | F 77% | 1.73 | 0.87 | 1.60 | 1.40 |
| 29 | 5.51 | F 67% | 1.52 | 0.86 | 1.38 | 1.25 |
| 30 | 5.56 | F 66% | 0.72 | −0.02 | 0.75 | 0.48 |
| 31 | 5.78 | F 96% | 0.89 | 0.02 | 0.74 | 0.55 |
| 32 | 5.96 | F 95% | 0.13 | 0.30 | 0.94 | 0.46 |
| 33 | 6.21 | F 92% | 1.36 | 0.19 | 1.20 | 0.91 |
| 34 | 6.21 | F 92% | 1.36 | 0.19 | 1.20 | 0.91 |
| 35 | 6.26 | F 89% | 0.70 | −0.06 | 0.92 | 0.52 |
| 36 | 6.33 | F 95% | 1.60 | −0.21 | 1.39 | 0.93 |
| 37 | 6.41 | F 84% | 1.00 | 0.25 | 0.84 | 0.69 |
| 38 | 6.51 | F 88% | 0.25 | 0.31 | 0.48 | 0.35 |
| 39 | 6.69 | F 65% | 0.46 | 0.43 | 0.19 | 0.36 |
| 40 | 6.84 | F 91% | 0.85 | 0.33 | 0.71 | 0.63 |
| 41 | 7.04 | F 91% | 0.09 | −0.04 | 0.56 | 0.20 |
| 42 | 7.05 | F 93% | 0.82 | 0.04 | 0.71 | 0.52 |
| 43 | 7.27 | F 87% | 0.03 | 0.38 | 0.39 | 0.26 |
| 44 | 7.38 | F 88% | 0.56 | 0.35 | 0.64 | 0.52 |
| 45 | 7.61 | F 88% | 0.91 | −0.07 | 0.15 | 0.33 |
| 46 | 7.62 | F 82% | 0.13 | −0.77 | 0.21 | −0.14 |
| 47 | 7.75 | F 85% | 0.09 | −0.45 | 0.49 | 0.05 |
| 48 | 7.78 | F 87% | 0.31 | −0.37 | 0.21 | 0.05 |
| 49 | 8.11 | F 76% | 0.19 | −0.49 | 0.45 | 0.05 |
| 50 | 8.30 | F 76% | −0.02 | −0.09 | 0.39 | 0.09 |
| 51 | 8.41 | F 79% | 0.33 | −0.11 | 0.24 | 0.15 |
| 52 | 8.49 | F 70% | 0.61 | −0.41 | 0.38 | 0.19 |
| 53 | 8.88 | F 87% | 0.42 | 0.19 | 0.39 | 0.33 |
| 54 | 9.09 | F 92% | 0.38 | 0.29 | 0.85 | 0.51 |
| 55 | 9.33 | F 95% | 1.05 | 0.34 | 0.73 | 0.71 |
| 56 | 9.49 | F 94% | 0.64 | 0.42 | 0.83 | 0.63 |
| 57 | 9.60 | F 84% | 0.64 | 0.23 | 0.56 | 0.48 |
| 58 | 9.71 | F 89% | 0.52 | 0.27 | 0.50 | 0.43 |
| 59 | 10.29 | F 92% | 1.43 | 0.50 | 1.10 | 1.01 |
| 60 | 10.71 | F 92% | 1.25 | 0.45 | 0.98 | 0.89 |
| 61 | 10.73 | F 77% | 1.56 | 0.27 | 0.75 | 0.86 |
| 62 | 11.13 | F 70% | 1.32 | 0.24 | 0.86 | 0.81 |
| 63 | 11.27 | F 72% | 1.48 | 0.22 | 1.01 | 0.90 |
| 64 | 11.63 | F 83% | 0.96 | 0.16 | 1.29 | 0.80 |
| 65 | 11.66 | F 79% | 1.20 | 0.24 | 1.12 | 0.86 |
| 66 | 11.95 | F 79% | 1.01 | 0.15 | 1.15 | 0.77 |
| 67 | 12.75 | F 62% | 0.98 | 0.10 | 0.97 | 0.68 |
| 68 | 13.11 | F 93% | 1.12 | 0.48 | 0.51 | 0.71 |
| 69 | 13.36 | F 62% | 1.16 | 0.17 | 0.80 | 0.71 |
| 70 | 13.45 | F 87% | 1.04 | 0.44 | 0.19 | 0.55 |
| 71 | 13.64 | F 94% | 0.85 | 0.54 | 0.41 | 0.60 |
| 72 | 14.23 | F 88% | 1.06 | 0.51 | 0.44 | 0.67 |
| 73 | 15.20 | F 70% | 0.44 | −0.03 | 0.70 | 0.37 |
| 74 | 15.69 | F 76% | 0.85 | −0.21 | 0.76 | 0.47 |
| 75 | 15.70 | F 67% | 0.90 | 0.09 | 0.64 | 0.54 |
| 76 | 15.80 | F 71% | 0.66 | 0.08 | 0.77 | 0.50 |
| 77 | 16.12 | F 66% | 0.85 | 0.11 | 0.66 | 0.54 |
| 78 | 16.16 | F 69% | 0.81 | 0.09 | 0.85 | 0.58 |
| 79 | 16.43 | F 77% | 0.16 | 7.83 | 0.09 | 2.69 |
| 80 | 16.43 | F 77% | 0.16 | 7.83 | 0.09 | 2.69 |
| 81 | 16.44 | F 77% | 0.16 | 7.83 | 0.09 | 2.69 |
| 82 | 16.45 | F 77% | 0.12 | 8.07 | 0.06 | 2.75 |
| 83 | 16.85 | F 89% | 0.98 | 0.52 | 0.60 | 0.70 |
| 84 | 16.97 | F 89% | 0.92 | −0.02 | 0.58 | 0.49 |
| 85 | 17.01 | F 87% | 1.08 | 0.41 | 0.56 | 0.68 |
| 86 | 17.44 | F 85% | 0.91 | 0.14 | 0.47 | 0.50 |
| 87 | 17.59 | F 88% | 1.10 | 0.31 | 0.49 | 0.63 |
| 88 | 17.76 | F 93% | 0.97 | 0.13 | 0.57 | 0.56 |
| 89 | 18.06 | F 91% | 0.77 | 0.09 | 0.43 | 0.43 |
| 90 | 18.14 | F 89% | 0.86 | 0.19 | 0.40 | 0.48 |
| 91 | 18.60 | F 94% | 0.84 | 0.24 | 0.26 | 0.45 |
| 92 | 18.72 | F 91% | 0.85 | 0.10 | 0.46 | 0.47 |
| 93 | 18.82 | F 92% | 0.72 | 0.09 | 0.40 | 0.40 |
| 94 | 19.50 | F 97% | 0.47 | 0.11 | 0.24 | 0.27 |
| 95 | 20.41 | F 80% | 0.48 | −0.06 | 0.28 | 0.23 |
| 96 | 20.89 | F 74% | 0.35 | −0.01 | 0.53 | 0.29 |
| 97 | 21.59 | Be 72% | 1.09 | −0.11 | 1.05 | 0.68 |
| 98 | 22.48 | Be 66% | 0.89 | −0.18 | 0.95 | 0.55 |
| 99 | 23.48 | Be 82% | 0.98 | 0.38 | 0.45 | 0.61 |
| 100 | 23.69 | Be 82% | 0.50 | 0.38 | 0.90 | 0.59 |
| 101 | 25.53 | Be 76% | 0.20 | 0.27 | 0.79 | 0.42 |
| 102 | 25.97 | Be 78% | 0.81 | 0.37 | 0.40 | 0.53 |

Over the whole mesh, with the branches numbered by frequency at each wave vector:

| Branch | Range (THz) | Mean γ | Its standard deviation | Heat capacity at 300 K (k) | Mostly |
| --- | --- | --- | --- | --- | --- |
| 1 | 0.32 to 1.79 | 0.08 | 0.27 | 0.996 | Pt 65% |
| 2 | 0.44 to 1.88 | −0.02 | 0.42 | 0.996 | Pt 67% |
| 3 | 0.59 to 2.06 | 0.34 | 0.58 | 0.995 | Pt 67% |
| 4 | 0.87 to 2.19 | 0.70 | 0.45 | 0.993 | Pt 67% |
| 5 | 1.33 to 2.38 | 0.97 | 0.38 | 0.991 | Pt 67% |
| 6 | 1.66 to 2.50 | 0.86 | 0.27 | 0.990 | Pt 68% |
| 7 | 1.87 to 2.73 | 0.81 | 0.22 | 0.988 | Pt 62% |
| 8 | 2.06 to 2.79 | 0.76 | 0.21 | 0.986 | Pt 61% |
| 9 | 2.31 to 2.91 | 0.71 | 0.28 | 0.984 | Pt 52% |
| 10 | 2.45 to 2.98 | 0.58 | 0.22 | 0.983 | Pt 55% |
| 11 | 2.61 to 3.22 | 0.69 | 0.30 | 0.981 | Pt 48% |
| 12 | 2.76 to 3.39 | 0.84 | 0.21 | 0.979 | F 51% |
| 13 | 3.10 to 3.56 | 0.67 | 0.25 | 0.976 | F 61% |
| 14 | 3.32 to 3.76 | 0.66 | 0.23 | 0.974 | F 61% |
| 15 | 3.43 to 3.86 | 0.65 | 0.25 | 0.972 | F 64% |
| 16 | 3.58 to 3.98 | 0.61 | 0.37 | 0.970 | F 68% |
| 17 | 3.79 to 4.21 | 0.73 | 0.26 | 0.967 | F 67% |
| 18 | 3.91 to 4.31 | 0.61 | 0.29 | 0.965 | F 67% |
| 19 | 4.08 to 4.46 | 0.51 | 0.40 | 0.963 | F 71% |
| 20 | 4.16 to 4.55 | 0.54 | 0.42 | 0.961 | F 71% |
| 21 | 4.26 to 4.67 | 0.69 | 0.40 | 0.958 | F 73% |
| 22 | 4.49 to 4.78 | 0.82 | 0.28 | 0.955 | F 74% |
| 23 | 4.61 to 4.93 | 0.87 | 0.24 | 0.953 | F 77% |
| 24 | 4.67 to 5.07 | 0.70 | 0.20 | 0.950 | F 77% |
| 25 | 4.81 to 5.17 | 0.73 | 0.27 | 0.948 | F 78% |
| 26 | 4.93 to 5.34 | 0.65 | 0.17 | 0.945 | F 79% |
| 27 | 5.12 to 5.49 | 0.70 | 0.22 | 0.942 | F 80% |
| 28 | 5.25 to 5.55 | 0.70 | 0.21 | 0.940 | F 81% |
| 29 | 5.42 to 5.74 | 0.63 | 0.20 | 0.937 | F 82% |
| 30 | 5.52 to 5.90 | 0.63 | 0.23 | 0.934 | F 84% |
| 31 | 5.65 to 5.97 | 0.70 | 0.17 | 0.930 | F 84% |
| 32 | 5.84 to 6.10 | 0.69 | 0.18 | 0.927 | F 85% |
| 33 | 6.01 to 6.30 | 0.50 | 0.15 | 0.923 | F 87% |
| 34 | 6.11 to 6.39 | 0.50 | 0.17 | 0.920 | F 86% |
| 35 | 6.17 to 6.54 | 0.55 | 0.16 | 0.917 | F 86% |
| 36 | 6.23 to 6.65 | 0.54 | 0.18 | 0.915 | F 87% |
| 37 | 6.28 to 6.80 | 0.43 | 0.19 | 0.912 | F 85% |
| 38 | 6.33 to 6.96 | 0.41 | 0.14 | 0.909 | F 84% |
| 39 | 6.55 to 7.08 | 0.37 | 0.13 | 0.905 | F 83% |
| 40 | 6.73 to 7.19 | 0.40 | 0.11 | 0.902 | F 84% |
| 41 | 6.93 to 7.36 | 0.32 | 0.08 | 0.898 | F 84% |
| 42 | 7.07 to 7.46 | 0.38 | 0.08 | 0.894 | F 85% |
| 43 | 7.22 to 7.57 | 0.36 | 0.09 | 0.891 | F 83% |
| 44 | 7.29 to 7.70 | 0.34 | 0.09 | 0.887 | F 83% |
| 45 | 7.52 to 7.79 | 0.28 | 0.13 | 0.884 | F 81% |
| 46 | 7.64 to 7.90 | 0.34 | 0.18 | 0.880 | F 83% |
| 47 | 7.75 to 8.02 | 0.36 | 0.17 | 0.878 | F 81% |
| 48 | 7.81 to 8.14 | 0.34 | 0.13 | 0.874 | F 79% |
| 49 | 7.99 to 8.70 | 0.49 | 0.26 | 0.862 | F 84% |
| 50 | 8.24 to 9.25 | 0.56 | 0.30 | 0.853 | F 81% |
| 51 | 8.30 to 9.51 | 0.59 | 0.31 | 0.846 | F 78% |
| 52 | 8.43 to 9.60 | 0.50 | 0.24 | 0.843 | F 77% |
| 53 | 8.87 to 9.68 | 0.65 | 0.23 | 0.836 | F 84% |
| 54 | 9.07 to 9.79 | 0.60 | 0.07 | 0.831 | F 89% |
| 55 | 9.29 to 9.89 | 0.79 | 0.19 | 0.824 | F 91% |
| 56 | 9.40 to 10.09 | 0.85 | 0.26 | 0.819 | F 89% |
| 57 | 9.52 to 10.76 | 0.73 | 0.24 | 0.806 | F 75% |
| 58 | 9.73 to 11.12 | 0.77 | 0.20 | 0.798 | F 74% |
| 59 | 10.13 to 11.25 | 0.86 | 0.14 | 0.790 | F 76% |
| 60 | 10.53 to 11.37 | 0.88 | 0.06 | 0.781 | F 75% |
| 61 | 10.75 to 11.65 | 0.88 | 0.05 | 0.771 | F 72% |
| 62 | 11.03 to 11.82 | 0.86 | 0.04 | 0.765 | F 69% |
| 63 | 11.24 to 12.37 | 0.88 | 0.06 | 0.755 | F 63% |
| 64 | 11.51 to 12.39 | 0.84 | 0.05 | 0.747 | F 65% |
| 65 | 11.66 to 13.07 | 0.86 | 0.12 | 0.739 | F 64% |
| 66 | 11.84 to 13.13 | 0.82 | 0.12 | 0.732 | F 63% |
| 67 | 12.45 to 13.26 | 0.79 | 0.11 | 0.716 | F 58% |
| 68 | 12.81 to 13.31 | 0.75 | 0.07 | 0.705 | F 66% |
| 69 | 13.17 to 13.45 | 0.69 | 0.04 | 0.696 | F 84% |
| 70 | 13.29 to 13.50 | 0.64 | 0.10 | 0.692 | F 83% |
| 71 | 13.66 to 13.98 | 0.64 | 0.02 | 0.674 | F 90% |
| 72 | 13.97 to 14.26 | 0.66 | 0.01 | 0.665 | F 88% |
| 73 | 15.20 to 15.53 | 0.45 | 0.04 | 0.621 | F 69% |
| 74 | 15.42 to 15.71 | 0.61 | 0.10 | 0.612 | F 69% |
| 75 | 15.48 to 15.81 | 0.57 | 0.08 | 0.609 | F 69% |
| 76 | 15.65 to 15.97 | 0.65 | 0.06 | 0.602 | F 71% |
| 77 | 15.96 to 16.47 | 0.68 | 0.09 | 0.588 | F 79% |
| 78 | 16.06 to 16.51 | 0.76 | 0.11 | 0.584 | F 80% |
| 79 | 16.45 to 16.79 | 1.22 | 0.65 | 0.570 | F 85% |
| 80 | 16.45 to 16.84 | 1.27 | 0.67 | 0.568 | F 84% |
| 81 | 16.49 to 16.93 | 1.14 | 0.67 | 0.566 | F 85% |
| 82 | 16.51 to 16.96 | 1.13 | 0.61 | 0.564 | F 84% |
| 83 | 16.83 to 17.40 | 0.99 | 0.17 | 0.553 | F 87% |
| 84 | 16.84 to 17.43 | 1.00 | 0.21 | 0.550 | F 86% |
| 85 | 17.02 to 17.60 | 0.81 | 0.18 | 0.543 | F 87% |
| 86 | 17.33 to 17.74 | 0.67 | 0.12 | 0.537 | F 89% |
| 87 | 17.64 to 18.28 | 0.87 | 0.25 | 0.521 | F 88% |
| 88 | 17.79 to 18.40 | 0.70 | 0.13 | 0.515 | F 88% |
| 89 | 18.07 to 18.57 | 0.61 | 0.14 | 0.510 | F 89% |
| 90 | 18.15 to 18.67 | 0.60 | 0.12 | 0.507 | F 88% |
| 91 | 18.55 to 19.04 | 0.88 | 0.31 | 0.494 | F 88% |
| 92 | 18.67 to 19.06 | 0.83 | 0.28 | 0.491 | F 87% |
| 93 | 18.75 to 19.33 | 0.81 | 0.28 | 0.486 | F 87% |
| 94 | 19.14 to 19.79 | 0.66 | 0.21 | 0.473 | F 86% |
| 95 | 19.54 to 20.39 | 0.30 | 0.05 | 0.457 | F 85% |
| 96 | 19.85 to 20.81 | 0.39 | 0.16 | 0.450 | F 88% |
| 97 | 21.60 to 23.01 | 0.64 | 0.02 | 0.378 | Be 77% |
| 98 | 22.04 to 23.29 | 0.59 | 0.01 | 0.363 | Be 77% |
| 99 | 23.23 to 24.51 | 0.58 | 0.04 | 0.338 | Be 78% |
| 100 | 23.70 to 24.99 | 0.53 | 0.04 | 0.323 | Be 73% |
| 101 | 24.22 to 25.93 | 0.52 | 0.05 | 0.309 | Be 73% |
| 102 | 24.28 to 25.96 | 0.55 | 0.01 | 0.301 | Be 75% |

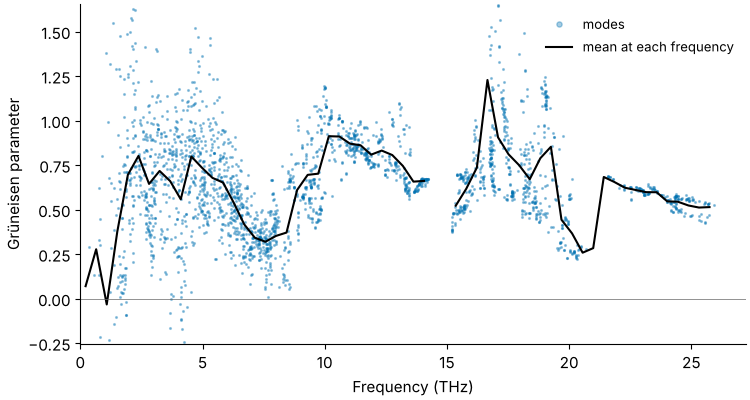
The volume Grüneisen parameters of 2,500 modes of S1 picked at random from the mesh, of which 30 lie outside the plot. A positive one softens as the crystal swells. Modes with a negative one hold 1.9% of the heat capacity at 300 K.

#### Expansion to first order

Warming at a fixed cell builds up a thermal pressure, positive in compression, whose slope with temperature is Σ c·γᵢ/V over the modes, where c is a mode's heat capacity. Letting the cell yield turns that into α = S·Σ c·γ/V. At 300 K, Cv = 2.3190 k per atom and V = 12.382 Å³ per atom, so Cv/V = 2.5857 MPa/K.

| Direction | γ, weighted by heat capacity | Thermal pressure's slope (MPa/K) | α (10⁻⁶/K) |
| --- | --- | --- | --- |
| xx | 0.778 | 2.011 | 9.61 |
| yy | 0.393 | 1.017 | 1.88 |
| zz | 0.756 | 1.956 | 20.53 |
| yz | 0.000 | 0.000 | 0.00 |
| xz | −0.057 | −0.147 | −2.43 |
| xy | 0.000 | 0.000 | 0.00 |

The first three add up to a volume coefficient of 32.0×10⁻⁶/K, and the shears are engineering strains. The tensor's principal values are 1.9, 9.5, 20.7×10⁻⁶/K. Zero-point motion alone swells the static cell by 1.01% in volume. The heat capacity at constant pressure adds T·V·α·C·α, which is 0.0166 k per atom at 300 K.

| T (K) | γ = αBV/Cv | α along a (10⁻⁶/K) | along b | along c | α volume | Volume over the static one (%) | Cp (J/(K mol of atoms)) |
| --- | --- | --- | --- | --- | --- | --- | --- |
| 30 | 0.622 | 0.38 | −0.18 | 1.99 | 2.13 | 1.012 | 1.404 |
| 40 | 0.689 | 0.87 | −0.45 | 3.67 | 4.02 | 1.015 | 2.395 |
| 50 | 0.710 | 1.42 | −0.69 | 5.37 | 6.00 | 1.020 | 3.466 |
| 75 | 0.708 | 2.73 | −1.06 | 9.05 | 10.61 | 1.041 | 6.148 |
| 100 | 0.697 | 3.92 | −1.08 | 11.86 | 14.56 | 1.073 | 8.571 |
| 125 | 0.691 | 4.99 | −0.85 | 13.98 | 17.99 | 1.114 | 10.692 |
| 150 | 0.687 | 5.96 | −0.47 | 15.63 | 20.99 | 1.162 | 12.546 |
| 200 | 0.684 | 7.56 | 0.43 | 17.99 | 25.85 | 1.280 | 15.556 |
| 250 | 0.682 | 8.75 | 1.25 | 19.56 | 29.43 | 1.419 | 17.785 |
| 300 | 0.681 | 9.61 | 1.88 | 20.64 | 32.02 | 1.573 | 19.419 |
| 350 | 0.680 | 10.24 | 2.36 | 21.41 | 33.91 | 1.738 | 20.625 |
| 400 | 0.679 | 10.70 | 2.72 | 21.98 | 35.30 | 1.911 | 21.528 |
| 450 | 0.678 | 11.04 | 3.00 | 22.40 | 36.34 | 2.090 | 22.217 |
| 500 | 0.678 | 11.31 | 3.21 | 22.72 | 37.14 | 2.274 | 22.754 |
| 600 | 0.677 | 11.67 | 3.50 | 23.16 | 38.25 | 2.651 | 23.526 |
| 700 | 0.677 | 11.91 | 3.69 | 23.45 | 38.96 | 3.038 | 24.050 |
| 800 | 0.677 | 12.07 | 3.82 | 23.64 | 39.44 | 3.430 | 24.429 |
| 900 | 0.676 | 12.18 | 3.91 | 23.78 | 39.78 | 3.826 | 24.718 |
| 1000 | 0.676 | 12.26 | 3.97 | 23.88 | 40.03 | 4.225 | 24.949 |

Under 30 K the mesh is too coarse for the few modes that count.

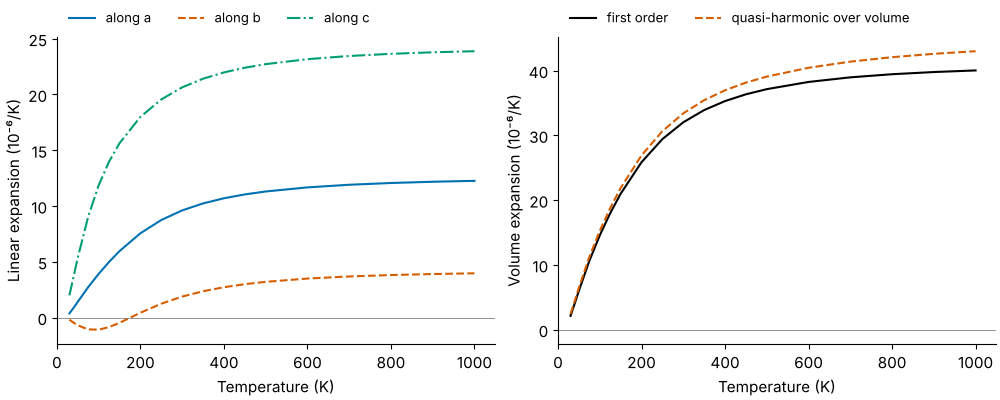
The coefficients of thermal expansion of S1, along the conventional cell's axes to first order (left) and of its volume (right). The quasi-harmonic curve ends where its least free energy leaves the volumes in the fit, or at 1,000 K.

#### The quasi-harmonic approximation over volume

At each of these volumes the cell's shape and the atoms were relaxed in the static potential, and the phonons were calculated again. Energies are in meV per atom, the static one being measured from the static minimum.

| Change (%) | Volume (Å³/atom) | Static energy | Static pressure (GPa) | Lowest mode (THz) | Mean (THz) | Phonons' free energy at 0 K | 300 K | 600 K | 900 K | In the fit |
| --- | --- | --- | --- | --- | --- | --- | --- | --- | --- | --- |
| −3.5 | 11.949 | 2.82 | 2.175 | 0.32 | 10.684 | 66.28 | 36.17 | −53.10 | −179.24 | yes |
| −2.0 | 12.135 | 0.89 | 1.179 | 0.32 | 10.571 | 65.58 | 35.07 | −54.94 | −181.90 | yes |
| −1.0 | 12.258 | 0.22 | 0.568 | 0.32 | 10.498 | 65.13 | 34.37 | −56.13 | −183.61 | yes |
| 0.0 | 12.382 | 0.00 | 0.000 | 0.32 | 10.428 | 64.69 | 33.69 | −57.28 | −185.27 | yes |
| 1.0 | 12.506 | 0.21 | −0.530 | 0.32 | 10.360 | 64.27 | 33.03 | −58.39 | −186.87 | yes |
| 2.0 | 12.630 | 0.81 | −1.022 | 0.32 | 10.293 | 63.86 | 32.38 | −59.49 | −188.46 | yes |
| 3.5 | 12.816 | 2.39 | −1.690 | 0.32 | 10.198 | 63.26 | 31.44 | −61.08 | −190.76 | yes |
| 5.0 | 13.001 | 4.70 | −2.278 | 0.32 | 10.107 | 62.70 | 30.54 | −62.61 | −192.96 | yes |
| 7.0 | 13.249 | 8.75 | −2.949 | 0.32 | 9.994 | 62.00 | 29.42 | −64.52 | −195.74 | yes |
| 9.5 | 13.559 | 15.14 | −3.639 | 0.31 | 9.864 | 61.19 | 28.10 | −66.79 | −199.03 | yes |

The static energy is fitted by a third-order Birch–Murnaghan curve, which gives the calculated pressures within 0.03 GPa, and the phonons' free energy by a parabola, which misses it at 300 K by at most 0.007 meV per atom. Their sum F is least at the equilibrium volume. There B = V·∂²F/∂V², α = (∂s/∂V)/B with s the entropy, and Cp = Cv + T·V·B·α².

| T (K) | Volume (Å³/atom) | B (GPa) | α volume (10⁻⁶/K) | The same to first order | Cp (J/(K mol of atoms)) |
| --- | --- | --- | --- | --- | --- |
| 0 | 12.5074 | 52.9 | 0.0 | 0.0 | 0.000 |
| 50 | 12.5086 | 52.9 | 6.5 | 6.0 | 3.506 |
| 75 | 12.5114 | 52.8 | 11.2 | 10.6 | 6.201 |
| 100 | 12.5154 | 52.8 | 15.3 | 14.6 | 8.632 |
| 125 | 12.5211 | 52.6 | 18.8 | 18.0 | 10.760 |
| 150 | 12.5275 | 52.5 | 21.9 | 21.0 | 12.620 |
| 200 | 12.5428 | 52.2 | 26.9 | 25.9 | 15.637 |
| 250 | 12.5609 | 51.9 | 30.7 | 29.4 | 17.866 |
| 300 | 12.5810 | 51.5 | 33.4 | 32.0 | 19.497 |
| 350 | 12.6028 | 51.1 | 35.4 | 33.9 | 20.697 |
| 400 | 12.6257 | 50.7 | 37.0 | 35.3 | 21.594 |
| 450 | 12.6495 | 50.3 | 38.1 | 36.3 | 22.277 |
| 500 | 12.6736 | 49.9 | 39.1 | 37.1 | 22.809 |
| 600 | 12.7243 | 49.1 | 40.4 | 38.3 | 23.571 |
| 700 | 12.7766 | 48.4 | 41.4 | 39.0 | 24.085 |
| 800 | 12.8301 | 47.6 | 42.1 | 39.4 | 24.454 |
| 900 | 12.8845 | 46.8 | 42.6 | 39.8 | 24.734 |
| 1000 | 12.9396 | 46.1 | 43.0 | 40.0 | 24.956 |

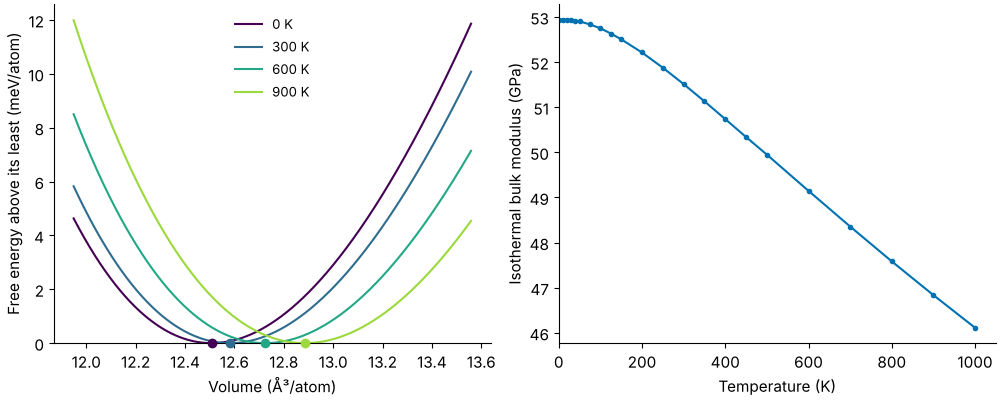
The fitted quasi-harmonic free energy of S1 against volume, each curve measured from its own lowest value, with a dot on each minimum that lies inside the range (left). The bulk modulus is the curvature at the minimum (right).

#### Error bars

The first-order calculation was repeated with a supercell of 1462 atoms, a mesh of 12×4×4 and strains of ±1.0%. Its lowest mode is 0.40 THz. At 300 K the two runs give the following.

| Run | α along a (10⁻⁶/K) | along b | along c | α volume | γ = αBV/Cv | Static B (GPa) | Cp (J/(K mol of atoms)) | Entropy (J/(K mol of atoms)) |
| --- | --- | --- | --- | --- | --- | --- | --- | --- |
| Main | 9.61 | 1.88 | 20.64 | 32.02 | 0.68 | 54.95 | 19.42 | 21.17 |
| Repeated | 9.60 | 1.86 | 20.83 | 32.18 | 0.68 | 54.96 | 19.42 | 21.17 |

The fit over volume was repeated without an outer volume.

| Fit | B (GPa) | α volume (10⁻⁶/K) |
| --- | --- | --- |
| All volumes | 51.51 | 33.40 |
| Without the smallest | 51.69 | 33.21 |
| Without the largest | 51.61 | 33.31 |

The potential was tested against r²SCAN+rVV10 (with parallel spins, and U = 2.50 eV on Cr, from the calculation of U on polymorph S10) in a cell of 34 atoms of S1, at rest and with every atom moved at random by about 0.06 Å along each axis, one way and then the opposite way. The part of the forces that changes sign is harmonic, and the part that keeps its sign is anharmonic.

| Part | DFT's rms force (eV/Å) | The potential's over DFT's, by least squares | Rms miss |
| --- | --- | --- | --- |
| Harmonic | 1.3636 | 0.98 | 5% |
| Anharmonic | 0.2661 | 0.98 | 5% |

DFT's energies can be held against its forces F, which give the energy's slope −Σ F·u along the displacements u.

| Point | Free energy (eV) | Slope (eV) |
| --- | --- | --- |
| At rest | −425.3965 | 0.0440 |
| Moved one way | −422.5631 | 5.8617 |
| Moved the opposite way | −422.9000 | −5.0185 |

The two moved cells' energies differ by 0.3369 eV. By Simpson's rule, which weighs the slopes by 4/3, 1/3 and 1/3, they should differ by 0.3397 eV. The mismatch is 0.1% of their mean change from rest, 2.665 eV.

Scaling each set of constants to match DFT gives a further row. The expansion goes as the cubic constants over the square of the harmonic ones, γ as their plain ratio, B as the harmonic ones, and the entropy as −1.5R times their logarithm.

| Value | Source | Arithmetic | Change |
| --- | --- | --- | --- |
| Volume expansion, first order (10⁻⁶/K) | supercell, mesh and strain | 32.18 − 32.02 | 0.16 |
| Volume expansion, first order (10⁻⁶/K) | the two theories | 33.40 − 32.02 | 1.38 |
| Volume expansion, first order (10⁻⁶/K) | the overall force ratio to DFT | 32.02 × (0.98²/0.98 − 1) | −0.64 |
| Volume expansion, quasi-harmonic over volume (10⁻⁶/K) | the two theories | 32.02 − 33.40 | −1.38 |
| Volume expansion, quasi-harmonic over volume (10⁻⁶/K) | the fit's range | 33.21 − 33.40 | −0.19 |
| Volume expansion, quasi-harmonic over volume (10⁻⁶/K) | the overall force ratio to DFT | 33.40 × (0.98²/0.98 − 1) | −0.67 |
| Grüneisen parameter, αBV/Cv | supercell, mesh and strain | 0.68 − 0.68 | 0.00 |
| Grüneisen parameter, αBV/Cv | the two theories | 1.38 × 0.0213, which is BV/Cv in 10⁶ K | 0.03 |
| Grüneisen parameter, αBV/Cv | the overall force ratio to DFT | 0.68 × (0.98/0.98 − 1) | 0.00 |
| Cp (J/(K mol of atoms)) | supercell, mesh and strain | 19.42 − 19.42 | 0.00 |
| Cp (J/(K mol of atoms)) | the expansion's bar | 2 × 1.53/32.02 × 0.14, which is Cp − Cv | 0.01 |
| Vibrational entropy (J/(K mol of atoms)) | supercell, mesh and strain | 21.17 − 21.17 | 0.00 |
| Vibrational entropy (J/(K mol of atoms)) | the overall force ratio to DFT | 1.5R × ln 0.98 | −0.25 |
| Static bulk modulus (GPa) | supercell, mesh and strain | 54.96 − 54.95 | 0.01 |
| Static bulk modulus (GPa) | the overall force ratio to DFT | 54.95 × (1/0.98 − 1) | 1.12 |
| Bulk modulus, quasi-harmonic over volume (GPa) | the fit's range | 51.69 − 51.51 | 0.18 |
| Bulk modulus, quasi-harmonic over volume (GPa) | the overall force ratio to DFT | 51.51 × (1/0.98 − 1) | 1.05 |

A value's bar is the root of the sum of the squares of its changes, and at least one in the last place that is printed.

### The polymorph's values

| At 300 K | Value | Error bar | The bar covers |
| --- | --- | --- | --- |
| Volume expansion, first order (10⁻⁶/K) | 32.0 | ±1.5 | supercell, mesh and strain; the two theories; the overall force ratio to DFT |
| Volume expansion, quasi-harmonic over volume (10⁻⁶/K) | 33.4 | ±1.5 | the two theories; the fit's range; the overall force ratio to DFT |
| Grüneisen parameter, αBV/Cv | 0.68 | ±0.03 | supercell, mesh and strain; the two theories; the overall force ratio to DFT |
| Cp (J/(K mol of atoms)) | 19.42 | ±0.01 | supercell, mesh and strain; the expansion's bar |
| Vibrational entropy (J/(K mol of atoms)) | 21.17 | ±0.25 | supercell, mesh and strain; the overall force ratio to DFT |
| Static bulk modulus (GPa) | 55.0 | ±1.1 | supercell, mesh and strain; the overall force ratio to DFT |
| Bulk modulus, quasi-harmonic over volume (GPa) | 51.5 | ±1.1 | the fit's range; the overall force ratio to DFT |
| Cp (J/(g K)) | 0.452 | ±0.001 | supercell, mesh and strain; the expansion's bar |
| Debye temperature of the hot limit, from the mean square frequency (K) | 756 | not calculated | nothing |

The linear expansion of S1 at 300 K, to first order and in 10⁻⁶/K, is:

| Run | Along a | Along b | Along c | Least principal value | Middle | Greatest |
| --- | --- | --- | --- | --- | --- | --- |
| Main | 9.6 | 1.9 | 20.6 | 1.9 | 9.5 | 20.7 |
| Repeated with other settings | 9.6 | 1.9 | 20.8 | 1.9 | 9.5 | 20.9 |

No bar covers anharmonicity beyond the quasi-harmonic level or the functional's error. The test against DFT enters only as overall ratios of the forces in a fixed cell, and strains nothing, so the potential's error can be far over these bars, most of all in the bulk modulus. The potential has no spins, so magnetic order, its heat capacity and its coupling to the lattice are left out. No separate long-range electric term is added to the phonons, so the splitting of longitudinal from transverse optical modes is missing at Γ and rough near it. Values above room temperature assume that the phase survives.

## Thermal conductivity of the lattice of polymorph S1

The phonons here are calculated in the learned interatomic potential that was used for the structure search.

Phonons carry heat in two ways. Each mode travels as a particle until it is scattered, which gives κ = Σ c·v·v·τ/V from its heat capacity c, group velocity v and lifetime τ. Where branches lie closer together than their widths, heat also passes between them like a wave. That second part, the coherence, comes from the terms of the Green–Kubo formula that join two different branches at one wave vector, each weighted by a Lorentzian of their difference in frequency with the sum of their widths. It is negligible in simple crystals, but its share grows with temperature, and it can dominate in large or soft cells. Both need the modes' widths, and so the cubic part of the energy.

### Polymorph S1

The structure (34 atoms in the primitive cell) is at rest in the potential, and its harmonic constants come from a supercell of 3332 atoms.

#### How anharmonic it is

Six supercells were drawn at each temperature from the harmonic phonons' own distribution of displacements, with zero-point motion and without modes under 0.3 THz. The measure is the rms of the force that the harmonic constants miss, over the rms of the whole force. The test's supercell is smaller than the phonons', and has harmonic constants of its own. Perturbation theory is taken here to be rough where that passes 0.4.

| T (K) | All atoms | Be | F | Cr | Pt |
| --- | --- | --- | --- | --- | --- |
| 100 | 0.187 | 0.251 | 0.181 | 0.178 | 0.174 |
| 300 | 0.228 | 0.291 | 0.224 | 0.236 | 0.191 |
| 600 | 0.287 | 0.321 | 0.286 | 0.281 | 0.282 |

#### Third-order force constants

Each atom of the primitive cell was moved by ±0.03 Å along each axis, together with each atom within 5.16 Å of it, in a supercell of 204 atoms. That took 61,848 supercells. From the force F on a third atom, Φ = −[F(+,+) − F(+,−) − F(−,+) + F(−,−)]/(4h²), where h is the step. The constants were kept for the 42,130 ordered sets of three atoms, the first in the primitive cell, that all lie within that range of one another. They should not depend on the order of the three, and averaging over the orders changed them by 0.36%. They should also sum to zero over any one atom, since moving the whole crystal costs nothing. The cut-off breaks that rule slightly, and restoring it changed them by 1.07%.

#### Widths

A mode decays into two others, or merges with one, at a rate given by the golden rule, and its width is that rate over 2π. The sum runs over a mesh of 160 wave vectors, of which 56 are distinct, with tetrahedra for the conservation of energy. Natural isotopes add a width that doesn't depend on temperature. Widths here are full widths in THz, and a lifetime is τ = 1/(2π × width). These are the optical modes at Γ. The rule fails for a mode that is wider than its frequency, and overstates the isotopes' width in a flat branch. No separate long-range electric term is added to the phonons, so the splitting of longitudinal from transverse optical modes is missing at Γ and rough near it.

| Mode | THz | Width at 100 K | 300 K | 600 K | From isotopes | Lifetime at 300 K (ps) |
| --- | --- | --- | --- | --- | --- | --- |
| 4 | 0.87 | 0.0025 | 0.0097 | 0.0206 | 0.0000 | 16.4 |
| 5 | 1.79 | 0.0029 | 0.0127 | 0.0268 | 0.0000 | 12.5 |
| 6 | 1.97 | 0.0048 | 0.0190 | 0.0403 | 0.0000 | 8.38 |
| 7 | 2.01 | 0.0026 | 0.0115 | 0.0246 | 0.0001 | 13.7 |
| 8 | 2.22 | 0.0028 | 0.0121 | 0.0265 | 0.0001 | 13.0 |
| 9 | 2.34 | 0.0033 | 0.0138 | 0.0292 | 0.0001 | 11.4 |
| 10 | 2.97 | 0.0026 | 0.0132 | 0.0285 | 0.0001 | 12.0 |
| 11 | 3.01 | 0.0038 | 0.0166 | 0.0351 | 0.0001 | 9.52 |
| 12 | 3.22 | 0.0054 | 0.0246 | 0.0525 | 0.0001 | 6.47 |
| 13 | 3.47 | 0.0077 | 0.0350 | 0.0746 | 0.0000 | 4.55 |
| 14 | 3.48 | 0.0072 | 0.0337 | 0.0728 | 0.0001 | 4.72 |
| 15 | 3.59 | 0.0074 | 0.0289 | 0.0604 | 0.0001 | 5.48 |
| 16 | 3.81 | 0.0071 | 0.0301 | 0.0636 | 0.0001 | 5.27 |
| 17 | 3.84 | 0.0080 | 0.0364 | 0.0776 | 0.0001 | 4.36 |
| 18 | 3.95 | 0.0094 | 0.0441 | 0.0940 | 0.0000 | 3.60 |
| 19 | 4.06 | 0.0092 | 0.0418 | 0.0893 | 0.0001 | 3.80 |
| 20 | 4.21 | 0.0088 | 0.0403 | 0.0869 | 0.0001 | 3.94 |
| 21 | 4.27 | 0.0077 | 0.0359 | 0.0778 | 0.0001 | 4.43 |
| 22 | 4.57 | 0.0093 | 0.0392 | 0.0827 | 0.0000 | 4.06 |
| 23 | 4.59 | 0.0066 | 0.0302 | 0.0649 | 0.0001 | 5.25 |
| 24 | 4.74 | 0.0243 | 0.1142 | 0.2442 | 0.0000 | 1.39 |
| 25 | 4.77 | 0.0090 | 0.0380 | 0.0810 | 0.0000 | 4.18 |
| 26 | 4.91 | 0.0087 | 0.0368 | 0.0780 | 0.0001 | 4.31 |
| 27 | 5.14 | 0.0206 | 0.1009 | 0.2183 | 0.0000 | 1.58 |
| 28 | 5.26 | 0.0207 | 0.0928 | 0.1985 | 0.0000 | 1.71 |
| 29 | 5.51 | 0.0268 | 0.1139 | 0.2413 | 0.0000 | 1.40 |
| 30 | 5.56 | 0.0119 | 0.0502 | 0.1075 | 0.0001 | 3.17 |
| 31 | 5.78 | 0.0268 | 0.1160 | 0.2453 | 0.0000 | 1.37 |
| 32 | 5.96 | 0.0307 | 0.1314 | 0.2780 | 0.0000 | 1.21 |
| 33 | 6.21 | 0.0290 | 0.1247 | 0.2646 | 0.0000 | 1.28 |
| 34 | 6.21 | 0.0291 | 0.1282 | 0.2728 | 0.0000 | 1.24 |
| 35 | 6.26 | 0.0237 | 0.0964 | 0.2038 | 0.0000 | 1.65 |
| 36 | 6.33 | 0.0268 | 0.1122 | 0.2388 | 0.0000 | 1.42 |
| 37 | 6.41 | 0.0237 | 0.1072 | 0.2300 | 0.0000 | 1.48 |
| 38 | 6.51 | 0.0230 | 0.1039 | 0.2234 | 0.0001 | 1.53 |
| 39 | 6.69 | 0.0171 | 0.0786 | 0.1689 | 0.0002 | 2.02 |
| 40 | 6.84 | 0.0310 | 0.1304 | 0.2778 | 0.0001 | 1.22 |
| 41 | 7.04 | 0.0277 | 0.1147 | 0.2426 | 0.0001 | 1.39 |
| 42 | 7.05 | 0.0273 | 0.1150 | 0.2441 | 0.0000 | 1.38 |
| 43 | 7.27 | 0.0289 | 0.1177 | 0.2483 | 0.0001 | 1.35 |
| 44 | 7.38 | 0.0392 | 0.1627 | 0.3449 | 0.0002 | 0.977 |
| 45 | 7.61 | 0.0241 | 0.0893 | 0.1878 | 0.0001 | 1.78 |
| 46 | 7.62 | 0.0265 | 0.1006 | 0.2106 | 0.0002 | 1.58 |
| 47 | 7.75 | 0.0376 | 0.1428 | 0.2993 | 0.0003 | 1.11 |
| 48 | 7.78 | 0.0299 | 0.1106 | 0.2320 | 0.0001 | 1.44 |
| 49 | 8.11 | 0.0354 | 0.1245 | 0.2581 | 0.0002 | 1.28 |
| 50 | 8.30 | 0.0410 | 0.1427 | 0.2960 | 0.0006 | 1.11 |
| 51 | 8.41 | 0.0357 | 0.1310 | 0.2737 | 0.0004 | 1.21 |
| 52 | 8.49 | 0.0339 | 0.1066 | 0.2182 | 0.0004 | 1.49 |
| 53 | 8.88 | 0.0442 | 0.1478 | 0.3049 | 0.0002 | 1.08 |
| 54 | 9.09 | 0.0385 | 0.1278 | 0.2704 | 0.0000 | 1.25 |
| 55 | 9.33 | 0.0642 | 0.1845 | 0.3746 | 0.0000 | 0.863 |
| 56 | 9.49 | 0.0505 | 0.1423 | 0.2868 | 0.0000 | 1.12 |
| 57 | 9.60 | 0.0645 | 0.1917 | 0.3920 | 0.0001 | 0.830 |
| 58 | 9.71 | 0.0663 | 0.1898 | 0.3848 | 0.0001 | 0.838 |
| 59 | 10.29 | 0.1054 | 0.2664 | 0.5289 | 0.0000 | 0.597 |
| 60 | 10.71 | 0.1477 | 0.3458 | 0.6763 | 0.0002 | 0.460 |
| 61 | 10.73 | 0.1127 | 0.2740 | 0.5387 | 0.0003 | 0.580 |
| 62 | 11.13 | 0.1043 | 0.2527 | 0.4984 | 0.0014 | 0.627 |
| 63 | 11.27 | 0.1379 | 0.3231 | 0.6314 | 0.0013 | 0.491 |
| 64 | 11.63 | 0.1198 | 0.2854 | 0.5596 | 0.0002 | 0.557 |
| 65 | 11.66 | 0.1534 | 0.3638 | 0.7137 | 0.0008 | 0.437 |
| 66 | 11.95 | 0.1058 | 0.2466 | 0.4834 | 0.0004 | 0.644 |
| 67 | 12.75 | 0.1310 | 0.2978 | 0.5822 | 0.0007 | 0.533 |
| 68 | 13.11 | 0.0633 | 0.1514 | 0.2978 | 0.0002 | 1.05 |
| 69 | 13.36 | 0.1760 | 0.3852 | 0.7469 | 0.0002 | 0.413 |
| 70 | 13.45 | 0.1151 | 0.2350 | 0.4480 | 0.0002 | 0.677 |
| 71 | 13.64 | 0.0622 | 0.1420 | 0.2770 | 0.0000 | 1.12 |
| 72 | 14.23 | 0.1209 | 0.2540 | 0.4867 | 0.0001 | 0.626 |
| 73 | 15.20 | 0.0936 | 0.2037 | 0.3978 | 0.0014 | 0.776 |
| 74 | 15.69 | 0.1001 | 0.2245 | 0.4424 | 0.0023 | 0.702 |
| 75 | 15.70 | 0.0729 | 0.1649 | 0.3234 | 0.0020 | 0.954 |
| 76 | 15.80 | 0.0756 | 0.1688 | 0.3300 | 0.0016 | 0.934 |
| 77 | 16.12 | 0.0777 | 0.1691 | 0.3294 | 0.0018 | 0.931 |
| 78 | 16.16 | 0.0788 | 0.1816 | 0.3579 | 0.0019 | 0.867 |
| 79 | 16.43 | 0.0732 | 0.2269 | 0.4669 | 0.0007 | 0.699 |
| 80 | 16.43 | 0.0534 | 0.1535 | 0.3129 | 0.0014 | 1.03 |
| 81 | 16.44 | 0.0640 | 0.1864 | 0.3792 | 0.0017 | 0.846 |
| 82 | 16.45 | 0.0602 | 0.1726 | 0.3517 | 0.0019 | 0.912 |
| 83 | 16.85 | 0.0415 | 0.1044 | 0.2054 | 0.0003 | 1.52 |
| 84 | 16.97 | 0.0279 | 0.0622 | 0.1201 | 0.0000 | 2.56 |
| 85 | 17.01 | 0.0489 | 0.1391 | 0.2793 | 0.0000 | 1.14 |
| 86 | 17.44 | 0.0441 | 0.1105 | 0.2182 | 0.0001 | 1.44 |
| 87 | 17.59 | 0.0548 | 0.1486 | 0.2968 | 0.0002 | 1.07 |
| 88 | 17.76 | 0.0468 | 0.1252 | 0.2489 | 0.0002 | 1.27 |
| 89 | 18.06 | 0.0426 | 0.1011 | 0.1982 | 0.0001 | 1.57 |
| 90 | 18.14 | 0.0563 | 0.1340 | 0.2616 | 0.0001 | 1.19 |
| 91 | 18.60 | 0.0730 | 0.1642 | 0.3164 | 0.0000 | 0.969 |
| 92 | 18.72 | 0.0794 | 0.1640 | 0.3096 | 0.0001 | 0.970 |
| 93 | 18.82 | 0.0721 | 0.1486 | 0.2800 | 0.0002 | 1.07 |
| 94 | 19.50 | 0.0998 | 0.2175 | 0.4166 | 0.0000 | 0.732 |
| 95 | 20.41 | 0.1259 | 0.2644 | 0.5017 | 0.0001 | 0.602 |
| 96 | 20.89 | 0.1562 | 0.3060 | 0.5700 | 0.0000 | 0.520 |
| 97 | 21.59 | 0.1080 | 0.2392 | 0.4591 | 0.0000 | 0.665 |
| 98 | 22.48 | 0.1413 | 0.2778 | 0.5174 | 0.0000 | 0.573 |
| 99 | 23.48 | 0.0671 | 0.1326 | 0.2477 | 0.0000 | 1.20 |
| 100 | 23.69 | 0.0646 | 0.1252 | 0.2318 | 0.0000 | 1.27 |
| 101 | 25.53 | 0.2801 | 0.4054 | 0.6883 | 0.0000 | 0.393 |
| 102 | 25.97 | 0.2152 | 0.3172 | 0.5405 | 0.0000 | 0.502 |

Over the whole mesh at 300 K, with the branches numbered by frequency and the means weighted by heat capacity:

| Branch | Mean THz | Heat capacity (kJ/(m³ K)) | Mean speed (km/s) | Mean width (THz) | Particle conductivity (mW/(m K)) |
| --- | --- | --- | --- | --- | --- |
| 1 | 1.30 | 32.5 | 1.027 | 0.0119 | 485.1 |
| 2 | 1.39 | 32.4 | 1.023 | 0.0128 | 459.2 |
| 3 | 1.56 | 32.4 | 1.033 | 0.0131 | 246.0 |
| 4 | 1.77 | 32.6 | 1.250 | 0.0137 | 470.4 |
| 5 | 2.05 | 32.5 | 0.835 | 0.0165 | 135.2 |
| 6 | 2.20 | 32.5 | 0.866 | 0.0182 | 119.2 |
| 7 | 2.42 | 32.4 | 0.944 | 0.0204 | 139.1 |
| 8 | 2.57 | 32.3 | 0.797 | 0.0224 | 107.4 |
| 9 | 2.75 | 32.3 | 0.608 | 0.0282 | 55.5 |
| 10 | 2.85 | 32.2 | 0.570 | 0.0286 | 53.2 |
| 11 | 2.99 | 32.2 | 0.586 | 0.0306 | 42.1 |
| 12 | 3.15 | 32.1 | 0.736 | 0.0352 | 44.1 |
| 13 | 3.36 | 32.0 | 0.725 | 0.0411 | 43.8 |
| 14 | 3.52 | 31.9 | 0.575 | 0.0464 | 19.6 |
| 15 | 3.65 | 31.9 | 0.610 | 0.0501 | 17.0 |
| 16 | 3.79 | 31.8 | 0.643 | 0.0532 | 20.6 |
| 17 | 3.95 | 31.7 | 0.580 | 0.0529 | 15.5 |
| 18 | 4.07 | 31.7 | 0.582 | 0.0529 | 15.8 |
| 19 | 4.22 | 31.6 | 0.628 | 0.0598 | 20.6 |
| 20 | 4.34 | 31.5 | 0.536 | 0.0623 | 12.7 |
| 21 | 4.48 | 31.4 | 0.568 | 0.0645 | 10.8 |
| 22 | 4.64 | 31.3 | 0.477 | 0.0647 | 8.7 |
| 23 | 4.78 | 31.2 | 0.476 | 0.0688 | 7.4 |
| 24 | 4.92 | 31.2 | 0.514 | 0.0720 | 11.6 |
| 25 | 5.02 | 31.1 | 0.520 | 0.0757 | 8.1 |
| 26 | 5.15 | 31.0 | 0.447 | 0.0747 | 5.6 |
| 27 | 5.32 | 30.9 | 0.517 | 0.0789 | 7.4 |
| 28 | 5.42 | 30.8 | 0.422 | 0.0843 | 5.1 |
| 29 | 5.55 | 30.7 | 0.459 | 0.0891 | 5.8 |
| 30 | 5.69 | 30.6 | 0.585 | 0.0884 | 8.9 |
| 31 | 5.84 | 30.5 | 0.461 | 0.1012 | 4.9 |
| 32 | 5.98 | 30.4 | 0.401 | 0.1035 | 3.7 |
| 33 | 6.15 | 30.3 | 0.392 | 0.1060 | 3.4 |
| 34 | 6.27 | 30.2 | 0.358 | 0.1040 | 2.9 |
| 35 | 6.39 | 30.1 | 0.450 | 0.1043 | 4.4 |
| 36 | 6.50 | 30.0 | 0.436 | 0.1035 | 3.8 |
| 37 | 6.59 | 29.9 | 0.475 | 0.0995 | 4.7 |
| 38 | 6.73 | 29.8 | 0.665 | 0.1041 | 10.4 |
| 39 | 6.87 | 29.7 | 0.568 | 0.1066 | 7.7 |
| 40 | 6.99 | 29.6 | 0.455 | 0.1062 | 4.2 |
| 41 | 7.16 | 29.4 | 0.562 | 0.1049 | 6.6 |
| 42 | 7.27 | 29.3 | 0.485 | 0.1116 | 4.8 |
| 43 | 7.41 | 29.2 | 0.465 | 0.1207 | 4.3 |
| 44 | 7.53 | 29.1 | 0.432 | 0.1274 | 3.6 |
| 45 | 7.67 | 29.0 | 0.278 | 0.1195 | 1.4 |
| 46 | 7.77 | 28.9 | 0.317 | 0.1249 | 1.7 |
| 47 | 7.86 | 28.8 | 0.374 | 0.1251 | 2.6 |
| 48 | 7.99 | 28.7 | 0.478 | 0.1293 | 5.1 |
| 49 | 8.39 | 28.3 | 0.603 | 0.1206 | 8.0 |
| 50 | 8.69 | 28.0 | 0.783 | 0.1330 | 10.9 |
| 51 | 8.90 | 27.8 | 0.858 | 0.1588 | 10.8 |
| 52 | 9.02 | 27.6 | 0.903 | 0.1619 | 14.9 |
| 53 | 9.25 | 27.4 | 0.702 | 0.1744 | 8.4 |
| 54 | 9.41 | 27.2 | 0.577 | 0.1557 | 4.7 |
| 55 | 9.61 | 27.0 | 0.481 | 0.1910 | 2.6 |
| 56 | 9.77 | 26.9 | 0.497 | 0.2189 | 2.9 |
| 57 | 10.16 | 26.4 | 0.918 | 0.2226 | 7.5 |
| 58 | 10.37 | 26.2 | 1.159 | 0.2319 | 15.1 |
| 59 | 10.63 | 25.9 | 0.898 | 0.2738 | 8.1 |
| 60 | 10.88 | 25.6 | 0.755 | 0.3083 | 5.7 |
| 61 | 11.18 | 25.3 | 0.790 | 0.2950 | 3.9 |
| 62 | 11.36 | 25.1 | 0.712 | 0.2721 | 4.1 |
| 63 | 11.63 | 24.8 | 0.861 | 0.2994 | 5.2 |
| 64 | 11.86 | 24.5 | 0.726 | 0.3239 | 3.5 |
| 65 | 12.09 | 24.2 | 1.049 | 0.3473 | 7.7 |
| 66 | 12.27 | 24.0 | 1.085 | 0.3104 | 7.6 |
| 67 | 12.72 | 23.5 | 0.789 | 0.3245 | 4.2 |
| 68 | 13.01 | 23.1 | 0.647 | 0.3230 | 2.4 |
| 69 | 13.27 | 22.8 | 0.259 | 0.2475 | 0.4 |
| 70 | 13.39 | 22.7 | 0.257 | 0.2386 | 0.6 |
| 71 | 13.86 | 22.1 | 0.383 | 0.1934 | 1.5 |
| 72 | 14.10 | 21.8 | 0.266 | 0.2348 | 0.4 |
| 73 | 15.31 | 20.4 | 0.351 | 0.2062 | 1.1 |
| 74 | 15.54 | 20.1 | 0.250 | 0.1807 | 0.5 |
| 75 | 15.64 | 20.0 | 0.302 | 0.1696 | 0.7 |
| 76 | 15.81 | 19.7 | 0.383 | 0.1779 | 1.1 |
| 77 | 16.20 | 19.3 | 0.486 | 0.1869 | 1.7 |
| 78 | 16.29 | 19.2 | 0.334 | 0.1983 | 0.8 |
| 79 | 16.69 | 18.7 | 0.261 | 0.1276 | 1.0 |
| 80 | 16.73 | 18.6 | 0.322 | 0.1391 | 1.3 |
| 81 | 16.80 | 18.6 | 0.349 | 0.1317 | 2.4 |
| 82 | 16.86 | 18.5 | 0.188 | 0.1327 | 0.6 |
| 83 | 17.17 | 18.1 | 0.439 | 0.1427 | 2.2 |
| 84 | 17.25 | 18.0 | 0.606 | 0.1414 | 5.7 |
| 85 | 17.43 | 17.8 | 0.495 | 0.1452 | 3.8 |
| 86 | 17.60 | 17.6 | 0.402 | 0.1478 | 2.3 |
| 87 | 18.04 | 17.1 | 0.722 | 0.1594 | 3.8 |
| 88 | 18.21 | 16.9 | 0.470 | 0.1486 | 2.9 |
| 89 | 18.35 | 16.7 | 0.533 | 0.1496 | 2.3 |
| 90 | 18.45 | 16.6 | 0.554 | 0.1537 | 2.7 |
| 91 | 18.82 | 16.2 | 0.415 | 0.2014 | 1.3 |
| 92 | 18.91 | 16.1 | 0.405 | 0.2125 | 1.1 |
| 93 | 19.06 | 15.9 | 0.748 | 0.2355 | 3.4 |
| 94 | 19.42 | 15.5 | 0.780 | 0.2649 | 2.5 |
| 95 | 19.89 | 15.0 | 0.594 | 0.2276 | 1.7 |
| 96 | 20.12 | 14.7 | 0.796 | 0.2608 | 2.9 |
| 97 | 22.38 | 12.4 | 1.043 | 0.1953 | 4.5 |
| 98 | 22.87 | 11.9 | 1.078 | 0.1810 | 6.5 |
| 99 | 23.77 | 11.1 | 1.230 | 0.1465 | 8.6 |
| 100 | 24.24 | 10.6 | 1.402 | 0.2011 | 13.1 |
| 101 | 24.83 | 10.1 | 1.284 | 0.2515 | 4.8 |
| 102 | 25.08 | 9.9 | 1.269 | 0.2380 | 4.6 |

The heat capacity comes to 2.59 MJ/(m³ K), and the last column to 2.91 W/(m K). The mean mode moves at 0.61 km/s and has a width of 0.13 THz, against a mean spacing between branches of 25.96/102 = 0.25 THz. Weighted by the particle conductivity, the median speed is 1.79 km/s, the median lifetime 15 ps and the median mean free path 24 nm.

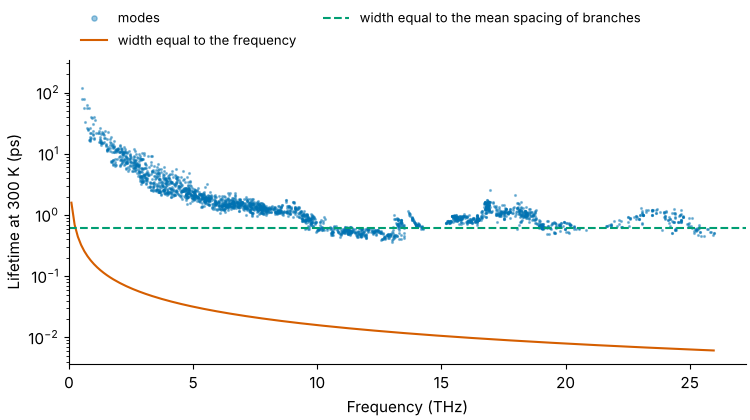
The lifetimes at 300 K of 2,500 modes of S1, picked at random from the mesh's distinct wave vectors. Modes below the dashed line overlap their neighbours, as do some above it where branches crowd. Below the solid line a mode would hardly oscillate, and none of those drawn lies there.

#### The conductivity

Conductivities are in W/(m K). x, y and z are the Cartesian axes in which the conventional cell's unit vectors are a = (1.000, 0.000, 0.000), b = (0.000, 1.000, 0.000), c = (−0.067, 0.000, 0.998).

| T (K) | xx | yy | zz | yz | xz | xy | Mean as particles | Mean between branches | Mean in total | Width ÷ frequency, capped at 100%, mean by heat capacity |
| --- | --- | --- | --- | --- | --- | --- | --- | --- | --- | --- |
| 50 | 27.039 | 42.097 | 26.125 | 0.000 | −0.440 | 0.000 | 31.723 | 0.030 | 31.754 | 0.1% |
| 100 | 9.510 | 14.757 | 9.142 | 0.000 | −0.304 | 0.000 | 10.988 | 0.148 | 11.137 | 0.4% |
| 150 | 5.703 | 8.909 | 5.507 | 0.000 | −0.214 | 0.000 | 6.446 | 0.260 | 6.707 | 0.7% |
| 200 | 4.160 | 6.509 | 4.072 | 0.000 | −0.173 | 0.000 | 4.563 | 0.351 | 4.914 | 0.9% |
| 300 | 2.865 | 4.418 | 2.893 | 0.000 | −0.135 | 0.000 | 2.915 | 0.478 | 3.392 | 1.5% |
| 400 | 2.309 | 3.463 | 2.372 | 0.000 | −0.116 | 0.000 | 2.162 | 0.553 | 2.715 | 2.0% |
| 500 | 2.001 | 2.909 | 2.063 | 0.000 | −0.104 | 0.000 | 1.724 | 0.600 | 2.324 | 2.5% |
| 600 | 1.807 | 2.544 | 1.853 | 0.000 | −0.095 | 0.000 | 1.436 | 0.632 | 2.068 | 2.9% |
| 750 | 1.621 | 2.181 | 1.638 | 0.000 | −0.085 | 0.000 | 1.149 | 0.665 | 1.814 | 3.7% |
| 900 | 1.502 | 1.940 | 1.492 | 0.000 | −0.077 | 0.000 | 0.958 | 0.687 | 1.645 | 4.4% |

At 300 K the principal values are 2.74, 3.02 and 4.42, and the terms between branches give 14% of the mean. From 300 to 600 K the mean goes as T to the power −0.71, where particles with a classical heat capacity would give −1. The value at 50 K hangs on few modes, and is the least sure.

With the heat capacity C, the mean conductivity gives the diffusivity κ/C, which sets how fast a change of temperature spreads, and the effusivity √(κC), which sets how much heat a surface takes up.

| T (K) | κ (W/(m K)) | C (MJ/(m³ K)) | Diffusivity (mm²/s) | Effusivity (W √s/(m² K)) |
| --- | --- | --- | --- | --- |
| 100 | 11.1 | 1.15 | 9.71 | 3570 |
| 300 | 3.39 | 2.59 | 1.31 | 2960 |
| 600 | 2.07 | 3.10 | 0.666 | 2530 |

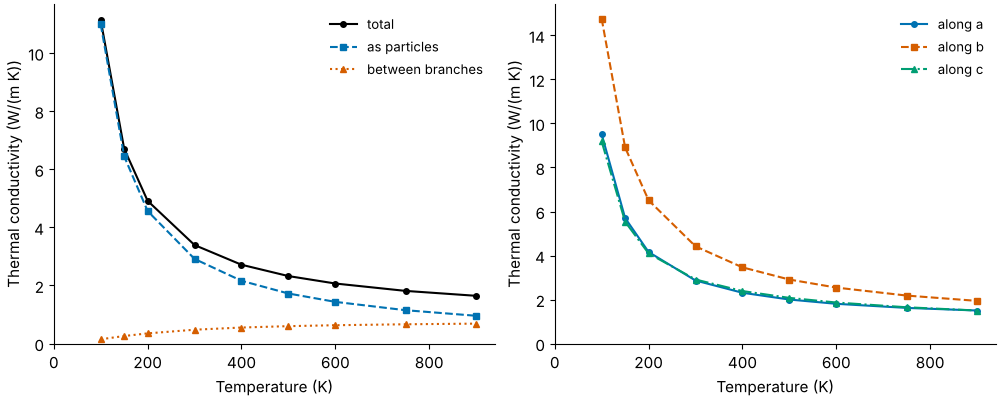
The lattice's thermal conductivity of S1, from the first run (on a mesh, with Lorentzian lines), as the mean over directions with its two parts (left), and in total along the conventional cell's axes (right).

#### Which phonons carry it

| Frequency (THz) | Particle conductivity at 300 K (mW/(m K)) |
| --- | --- |
| 0.00 to 1.31 | 1108.9 |
| 1.31 to 2.61 | 1067.6 |
| 2.61 to 3.92 | 284.4 |
| 3.92 to 5.22 | 113.9 |
| 5.22 to 6.53 | 50.2 |
| 6.53 to 7.83 | 49.3 |
| 7.83 to 9.14 | 50.0 |
| 9.14 to 10.44 | 32.5 |
| 10.44 to 11.75 | 36.5 |
| 11.75 to 13.05 | 26.2 |
| 13.05 to 14.36 | 3.7 |
| 14.36 to 15.66 | 1.8 |
| 15.66 to 16.97 | 10.6 |
| 16.97 to 18.28 | 20.2 |
| 18.28 to 19.58 | 12.0 |
| 19.58 to 20.89 | 4.8 |
| 20.89 to 22.19 | 2.0 |
| 22.19 to 23.50 | 10.9 |
| 23.50 to 24.80 | 22.9 |
| 24.80 to 26.11 | 6.4 |

| Mean free path up to (nm) | Share of the particle conductivity |
| --- | --- |
| 0.48 | 0.9% |
| 0.96 | 3.7% |
| 1.9 | 10.9% |
| 3.9 | 16.8% |
| 7.7 | 21.9% |
| 15 | 35.1% |
| 31 | 58.0% |
| 62 | 74.3% |
| 124 | 85.7% |

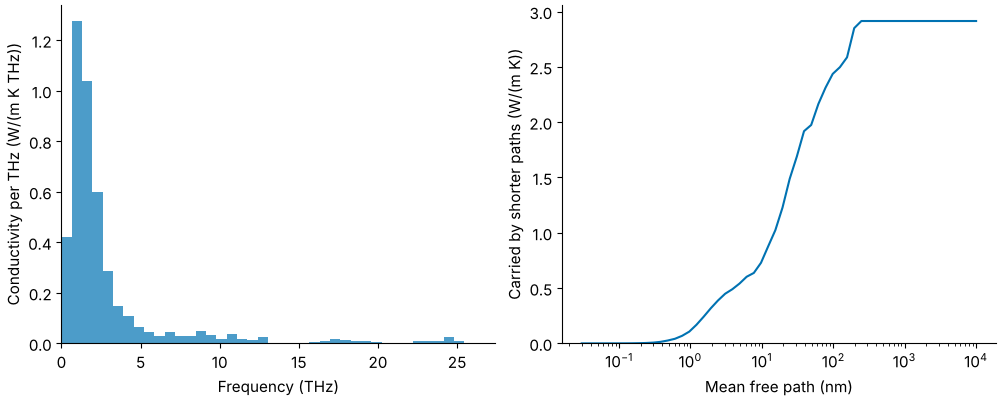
Which phonons of S1 carry the particle part of the conductivity at 300 K, by frequency (left) and accumulated over mean free path (right). Half of it comes from under 1.6 THz, and half from paths shorter than 24 nm.

Walls a distance L apart add a rate of about v/L to each mode. This is the mean conductivity with them, taking the terms between branches as unchanged, beside that of an isotopically pure crystal.

| T (K) | Large crystal | L = 10 nm | L = 30 nm | L = 100 nm | L = 1,000 nm | No isotopes |
| --- | --- | --- | --- | --- | --- | --- |
| 100 | 11.1 | 1.49 | 2.83 | 5.03 | 9.29 | 11.2 |
| 300 | 3.39 | 1.54 | 2.08 | 2.66 | 3.26 | 3.40 |
| 600 | 2.07 | 1.37 | 1.63 | 1.86 | 2.04 | 2.07 |

#### Convergence

At 300 K, as means over directions in W/(m K):

| Run | Wave vectors | Range of the constants (Å) | As particles | Between branches | Total |
| --- | --- | --- | --- | --- | --- |
| Main | 160 | 5.16 | 2.915 | 0.478 | 3.392 |
| Coarser mesh | 64 | 5.16 | 2.277 | 0.582 | 2.859 |
| Coarser mesh and shorter range | 64 | 4.23 | 2.194 | 0.585 | 2.779 |

The bar below also uses the test against r²SCAN+rVV10 that was made for the thermal expansion, in which the potential's harmonic forces were 0.98 times DFT's, and its anharmonic ones 0.98 times.

The runs' differences give an error bar on the mean at 300 K. Where the finer mesh gives more, what a mesh misses is taken to go as its spacing. The particle part goes as the harmonic constants to the power 3.5, over the square of the cubic ones, and the coherence roughly as the root of the harmonic ones. Scaling each set to match DFT's forces gives the last two rows.

| Source | Arithmetic | Change (W/(m K)) |
| --- | --- | --- |
| Mesh, carried on to an endless one | (3.392 − 2.859)/(∛(160/64) − 1) | 1.492 |
| Range of the constants | 2.779 − 2.859 | −0.080 |
| The potential against DFT, in the particle part | 2.915 × (0.98²/0.98^3.5 − 1) | 0.090 |
| The potential against DFT, in the coherence | 0.478 × (1/√0.98 − 1) | 0.005 |

The root of the sum of their squares is 1.497 W/(m K).

A finite mesh misses the longest sound waves, and relaxation times treat collisions that keep the crystal momentum as if they resisted the flow. Both tend to make the value too low, and leaving out four-phonon scattering and defects makes it too high.

### The polymorph's values

At 300 K the mean is 3.4 ± 1.5 W/(m K). That bar is the mean's alone, and covers the mesh and the range of the third-order constants, and the potential's difference from DFT. It doesn't cover the harmonic supercell's size, four-phonon scattering, the shift of frequencies with temperature or defects, which may matter more.

At 300 K S1 conducts 2.87, 4.42 and 2.91 W/(m K) along its conventional axes a, b and c. Half of its particle part comes from mean free paths under 24 nm, and grains of 30 nm would bring the mean down to 2.08 W/(m K).

In S1 a coarser mesh changes the value at 300 K by −16%, so it isn't converged to better than that. The potential has no spins, so magnetic order, its heat capacity and its coupling to the lattice are left out. No separate long-range electric term is added to the phonons, so the splitting of longitudinal from transverse optical modes is missing at Γ and rough near it. The values are for a perfect crystal, and assume that the phase survives at each temperature.



## Inelastic neutron scattering of polymorph S1

The phonons here are calculated in the learned interatomic potential that was used for the structure search.

A neutron that creates a phonon loses that phonon's energy, so the scattering at each momentum transfer Q maps the spectrum. For one mode of angular frequency ω and eigenvector e, the strength is |Σ b·exp(−Q·U·Q/2)·(Q·e)/√m|²·(n + 1)·ħ/(2ω). Σ runs over the primitive cell's N atoms, b is the natural element's coherent scattering length in pymatgen's table, U the atom's mean square displacement, m its mass and n the mode's occupation. The dynamical matrix is taken at Q with the atoms' positions in its phases, so e already holds the phase factor through which the atoms interfere. S(Q, E) is the sum of the strengths in an energy bin, averaged over the directions of Q, and divided by N and by the bin's width. Modes under 0.1 THz are left out.

### Polymorph S1

The phonons are the learned potential's, from a supercell of 3332 atoms. In each of 40 shells of Q, 0.25 1/Å thick, 100 vectors were drawn at random. The table gives S(Q, E) in thousandths of fm² per meV and atom, averaged over ranges of Q in 1/Å. Empty rows are skipped. Below the optical modes the scattering comes from few of the vectors, and is the least sure. Warming fills the low modes, but its thermal factor also weakens every one-phonon line, so the warm spectrum can lie under the cold one at high energies.

| Energy (meV) | 20 K, Q 0 to 2 | 20 K, Q 2 to 4 | 20 K, Q 4 to 6 | 20 K, Q 6 to 8 | 20 K, Q 8 to 10 | 300 K, Q 2 to 10 |
| --- | --- | --- | --- | --- | --- | --- |
| 0.0 to 2.6 | 0.3 | 5.9 | 12.8 | 17.8 | 15.0 | 95.3 |
| 2.6 to 5.2 | 1.7 | 16.2 | 42.6 | 76.9 | 130.3 | 265.9 |
| 5.2 to 7.8 | 2.0 | 23.1 | 61.3 | 115.5 | 158.3 | 257.6 |
| 7.8 to 10.4 | 1.8 | 21.3 | 57.8 | 113.0 | 149.3 | 196.4 |
| 10.4 to 13.0 | 2.8 | 25.1 | 71.5 | 119.5 | 183.4 | 182.1 |
| 13.0 to 15.6 | 2.4 | 23.5 | 63.8 | 115.1 | 170.7 | 144.7 |
| 15.6 to 18.2 | 2.3 | 25.9 | 70.4 | 115.5 | 167.9 | 130.4 |
| 18.2 to 20.8 | 2.5 | 23.9 | 65.5 | 112.3 | 162.7 | 112.7 |
| 20.8 to 23.4 | 2.6 | 23.3 | 63.0 | 104.1 | 154.6 | 96.9 |
| 23.4 to 26.0 | 2.4 | 20.7 | 53.2 | 84.9 | 129.7 | 74.7 |
| 26.0 to 28.6 | 3.1 | 20.4 | 51.6 | 90.5 | 130.7 | 70.3 |
| 28.6 to 31.2 | 2.5 | 15.6 | 41.5 | 72.3 | 103.5 | 53.3 |
| 31.2 to 33.8 | 2.9 | 16.1 | 39.8 | 71.0 | 101.1 | 51.4 |
| 33.8 to 36.3 | 0.9 | 5.9 | 16.2 | 28.6 | 42.6 | 21.0 |
| 36.3 to 38.9 | 1.5 | 6.6 | 20.5 | 33.7 | 52.7 | 25.3 |
| 38.9 to 41.5 | 2.0 | 9.2 | 29.0 | 49.2 | 77.7 | 36.3 |
| 41.5 to 44.1 | 0.7 | 4.1 | 11.2 | 18.5 | 28.4 | 13.3 |
| 44.1 to 46.7 | 0.9 | 5.3 | 16.3 | 27.3 | 42.4 | 19.2 |
| 46.7 to 49.3 | 0.9 | 5.4 | 15.9 | 28.5 | 44.5 | 19.3 |
| 49.3 to 51.9 | 0.4 | 2.3 | 7.0 | 11.5 | 17.9 | 7.9 |
| 51.9 to 54.5 | 0.5 | 2.9 | 7.6 | 14.2 | 21.7 | 9.1 |
| 54.5 to 57.1 | 0.7 | 4.7 | 12.3 | 21.4 | 32.4 | 12.7 |
| 57.1 to 59.7 | 0.5 | 3.2 | 8.0 | 15.6 | 23.2 | 8.6 |
| 62.3 to 64.9 | 0.5 | 3.5 | 15.3 | 18.9 | 37.9 | 15.3 |
| 64.9 to 67.5 | 0.5 | 3.4 | 13.0 | 17.8 | 34.1 | 13.7 |
| 67.5 to 70.1 | 1.2 | 7.7 | 21.8 | 34.3 | 60.4 | 23.1 |
| 70.1 to 72.7 | 0.5 | 4.6 | 12.2 | 20.4 | 32.2 | 12.9 |
| 72.7 to 75.3 | 0.5 | 3.6 | 8.8 | 16.3 | 24.6 | 9.8 |
| 75.3 to 77.9 | 1.0 | 5.6 | 14.3 | 22.7 | 37.9 | 14.9 |
| 77.9 to 80.5 | 1.1 | 4.0 | 11.8 | 21.1 | 31.2 | 13.0 |
| 80.5 to 83.1 | 0.8 | 2.0 | 5.9 | 11.3 | 15.9 | 6.8 |
| 83.1 to 85.7 | 0.3 | 0.8 | 2.0 | 4.5 | 6.9 | 2.7 |
| 85.7 to 88.3 | 0.0 | 0.0 | 0.0 | 0.1 | 0.2 | 0.1 |
| 88.3 to 90.9 | 0.2 | 1.6 | 2.3 | 4.6 | 7.9 | 3.3 |
| 90.9 to 93.5 | 0.3 | 2.9 | 5.1 | 11.1 | 14.1 | 6.7 |
| 93.5 to 96.1 | 0.7 | 5.4 | 11.2 | 24.4 | 29.9 | 14.4 |
| 96.1 to 98.7 | 0.5 | 3.4 | 7.0 | 16.3 | 18.8 | 9.3 |
| 98.7 to 101.3 | 0.9 | 6.6 | 11.9 | 28.7 | 32.5 | 16.2 |
| 101.3 to 103.8 | 0.5 | 4.6 | 8.4 | 19.4 | 24.9 | 11.6 |
| 103.8 to 106.4 | 0.2 | 3.1 | 4.9 | 10.0 | 13.0 | 6.4 |
| 106.4 to 109.0 | 0.1 | 0.9 | 1.2 | 3.6 | 3.7 | 1.9 |

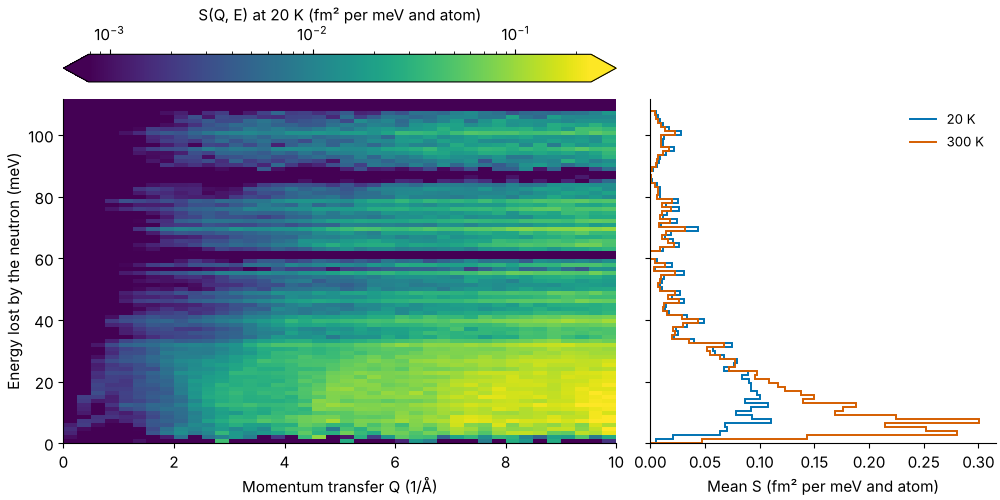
The coherent one-phonon scattering by a powder of S1 at 20 K (left, on a logarithmic scale), and its mean over Q from 2 to 10 1/Å at two temperatures (right). The speckle comes from sampling 100 vectors in each shell of Q.

These are the peaks of the mean spectrum at 20 K. A peak is a bin, 1.30 meV wide, that stands over three combined standard errors above the dip between it and any higher one. The search starts after the first bin that lies wholly above 0.1 THz, and at most the ten highest are listed.

| Energy (meV) | THz | S (fm² per meV and atom) | Standard error of S over ten batches of directions |
| --- | --- | --- | --- |
| 7.1 | 1.73 | 0.1106 | ±0.0047 |
| 12.3 | 2.98 | 0.1077 | ±0.0024 |
| 14.9 | 3.61 | 0.1000 | ±0.0014 |
| 26.6 | 6.43 | 0.0795 | ±0.0014 |
| 31.8 | 7.69 | 0.0742 | ±0.0011 |
| 39.6 | 9.57 | 0.0494 | ±0.0008 |
| 46.1 | 11.14 | 0.0312 | ±0.0005 |
| 55.2 | 13.34 | 0.0309 | ±0.0008 |
| 69.4 | 16.79 | 0.0433 | ±0.0009 |
| 100.6 | 24.33 | 0.0277 | ±0.0009 |

### Limits

The bars cover the sampling alone. Incoherent scattering, absorption, scattering by several phonons and the modes' widths are left out, as is which Q and E an instrument can reach. No separate long-range electric term is added to the phonons, so the splitting of longitudinal from transverse optical modes is missing at Γ and rough near it. The potential has no spins, and magnetic scattering is left out.

## Powder patterns and thermal motion of polymorph S1

DFT here is VASP in r²SCAN+rVV10.

The phonons here are calculated in the learned interatomic potential that was used for the structure search.

A powder pattern is how a laboratory would recognise the phase. The lines' places follow from the cell by Bragg's law, λ = 2d sin θ, and their strengths from the structure factor F = Σ f·exp(−2π² g·U·g)·exp(2πi g·r), summed over the atoms. Here g is the reciprocal vector of length 1/d, r an atom's place, U its tensor of mean square displacements, and f its scattering strength. For X-rays f starts at the atomic number and falls with sin θ/λ, and for neutrons it's a fixed length, which doesn't grow with the atomic number. Both come from standard tables for neutral, natural atoms. The wavelength is set to λ = 1.5406 Å (copper Kα₁) throughout.

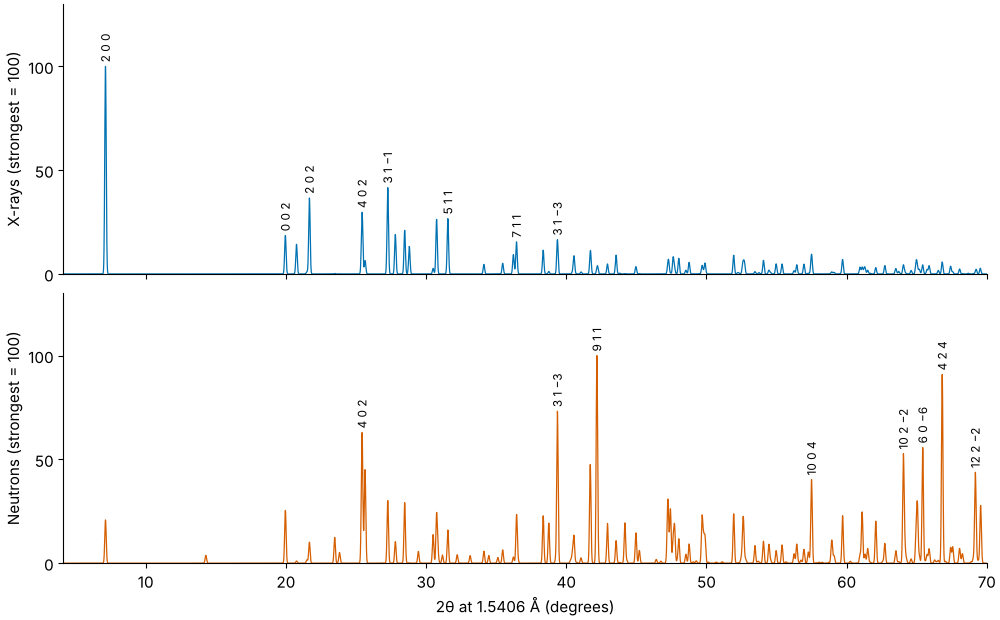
The calculated powder pattern of S1, for X-rays (top) and neutrons (bottom). Lines are given a full width of 0.12°, and some strong peaks are labelled, in the conventional cell of S1, by the reflection that adds the most at their top.

### Polymorph S1

DFT's static cell, in C2, has a = 24.711, b = 3.822 and c = 8.833 Å, with α = 90.0°, β = 93.9° and γ = 90.0°. The thermal strain comes from the learned potential's phonons in twelve strained cells. To first order it is the elastic compliance times Σ E·γ/V, where E is a mode's energy with its zero-point part, γ its Grüneisen tensor and V the volume. At 300 K that gives 0.49%, 0.22% and 0.87% along a, b and c. The cell then has a = 24.833, b = 3.831 and c = 8.909 Å, with α = 90.0°, β = 93.9° and γ = 90.0°, which is 1.6% larger in volume. The fractional coordinates are left as DFT's.

#### Thermal motion

An atom of mass m has U = Σ E·e·e*/(m·ω²), averaged over the mesh's wave vectors and summed over the branches, where E is a mode's energy with its zero-point part and e the atom's part of its eigenvector. These come from the learned potential's harmonic phonons, on a mesh of 16×6×4. A finite mesh misses a little of the longest waves' motion. At 300 K the distinct sites have the following, in Å², with B = 8π²U for the mean.

| Element and Wyckoff letter | x | y | z | Least U | Middle | Greatest | Mean U | B |
| --- | --- | --- | --- | --- | --- | --- | --- | --- |
| Be b | 0.0000 | 0.4080 | 0.5000 | 0.0070 | 0.0071 | 0.0091 | 0.0077 | 0.61 |
| Be a | 0.0000 | 0.4098 | 0.0000 | 0.0069 | 0.0071 | 0.0090 | 0.0077 | 0.61 |
| F c | 0.3451 | 0.1372 | 0.8247 | 0.0063 | 0.0118 | 0.0155 | 0.0112 | 0.88 |
| F c | 0.2633 | 0.6992 | 0.1109 | 0.0067 | 0.0098 | 0.0261 | 0.0142 | 1.12 |
| F c | 0.3741 | 0.1623 | 0.5389 | 0.0066 | 0.0107 | 0.0167 | 0.0113 | 0.89 |
| F c | 0.4116 | 0.6443 | 0.7328 | 0.0042 | 0.0165 | 0.0172 | 0.0126 | 1.00 |
| F c | 0.1263 | 0.1665 | 0.9615 | 0.0065 | 0.0102 | 0.0179 | 0.0116 | 0.91 |
| F c | 0.4529 | 0.6829 | 0.4252 | 0.0062 | 0.0098 | 0.0141 | 0.0100 | 0.79 |
| F c | 0.4778 | 0.1347 | 0.6288 | 0.0059 | 0.0100 | 0.0137 | 0.0099 | 0.78 |
| F c | 0.3451 | 0.6466 | 0.3246 | 0.0064 | 0.0114 | 0.0169 | 0.0116 | 0.91 |
| F c | 0.2638 | 0.2092 | 0.6112 | 0.0068 | 0.0099 | 0.0283 | 0.0150 | 1.19 |
| F c | 0.4115 | 0.1713 | 0.2318 | 0.0042 | 0.0165 | 0.0174 | 0.0127 | 1.00 |
| F c | 0.4530 | 0.1363 | 0.9256 | 0.0062 | 0.0097 | 0.0139 | 0.0099 | 0.78 |
| F c | 0.4777 | 0.6826 | 0.1285 | 0.0059 | 0.0102 | 0.0134 | 0.0098 | 0.78 |
| Cr c | 0.4127 | 0.1444 | 0.7333 | 0.0035 | 0.0052 | 0.0058 | 0.0048 | 0.38 |
| Cr c | 0.4125 | 0.6724 | 0.2327 | 0.0035 | 0.0052 | 0.0058 | 0.0048 | 0.38 |
| Pt c | 0.1948 | 0.9264 | 0.0322 | 0.0048 | 0.0069 | 0.0091 | 0.0069 | 0.54 |
| Pt c | 0.1950 | 0.4329 | 0.5323 | 0.0048 | 0.0069 | 0.0100 | 0.0072 | 0.57 |

| T (K) | Mean U of Be | Mean U of F | Mean U of Cr | Mean U of Pt |
| --- | --- | --- | --- | --- |
| 0 | 0.0036 | 0.0037 | 0.0014 | 0.0010 |
| 100 | 0.0044 | 0.0052 | 0.0021 | 0.0025 |
| 200 | 0.0059 | 0.0083 | 0.0034 | 0.0048 |
| 300 | 0.0077 | 0.0117 | 0.0048 | 0.0071 |
| 400 | 0.0096 | 0.0152 | 0.0063 | 0.0094 |
| 600 | 0.0136 | 0.0223 | 0.0093 | 0.0140 |
| 900 | 0.0198 | 0.0332 | 0.0138 | 0.0210 |

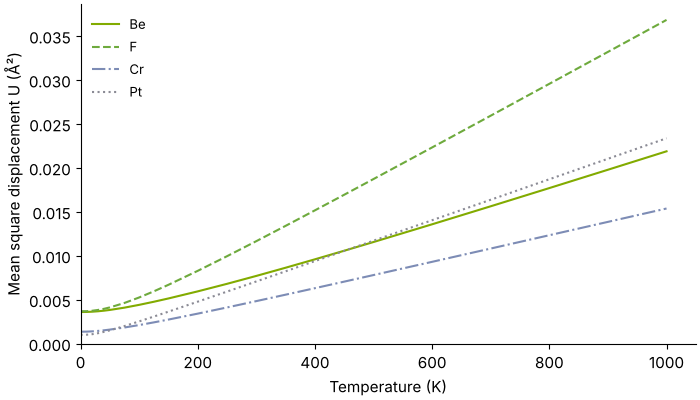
The harmonic mean square displacement along one direction in S1, averaged over directions and over each element's atoms. What remains at 0 K is zero-point motion.

#### The strongest X-ray line, worked through

For 2 0 0, d = 12.3881 Å, so 2θ = 7.13° and sin θ/λ = 0.0404 per Å. Each element's sum is over its atoms in the calculated cell of 34, and holds their phases and thermal factors.

| Element | f (electrons) | Sum, real part | Imaginary part |
| --- | --- | --- | --- |
| Be | 3.80 | 1.998 | 0.000 |
| F | 8.88 | 3.470 | 0.000 |
| Cr | 23.55 | 1.819 | 0.000 |
| Pt | 77.27 | −3.077 | 0.000 |

Adding f times each sum gives |F| = 156.5 electrons. The line's strength is |F|² times the number of equivalent reflections, 2, times the Lorentz and polarisation factor (1 + cos²2θ)/(sin²θ·cos θ) = 514.3. Neutrons have the same form without the factor 1 + cos²2θ.

#### Lines

From 2θ = 3.1° to 70°, 125 distinct reflections reach 1% of the strongest for X-rays or for neutrons. Reflections that overlap are listed apart.

| h k l | d (Å) | 2θ (°) | Equivalents | X-ray F (electrons) | X-ray strength (strongest = 100) | Neutron F (fm) | Neutron strength (strongest = 100) |
| --- | --- | --- | --- | --- | --- | --- | --- |
| 2 0 0 | 12.3881 | 7.13 | 2 | 156.5 | 100.0 | 12.3 | 21.2 |
| 4 0 0 | 6.1940 | 14.29 | 2 | 4.2 | 0.0 | 10.4 | 3.8 |
| 0 0 2 | 4.4444 | 19.96 | 2 | 191.7 | 18.6 | 37.5 | 25.8 |
| 2 0 −2 | 4.2759 | 20.76 | 2 | 175.1 | 14.3 | 7.9 | 1.1 |
| 6 0 0 | 4.1294 | 21.50 | 2 | 49.1 | 1.0 | 10.0 | 1.6 |
| 2 0 2 | 4.0965 | 21.68 | 2 | 293.1 | 36.6 | 25.6 | 10.3 |
| 1 1 0 | 3.7857 | 23.48 | 4 | 18.4 | 0.2 | 21.7 | 12.6 |
| 4 0 −2 | 3.7320 | 23.82 | 2 | 14.1 | 0.1 | 19.9 | 5.2 |
| 4 0 2 | 3.5010 | 25.42 | 2 | 240.5 | 17.7 | 61.4 | 43.4 |
| 1 1 −1 | 3.4959 | 25.46 | 4 | 152.6 | 14.2 | 32.8 | 24.6 |
| 3 1 0 | 3.4750 | 25.61 | 4 | 12.5 | 0.1 | 20.0 | 9.0 |
| 1 1 1 | 3.4701 | 25.65 | 4 | 103.1 | 6.4 | 41.3 | 38.5 |
| 3 1 −1 | 3.2681 | 27.27 | 4 | 281.2 | 41.6 | 39.0 | 30.6 |
| 3 1 1 | 3.2058 | 27.81 | 4 | 194.1 | 19.0 | 23.3 | 10.5 |
| 6 0 −2 | 3.1322 | 28.47 | 2 | 295.8 | 21.0 | 56.5 | 29.6 |
| 8 0 0 | 3.0970 | 28.80 | 2 | 237.9 | 13.3 | 4.5 | 0.2 |
| 5 1 0 | 3.0307 | 29.45 | 4 | 6.1 | 0.0 | 18.2 | 5.7 |
| 6 0 2 | 2.9284 | 30.50 | 2 | 114.2 | 2.7 | 41.5 | 14.0 |
| 5 1 −1 | 2.9053 | 30.75 | 4 | 254.1 | 26.3 | 38.5 | 23.7 |
| 1 1 −2 | 2.8967 | 30.84 | 4 | 5.2 | 0.0 | 18.6 | 5.5 |
| 1 1 2 | 2.8674 | 31.17 | 4 | 1.4 | 0.0 | 15.9 | 4.0 |
| 5 1 1 | 2.8331 | 31.55 | 4 | 263.1 | 26.7 | 32.6 | 16.2 |
| 3 1 −2 | 2.7760 | 32.22 | 4 | 8.4 | 0.0 | 16.8 | 4.1 |
| 3 1 2 | 2.7007 | 33.14 | 4 | 8.2 | 0.0 | 16.3 | 3.7 |
| 8 0 −2 | 2.6252 | 34.13 | 2 | 168.1 | 4.6 | 29.8 | 5.8 |
| 7 1 0 | 2.5996 | 34.47 | 4 | 4.5 | 0.0 | 17.0 | 3.7 |
| 5 1 −2 | 2.5534 | 35.12 | 4 | 8.7 | 0.0 | 14.9 | 2.8 |
| 7 1 −1 | 2.5290 | 35.47 | 4 | 130.9 | 5.1 | 23.0 | 6.5 |
| 10 0 0 | 2.4776 | 36.23 | 2 | 255.8 | 9.3 | 22.5 | 3.0 |
| 8 0 2 | 2.4643 | 36.43 | 2 | 185.5 | 4.8 | 20.7 | 2.5 |
| 7 1 1 | 2.4625 | 36.46 | 4 | 198.5 | 11.1 | 42.5 | 21.1 |
| 5 1 2 | 2.4572 | 36.54 | 4 | 7.3 | 0.0 | 13.5 | 2.1 |
| 1 1 −3 | 2.3450 | 38.35 | 4 | 213.4 | 11.5 | 46.6 | 23.2 |
| 1 1 3 | 2.3217 | 38.75 | 4 | 70.3 | 1.2 | 43.3 | 19.6 |
| 7 1 −2 | 2.2940 | 39.24 | 4 | 5.2 | 0.0 | 12.8 | 1.7 |
| 3 1 −3 | 2.2869 | 39.37 | 4 | 263.7 | 16.5 | 85.5 | 74.3 |
| 9 1 0 | 2.2355 | 40.31 | 4 | 2.8 | 0.0 | 12.4 | 1.5 |
| 10 0 −2 | 2.2289 | 40.44 | 2 | 82.1 | 0.8 | 30.7 | 4.6 |
| 3 1 3 | 2.2237 | 40.53 | 4 | 135.7 | 4.1 | 30.9 | 9.2 |
| 0 0 4 | 2.2222 | 40.56 | 2 | 211.7 | 5.0 | 30.2 | 4.4 |
| 7 1 2 | 2.1971 | 41.05 | 4 | 7.3 | 0.0 | 14.3 | 1.9 |
| 5 1 −3 | 2.1637 | 41.71 | 4 | 183.9 | 7.1 | 72.5 | 48.2 |
| 2 0 4 | 2.1621 | 41.74 | 2 | 214.7 | 4.8 | 1.3 | 0.0 |
| 9 1 1 | 2.1405 | 42.18 | 4 | 87.8 | 1.6 | 105.5 | 100.0 |
| 4 0 −4 | 2.1379 | 42.24 | 2 | 170.1 | 2.9 | 24.1 | 2.6 |
| 10 0 2 | 2.1046 | 42.94 | 2 | 222.1 | 4.8 | 66.8 | 19.5 |
| 5 1 3 | 2.0763 | 43.55 | 4 | 218.8 | 9.1 | 36.0 | 11.0 |
| 4 0 4 | 2.0483 | 44.18 | 2 | 42.7 | 0.2 | 68.9 | 19.7 |
| 9 1 −2 | 2.0424 | 44.31 | 4 | 2.0 | 0.0 | 12.4 | 1.3 |
| 6 0 −4 | 2.0143 | 44.97 | 2 | 200.2 | 3.5 | 60.7 | 14.8 |
| 7 1 −3 | 2.0039 | 45.21 | 4 | 31.5 | 0.2 | 28.0 | 6.2 |
| 9 1 2 | 1.9546 | 46.42 | 4 | 3.4 | 0.0 | 15.4 | 1.8 |
| 12 0 −2 | 1.9226 | 47.24 | 2 | 176.4 | 2.5 | 84.8 | 26.5 |
| 11 1 −1 | 1.9203 | 47.30 | 4 | 190.2 | 5.7 | 33.5 | 8.3 |
| 0 2 0 | 1.9153 | 47.43 | 2 | 69.9 | 0.4 | 84.6 | 26.3 |
| 7 1 3 | 1.9079 | 47.63 | 4 | 226.4 | 7.9 | 38.1 | 10.6 |
| 6 0 4 | 1.9041 | 47.73 | 2 | 181.5 | 2.5 | 69.6 | 17.6 |
| 3 1 −4 | 1.8967 | 47.92 | 4 | 6.1 | 0.0 | 13.4 | 1.3 |
| 2 2 0 | 1.8928 | 48.03 | 4 | 222.6 | 7.5 | 40.5 | 11.8 |
| 11 1 1 | 1.8743 | 48.53 | 4 | 109.4 | 1.8 | 24.9 | 4.4 |
| 8 0 −4 | 1.8660 | 48.76 | 2 | 275.4 | 5.6 | 51.8 | 9.4 |
| 9 1 −3 | 1.8334 | 49.69 | 4 | 168.3 | 4.0 | 57.1 | 22.1 |
| 4 2 0 | 1.8298 | 49.79 | 4 | 88.0 | 1.1 | 39.0 | 10.3 |
| 5 1 −4 | 1.8283 | 49.83 | 4 | 3.7 | 0.0 | 17.1 | 2.0 |
| 12 0 2 | 1.8261 | 49.90 | 2 | 272.0 | 5.1 | 58.8 | 11.6 |
| 0 2 2 | 1.7589 | 51.94 | 4 | 266.4 | 9.0 | 61.4 | 23.8 |
| 11 1 2 | 1.7425 | 52.47 | 4 | 1.6 | 0.0 | 17.6 | 1.9 |
| 9 1 3 | 1.7394 | 52.57 | 4 | 152.7 | 2.9 | 33.0 | 6.7 |
| 6 2 0 | 1.7375 | 52.63 | 4 | 177.5 | 3.9 | 55.1 | 18.7 |
| 2 2 2 | 1.7350 | 52.71 | 4 | 197.3 | 4.8 | 18.8 | 2.2 |
| 7 1 −4 | 1.7320 | 52.81 | 4 | 0.4 | 0.0 | 16.1 | 1.6 |
| 10 0 −4 | 1.7126 | 53.46 | 2 | 137.1 | 1.1 | 53.4 | 8.6 |
| 13 1 −1 | 1.6948 | 54.07 | 4 | 237.9 | 6.6 | 42.1 | 10.5 |
| 14 0 −2 | 1.6836 | 54.46 | 2 | 177.1 | 1.8 | 56.0 | 9.1 |
| 4 2 2 | 1.6803 | 54.57 | 4 | 76.9 | 0.7 | 16.0 | 1.5 |
| 11 1 −3 | 1.6690 | 54.97 | 4 | 208.8 | 4.9 | 32.7 | 6.2 |
| 13 1 1 | 1.6573 | 55.39 | 4 | 209.2 | 4.8 | 39.6 | 8.9 |
| 6 2 −2 | 1.6340 | 56.25 | 4 | 122.1 | 1.6 | 28.9 | 4.6 |
| 8 2 0 | 1.6290 | 56.44 | 4 | 205.5 | 4.4 | 41.1 | 9.3 |
| 9 1 −4 | 1.6210 | 56.75 | 4 | 5.6 | 0.0 | 16.6 | 1.5 |
| 1 1 −5 | 1.6156 | 56.95 | 4 | 214.0 | 4.7 | 35.3 | 6.8 |
| 14 0 2 | 1.6074 | 57.27 | 2 | 82.1 | 0.3 | 44.6 | 5.4 |
| 1 1 5 | 1.6028 | 57.45 | 4 | 135.1 | 1.8 | 27.2 | 4.0 |
| 10 0 4 | 1.6015 | 57.50 | 2 | 293.6 | 4.3 | 111.5 | 33.3 |
| 3 1 −5 | 1.6012 | 57.51 | 4 | 202.2 | 4.1 | 30.9 | 5.1 |
| 12 0 −4 | 1.5661 | 58.93 | 2 | 129.1 | 0.8 | 57.3 | 8.5 |
| 3 1 5 | 1.5648 | 58.98 | 4 | 58.8 | 0.3 | 28.6 | 4.2 |
| 13 1 2 | 1.5618 | 59.11 | 4 | 6.7 | 0.0 | 17.7 | 1.6 |
| 5 1 −5 | 1.5617 | 59.11 | 4 | 89.7 | 0.8 | 19.4 | 1.9 |
| 8 2 −2 | 1.5473 | 59.71 | 4 | 269.5 | 6.7 | 67.7 | 23.2 |
| 13 1 −3 | 1.5188 | 60.95 | 4 | 192.1 | 3.3 | 27.6 | 3.7 |
| 10 2 0 | 1.5153 | 61.11 | 4 | 193.3 | 3.3 | 70.9 | 24.6 |
| 8 2 2 | 1.5123 | 61.24 | 4 | 146.4 | 1.9 | 7.4 | 0.3 |
| 15 1 −1 | 1.5107 | 61.31 | 4 | 168.5 | 2.5 | 30.0 | 4.4 |
| 5 1 5 | 1.5066 | 61.50 | 4 | 142.8 | 1.8 | 35.7 | 6.1 |
| 11 1 −4 | 1.5061 | 61.52 | 4 | 6.6 | 0.0 | 14.5 | 1.0 |
| 16 0 −2 | 1.4939 | 62.08 | 2 | 268.9 | 3.1 | 92.8 | 20.5 |
| 15 1 1 | 1.4800 | 62.73 | 4 | 220.3 | 4.0 | 44.5 | 9.3 |
| 12 0 4 | 1.4642 | 63.48 | 2 | 180.6 | 1.3 | 31.5 | 2.3 |
| 4 0 −6 | 1.4633 | 63.53 | 2 | 196.5 | 1.6 | 40.7 | 3.8 |
| 2 0 6 | 1.4594 | 63.71 | 2 | 172.2 | 1.2 | 18.4 | 0.8 |
| 10 2 −2 | 1.4527 | 64.05 | 4 | 230.3 | 4.2 | 106.5 | 51.7 |
| 0 2 4 | 1.4508 | 64.14 | 4 | 113.9 | 1.0 | 44.4 | 9.0 |
| 2 2 −4 | 1.4483 | 64.26 | 4 | 40.9 | 0.1 | 19.4 | 1.7 |
| 13 1 3 | 1.4415 | 64.60 | 4 | 146.3 | 1.7 | 21.4 | 2.1 |
| 7 1 5 | 1.4347 | 64.94 | 4 | 221.6 | 3.8 | 47.7 | 10.2 |
| 2 2 4 | 1.4337 | 65.00 | 4 | 215.9 | 3.6 | 40.8 | 7.4 |
| 16 0 2 | 1.4326 | 65.05 | 2 | 183.2 | 1.3 | 103.9 | 24.0 |
| 9 1 −5 | 1.4300 | 65.18 | 4 | 167.3 | 2.1 | 27.7 | 3.4 |
| 6 0 −6 | 1.4253 | 65.43 | 2 | 327.6 | 4.1 | 159.7 | 56.4 |
| 4 0 6 | 1.4194 | 65.74 | 2 | 239.0 | 2.1 | 43.4 | 4.1 |
| 10 2 2 | 1.4165 | 65.88 | 4 | 230.8 | 4.0 | 40.1 | 7.0 |
| 15 1 2 | 1.4091 | 66.28 | 4 | 8.7 | 0.0 | 18.9 | 1.6 |
| 12 2 0 | 1.4042 | 66.54 | 4 | 151.7 | 1.7 | 17.8 | 1.4 |
| 4 2 4 | 1.3990 | 66.82 | 4 | 282.4 | 5.8 | 146.6 | 92.3 |
| 6 2 −4 | 1.3880 | 67.42 | 4 | 229.3 | 3.7 | 42.4 | 7.6 |
| 15 1 −3 | 1.3853 | 67.56 | 4 | 121.6 | 1.0 | 42.1 | 7.5 |
| 18 0 0 | 1.3765 | 68.06 | 2 | 262.0 | 2.4 | 53.8 | 6.0 |
| 8 0 −6 | 1.3729 | 68.26 | 2 | 59.6 | 0.1 | 45.1 | 4.2 |
| 17 1 −1 | 1.3593 | 69.04 | 4 | 41.3 | 0.1 | 23.6 | 2.3 |
| 12 2 −2 | 1.3569 | 69.18 | 4 | 80.6 | 0.4 | 101.2 | 41.9 |
| 9 1 5 | 1.3558 | 69.24 | 4 | 175.0 | 2.1 | 37.3 | 5.7 |
| 5 1 −6 | 1.3531 | 69.40 | 4 | 6.8 | 0.0 | 17.2 | 1.2 |
| 11 1 −5 | 1.3508 | 69.53 | 4 | 199.6 | 2.7 | 32.8 | 4.4 |
| 6 2 4 | 1.3503 | 69.56 | 4 | 38.1 | 0.1 | 77.2 | 24.2 |

### Limits

Texture, absorption, anomalous scattering and diffuse scattering are left out. The neutron pattern is the nuclei's alone, with no magnetic lines. No separate long-range electric term is added to the phonons, so the splitting of longitudinal from transverse optical modes is missing at Γ and rough near it.

## Local structure and the atoms' vibrations of polymorph S1

The phonons here are calculated in the learned interatomic potential that was used for the structure search.

Total scattering and X-ray absorption fine structure see distances between atoms, blurred by vibration. Neighbours tend to move together, so the blur is less than their separate motions would give. For two atoms joined by the unit vector d, the mean square relative displacement is σ² = d·U₁·d + d·U₂·d − 2⟨(d·u₁)(d·u₂)⟩, where U is an atom's own mean square displacement and the last term is summed over all the phonons with their phases.

### Polymorph S1

The phonons are the learned potential's, from a supercell of 3332 atoms and a mesh of 16×6×4 wave vectors. Distances are those of its static structure, with no thermal expansion.

#### Near contacts

Each row is a set of contacts that symmetry makes equal, in the first shell of its two elements. Two elements are listed if their shortest distance is within 1.25 times the larger of their nearest-neighbour distances. A shell ends at the widest gap in their distances that begins within 1.35 times the shortest. σ² is in Å². The last column is the share of the two atoms' separate motion at 300 K that their moving together removes.

| Pair | Length (Å) | In the primitive cell | σ² at 20 K | σ² at 100 K | σ² at 200 K | σ² at 300 K | σ² at 450 K | σ² at 600 K | Correlation |
| --- | --- | --- | --- | --- | --- | --- | --- | --- | --- |
| Be–F | 1.552 | 2 | 0.0037 | 0.0037 | 0.0038 | 0.0040 | 0.0046 | 0.0053 | 72% |
| Be–F | 1.553 | 2 | 0.0037 | 0.0037 | 0.0038 | 0.0040 | 0.0046 | 0.0054 | 73% |
| Be–F | 1.553 | 2 | 0.0037 | 0.0037 | 0.0038 | 0.0040 | 0.0046 | 0.0054 | 73% |
| Be–F | 1.553 | 2 | 0.0037 | 0.0037 | 0.0038 | 0.0040 | 0.0046 | 0.0054 | 73% |
| Cr–F | 1.899 | 2 | 0.0023 | 0.0023 | 0.0025 | 0.0028 | 0.0035 | 0.0044 | 76% |
| Cr–F | 1.899 | 2 | 0.0023 | 0.0023 | 0.0025 | 0.0028 | 0.0036 | 0.0044 | 76% |
| Cr–F | 1.901 | 2 | 0.0023 | 0.0023 | 0.0025 | 0.0028 | 0.0036 | 0.0044 | 77% |
| Cr–F | 1.901 | 2 | 0.0023 | 0.0023 | 0.0024 | 0.0028 | 0.0035 | 0.0043 | 76% |
| Cr–F | 1.902 | 2 | 0.0023 | 0.0023 | 0.0025 | 0.0029 | 0.0036 | 0.0044 | 77% |
| Cr–F | 1.902 | 2 | 0.0023 | 0.0023 | 0.0024 | 0.0028 | 0.0035 | 0.0043 | 76% |
| Cr–F | 1.905 | 2 | 0.0022 | 0.0023 | 0.0024 | 0.0028 | 0.0035 | 0.0043 | 64% |
| Cr–F | 1.905 | 2 | 0.0023 | 0.0023 | 0.0025 | 0.0028 | 0.0035 | 0.0044 | 77% |
| Cr–F | 1.907 | 2 | 0.0023 | 0.0023 | 0.0025 | 0.0028 | 0.0036 | 0.0044 | 77% |
| Cr–F | 1.908 | 2 | 0.0022 | 0.0023 | 0.0025 | 0.0028 | 0.0035 | 0.0044 | 64% |
| Cr–F | 1.909 | 2 | 0.0023 | 0.0023 | 0.0025 | 0.0028 | 0.0036 | 0.0044 | 63% |
| Cr–F | 1.911 | 2 | 0.0023 | 0.0023 | 0.0025 | 0.0029 | 0.0036 | 0.0045 | 63% |
| Pt–F | 1.977 | 2 | 0.0018 | 0.0018 | 0.0020 | 0.0022 | 0.0028 | 0.0034 | 85% |
| Pt–F | 1.979 | 2 | 0.0018 | 0.0019 | 0.0020 | 0.0023 | 0.0028 | 0.0035 | 85% |
| Pt–F | 1.979 | 2 | 0.0018 | 0.0018 | 0.0020 | 0.0022 | 0.0028 | 0.0035 | 85% |
| Pt–F | 1.979 | 2 | 0.0018 | 0.0019 | 0.0020 | 0.0023 | 0.0028 | 0.0035 | 85% |
| Pt–F | 1.982 | 2 | 0.0018 | 0.0019 | 0.0020 | 0.0023 | 0.0029 | 0.0035 | 84% |
| Pt–F | 1.982 | 2 | 0.0019 | 0.0019 | 0.0020 | 0.0023 | 0.0029 | 0.0035 | 85% |
| Pt–F | 1.983 | 2 | 0.0019 | 0.0019 | 0.0020 | 0.0023 | 0.0029 | 0.0036 | 84% |
| Pt–F | 1.984 | 2 | 0.0018 | 0.0019 | 0.0020 | 0.0023 | 0.0029 | 0.0036 | 84% |

Where a shell is narrow, a measurement sees its thermal σ² and the static variance of its lengths added together. By kind, and split at any gap of over 0.2 Å, these are:

| Pair | Contacts in the primitive cell | Mean length (Å) | Static variance (Å²) | Thermal σ² at 20 K (Å²) | At 300 K | Range of lengths (Å) | Range of σ² at 300 K |
| --- | --- | --- | --- | --- | --- | --- | --- |
| Be–F | 8 | 1.553 | 0.0000 | 0.0037 | 0.0040 | 1.552 to 1.553 | 0.0040 to 0.0040 |
| Cr–F | 24 | 1.904 | 0.0000 | 0.0023 | 0.0028 | 1.899 to 1.911 | 0.0028 to 0.0029 |
| Pt–F | 16 | 1.981 | 0.0000 | 0.0018 | 0.0023 | 1.977 to 1.984 | 0.0022 to 0.0023 |

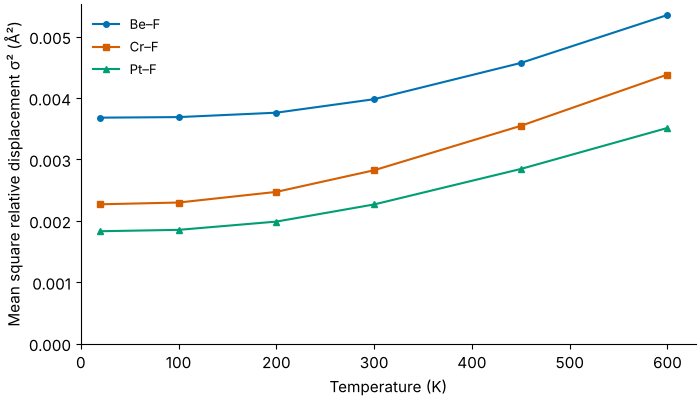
The mean σ² of each kind of near contact in S1. A stiff bond has a small value that rises slowly.

#### Pair distribution

Every pair within 13.5 Å adds a Gaussian of variance σ² at its distance. With ρᵢⱼ(r) the pairs of two elements per Å and per atom, each counted from both of its atoms, ρ the atoms per Å³ and w an element's weight, G(r) = Σ wᵢ·wⱼ·ρᵢⱼ(r)/(⟨w⟩²·r) − 4πr·ρ. Here ρ = 1/12.382. For X-rays w is taken as the atomic number, and for neutrons it is the natural element's scattering length in pymatgen's table. At 300 K, in 1/Å²:

| r (Å) | X-rays | neutrons |
| --- | --- | --- |
| 1.20 | −1.22 | −1.22 |
| 1.30 | −1.32 | −1.32 |
| 1.40 | −1.41 | −1.28 |
| 1.50 | −1.38 | 0.18 |
| 1.60 | −1.48 | 0.10 |
| 1.70 | −1.71 | −1.58 |
| 1.80 | −1.28 | −1.33 |
| 1.90 | 3.55 | 2.72 |
| 2.00 | 5.99 | 4.02 |
| 2.10 | −1.79 | −1.88 |
| 2.20 | −2.23 | −2.23 |
| 2.30 | −2.32 | −2.28 |
| 2.40 | −2.28 | −1.86 |
| 2.50 | −1.98 | −0.44 |
| 2.60 | −1.56 | 1.45 |
| 2.70 | −1.34 | 2.55 |
| 2.80 | −1.68 | 1.53 |
| 2.90 | −2.23 | −0.36 |
| 3.00 | −2.44 | −1.27 |
| 3.10 | −2.14 | −0.98 |
| 3.20 | −1.33 | 0.04 |
| 3.30 | 1.42 | 0.67 |
| 3.40 | 6.50 | 1.06 |
| 3.50 | 4.03 | 0.23 |
| 3.60 | 2.57 | −0.45 |
| 3.70 | 2.13 | −0.56 |
| 3.80 | 2.36 | 0.00 |
| 3.90 | 0.35 | −0.81 |
| 4.00 | −2.04 | −1.44 |
| 4.10 | −2.58 | −1.35 |
| 4.20 | −1.55 | −0.24 |
| 4.30 | 0.19 | 0.79 |
| 4.40 | 1.71 | 1.08 |
| 4.50 | 2.37 | 0.92 |
| 4.60 | 2.07 | 1.01 |
| 4.70 | 2.42 | 1.65 |
| 4.80 | 4.36 | 2.37 |
| 4.90 | 3.34 | 1.97 |
| 5.00 | −0.17 | 0.87 |
| 5.10 | −1.70 | 0.02 |
| 5.20 | −1.83 | −0.52 |
| 5.30 | −2.24 | −1.09 |
| 5.40 | −2.74 | −1.75 |
| 5.50 | −2.95 | −2.12 |
| 5.60 | −2.47 | −1.81 |
| 5.70 | −1.05 | −0.84 |
| 5.80 | 0.74 | −0.17 |
| 5.90 | 2.32 | 0.41 |
| 6.00 | 1.89 | 0.79 |
| 6.10 | 0.49 | 0.73 |
| 6.20 | 0.69 | 0.49 |
| 6.30 | 1.18 | 0.19 |
| 6.40 | 0.52 | 0.07 |
| 6.50 | −0.90 | −0.19 |
| 6.60 | −2.39 | −0.92 |
| 6.70 | −3.07 | −1.61 |
| 6.80 | −2.46 | −1.59 |
| 6.90 | −1.42 | −1.22 |
| 7.00 | −0.39 | −0.50 |
| 7.10 | 1.09 | 0.83 |
| 7.20 | 3.14 | 2.22 |
| 7.30 | 4.07 | 2.78 |
| 7.40 | 2.90 | 2.26 |
| 7.50 | 1.35 | 1.42 |
| 7.60 | 1.19 | 0.75 |
| 7.70 | 1.01 | −0.26 |
| 7.80 | 0.71 | −0.78 |
| 7.90 | 0.04 | −0.74 |
| 8.00 | −1.43 | −0.86 |

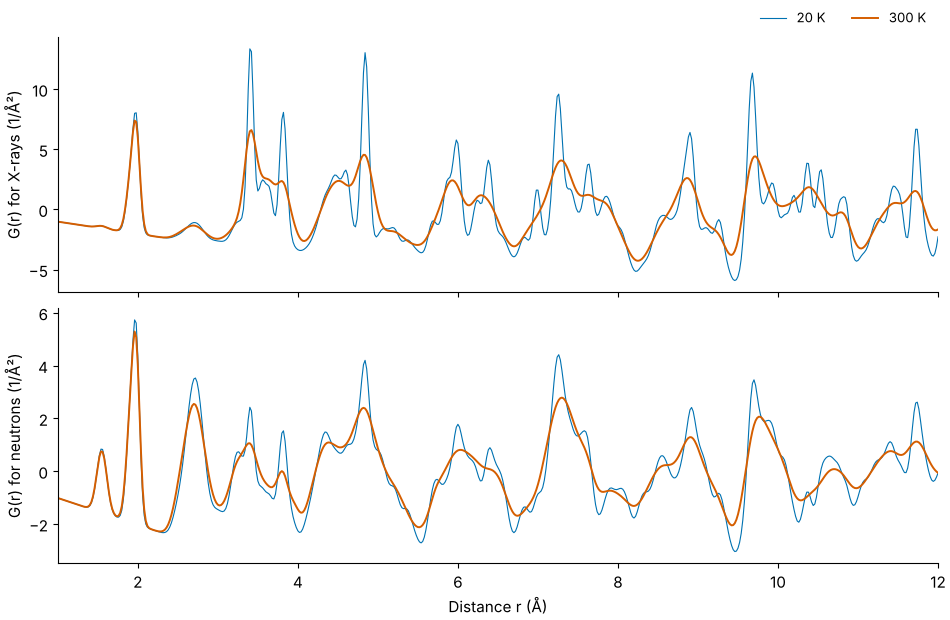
The reduced pair distribution function of S1 at 20 and 300 K, weighted for X-rays and for neutrons. The peaks' widths come from harmonic vibration alone, with no instrument's blur.

#### Kinetic energies and isotopes

An atom's kinetic energy K is half of its share of every mode's energy, and its mean force constant is its mass times its mean square angular frequency. K exceeds the classical 3kT/2 by an amount that, when hot, goes as the force constant over the mass, so among one element's sites the stiffest draws the heavy isotopes most. Modes too soft to count elsewhere are given their classical energy here. For a nominal isotope one unit heavier than the element's mean mass m, whether or not it has one, ln β = (K/kT − 3/2)/(m + 1), to first order in the mass. For the first site below at 300 K that is (70.732/25.852 − 1.5)/(9.01 + 1) = 123.45×10⁻³. Between two phases at equilibrium the difference of their 1000 ln β is the vibrational part of the fractionation, per thousand. In the heaviest elements the nucleus's size matters more.

| Element | Atoms | Nearest neighbour (Å) | K at 20 K (meV) | K at 300 K | K at 600 K | Force constant (N/m) | 1000 ln β at 300 K | At 600 K |
| --- | --- | --- | --- | --- | --- | --- | --- | --- |
| Be | 1 | 1.553 | 64.328 | 70.732 | 95.871 | 277 | 123.45 | 35.38 |
| Be | 1 | 1.552 | 64.472 | 70.854 | 95.950 | 278 | 123.93 | 35.53 |
| F | 2 | 1.899 | 33.086 | 49.589 | 83.366 | 180 | 20.91 | 5.62 |
| F | 2 | 1.979 | 35.921 | 51.045 | 84.129 | 203 | 23.73 | 6.36 |
| F | 2 | 1.901 | 33.976 | 50.044 | 83.605 | 187 | 21.79 | 5.85 |
| F | 2 | 1.908 | 29.037 | 47.758 | 82.385 | 150 | 17.37 | 4.67 |
| F | 2 | 1.902 | 33.705 | 49.875 | 83.507 | 184 | 21.46 | 5.76 |
| F | 2 | 1.553 | 32.329 | 49.249 | 83.208 | 175 | 20.25 | 5.47 |
| F | 2 | 1.553 | 32.669 | 49.431 | 83.312 | 179 | 20.60 | 5.57 |
| F | 2 | 1.899 | 33.231 | 49.737 | 83.453 | 183 | 21.20 | 5.70 |
| F | 2 | 1.979 | 35.947 | 51.068 | 84.141 | 203 | 23.77 | 6.37 |
| F | 2 | 1.905 | 29.053 | 47.765 | 82.389 | 150 | 17.38 | 4.67 |
| F | 2 | 1.552 | 32.447 | 49.321 | 83.250 | 177 | 20.39 | 5.51 |
| F | 2 | 1.553 | 32.700 | 49.454 | 83.325 | 179 | 20.65 | 5.58 |
| Cr | 2 | 1.899 | 32.342 | 48.921 | 82.960 | 456 | 7.40 | 1.97 |
| Cr | 2 | 1.899 | 32.324 | 48.905 | 82.951 | 455 | 7.39 | 1.97 |
| Pt | 2 | 1.979 | 13.470 | 41.425 | 78.946 | 438 | 0.52 | 0.14 |
| Pt | 2 | 1.977 | 13.502 | 41.458 | 78.965 | 444 | 0.53 | 0.14 |

### Limits

The motion is harmonic, so the peaks are symmetric. These values have no error bar of their own. The potential has no spins, so magnetic order, its heat capacity and its coupling to the lattice are left out. No separate long-range electric term is added to the phonons, so the splitting of longitudinal from transverse optical modes is missing at Γ and rough near it.

## Carrier masses and polarons of BeCr2Pt2F12 (S1)

The bands are VASP's, in r²SCAN, with a Hubbard U where the polymorph has one.

The values are those of state S1, which stands for the polymorph.

### The bands

The cell, in Å, is the one relaxed in r²SCAN+rVV10, with 34 atoms. Tensors below are in its Cartesian frame, directions in square brackets are the nearest short multiples of its vectors, within 8°, and k-points are fractions of its reciprocal vectors.

```
    0.0000     3.8223     0.0000
   -0.5933     0.0000     8.8126
   12.3557    -1.9112    -0.0010
```

The density was found in r²SCAN+U without spin–orbit coupling, in VASP 6.6.1 (patched build r9), with plane waves to 500 eV on a 7×3×7 mesh. rVV10, which serves the forces, is left out. U − J is 2.5 eV on Cr d, as fixed by matching HSE06's moment in polymorph S10. The moments were started parallel, as in the lowest of the calculated orders that fit this cell, and the cell ended with 12.0 μB. That state is kept at every temperature. That parts the two spins' edges by 3 meV for holes and 154 meV for electrons. Once heat disorders the moments both spins would count alike, which can double a band's effective density of states and add up to (k/e) ln 2 to the size of its Seebeck coefficient.

VASP printed these iterations, with the energy, its change and the residuals:

```
       N       E                     dE             d eps       ncg     rms          rms(c)
DAV:   1     0.717203617189E+04    0.71720E+04   -0.14591E+05 37820   0.187E+03
DAV:   2     0.772127406672E+03   -0.63999E+04   -0.61112E+04 42120   0.101E+03
DAV:   3    -0.420333797780E+03   -0.11925E+04   -0.11038E+04 60540   0.494E+02
DAV:   4    -0.585841590585E+03   -0.16551E+03   -0.15397E+03 65910   0.256E+02
DAV:   5    -0.602121655308E+03   -0.16280E+02   -0.15358E+02 63200   0.688E+01
DAV:   6    -0.604378082202E+03   -0.22564E+01   -0.21385E+01 65190   0.241E+01    0.131E+02
DAV:   7    -0.440295339795E+03    0.16408E+03   -0.78425E+01 57120   0.636E+01    0.872E+01
DAV:   8    -0.433782570765E+03    0.65128E+01   -0.72709E+01 62260   0.700E+01    0.494E+01
DAV:   9    -0.436100175210E+03   -0.23176E+01   -0.89547E+00 65110   0.218E+01    0.401E+01
DAV:  10    -0.435897099454E+03    0.20308E+00   -0.15023E+00 61050   0.133E+01    0.121E+01
DAV:  11    -0.434939456001E+03    0.95764E+00   -0.40235E+00 62700   0.301E+01    0.397E+00
DAV:  12    -0.434940205245E+03   -0.74924E-03   -0.57004E-01 63440   0.405E+00    0.218E+00
DAV:  13    -0.434920584908E+03    0.19620E-01   -0.84391E-02 62510   0.203E+00    0.188E+00
DAV:  14    -0.434919703342E+03    0.88157E-03   -0.17166E-02 59990   0.805E-01    0.994E-01
DAV:  15    -0.434916034385E+03    0.36690E-02   -0.43680E-03 57720   0.103E+00    0.566E-01
DAV:  16    -0.434915855516E+03    0.17887E-03   -0.35955E-03 59960   0.304E-01    0.258E-01
DAV:  17    -0.434915668161E+03    0.18736E-03   -0.24449E-04 30100   0.133E-01    0.169E-01
DAV:  18    -0.434915503823E+03    0.16434E-03   -0.18500E-04 26860   0.144E-01    0.100E-01
DAV:  19    -0.434915302142E+03    0.20168E-03   -0.60894E-04 39500   0.223E-01    0.642E-02
DAV:  20    -0.434915320674E+03   -0.18532E-04   -0.53069E-04 36840   0.136E-01    0.351E-02
DAV:  21    -0.434915292222E+03    0.28452E-04   -0.48760E-05 22440   0.102E-01    0.315E-02
DAV:  22    -0.434915304162E+03   -0.11940E-04   -0.51659E-05 22600   0.895E-02    0.199E-02
DAV:  23    -0.434915312816E+03   -0.86535E-05   -0.42810E-05 21520   0.718E-02    0.121E-02
DAV:  24    -0.434915317302E+03   -0.44861E-05   -0.25988E-05 20830   0.755E-02
   1 F= -.43491532E+03 E0= -.43491532E+03  d E =-.229128E-66  mag=    12.0000
```

Transport needs the bands' slopes within a few kT of each edge, which a uniform mesh smooths over where a valley is narrow. So the levels were found on an 8×4×8 mesh. No band bends sharply enough near an edge to need a finer spacing there. The mesh has 78 distinct k-points. 32 valence and 13 conduction levels come within 1.2 eV of the edges, and BoltzTraP2 fitted each by a Fourier series that reaches 182 Å in real space.

These are the levels in eV that VASP returned at those k-points, beginning with the nearest to either edge. V1 is the highest valence level and C1 the lowest conduction level.

| k | V3 | V2 | V1 | C1 | C2 | C3 |
| --- | --- | --- | --- | --- | --- | --- |
| (0.5, 0.5, 0) | 2.1688 | 2.1714 | 2.1715 | 4.5557 | 4.5692 | 4.6642 |
| (0.5, 0.5, 0.125) | 2.1688 | 2.1714 | 2.1715 | 4.5559 | 4.5690 | 4.6645 |
| (0, 0, 0.5) | 1.9448 | 1.9470 | 1.9670 | 4.0842 | 4.2166 | 4.2537 |
| (0.5, 0.5, 0.25) | 2.1687 | 2.1714 | 2.1714 | 4.5561 | 4.5688 | 4.6649 |
| (0, 0, 0.375) | 1.9449 | 1.9469 | 1.9673 | 4.0875 | 4.2187 | 4.2547 |
| (0, 0, 0.25) | 1.9452 | 1.9464 | 1.9679 | 4.0963 | 4.2235 | 4.2570 |
| (0.5, 0.25, 0.25) | 2.1565 | 2.1582 | 2.1586 | 4.5691 | 4.5792 | 4.6711 |
| (0.5, 0.25, 0) | 2.1565 | 2.1583 | 2.1585 | 4.5696 | 4.5787 | 4.6716 |
| (0.5, 0.25, 0.125) | 2.1565 | 2.1583 | 2.1585 | 4.5696 | 4.5787 | 4.6719 |
| (0.5, 0.25, 0.375) | 2.1564 | 2.1582 | 2.1585 | 4.5692 | 4.5792 | 4.6709 |
| (0, 0.25, 0.5) | 1.9362 | 1.9421 | 1.9627 | 4.1010 | 4.1958 | 4.2476 |
| (0, 0.25, −0.375) | 1.9362 | 1.9420 | 1.9626 | 4.1013 | 4.1957 | 4.2483 |
| (0, 0.25, 0.375) | 1.9363 | 1.9418 | 1.9633 | 4.1036 | 4.1938 | 4.2474 |
| (0, 0.25, −0.25) | 1.9363 | 1.9415 | 1.9628 | 4.1046 | 4.1935 | 4.2488 |
| (0, 0, 0.125) | 1.9455 | 1.9460 | 1.9686 | 4.1064 | 4.2284 | 4.2590 |
| (0, 0.25, 0.25) | 1.9364 | 1.9412 | 1.9638 | 4.1080 | 4.1911 | 4.2477 |
| (0, 0.25, −0.125) | 1.9364 | 1.9410 | 1.9632 | 4.1090 | 4.1907 | 4.2488 |
| (0, 0, 0) | 1.9456 | 1.9458 | 1.9688 | 4.1110 | 4.2304 | 4.2598 |
| (0.5, 0, 0.125) | 2.1437 | 2.1444 | 2.1446 | 4.5856 | 4.5993 | 4.6705 |
| (0.5, 0, 0.25) | 2.1437 | 2.1443 | 2.1446 | 4.5833 | 4.6027 | 4.6680 |
| (0.5, 0, 0) | 2.1436 | 2.1444 | 2.1445 | 4.5908 | 4.5931 | 4.6735 |
| (0, 0.25, 0.125) | 1.9366 | 1.9407 | 1.9641 | 4.1116 | 4.1892 | 4.2482 |
| (0, 0.25, 0) | 1.9366 | 1.9406 | 1.9639 | 4.1121 | 4.1890 | 4.2486 |
| (0.375, 0.5, 0.25) | 2.1291 | 2.1317 | 2.1355 | 4.4602 | 4.4836 | 4.5356 |
| (0.375, 0.5, 0.125) | 2.1290 | 2.1317 | 2.1354 | 4.4553 | 4.4836 | 4.5347 |
| (0.375, 0.5, 0) | 2.1290 | 2.1316 | 2.1352 | 4.4493 | 4.4828 | 4.5335 |
| (0.375, 0.5, −0.25) | 2.1290 | 2.1316 | 2.1351 | 4.4455 | 4.4820 | 4.5328 |
| (0, 0.5, 0) | 1.9246 | 1.9485 | 1.9519 | 4.1210 | 4.1492 | 4.2382 |
| (0, 0.5, 0.125) | 1.9247 | 1.9483 | 1.9520 | 4.1227 | 4.1509 | 4.2390 |
| (0, 0.5, 0.25) | 1.9248 | 1.9481 | 1.9524 | 4.1268 | 4.1547 | 4.2405 |
| (0.375, 0.25, 0) | 2.1144 | 2.1197 | 2.1266 | 4.4592 | 4.4925 | 4.5364 |
| (0.375, 0.25, 0.125) | 2.1145 | 2.1197 | 2.1266 | 4.4606 | 4.4892 | 4.5360 |
| (0.375, 0.25, 0.25) | 2.1146 | 2.1197 | 2.1266 | 4.4618 | 4.4867 | 4.5359 |
| (0.375, 0.25, 0.375) | 2.1145 | 2.1198 | 2.1265 | 4.4617 | 4.4868 | 4.5360 |
| (0.375, 0.25, 0.5) | 2.1143 | 2.1199 | 2.1265 | 4.4606 | 4.4894 | 4.5364 |
| (0.375, 0.25, −0.375) | 2.1141 | 2.1199 | 2.1265 | 4.4591 | 4.4926 | 4.5368 |
| (0.375, 0.25, −0.25) | 2.1140 | 2.1199 | 2.1265 | 4.4583 | 4.4949 | 4.5370 |
| (0.375, 0.25, −0.125) | 2.1142 | 2.1198 | 2.1265 | 4.4583 | 4.4948 | 4.5369 |
| (0, 0.5, 0.375) | 1.9249 | 1.9481 | 1.9527 | 4.1311 | 4.1584 | 4.2421 |
| (0, 0.5, 0.5) | 1.9249 | 1.9480 | 1.9528 | 4.1330 | 4.1598 | 4.2428 |
| (0.375, 0, 0) | 2.0979 | 2.1063 | 2.1143 | 4.4701 | 4.5038 | 4.5403 |
| (0.375, 0, 0.125) | 2.0979 | 2.1062 | 2.1143 | 4.4661 | 4.4955 | 4.5379 |
| (0.375, 0, 0.25) | 2.0980 | 2.1062 | 2.1143 | 4.4634 | 4.4903 | 4.5365 |
| (0.375, 0, −0.25) | 2.0979 | 2.1063 | 2.1143 | 4.4730 | 4.5103 | 4.5419 |
| (0.125, 0.5, 0) | 1.9381 | 1.9633 | 1.9667 | 4.1974 | 4.2316 | 4.2758 |
| (0.125, 0.5, 0.125) | 1.9381 | 1.9633 | 1.9669 | 4.2012 | 4.2348 | 4.2768 |
| (0.125, 0.5, 0.25) | 1.9381 | 1.9632 | 1.9671 | 4.2068 | 4.2392 | 4.2782 |
| (0.25, 0.5, 0.375) | 2.0329 | 2.0426 | 2.0479 | 4.3195 | 4.3489 | 4.3834 |
| (0.25, 0.5, 0.25) | 2.0330 | 2.0426 | 2.0478 | 4.3173 | 4.3481 | 4.3830 |
| (0.25, 0.5, 0.125) | 2.0330 | 2.0425 | 2.0477 | 4.3122 | 4.3459 | 4.3820 |
| (0.25, 0.5, 0) | 2.0330 | 2.0424 | 2.0475 | 4.3075 | 4.3435 | 4.3811 |
| (0.25, 0.5, −0.125) | 2.0330 | 2.0424 | 2.0474 | 4.3055 | 4.3425 | 4.3806 |
| (0.125, 0.25, −0.25) | 1.9476 | 1.9548 | 1.9729 | 4.2105 | 4.2481 | 4.2858 |
| (0.125, 0.25, −0.375) | 1.9473 | 1.9549 | 1.9725 | 4.2106 | 4.2470 | 4.2848 |
| (0.125, 0.5, 0.375) | 1.9381 | 1.9632 | 1.9672 | 4.2107 | 4.2424 | 4.2791 |
| (0.125, 0.25, −0.125) | 1.9477 | 1.9547 | 1.9735 | 4.2108 | 4.2489 | 4.2863 |
| (0.125, 0.25, 0.5) | 1.9472 | 1.9551 | 1.9726 | 4.2111 | 4.2463 | 4.2840 |
| (0.125, 0.25, 0) | 1.9477 | 1.9547 | 1.9739 | 4.2113 | 4.2489 | 4.2860 |
| (0.125, 0, 0.375) | 1.9470 | 1.9515 | 1.9749 | 4.2114 | 4.2512 | 4.2897 |
| (0.125, 0.25, 0.375) | 1.9472 | 1.9552 | 1.9731 | 4.2116 | 4.2464 | 4.2838 |
| (0.25, 0.25, 0.125) | 2.0274 | 2.0300 | 2.0439 | 4.3222 | 4.3552 | 4.3893 |
| (0.25, 0.25, 0.25) | 2.0273 | 2.0301 | 2.0439 | 4.3220 | 4.3544 | 4.3885 |
| (0.25, 0.25, 0.375) | 2.0271 | 2.0302 | 2.0439 | 4.3217 | 4.3542 | 4.3882 |
| (0.125, 0.25, 0.125) | 1.9475 | 1.9549 | 1.9740 | 4.2118 | 4.2483 | 4.2853 |
| (0.25, 0.25, 0) | 2.0272 | 2.0301 | 2.0438 | 4.3221 | 4.3563 | 4.3903 |
| (0.25, 0.25, 0.5) | 2.0268 | 2.0303 | 2.0438 | 4.3217 | 4.3546 | 4.3887 |
| (0.125, 0.25, 0.25) | 1.9474 | 1.9551 | 1.9737 | 4.2119 | 4.2473 | 4.2844 |
| (0.25, 0.25, −0.375) | 2.0266 | 2.0304 | 2.0437 | 4.3218 | 4.3554 | 4.3896 |
| (0.25, 0.25, −0.25) | 2.0266 | 2.0304 | 2.0437 | 4.3218 | 4.3564 | 4.3904 |
| (0.25, 0.25, −0.125) | 2.0269 | 2.0303 | 2.0437 | 4.3218 | 4.3569 | 4.3906 |
| (0.125, 0, 0.25) | 1.9469 | 1.9518 | 1.9753 | 4.2154 | 4.2555 | 4.2919 |
| (0.125, 0, 0.125) | 1.9465 | 1.9524 | 1.9759 | 4.2211 | 4.2618 | 4.2949 |
| (0.25, 0, 0.25) | 2.0153 | 2.0154 | 2.0325 | 4.3264 | 4.3612 | 4.3943 |
| (0.25, 0, 0.375) | 2.0152 | 2.0154 | 2.0325 | 4.3243 | 4.3594 | 4.3932 |
| (0.25, 0, 0) | 2.0154 | 2.0159 | 2.0324 | 4.3366 | 4.3704 | 4.3996 |
| (0.25, 0, 0.125) | 2.0154 | 2.0156 | 2.0324 | 4.3316 | 4.3656 | 4.3970 |
| (0.25, 0, −0.125) | 2.0154 | 2.0160 | 2.0323 | 4.3387 | 4.3726 | 4.4007 |
| (0.125, 0, 0) | 1.9462 | 1.9527 | 1.9763 | 4.2254 | 4.2665 | 4.2970 |

BoltzTraP2 returned 2.1715 eV for the valence band's top and 4.0842 eV for the conduction band's bottom. Their difference is a gap of 1.913 eV, against 1.591 eV in the run that relaxed the cell, which had rVV10 and other settings, and no Hubbard term. The gap is left as it is, with no hybrid's correction.

A series can swing between its points, so 40 further k-points beside the edges were calculated and kept out of the fit:

| k | V1 calculated | V1 fitted | C1 calculated | C1 fitted |
| --- | --- | --- | --- | --- |
| (0.004, −0.018, 0.245) | 1.9679 | 1.9679 | 4.0967 | 4.0967 |
| (−0.02, −0.013, 0.264) | 1.9681 | 1.9679 | 4.1007 | 4.1004 |
| (−0.012, 0.048, 0.215) | 1.9682 | 1.9682 | 4.1023 | 4.1022 |
| (−0.051, 0.088, 0.278) | 1.9688 | 1.9681 | 4.1276 | 4.1256 |
| (0.004, −0.018, 0.37) | 1.9673 | 1.9673 | 4.0879 | 4.0878 |
| (−0.02, −0.013, 0.389) | 1.9674 | 1.9673 | 4.0922 | 4.0919 |
| (−0.012, 0.048, 0.34) | 1.9675 | 1.9675 | 4.0927 | 4.0927 |
| (−0.051, 0.088, 0.403) | 1.9681 | 1.9674 | 4.1201 | 4.1185 |
| (0.004, −0.018, 0.495) | 1.9670 | 1.9670 | 4.0845 | 4.0845 |
| (−0.02, −0.013, −0.486) | 1.9672 | 1.9670 | 4.0892 | 4.0889 |
| (−0.012, 0.048, 0.465) | 1.9670 | 1.9670 | 4.0872 | 4.0872 |
| (−0.051, 0.088, −0.472) | 1.9676 | 1.9670 | 4.1169 | 4.1154 |
| (0.004, 0.232, 0.495) | 1.9634 | 1.9635 | 4.0990 | 4.0988 |
| (−0.02, 0.237, −0.486) | 1.9633 | 1.9632 | 4.1038 | 4.1033 |
| (−0.012, 0.298, 0.465) | 1.9612 | 1.9605 | 4.1096 | 4.1103 |
| (−0.051, 0.338, −0.472) | 1.9609 | 1.9587 | 4.1392 | 4.1367 |
| (0.004, 0.232, −0.38) | 1.9632 | 1.9634 | 4.0996 | 4.0992 |
| (−0.02, 0.237, −0.361) | 1.9632 | 1.9631 | 4.1045 | 4.1039 |
| (−0.012, 0.298, −0.41) | 1.9608 | 1.9602 | 4.1085 | 4.1094 |
| (−0.051, 0.338, −0.347) | 1.9604 | 1.9584 | 4.1378 | 4.1358 |
| (−0.496, 0.232, −0.005) | 2.1570 | 2.1570 | 4.5705 | 4.5712 |
| (0.48, 0.237, 0.014) | 2.1572 | 2.1567 | 4.5638 | 4.5674 |
| (0.488, 0.298, −0.035) | 2.1624 | 2.1621 | 4.5623 | 4.5637 |
| (0.449, 0.338, 0.028) | 2.1604 | 2.1596 | 4.5332 | 4.5401 |
| (−0.496, 0.232, 0.12) | 2.1571 | 2.1570 | 4.5709 | 4.5711 |
| (0.48, 0.237, 0.139) | 2.1571 | 2.1567 | 4.5631 | 4.5675 |
| (0.488, 0.298, 0.09) | 2.1624 | 2.1621 | 4.5633 | 4.5642 |
| (0.449, 0.338, 0.153) | 2.1603 | 2.1596 | 4.5365 | 4.5420 |
| (−0.496, 0.482, −0.005) | 2.1714 | 2.1714 | 4.5557 | 4.5557 |
| (0.48, 0.487, 0.014) | 2.1707 | 2.1705 | 4.5514 | 4.5526 |
| (0.488, −0.452, −0.035) | 2.1707 | 2.1705 | 4.5539 | 4.5549 |
| (0.449, −0.412, 0.028) | 2.1640 | 2.1633 | 4.5317 | 4.5364 |
| (−0.496, 0.482, 0.12) | 2.1714 | 2.1714 | 4.5551 | 4.5557 |
| (0.48, 0.487, 0.139) | 2.1707 | 2.1705 | 4.5554 | 4.5538 |
| (0.488, −0.452, 0.09) | 2.1707 | 2.1706 | 4.5565 | 4.5555 |
| (0.449, −0.412, 0.153) | 2.1640 | 2.1633 | 4.5370 | 4.5389 |
| (−0.496, 0.482, 0.245) | 2.1713 | 2.1713 | 4.5550 | 4.5558 |
| (0.48, 0.487, 0.264) | 2.1707 | 2.1704 | 4.5586 | 4.5543 |
| (0.488, −0.452, 0.215) | 2.1707 | 2.1705 | 4.5587 | 4.5562 |
| (0.449, −0.412, 0.278) | 2.1640 | 2.1633 | 4.5392 | 4.5399 |

Over all the bands, weighted by how near each level is to its edge, the root mean square miss is 1.2 meV, or 5% of kT at 300 K. The series doesn't overshoot the calculated edges.

### Valleys and band edges

A valley is a minimum of a band's distance from the gap. Minima with a barrier of under 15 meV between them count as one valley, which is placed at a point of symmetry if it holds one, and its depth is that of its lowest point. These lie within 0.3 eV of their edge. Copies are those that symmetry makes, less any that are joined in that way, and more copies or bands hold more carriers at the same energy. Each band here holds one electron to a cell, since the two spins are counted apart.

| Carriers | k | Depth (eV) | Copies | Bands |
| --- | --- | --- | --- | --- |
| holes | (0.5, 0.5, 0) | 0.000 | 1 | 4 |
| holes | (0.5, 0, 0) | 0.090 | 1 | 4 |
| holes | (0.26, 0, 0.365) | 0.246 | 2 | 1 |
| holes | (0.271, −0.125, −0.125) | 0.260 | 2 | 1 |
| holes | (0.292, 0.5, 0.354) | 0.272 | 2 | 1 |
| holes | (0.5, 0.5, 0) | 0.290 | 1 | 1 |
| electrons | (0, 0, 0.5) | 0.000 | 1 | 1 |
| electrons | (0, 0.5, 0) | 0.065 | 1 | 1 |
| electrons | (0, 0.5, 0) | 0.154 | 1 | 1 |
| electrons | (0, 0, 0) | 0.181 | 1 | 1 |
| electrons | (0, 0.5, 0) | 0.184 | 1 | 1 |
| electrons | (0, 0.5, 0) | 0.223 | 1 | 1 |
| electrons | (0, 0, 0.5) | 0.250 | 1 | 1 |

The highest valence band is 0.22 eV wide among the calculated points, and the lowest conduction band 0.51 eV.

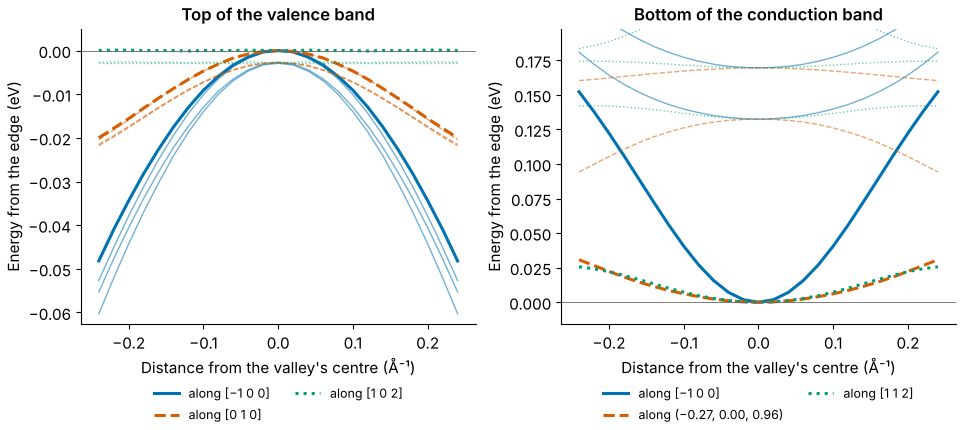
The interpolated bands of BeCr2Pt2F12 (S1) near each edge, in r²SCAN+U, along the three principal axes of that side's conductivity. Thick lines are the band at the edge, and thin ones any of the next three that come into view. The two panels have their own scales.

The band at the holes' edge, in eV from that edge, through k = (0.5, 0.5, 0):

| Distance (Å⁻¹) | Along [−1 0 0] | Along [0 1 0] | Along [1 0 2] |
| --- | --- | --- | --- |
| −0.24 | −0.0482 | −0.0200 | 0.0000 |
| −0.22 | −0.0410 | −0.0178 | 0.0001 |
| −0.20 | −0.0344 | −0.0156 | 0.0001 |
| −0.18 | −0.0282 | −0.0132 | 0.0000 |
| −0.16 | −0.0226 | −0.0109 | 0.0000 |
| −0.14 | −0.0175 | −0.0087 | 0.0000 |
| −0.12 | −0.0130 | −0.0066 | −0.0001 |
| −0.10 | −0.0091 | −0.0047 | 0.0000 |
| −0.08 | −0.0059 | −0.0031 | 0.0000 |
| −0.06 | −0.0033 | −0.0017 | 0.0000 |
| −0.04 | −0.0015 | −0.0008 | 0.0001 |
| −0.02 | −0.0003 | −0.0002 | 0.0000 |
| 0.00 | 0.0000 | 0.0000 | 0.0000 |
| 0.02 | −0.0003 | −0.0002 | 0.0000 |
| 0.04 | −0.0015 | −0.0008 | 0.0001 |
| 0.06 | −0.0033 | −0.0017 | 0.0000 |
| 0.08 | −0.0059 | −0.0031 | 0.0000 |
| 0.10 | −0.0091 | −0.0047 | 0.0000 |
| 0.12 | −0.0130 | −0.0066 | −0.0001 |
| 0.14 | −0.0175 | −0.0087 | 0.0000 |
| 0.16 | −0.0226 | −0.0109 | 0.0000 |
| 0.18 | −0.0282 | −0.0132 | 0.0000 |
| 0.20 | −0.0344 | −0.0156 | 0.0001 |
| 0.22 | −0.0410 | −0.0178 | 0.0001 |
| 0.24 | −0.0482 | −0.0200 | 0.0000 |

Its rise is its mean move away from the gap at ±0.04 Å⁻¹, and a parabola has m/mₑ = 3.81 eV Å² × k² over that rise. These masses are the fitted series' at this one point, and the next section's average over all the warm carriers. A rise that is smaller than the fit's miss of 1.2 meV gives only a rough one.

| Along | Rise (meV) | Mass (mₑ) |
| --- | --- | --- |
| [−1 0 0] | 1.50 | 4.1 |
| [0 1 0] | 0.80 | 7.6 |
| [1 0 2] | −0.10 | flat |

The band at the electrons' edge, in eV from that edge, through k = (0, 0, 0.5):

| Distance (Å⁻¹) | Along [−1 0 0] | Along (−0.27, 0.00, 0.96) | Along [1 1 2] |
| --- | --- | --- | --- |
| −0.24 | 0.1522 | 0.0307 | 0.0256 |
| −0.22 | 0.1378 | 0.0265 | 0.0242 |
| −0.20 | 0.1223 | 0.0223 | 0.0221 |
| −0.18 | 0.1060 | 0.0182 | 0.0194 |
| −0.16 | 0.0891 | 0.0146 | 0.0164 |
| −0.14 | 0.0723 | 0.0114 | 0.0133 |
| −0.12 | 0.0559 | 0.0085 | 0.0101 |
| −0.10 | 0.0406 | 0.0061 | 0.0073 |
| −0.08 | 0.0270 | 0.0040 | 0.0047 |
| −0.06 | 0.0157 | 0.0023 | 0.0027 |
| −0.04 | 0.0071 | 0.0010 | 0.0012 |
| −0.02 | 0.0018 | 0.0002 | 0.0003 |
| 0.00 | 0.0000 | 0.0000 | 0.0000 |
| 0.02 | 0.0018 | 0.0002 | 0.0003 |
| 0.04 | 0.0071 | 0.0010 | 0.0012 |
| 0.06 | 0.0157 | 0.0023 | 0.0027 |
| 0.08 | 0.0270 | 0.0040 | 0.0047 |
| 0.10 | 0.0406 | 0.0061 | 0.0073 |
| 0.12 | 0.0559 | 0.0085 | 0.0101 |
| 0.14 | 0.0723 | 0.0114 | 0.0133 |
| 0.16 | 0.0891 | 0.0146 | 0.0164 |
| 0.18 | 0.1060 | 0.0182 | 0.0194 |
| 0.20 | 0.1223 | 0.0223 | 0.0221 |
| 0.22 | 0.1378 | 0.0265 | 0.0242 |
| 0.24 | 0.1522 | 0.0307 | 0.0256 |

Its rises and masses are found in the same way. A rise that is smaller than the fit's miss gives only a rough mass.

| Along | Rise (meV) | Mass (mₑ) |
| --- | --- | --- |
| [−1 0 0] | 7.10 | 0.86 |
| (−0.27, 0.00, 0.96) | 1.00 | 6.1 |
| [1 1 2] | 1.20 | 5.1 |

### Effective masses

The mass that counts for conduction averages over every valley and band that the carriers occupy. With one time τ between collisions, σ = ne²τ/m, so the calculated σ/τ and n give the tensor 1/m without any knowledge of τ.

For holes at 300 K, BoltzTraP2 returned these densities and conductivities, with σ/τ in 10¹⁶ S/(m s):

| Fermi level into the band (eV) | Holes per cm³ | xx | xy | xz | yy | yz | zz |
| --- | --- | --- | --- | --- | --- | --- | --- |
| −0.300 | 1.01×10¹⁶ | 0.0000 | 0.0000 | −0.0001 | 0.0064 | 0.0000 | 0.0009 |
| −0.280 | 2.18×10¹⁶ | 0.0000 | 0.0000 | −0.0001 | 0.0140 | 0.0000 | 0.0019 |
| −0.260 | 4.73×10¹⁶ | 0.0000 | 0.0000 | −0.0003 | 0.0303 | 0.0000 | 0.0041 |
| −0.240 | 1.03×10¹⁷ | 0.0000 | 0.0000 | −0.0006 | 0.0656 | 0.0000 | 0.0089 |
| −0.220 | 2.22×10¹⁷ | 0.0001 | 0.0000 | −0.0013 | 0.1422 | 0.0000 | 0.0194 |
| −0.200 | 4.82×10¹⁷ | 0.0002 | 0.0000 | −0.0028 | 0.3083 | 0.0000 | 0.0419 |
| −0.180 | 1.04×10¹⁸ | 0.0004 | 0.0000 | −0.0061 | 0.6681 | 0.0000 | 0.0909 |
| −0.160 | 2.26×10¹⁸ | 0.0009 | 0.0000 | −0.0132 | 1.4475 | 0.0000 | 0.1968 |
| −0.140 | 4.90×10¹⁸ | 0.0020 | 0.0000 | −0.0287 | 3.1338 | 0.0000 | 0.4257 |
| −0.120 | 1.06×10¹⁹ | 0.0043 | 0.0000 | −0.0619 | 6.7755 | 0.0000 | 0.9187 |
| −0.100 | 2.29×10¹⁹ | 0.0092 | 0.0000 | −0.1328 | 14.6058 | 0.0000 | 1.9723 |
| −0.080 | 4.90×10¹⁹ | 0.0195 | 0.0000 | −0.2820 | 31.2872 | 0.0000 | 4.1880 |

Between those rows, the 1.0×10¹⁷ holes per cm³ of a net doping of 10¹⁷ have this σ/τ, in the same unit:

```
    0.000041     0.000000    -0.000586
    0.000000     0.063971     0.000000
   -0.000586     0.000000     0.008704
```

Dividing by ne²/mₑ = 0.2818, also in that unit, gives 1/m in 1/mₑ:

```
    0.00014     0.00000    -0.00208
    0.00000     0.22701     0.00000
   -0.00208     0.00000     0.03089
```

Its principal masses are 4.4 along [1 0 0], over 30 along [0 1 0] and over 30 along [1 0 2]. The conductivity mass of grains side by side is their harmonic mean, 11.6 mₑ. The Fermi level lies 0.241 eV from the edge, inside the gap, where one parabolic band of free electrons would hold 2.27×10¹⁵ per cm³. The density-of-states mass is therefore (1.00×10¹⁷/2.27×10¹⁵)^(2/3) = 12.5 mₑ.

With four different tenths of the k-points left out of the fit, though never the two at the edges, the conductivity mass is 11.63, 11.63, 11.63 and 11.63. Its largest change, 0.0011 mₑ, is taken as the error from the sampling.

For electrons at 300 K, BoltzTraP2 returned these densities and conductivities, with σ/τ in 10¹⁶ S/(m s):

| Fermi level into the band (eV) | Electrons per cm³ | xx | xy | xz | yy | yz | zz |
| --- | --- | --- | --- | --- | --- | --- | --- |
| −0.233 | 1.32×10¹⁶ | 0.0009 | 0.0000 | −0.0002 | 0.0274 | 0.0000 | 0.0017 |
| −0.213 | 2.85×10¹⁶ | 0.0020 | 0.0000 | −0.0005 | 0.0595 | 0.0000 | 0.0037 |
| −0.193 | 6.18×10¹⁶ | 0.0044 | 0.0000 | −0.0011 | 0.1289 | 0.0000 | 0.0079 |
| −0.173 | 1.34×10¹⁷ | 0.0095 | 0.0000 | −0.0024 | 0.2793 | 0.0000 | 0.0172 |
| −0.153 | 2.90×10¹⁷ | 0.0207 | 0.0000 | −0.0051 | 0.6050 | 0.0000 | 0.0373 |
| −0.133 | 6.28×10¹⁷ | 0.0447 | 0.0000 | −0.0111 | 1.3099 | 0.0000 | 0.0806 |
| −0.113 | 1.36×10¹⁸ | 0.0963 | 0.0000 | −0.0240 | 2.8315 | 0.0000 | 0.1741 |
| −0.093 | 2.93×10¹⁸ | 0.2062 | 0.0000 | −0.0514 | 6.1017 | 0.0000 | 0.3745 |
| −0.073 | 6.29×10¹⁸ | 0.4355 | 0.0000 | −0.1092 | 13.0611 | −0.0001 | 0.7984 |
| −0.053 | 1.34×10¹⁹ | 0.8941 | −0.0001 | −0.2267 | 27.5745 | −0.0001 | 1.6714 |
| −0.033 | 2.77×10¹⁹ | 1.7369 | −0.0001 | −0.4500 | 56.6512 | −0.0002 | 3.3774 |
| −0.013 | 5.54×10¹⁹ | 3.0601 | −0.0001 | −0.8258 | 110.8010 | −0.0001 | 6.4145 |

Between those rows, the 1.0×10¹⁷ electrons per cm³ of a net doping of 10¹⁷ have this σ/τ, in the same unit:

```
    0.007129    -0.000001    -0.001771
   -0.000001     0.208557    -0.000001
   -0.001771    -0.000001     0.012845
```

Dividing by ne²/mₑ = 0.2818, also in that unit, gives 1/m in 1/mₑ:

```
    0.02530     0.00000    -0.00628
    0.00000     0.74011     0.00000
   -0.00628     0.00000     0.04558
```

Its principal masses are 1.4 along [1 0 0], 21 along (−0.27, 0.00, 0.96) and over 30 along [1 1 2]. The conductivity mass of grains side by side is their harmonic mean, 3.70 mₑ. The Fermi level lies 0.180 eV from the edge, inside the gap, where one parabolic band of free electrons would hold 2.34×10¹⁶ per cm³. The density-of-states mass is therefore (1.00×10¹⁷/2.34×10¹⁶)^(2/3) = 2.63 mₑ.

With four different tenths of the k-points left out of the fit, though never the two at the edges, the conductivity mass is 3.700, 3.699, 3.701 and 3.702. Its largest change, 0.0029 mₑ, is taken as the error from the sampling. BoltzTraP2's four fits and sums, for both carriers, took 54 s on 4 CPUs (Intel Xeon).

Hotter carriers reach further from the edge, where a band is no longer a parabola and other valleys begin:

| Carriers | T (K) | Lightest | Middle | Heaviest | Conductivity mass | Density-of-states mass |
| --- | --- | --- | --- | --- | --- | --- |
| holes | 300 | 4.41 | over 30 | over 30 | 11.6 | 12.5 |
| holes | 600 | 5.63 | over 30 | over 30 | 15.7 | 10.6 |
| holes | 900 | 7.65 | over 30 | over 30 | 21.6 | 10.0 |
| electrons | 300 | 1.35 | 21.1 | over 30 | 3.70 | 2.63 |
| electrons | 600 | 1.98 | over 30 | over 30 | 5.56 | 2.89 |
| electrons | 900 | 2.34 | over 30 | over 30 | 6.67 | 3.15 |

### Polarons

A carrier in a polar crystal polarises the ions round it, and drags that cloud along. The coupling comes from the gap between the electronic permittivity ε∞ and the static one ε₀, which were calculated with the infrared response:

```
    2.893     0.000    -0.043
    0.000     2.709     0.000
   -0.043     0.000     2.591
```

```
    5.181     0.000    -0.069
    0.000     4.532     0.000
   -0.069     0.000     4.357
```

For long waves along x, y and z the longitudinal modes are the zeros of ε(ω), and each contributes a part of 1/ε∞ − 1/ε₀, here divided by three for the mean over the directions. The strongest are:

| Wave along | Energy (meV) | Frequency (THz) | Part of 1/ε∞ − 1/ε₀ |
| --- | --- | --- | --- |
| x | 82.1 | 19.85 | 0.0207 |
| y | 79.1 | 19.14 | 0.0203 |
| z | 103.0 | 24.89 | 0.0189 |
| x | 113.3 | 27.39 | 0.0187 |
| z | 76.9 | 18.60 | 0.0178 |
| y | 98.0 | 23.70 | 0.0171 |
| y | 78.6 | 19.02 | 0.0046 |
| z | 40.0 | 9.67 | 0.0034 |
| z | 33.5 | 8.10 | 0.0032 |
| y | 34.4 | 8.31 | 0.0023 |
| x | 74.4 | 17.98 | 0.0021 |
| x | 30.9 | 7.47 | 0.0020 |
| x | 46.7 | 11.28 | 0.0017 |
| z | 30.9 | 7.47 | 0.0017 |
| z | 49.9 | 12.06 | 0.0016 |
| x | 65.7 | 15.87 | 0.0016 |
| z | 62.4 | 15.09 | 0.0016 |
| z | 106.2 | 25.67 | 0.0013 |
| x | 39.9 | 9.66 | 0.0012 |
| y | 27.1 | 6.55 | 0.0011 |
| y | 29.9 | 7.22 | 0.0008 |
| y | 33.3 | 8.05 | 0.0008 |

All of them add up to 0.1525. They are replaced by the one phonon that a slow carrier would absorb as often, which is 67.0 meV at 300 K.

For holes, with their conductivity mass at 300 K, Fröhlich's coupling is α = (1/ε∞ − 1/ε₀) √(m Ry/ħω) = 0.1525 × √(11.6 × 13.606/0.0670) = 7.41. Feynman's model ties the carrier by a spring to a second particle that stands for the cloud, and chooses its two frequencies v and w, in units of ω, to make the energy least. At 0 K they are 6.47 and 1.51, which binds the polaron by 585 meV. At 300 K the free energy is least for 8.98 and 1.64. The length √(ħ/mω) is 3.1 Å, so the radius is 3.1 × √(3v/(2(v² − w²))) = 1.3 Å. That is under 5 Å, no more than a few bonds, so the continuum fails: its binding isn't to be believed, and its mass and mobility aren't given. Such a carrier is likely to trap itself on one site and move by hopping.

For electrons, with their conductivity mass at 300 K, Fröhlich's coupling is α = (1/ε∞ − 1/ε₀) √(m Ry/ħω) = 0.1525 × √(3.70 × 13.606/0.0670) = 4.18. Feynman's model ties the carrier by a spring to a second particle that stands for the cloud, and chooses its two frequencies v and w, in units of ω, to make the energy least. At 0 K they are 3.72 and 2.33, which binds the polaron by 299 meV. At 300 K the free energy is least for 4.94 and 2.35. The length √(ħ/mω) is 5.5 Å, so the radius is 5.5 × √(3v/(2(v² − w²))) = 3.5 Å. That is under 5 Å, no more than a few bonds, so the continuum fails: its binding isn't to be believed, and its mass and mobility aren't given. Such a carrier is likely to trap itself on one site and move by hopping.

| Carriers | T (K) | Phonon (meV) | α | v | w | Radius (Å) |
| --- | --- | --- | --- | --- | --- | --- |
| holes | 300 | 67.0 | 7.41 | 8.98 | 1.64 | 1.3 |
| holes | 600 | 71.4 | 7.18 | 10.58 | 2.90 | 1.2 |
| holes | 900 | 72.2 | 7.14 | 12.82 | 4.62 | 1.1 |
| electrons | 300 | 67.0 | 4.18 | 4.94 | 2.35 | 3.5 |
| electrons | 600 | 71.4 | 4.05 | 7.08 | 3.98 | 3.0 |
| electrons | 900 | 72.2 | 4.03 | 9.48 | 5.92 | 2.7 |

The model takes one round, parabolic band, with its mass at 300 K in every row, and one phonon, and leaves out the short-range pull of the lattice, which can trap a carrier even where the radius is large.

### The undoped crystal, and its dopants

A band holds carriers as N = 2(m kT/2πħ²)^(3/2) levels at its edge would, with m the density-of-states mass above. Heat then excites nᵢ = √(N_c N_v) exp(−E_g/2kT) of each kind. The gap is 1.913 eV, as these bands have it, and is kept at its value for atoms at rest.

| T (K) | N_c (per cm³) | N_v (per cm³) | E_g/2kT | nᵢ (per cm³) | Fermi level above the valence top (eV) |
| --- | --- | --- | --- | --- | --- |
| 300 | 1.07×10²⁰ | 1.10×10²¹ | 36.99 | 29500 | 0.987 |
| 600 | 3.49×10²⁰ | 2.46×10²¹ | 18.50 | 8.59×10¹² | 1.007 |
| 900 | 7.28×10²⁰ | 4.13×10²¹ | 12.33 | 7.64×10¹⁵ | 1.024 |

A singly charged acceptor that kept the band's shape would hold one of its holes as a hydrogen atom does. With the mean static permittivity of 4.690, it is bound by 13.606 eV × 11.6/4.690² = 7190 meV, at a radius of 0.529 Å × 4.690/11.6 = 0.21 Å. That is under 5 Å, too small for this picture, so the real level depends on the dopant and is likely to be deep.

A singly charged donor that kept the band's shape would hold one of its electrons as a hydrogen atom does. With the mean static permittivity of 4.690, it is bound by 13.606 eV × 3.70/4.690² = 2290 meV, at a radius of 0.529 Å × 4.690/3.70 = 0.67 Å. That is under 5 Å, too small for this picture, so the real level depends on the dopant and is likely to be deep.

### Limits

A mass's error bar is its largest change when a tenth of the k-points is left out of the fit. That covers the sampling alone, and not the functional or the model. Two of the holes' bands meet within 0.1 eV of the edge. The series rounds such a crossing, which can move the mass by more than its error bar. Spin–orbit coupling is left out of S1, though heavy elements make up much of a band edge in the run that relaxed the cell, so that side's mass is uncertain. Any open shell's filling is the one in which the run settled, and wasn't compared with others. No Boltzmann mobility is given. Moments that heat has disordered would scatter the carriers and change their bands, which this calculation leaves out. Whether the crystal can be doped is a question for its defects.

## Thermoelectric transport in BeCr2Pt2F12 (S1)

The bands are VASP's, in r²SCAN, with a Hubbard U where the polymorph has one.

The values are those of state S1, which stands for the polymorph. The bands, and any rates of scattering, are those of the calculation of the carriers.

### From the bands alone

The Seebeck coefficient S is the mean entropy that a carrier takes with it, over its charge. It depends on how the time between collisions changes with energy, and not on its size, so with few carriers, all of one kind, the bands nearly settle it. Rigid bands are filled to each doping. Two simple models show how much it hangs on the scattering: one time for all carriers, and a rate in proportion to the density of states, as sound waves give. σ/τ is the conductivity for each second of that one time. A mean S is tr(σS)/tr σ, in which each direction counts by its conductivity, so off-diagonal terms can put it outside the three entries shown. The second model's rate can turn the sign of S, which is that model's doing and no prediction. Where heat excites about as many carriers as the doping gives, electrons and holes cancel in S, which then hangs on the gap and on the ratio of their times.

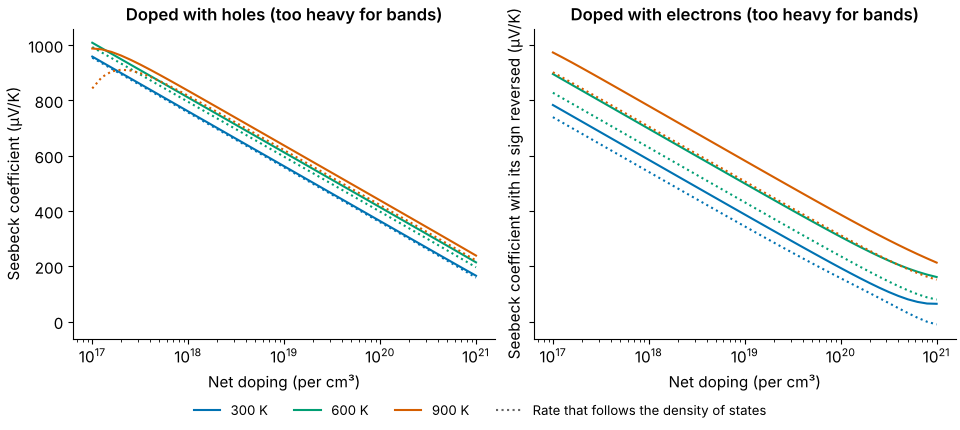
The Seebeck coefficient of BeCr2Pt2F12 (S1) from its bands alone, for grains side by side. Solid lines give every carrier the same time between collisions, and dotted ones a rate of scattering in proportion to the density of states. Where the carriers are too heavy for bands, the values are only formal.

With holes, which are too heavy for band transport, so that these are formal values, BoltzTraP2's sums give the following, with S in μV/K:

| T (K) | Net doping per cm³ | Fermi level into the band (eV) | S xx | S yy | S zz | Mean S | Mean S in the second model | σ/τ (S/(m s)) |
| --- | --- | --- | --- | --- | --- | --- | --- | --- |
| 300 | 10¹⁷ | −0.241 | +977 | +968 | +892 | +959 | +955 | 2.42×10¹⁴ |
| 300 | 3×10¹⁷ | −0.212 | +883 | +873 | +798 | +864 | +860 | 7.27×10¹⁴ |
| 300 | 10¹⁸ | −0.181 | +779 | +769 | +694 | +760 | +756 | 2.42×10¹⁵ |
| 300 | 3×10¹⁸ | −0.153 | +684 | +675 | +599 | +666 | +662 | 7.27×10¹⁵ |
| 300 | 10¹⁹ | −0.122 | +581 | +571 | +495 | +562 | +558 | 2.42×10¹⁶ |
| 300 | 3×10¹⁹ | −0.093 | +486 | +476 | +401 | +467 | +463 | 7.25×10¹⁶ |
| 300 | 10²⁰ | −0.061 | +384 | +372 | +296 | +364 | +360 | 2.41×10¹⁷ |
| 300 | 3×10²⁰ | −0.030 | +294 | +277 | +199 | +269 | +265 | 7.11×10¹⁷ |
| 300 | 10²¹ | +0.009 | +207 | +173 | +89 | +166 | +159 | 2.24×10¹⁸ |
| 600 | 10¹⁷ | −0.523 | +1123 | +1013 | +954 | +1009 | +993 | 1.80×10¹⁴ |
| 600 | 3×10¹⁷ | −0.466 | +1028 | +918 | +860 | +914 | +899 | 5.39×10¹⁴ |
| 600 | 10¹⁸ | −0.404 | +925 | +815 | +756 | +811 | +795 | 1.80×10¹⁵ |
| 600 | 3×10¹⁸ | −0.347 | +830 | +720 | +661 | +716 | +700 | 5.39×10¹⁵ |
| 600 | 10¹⁹ | −0.285 | +726 | +616 | +557 | +612 | +596 | 1.80×10¹⁶ |
| 600 | 3×10¹⁹ | −0.228 | +632 | +522 | +463 | +517 | +502 | 5.38×10¹⁶ |
| 600 | 10²⁰ | −0.165 | +529 | +418 | +359 | +414 | +398 | 1.79×10¹⁷ |
| 600 | 3×10²⁰ | −0.106 | +435 | +323 | +265 | +319 | +302 | 5.29×10¹⁷ |
| 600 | 10²¹ | −0.037 | +336 | +218 | +162 | +214 | +196 | 1.68×10¹⁸ |
| 900 | 10¹⁷ | −0.824 | −846 | +989 | +994 | +988 | +844 | 1.34×10¹⁴ |
| 900 | 3×10¹⁷ | −0.739 | +286 | +935 | +918 | +934 | +902 | 3.93×10¹⁴ |
| 900 | 10¹⁸ | −0.646 | +854 | +836 | +814 | +835 | +817 | 1.31×10¹⁵ |
| 900 | 3×10¹⁸ | −0.560 | +845 | +742 | +719 | +741 | +724 | 3.92×10¹⁵ |
| 900 | 10¹⁹ | −0.467 | +751 | +638 | +615 | +637 | +620 | 1.31×10¹⁶ |
| 900 | 3×10¹⁹ | −0.382 | +658 | +544 | +521 | +542 | +526 | 3.91×10¹⁶ |
| 900 | 10²⁰ | −0.288 | +554 | +440 | +417 | +439 | +422 | 1.30×10¹⁷ |
| 900 | 3×10²⁰ | −0.201 | +459 | +345 | +324 | +344 | +327 | 3.85×10¹⁷ |
| 900 | 10²¹ | −0.102 | +354 | +240 | +224 | +239 | +221 | 1.23×10¹⁸ |

With four different tenths of the k-points left out of the fit, the mean S at 300 K and 10¹⁹ holes per cm³ is +562.0, +562.0, +562.0 and +562.0.

With electrons, which are too heavy for band transport, so that these are formal values, BoltzTraP2's sums give the following, with S in μV/K:

| T (K) | Net doping per cm³ | Fermi level into the band (eV) | S xx | S yy | S zz | Mean S | Mean S in the second model | σ/τ (S/(m s)) |
| --- | --- | --- | --- | --- | --- | --- | --- | --- |
| 300 | 10¹⁷ | −0.180 | −697 | −788 | −767 | −784 | −740 | 7.62×10¹⁴ |
| 300 | 3×10¹⁷ | −0.152 | −602 | −693 | −672 | −689 | −645 | 2.28×10¹⁵ |
| 300 | 10¹⁸ | −0.121 | −498 | −589 | −569 | −585 | −541 | 7.61×10¹⁵ |
| 300 | 3×10¹⁸ | −0.092 | −403 | −495 | −474 | −491 | −447 | 2.28×10¹⁶ |
| 300 | 10¹⁹ | −0.060 | −300 | −391 | −372 | −387 | −344 | 7.55×10¹⁶ |
| 300 | 3×10¹⁹ | −0.031 | −205 | −297 | −280 | −294 | −253 | 2.22×10¹⁷ |
| 300 | 10²⁰ | +0.006 | −104 | −196 | −188 | −194 | −157 | 6.96×10¹⁷ |
| 300 | 3×10²⁰ | +0.050 | −33 | −111 | −124 | −111 | −71 | 1.77×10¹⁸ |
| 300 | 10²¹ | +0.122 | −68 | −67 | −22 | −64 | +11 | 3.77×10¹⁸ |
| 600 | 10¹⁷ | −0.422 | −808 | −899 | −863 | −896 | −828 | 5.07×10¹⁴ |
| 600 | 3×10¹⁷ | −0.365 | −714 | −804 | −768 | −801 | −733 | 1.52×10¹⁵ |
| 600 | 10¹⁸ | −0.303 | −610 | −701 | −665 | −697 | −630 | 5.07×10¹⁵ |
| 600 | 3×10¹⁸ | −0.246 | −515 | −606 | −570 | −603 | −535 | 1.52×10¹⁶ |
| 600 | 10¹⁹ | −0.183 | −412 | −503 | −467 | −500 | −432 | 5.05×10¹⁶ |
| 600 | 3×10¹⁹ | −0.126 | −319 | −409 | −373 | −406 | −338 | 1.50×10¹⁷ |
| 600 | 10²⁰ | −0.060 | −221 | −310 | −272 | −306 | −236 | 4.86×10¹⁷ |
| 600 | 3×10²⁰ | +0.005 | −146 | −227 | −184 | −224 | −149 | 1.35×10¹⁸ |
| 600 | 10²¹ | +0.092 | −104 | −164 | −97 | −161 | −79 | 3.77×10¹⁸ |
| 900 | 10¹⁷ | −0.689 | −890 | −977 | −919 | −974 | −902 | 4.26×10¹⁴ |
| 900 | 3×10¹⁷ | −0.604 | −796 | −887 | −831 | −883 | −809 | 1.27×10¹⁵ |
| 900 | 10¹⁸ | −0.511 | −692 | −783 | −728 | −780 | −705 | 4.23×10¹⁵ |
| 900 | 3×10¹⁸ | −0.426 | −597 | −689 | −633 | −686 | −611 | 1.27×10¹⁶ |
| 900 | 10¹⁹ | −0.332 | −494 | −585 | −530 | −582 | −507 | 4.22×10¹⁶ |
| 900 | 3×10¹⁹ | −0.246 | −400 | −491 | −436 | −488 | −413 | 1.26×10¹⁷ |
| 900 | 10²⁰ | −0.151 | −300 | −390 | −333 | −387 | −312 | 4.16×10¹⁷ |
| 900 | 3×10²⁰ | −0.060 | −216 | −302 | −244 | −299 | −226 | 1.21×10¹⁸ |
| 900 | 10²¹ | +0.053 | −142 | −216 | −156 | −213 | −151 | 3.79×10¹⁸ |

With four different tenths of the k-points left out of the fit, the mean S at 300 K and 10¹⁹ electrons per cm³ is −387.3, −387.3, −387.3 and −387.4.

### Limits

The error bar on a Seebeck coefficient from the bands alone is its largest change when a tenth of the k-points is left out of the fit. That covers the sampling alone, and not the functional or the model. Two of the holes' bands meet within 0.1 eV of the edge. The series rounds such a crossing, which can move the mass by more than its error bar. Spin–orbit coupling is left out of S1, though heavy elements make up much of a band edge in the run that relaxed the cell, so that side's mass is uncertain. U − J is 2.5 eV on Cr d, as fixed by matching HSE06's moment in polymorph S10. The moments were started parallel, as in the lowest of the calculated orders that fit this cell, and the cell ended with 12.0 μB. That state is kept at every temperature. That parts the two spins' edges by 3 meV for holes and 154 meV for electrons. Once heat disorders the moments both spins would count alike, which can double a band's effective density of states and add up to (k/e) ln 2 to the size of its Seebeck coefficient. Any open shell's filling is the one in which the run settled, and wasn't compared with others. No power factor is given. Moments that heat has disordered would scatter the carriers and change their bands, which this calculation leaves out. The holes are so heavy that they may hop, and the Seebeck coefficient of a band then doesn't apply. The electrons are so heavy that they may hop, and the Seebeck coefficient of a band then doesn't apply. The bands are taken as rigid, and as they are at 0 K. Whether the crystal can be doped so far, or survives these temperatures, isn't decided here.

## The gap against temperature of BeCr2Pt2F12 in polymorph S1

Structure: S1 (C2), 34 atoms
Spins: parallel (Cr↑, Cr↑, Cr↑, Cr↑), held fully ordered at every temperature; U − J: Cr 2.5 eV, from the calculation of the Hubbard U in polymorph S10

Atoms move even at 0 K, and that moves the band edges. The shift is found here by freezing the motion. In a supercell every phonon is given its root mean square amplitude at a temperature, with a random sign, and DFT gives the levels of that one arrangement. Each pattern of signs is calculated forward and reversed, which cancels every term that is odd in the displacements, and several patterns show how much is left of the cross terms between modes. The same signs serve at every temperature. Freezing the atoms is sound between levels that lie far more than a phonon's energy apart, and is rough for closer ones.

The levels are from VASP with r²SCAN+rVV10+U at a cutoff of 500 eV. The density is summed at the one wave vector (¼, ¼, ¼) of the supercell, which can split degenerate levels a little, and the wave vectors of the band edges are added with no weight. The weighted point alone sets the Fermi level, so the occupations that VASP prints at the others mean nothing, and the edges are found by counting bands. Only differences from the same supercell at rest are used. A single edge's shift is measured from the cell's mean electrostatic potential, and only the gap's is free of that reference.

### The magnetic state

The crystal's own cell was first run in r²SCAN+rVV10+U with its moment free, at 600 eV and on a 6×3×2 mesh. VASP's last line, and its levels at the edges, were:

```
   1 F= -.42539694E+03 E0= -.42539694E+03  d E =-.153662E-23  mag=    11.9998
 spin component 1
 k-point     8 :       0.5000    0.3333    0.0000
  band No.  band energies     occupation
    155       2.1523      1.00000
    156       2.1525      1.00000
    157       4.5497      0.00000
    158       4.5605      0.00000
 spin component 1
 k-point    11 :       0.0000    0.0000    0.5000
  band No.  band energies     occupation
    155       1.9357      1.00000
    156       1.9561      1.00000
    157       4.0732      0.00000
    158       4.2034      0.00000
```

The moments within the atoms' spheres, in μB, are +2.43 on Cr, +2.43 on Cr, +2.43 on Cr and +2.43 on Cr, and the gap is 1.921 eV. Every supercell is held at this cell's net moment, 12 μB for each cell in it, and takes these edges' wave vectors. The supercells' energies can't be compared with this one, as their cutoff and wave vectors differ.

### The supercells and their phonons

A displaced supercell samples only the phonons whose waves fit it, so it should be wide in every direction. Among the multiples of the cell of its size, the roundest was taken, and a smaller one to show how much the size matters.

| Supercell | Atoms | Rows, in the cell's vectors | Lengths (Å) | Volume (Å³) |
| --- | --- | --- | --- | --- |
| Main | 68 | 2 0 0; 1 1 0; 0 0 1 | 7.64, 9.62, 12.50 | 832 |
| Small | 34 | 1 0 0; 0 1 0; 0 0 1 | 3.82, 8.83, 12.50 | 416 |

The phonons come from PET-MAD, a potential learned from r²SCAN, which is the one meant here unless another is named, by displacements of 0.02 Å at DFT's lattice. Its atoms were first relaxed, and moved by at most 0.075 Å. The modes are then laid on DFT's own positions. The main supercell has 201 modes besides the translations, all real. Their frequencies in THz are:

```
1.02 1.88 1.98 2.06 2.06 2.08 2.26 2.28 2.33 2.35 2.62 2.63 2.82 2.85 3.01 3.03
3.15 3.16 3.20 3.24 3.30 3.46 3.56 3.60 3.73 3.79 3.83 3.84 3.90 3.95 4.00 4.08
4.24 4.27 4.30 4.33 4.49 4.57 4.61 4.61 4.65 4.65 4.81 4.90 4.96 5.08 5.11 5.12
5.26 5.28 5.36 5.47 5.58 5.62 5.77 5.81 5.87 5.96 6.01 6.09 6.17 6.26 6.30 6.33
6.38 6.46 6.48 6.57 6.60 6.64 6.68 6.91 6.91 6.94 7.02 7.05 7.21 7.21 7.24 7.25
7.47 7.64 7.72 7.90 7.95 7.98 8.04 8.21 8.26 8.39 8.54 8.56 8.74 8.80 8.85 8.88
8.92 8.97 9.10 9.15 9.20 9.34 9.59 9.61 9.64 9.67 9.84 9.89 9.91 10.02 10.02 10.05
10.14 10.35 10.39 10.40 10.71 10.90 11.05 11.10 11.14 11.32 11.36 11.41 11.44 11.47 11.57 11.66
11.74 12.15 12.46 12.91 12.96 12.97 12.99 13.03 13.06 13.21 13.24 13.39 13.42 13.51 13.91 13.94
14.15 14.69 14.77 14.91 14.96 15.02 15.06 15.13 15.15 15.37 15.46 15.47 15.49 15.51 15.55 15.84
15.89 16.20 16.30 16.37 16.50 16.54 16.56 16.56 16.58 16.61 16.67 16.68 16.69 16.69 16.71 16.82
16.90 16.99 17.05 17.07 17.08 17.14 17.17 17.21 17.24 19.59 19.65 20.55 20.68 21.37 21.54 22.45
22.55 22.68 22.78 22.95 23.02 23.02 23.05 23.20 23.89
```

A mode of angular frequency ω has the mean square amplitude σ² = (ħ/2ω) coth(ħω/2kT), in coordinates weighted by the square root of the mass. Summed over the modes, that gives each element's root mean square displacement along one axis, in pm:

| T (K) | Be | F | Cr | Pt |
| --- | --- | --- | --- | --- |
| 0 | 5.9 | 5.9 | 3.7 | 2.8 |
| 75 | 6.1 | 6.2 | 3.9 | 3.5 |
| 150 | 6.7 | 7.3 | 4.6 | 4.7 |
| 300 | 7.9 | 9.4 | 6.0 | 6.5 |
| 600 | 10.3 | 12.9 | 8.3 | 9.1 |

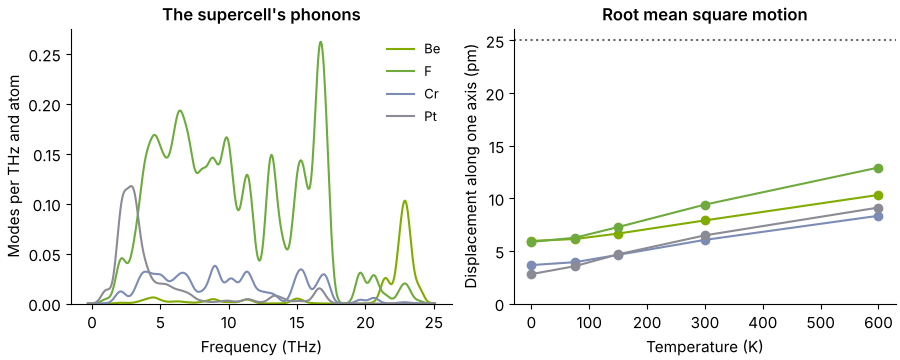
The phonons from which the supercell of 68 atoms is displaced, divided among the elements by their shares of each mode's kinetic energy (left), and each element's harmonic motion (right). Temperatures at which any element passes the dotted line aren't used.

Harmonic motion is taken as a guide only up to 25 pm, and the supercells are displaced as at 0, 300 and 600 K.

### The main supercell, of 68 atoms

At rest its 600 electrons fill 312 and 288 bands in the two spins. VASP's settings, its cycles and its levels round the gap were:

```
ENCUT = 500
EDIFF = 2.0399999999999998e-05
NBANDS = 374
ISMEAR = 0
SIGMA = 0.02
ISPIN = 2
NUPDOWN = 24
LDAU = True
LDAUL = -1 -1 2 -1
LDAUU = 0.0 0.0 2.5 0.0
METAGGA = R2SCAN
LUSE_VDW = True
BPARAM = 11.95
CPARAM = 0.0093
ISYM = -1
```

```
       N       E                     dE             d eps       ncg     rms          rms(c)
DAV:   1     0.136508917818E+05    0.13651E+05   -0.29797E+05  5240   0.189E+03
DAV:   2     0.148523793570E+04   -0.12166E+05   -0.11687E+05  4940   0.107E+03
DAV:   3    -0.737446597515E+03   -0.22227E+04   -0.20687E+04  7620   0.455E+02
DAV:   4    -0.112520741002E+04   -0.38776E+03   -0.35023E+03  8720   0.321E+02
DAV:   5    -0.117887187765E+04   -0.53664E+02   -0.49700E+02  8680   0.966E+01
DAV:   6    -0.118837181977E+04   -0.94999E+01   -0.88288E+01  8710   0.288E+01    0.186E+02
DAV:   7    -0.858701509018E+03    0.32967E+03   -0.17130E+02  7980   0.670E+01    0.124E+02
DAV:   8    -0.848138234750E+03    0.10563E+02   -0.14300E+02  8410   0.672E+01    0.711E+01
DAV:   9    -0.852902685112E+03   -0.47645E+01   -0.20876E+01  8730   0.247E+01    0.562E+01
DAV:  10    -0.852722411006E+03    0.18027E+00   -0.29592E+00  8430   0.129E+01    0.248E+01
DAV:  11    -0.850934383823E+03    0.17880E+01   -0.80790E+00  8400   0.313E+01    0.650E+00
DAV:  12    -0.850929597610E+03    0.47862E-02   -0.13076E+00  8740   0.476E+00    0.331E+00
DAV:  13    -0.850889934250E+03    0.39663E-01   -0.22399E-01  8400   0.221E+00    0.316E+00
DAV:  14    -0.850892574561E+03   -0.26403E-02   -0.41438E-02  8290   0.103E+00    0.166E+00
DAV:  15    -0.850886997026E+03    0.55775E-02   -0.69348E-03  8420   0.933E-01    0.114E+00
DAV:  16    -0.850885313081E+03    0.16839E-02   -0.70694E-03  8240   0.439E-01    0.566E-01
DAV:  17    -0.850885041569E+03    0.27151E-03   -0.13248E-03  8250   0.207E-01    0.379E-01
DAV:  18    -0.850884412800E+03    0.62877E-03   -0.44316E-04  7060   0.273E-01    0.243E-01
DAV:  19    -0.850884346446E+03    0.66354E-04   -0.10583E-03  7800   0.123E-01    0.539E-02
DAV:  20    -0.850884276878E+03    0.69569E-04   -0.16583E-04  5910   0.104E-01    0.533E-02
DAV:  21    -0.850884291196E+03   -0.14319E-04   -0.14068E-04  4960   0.603E-02
   1 F= -.85088429E+03 E0= -.85088429E+03  d E =-.105132-107  mag=    23.9995
```

```
 spin component 1
 k-point     3 :       0.0000    0.0000   -0.5000
  band No.  band energies     occupation
    307       1.9386      1.00000
    308       1.9589      1.00000
    309       2.0679      1.00000
    310       2.0685      1.00000
    311       2.1604      1.00000
    312       2.1636      1.00000
    313       4.0784      0.00000
    314       4.2074      0.00000
    315       4.3049      0.00000
    316       4.3249      0.00000
    317       4.3346      0.00000
    318       4.5465      0.00000
```

In the supercell's zone the valence edge lies at (0, 0, −0.5) in spin 1 (the other spin's is within 10 meV), and the conduction edge at (0, 0, −0.5) in spin 1. The gap at rest is 4.0784 − 2.1636 = 1.9148 eV, the energy is −850.8843 eV, and the root mean square force 0.064 eV/Å.

Vibrations mix levels that are closer than a phonon's energy, which here reaches 99 meV. So each edge is followed as the mean of a group of levels, cut off at the widest spacing that starts within 99 meV of the edge and ends beyond 35 meV. That is the mean of 4 levels within 0.096 eV for the valence edge, at 2.1151 eV, and one level for the conduction edge, at 4.0784 eV. Their separation at rest is 1.9633 eV, and its change is taken as the gap's shift.

#### Main supercell at 0 K

Pattern 1, forward: 22 cycles, last rms(c) 0.0032, energy −848.5785 eV, root mean square force 0.716 eV/Å.

```
 spin component 1
 k-point     3 :       0.0000    0.0000   -0.5000
  band No.  band energies     occupation
    307       2.0434      1.00000
    308       2.0672      1.00000
    309       2.1074      1.00000
    310       2.1240      1.00000
    311       2.2632      1.00000
    312       2.3112      1.00000
    313       3.9327      0.00000
    314       4.0948      0.00000
    315       4.1517      0.00000
    316       4.2954      0.00000
    317       4.3798      0.00000
    318       4.3889      0.00000
```

Pattern 1, reversed: 21 cycles, last rms(c) 0.0047, energy −848.5288 eV, root mean square force 0.765 eV/Å.

```
 spin component 1
 k-point     3 :       0.0000    0.0000   -0.5000
  band No.  band energies     occupation
    307       1.9883      1.00000
    308       2.0114      1.00000
    309       2.0407      1.00000
    310       2.1287      1.00000
    311       2.2284      1.00000
    312       2.2597      1.00000
    313       3.8105      0.00000
    314       3.9708      0.00000
    315       4.1900      0.00000
    316       4.2093      0.00000
    317       4.3821      0.00000
    318       4.4864      0.00000
```

Pattern 2, forward: 22 cycles, last rms(c) 0.0036, energy −848.3970 eV, root mean square force 0.833 eV/Å.

```
 spin component 1
 k-point     3 :       0.0000    0.0000   -0.5000
  band No.  band energies     occupation
    307       1.9588      1.00000
    308       2.0153      1.00000
    309       2.0534      1.00000
    310       2.1053      1.00000
    311       2.1911      1.00000
    312       2.2177      1.00000
    313       3.9911      0.00000
    314       4.1206      0.00000
    315       4.1411      0.00000
    316       4.2268      0.00000
    317       4.3345      0.00000
    318       4.4106      0.00000
```

Pattern 2, reversed: 21 cycles, last rms(c) 0.0052, energy −848.6559 eV, root mean square force 0.657 eV/Å.

```
 spin component 1
 k-point     3 :       0.0000    0.0000   -0.5000
  band No.  band energies     occupation
    307       1.9685      1.00000
    308       2.0497      1.00000
    309       2.0856      1.00000
    310       2.1122      1.00000
    311       2.1936      1.00000
    312       2.2389      1.00000
    313       3.9605      0.00000
    314       4.0532      0.00000
    315       4.1472      0.00000
    316       4.2508      0.00000
    317       4.3918      0.00000
    318       4.4310      0.00000
```

Pattern 3, forward: 21 cycles, last rms(c) 0.0046, energy −848.6995 eV, root mean square force 0.715 eV/Å.

```
 spin component 1
 k-point     3 :       0.0000    0.0000   -0.5000
  band No.  band energies     occupation
    307       2.1256      1.00000
    308       2.1607      1.00000
    309       2.2148      1.00000
    310       2.2491      1.00000
    311       2.2926      1.00000
    312       2.3493      1.00000
    313       4.0519      0.00000
    314       4.1629      0.00000
    315       4.2251      0.00000
    316       4.2635      0.00000
    317       4.3199      0.00000
    318       4.4408      0.00000
```

Pattern 3, reversed: 21 cycles, last rms(c) 0.0075, energy −848.6058 eV, root mean square force 0.740 eV/Å.

```
 spin component 1
 k-point     3 :       0.0000    0.0000   -0.5000
  band No.  band energies     occupation
    307       1.9074      1.00000
    308       1.9102      1.00000
    309       1.9838      1.00000
    310       2.0220      1.00000
    311       2.0810      1.00000
    312       2.1057      1.00000
    313       3.8341      0.00000
    314       3.9764      0.00000
    315       4.2423      0.00000
    316       4.3274      0.00000
    317       4.3327      0.00000
    318       4.3950      0.00000
```

| Pattern | Separation, forward (eV) | Reversed (eV) | Their mean (eV) | Less that at rest (meV) | Valence edge's shift (meV) | Conduction edge's shift (meV) |
| --- | --- | --- | --- | --- | --- | --- |
| 1 | 1.7313 | 1.6461 | 1.6887 | −274.6 | +67.8 | −206.8 |
| 2 | 1.8492 | 1.8029 | 1.8261 | −137.2 | +34.6 | −102.6 |
| 3 | 1.7754 | 1.7860 | 1.7807 | −182.6 | +47.2 | −135.4 |

The mean shift of the gap is −198.1 meV, with a standard error of 40.4 meV over the 3 patterns.

#### Main supercell at 300 K

Pattern 1, forward: 21 cycles, last rms(c) 0.0039, energy −847.3700 eV, root mean square force 0.794 eV/Å.

```
 spin component 1
 k-point     3 :       0.0000    0.0000   -0.5000
  band No.  band energies     occupation
    307       2.0875      1.00000
    308       2.0896      1.00000
    309       2.1536      1.00000
    310       2.1642      1.00000
    311       2.2963      1.00000
    312       2.3630      1.00000
    313       3.9101      0.00000
    314       4.0710      0.00000
    315       4.1090      0.00000
    316       4.2396      0.00000
    317       4.3313      0.00000
    318       4.3657      0.00000
```

Pattern 1, reversed: 21 cycles, last rms(c) 0.0047, energy −847.3882 eV, root mean square force 0.850 eV/Å.

```
 spin component 1
 k-point     3 :       0.0000    0.0000   -0.5000
  band No.  band energies     occupation
    307       1.9825      1.00000
    308       2.0154      1.00000
    309       2.0612      1.00000
    310       2.1367      1.00000
    311       2.2321      1.00000
    312       2.2976      1.00000
    313       3.7547      0.00000
    314       3.8900      0.00000
    315       4.1093      0.00000
    316       4.1294      0.00000
    317       4.3519      0.00000
    318       4.4517      0.00000
```

Pattern 2, forward: 22 cycles, last rms(c) 0.0032, energy −847.1127 eV, root mean square force 0.958 eV/Å.

```
 spin component 1
 k-point     3 :       0.0000    0.0000   -0.5000
  band No.  band energies     occupation
    307       1.9764      1.00000
    308       2.0487      1.00000
    309       2.0812      1.00000
    310       2.1598      1.00000
    311       2.2209      1.00000
    312       2.2576      1.00000
    313       3.9677      0.00000
    314       4.0744      0.00000
    315       4.1171      0.00000
    316       4.1771      0.00000
    317       4.2943      0.00000
    318       4.3911      0.00000
```

Pattern 2, reversed: 21 cycles, last rms(c) 0.0060, energy −847.4395 eV, root mean square force 0.723 eV/Å.

```
 spin component 1
 k-point     3 :       0.0000    0.0000   -0.5000
  band No.  band energies     occupation
    307       1.9920      1.00000
    308       2.0660      1.00000
    309       2.1023      1.00000
    310       2.1121      1.00000
    311       2.1847      1.00000
    312       2.2445      1.00000
    313       3.8996      0.00000
    314       3.9713      0.00000
    315       4.0795      0.00000
    316       4.1590      0.00000
    317       4.3186      0.00000
    318       4.3764      0.00000
```

Pattern 3, forward: 21 cycles, last rms(c) 0.0050, energy −847.5835 eV, root mean square force 0.798 eV/Å.

```
 spin component 1
 k-point     3 :       0.0000    0.0000   -0.5000
  band No.  band energies     occupation
    307       2.1545      1.00000
    308       2.1815      1.00000
    309       2.2331      1.00000
    310       2.2779      1.00000
    311       2.3077      1.00000
    312       2.3911      1.00000
    313       4.0073      0.00000
    314       4.1194      0.00000
    315       4.2143      0.00000
    316       4.2508      0.00000
    317       4.3302      0.00000
    318       4.4275      0.00000
```

Pattern 3, reversed: 22 cycles, last rms(c) 0.0049, energy −847.5121 eV, root mean square force 0.815 eV/Å.

```
 spin component 1
 k-point     3 :       0.0000    0.0000   -0.5000
  band No.  band energies     occupation
    307       1.8948      1.00000
    308       1.9175      1.00000
    309       1.9768      1.00000
    310       2.0280      1.00000
    311       2.0756      1.00000
    312       2.1076      1.00000
    313       3.7837      0.00000
    314       3.8940      0.00000
    315       4.1783      0.00000
    316       4.2412      0.00000
    317       4.3163      0.00000
    318       4.3270      0.00000
```

| Pattern | Separation, forward (eV) | Reversed (eV) | Their mean (eV) | Less that at rest (meV) | Valence edge's shift (meV) | Conduction edge's shift (meV) |
| --- | --- | --- | --- | --- | --- | --- |
| 1 | 1.6658 | 1.5728 | 1.6193 | −344.0 | +98.0 | −246.0 |
| 2 | 1.7878 | 1.7387 | 1.7633 | −200.0 | +55.3 | −144.8 |
| 3 | 1.7048 | 1.7367 | 1.7208 | −242.5 | +59.6 | −182.9 |

The mean shift of the gap is −262.2 meV, with a standard error of 42.7 meV over the 3 patterns.

#### Main supercell at 600 K

Pattern 1, forward: 22 cycles, last rms(c) 0.0029, energy −844.9348 eV, root mean square force 0.995 eV/Å.

```
 spin component 1
 k-point     3 :       0.0000    0.0000   -0.5000
  band No.  band energies     occupation
    307       2.1438      1.00000
    308       2.1610      1.00000
    309       2.2274      1.00000
    310       2.2352      1.00000
    311       2.3620      1.00000
    312       2.4366      1.00000
    313       3.8355      0.00000
    314       4.0122      0.00000
    315       4.0473      0.00000
    316       4.1139      0.00000
    317       4.2376      0.00000
    318       4.3106      0.00000
```

Pattern 1, reversed: 21 cycles, last rms(c) 0.0058, energy −845.0288 eV, root mean square force 1.075 eV/Å.

```
 spin component 1
 k-point     3 :       0.0000    0.0000   -0.5000
  band No.  band energies     occupation
    307       2.0048      1.00000
    308       2.0485      1.00000
    309       2.0905      1.00000
    310       2.1760      1.00000
    311       2.2667      1.00000
    312       2.3611      1.00000
    313       3.6265      0.00000
    314       3.7679      0.00000
    315       3.9764      0.00000
    316       4.0288      0.00000
    317       4.2675      0.00000
    318       4.4254      0.00000
```

Pattern 2, forward: 21 cycles, last rms(c) 0.0062, energy −844.4396 eV, root mean square force 1.267 eV/Å.

```
 spin component 1
 k-point     3 :       0.0000    0.0000   -0.5000
  band No.  band energies     occupation
    307       2.0097      1.00000
    308       2.1059      1.00000
    309       2.1397      1.00000
    310       2.2308      1.00000
    311       2.2777      1.00000
    312       2.3181      1.00000
    313       3.8869      0.00000
    314       3.9661      0.00000
    315       4.0347      0.00000
    316       4.0829      0.00000
    317       4.2056      0.00000
    318       4.3292      0.00000
```

Pattern 2, reversed: 22 cycles, last rms(c) 0.0037, energy −844.9886 eV, root mean square force 0.896 eV/Å.

```
 spin component 1
 k-point     3 :       0.0000    0.0000   -0.5000
  band No.  band energies     occupation
    307       2.0303      1.00000
    308       2.0985      1.00000
    309       2.1258      1.00000
    310       2.1386      1.00000
    311       2.1942      1.00000
    312       2.2664      1.00000
    313       3.7893      0.00000
    314       3.8449      0.00000
    315       3.9754      0.00000
    316       4.0383      0.00000
    317       4.1869      0.00000
    318       4.2946      0.00000
```

Pattern 3, forward: 21 cycles, last rms(c) 0.0041, energy −845.3590 eV, root mean square force 0.996 eV/Å.

```
 spin component 1
 k-point     3 :       0.0000    0.0000   -0.5000
  band No.  band energies     occupation
    307       2.2242      1.00000
    308       2.2467      1.00000
    309       2.2875      1.00000
    310       2.3310      1.00000
    311       2.3752      1.00000
    312       2.4914      1.00000
    313       3.9131      0.00000
    314       4.0250      0.00000
    315       4.1811      0.00000
    316       4.1881      0.00000
    317       4.3117      0.00000
    318       4.4199      0.00000
```

Pattern 3, reversed: 22 cycles, last rms(c) 0.0036, energy −845.2522 eV, root mean square force 1.019 eV/Å.

```
 spin component 1
 k-point     3 :       0.0000    0.0000   -0.5000
  band No.  band energies     occupation
    307       1.8931      1.00000
    308       1.9287      1.00000
    309       1.9734      1.00000
    310       2.0361      1.00000
    311       2.0703      1.00000
    312       2.1061      1.00000
    313       3.6276      0.00000
    314       3.7749      0.00000
    315       4.0885      0.00000
    316       4.1158      0.00000
    317       4.2786      0.00000
    318       4.2966      0.00000
```

| Pattern | Separation, forward (eV) | Reversed (eV) | Their mean (eV) | Less that at rest (meV) | Valence edge's shift (meV) | Conduction edge's shift (meV) |
| --- | --- | --- | --- | --- | --- | --- |
| 1 | 1.5202 | 1.4029 | 1.4616 | −501.7 | +154.3 | −347.4 |
| 2 | 1.6453 | 1.6080 | 1.6267 | −336.6 | +96.3 | −240.3 |
| 3 | 1.5418 | 1.5811 | 1.5615 | −401.8 | +93.8 | −308.1 |

The mean shift of the gap is −413.4 meV, with a standard error of 48.0 meV over the 3 patterns.

### The small supercell, of 34 atoms

At rest its 300 electrons fill 156 and 144 bands in the two spins. VASP's settings, its cycles and its levels round the gap were:

```
ENCUT = 500
EDIFF = 1.0199999999999999e-05
NBANDS = 187
ISMEAR = 0
SIGMA = 0.02
ISPIN = 2
NUPDOWN = 12
LDAU = True
LDAUL = -1 -1 2 -1
LDAUU = 0.0 0.0 2.5 0.0
METAGGA = R2SCAN
LUSE_VDW = True
BPARAM = 11.95
CPARAM = 0.0093
ISYM = -1
```

```
       N       E                     dE             d eps       ncg     rms          rms(c)
DAV:   1     0.722860592708E+04    0.72286E+04   -0.14504E+05  2536   0.189E+03
DAV:   2     0.836218524877E+03   -0.63924E+04   -0.61205E+04  2588   0.103E+03
DAV:   3    -0.377922180838E+03   -0.12141E+04   -0.11328E+04  3952   0.491E+02
DAV:   4    -0.569062372604E+03   -0.19114E+03   -0.17641E+03  4368   0.295E+02
DAV:   5    -0.591575942536E+03   -0.22514E+02   -0.21278E+02  4416   0.732E+01
DAV:   6    -0.594953345800E+03   -0.33774E+01   -0.31929E+01  4344   0.294E+01    0.132E+02
DAV:   7    -0.430391309428E+03    0.16456E+03   -0.81323E+01  4032   0.655E+01    0.881E+01
DAV:   8    -0.424567561067E+03    0.58237E+01   -0.72963E+01  4176   0.688E+01    0.493E+01
DAV:   9    -0.426815985804E+03   -0.22484E+01   -0.94712E+00  4424   0.225E+01    0.400E+01
DAV:  10    -0.426690030077E+03    0.12596E+00   -0.13935E+00  4176   0.121E+01    0.156E+01
DAV:  11    -0.425771415321E+03    0.91861E+00   -0.39904E+00  4184   0.307E+01    0.464E+00
DAV:  12    -0.425771282397E+03    0.13292E-03   -0.61093E-01  4376   0.428E+00    0.210E+00
DAV:  13    -0.425750800528E+03    0.20482E-01   -0.10562E-01  4240   0.218E+00    0.211E+00
DAV:  14    -0.425751678260E+03   -0.87773E-03   -0.20072E-02  4144   0.910E-01    0.114E+00
DAV:  15    -0.425748344596E+03    0.33337E-02   -0.39474E-03  4200   0.993E-01    0.733E-01
DAV:  16    -0.425747420529E+03    0.92407E-03   -0.37268E-03  4184   0.436E-01    0.328E-01
DAV:  17    -0.425747300254E+03    0.12027E-03   -0.69103E-04  4168   0.176E-01    0.229E-01
DAV:  18    -0.425746975634E+03    0.32462E-03   -0.37438E-04  3816   0.288E-01    0.126E-01
DAV:  19    -0.425746954921E+03    0.20713E-04   -0.47462E-04  3808   0.121E-01    0.364E-02
DAV:  20    -0.425746924137E+03    0.30784E-04   -0.65461E-05  2656   0.102E-01    0.333E-02
DAV:  21    -0.425746947435E+03   -0.23299E-04   -0.10169E-04  2648   0.670E-02    0.308E-02
DAV:  22    -0.425746944258E+03    0.31776E-05   -0.17926E-05  1536   0.521E-02
   1 F= -.42574694E+03 E0= -.42574694E+03  d E =-.125672E-39  mag=    11.9998
```

```
 spin component 1
 k-point     2 :      -0.5000    0.3333    0.0000
  band No.  band energies     occupation
    151       1.8620      1.00000
    152       1.8664      1.00000
    153       2.0689      1.00000
    154       2.0692      1.00000
    155       2.1530      1.00000
    156       2.1591      1.00000
    157       4.5625      0.00000
    158       4.5740      0.00000
    159       4.7181      0.00000
    160       4.7235      0.00000
    161       5.4109      0.00000
    162       5.4402      0.00000
 spin component 1
 k-point     3 :       0.0000    0.0000   -0.5000
  band No.  band energies     occupation
    151       1.7769      1.00000
    152       1.8728      1.00000
    153       1.8766      1.00000
    154       1.8847      1.00000
    155       1.9408      1.00000
    156       1.9622      1.00000
    157       4.0792      0.00000
    158       4.2140      0.00000
    159       4.3051      0.00000
    160       4.3250      0.00000
    161       4.3351      0.00000
    162       4.5664      0.00000
```

In the supercell's zone the valence edge lies at (−0.5, 0.333, 0) in spin 1 (the other spin's is within 10 meV), and the conduction edge at (0, 0, −0.5) in spin 1. The gap at rest is 4.0792 − 2.1591 = 1.9201 eV, the energy is −425.7469 eV, and the root mean square force 0.064 eV/Å.

Vibrations mix levels that are closer than a phonon's energy, which here reaches 99 meV. So each edge is followed as the mean of a group of levels, cut off at the widest spacing that starts within 99 meV of the edge and ends beyond 35 meV. That is the mean of 4 levels within 0.090 eV for the valence edge, at 2.1125 eV, and one level for the conduction edge, at 4.0792 eV. Their separation at rest is 1.9667 eV, and its change is taken as the gap's shift.

#### Small supercell at 300 K

Pattern 1, forward: 22 cycles, last rms(c) 0.0033, energy −424.0196 eV, root mean square force 0.797 eV/Å.

```
 spin component 1
 k-point     2 :      -0.5000    0.3333    0.0000
  band No.  band energies     occupation
    151       1.6649      1.00000
    152       1.7297      1.00000
    153       1.8938      1.00000
    154       1.9095      1.00000
    155       2.0143      1.00000
    156       2.0445      1.00000
    157       4.1038      0.00000
    158       4.1490      0.00000
    159       4.2841      0.00000
    160       4.7181      0.00000
    161       5.1998      0.00000
    162       5.3666      0.00000
 spin component 1
 k-point     3 :       0.0000    0.0000   -0.5000
  band No.  band energies     occupation
    151       1.6536      1.00000
    152       1.6881      1.00000
    153       1.7122      1.00000
    154       1.7554      1.00000
    155       1.8106      1.00000
    156       1.8791      1.00000
    157       3.7909      0.00000
    158       3.8090      0.00000
    159       4.2188      0.00000
    160       4.3308      0.00000
    161       4.5159      0.00000
    162       4.6693      0.00000
```

Pattern 1, reversed: 22 cycles, last rms(c) 0.0024, energy −424.1286 eV, root mean square force 0.783 eV/Å.

```
 spin component 1
 k-point     2 :      -0.5000    0.3333    0.0000
  band No.  band energies     occupation
    151       2.0337      1.00000
    152       2.0923      1.00000
    153       2.1893      1.00000
    154       2.2226      1.00000
    155       2.3023      1.00000
    156       2.3590      1.00000
    157       4.4018      0.00000
    158       4.7328      0.00000
    159       4.8654      0.00000
    160       4.9781      0.00000
    161       5.0986      0.00000
    162       5.4359      0.00000
 spin component 1
 k-point     3 :       0.0000    0.0000   -0.5000
  band No.  band energies     occupation
    151       1.9631      1.00000
    152       2.0013      1.00000
    153       2.0083      1.00000
    154       2.0630      1.00000
    155       2.1283      1.00000
    156       2.2691      1.00000
    157       3.9693      0.00000
    158       4.0732      0.00000
    159       4.1973      0.00000
    160       4.3327      0.00000
    161       4.4425      0.00000
    162       4.7101      0.00000
```

Pattern 2, forward: 21 cycles, last rms(c) 0.0048, energy −424.0644 eV, root mean square force 0.798 eV/Å.

```
 spin component 1
 k-point     2 :      -0.5000    0.3333    0.0000
  band No.  band energies     occupation
    151       1.8783      1.00000
    152       1.9787      1.00000
    153       2.0183      1.00000
    154       2.0803      1.00000
    155       2.2383      1.00000
    156       2.2767      1.00000
    157       4.3197      0.00000
    158       4.4017      0.00000
    159       4.6184      0.00000
    160       4.7479      0.00000
    161       5.0674      0.00000
    162       5.4069      0.00000
 spin component 1
 k-point     3 :       0.0000    0.0000   -0.5000
  band No.  band energies     occupation
    151       1.7515      1.00000
    152       1.8454      1.00000
    153       1.9027      1.00000
    154       1.9434      1.00000
    155       2.0413      1.00000
    156       2.0618      1.00000
    157       3.9581      0.00000
    158       4.0767      0.00000
    159       4.2008      0.00000
    160       4.2746      0.00000
    161       4.4041      0.00000
    162       4.5832      0.00000
```

Pattern 2, reversed: 22 cycles, last rms(c) 0.0022, energy −424.1223 eV, root mean square force 0.700 eV/Å.

```
 spin component 1
 k-point     2 :      -0.5000    0.3333    0.0000
  band No.  band energies     occupation
    151       1.8957      1.00000
    152       1.9251      1.00000
    153       2.0344      1.00000
    154       2.0554      1.00000
    155       2.2183      1.00000
    156       2.2736      1.00000
    157       4.2904      0.00000
    158       4.4755      0.00000
    159       4.5706      0.00000
    160       4.6939      0.00000
    161       5.1733      0.00000
    162       5.6189      0.00000
 spin component 1
 k-point     3 :       0.0000    0.0000   -0.5000
  band No.  band energies     occupation
    151       1.8171      1.00000
    152       1.8883      1.00000
    153       1.9263      1.00000
    154       1.9662      1.00000
    155       2.0463      1.00000
    156       2.1473      1.00000
    157       3.8979      0.00000
    158       4.1348      0.00000
    159       4.2606      0.00000
    160       4.4024      0.00000
    161       4.4816      0.00000
    162       4.6467      0.00000
```

| Pattern | Separation, forward (eV) | Reversed (eV) | Their mean (eV) | Less that at rest (meV) | Valence edge's shift (meV) | Conduction edge's shift (meV) |
| --- | --- | --- | --- | --- | --- | --- |
| 1 | 1.8254 | 1.7010 | 1.7632 | −203.5 | +4.4 | −199.1 |
| 2 | 1.8047 | 1.7525 | 1.7786 | −188.1 | +36.9 | −151.2 |

The mean shift of the gap is −195.8 meV, with a standard error of 7.7 meV over the 2 patterns.

### Wider groups of levels

Displacements also make the edge's levels repel those a little further out. That narrows the gap in the real crystal too, but a supercell holds only a few of those levels, and one that happens to lie close can push far too hard. In a flat band the outermost level is also just that of the site which the displacements favour most. The mean of a wider group, cut off at the widest spacing between 0.15 and 0.35 eV from the edge, has none of these effects among its own levels, real or not, though it keeps those with deeper ones, and may take in other bands that move differently. Its difference from the edge's own shift is counted as an error. In the main supercell the wide groups have 4 and 5 of the valence and conduction levels, whose means lie 2.1349 eV apart at rest. In the small supercell the wide groups have 4 and 5 of the valence and conduction levels, whose means lie 2.1391 eV apart at rest.

| Supercell | T (K) | Pattern | Separation, forward (eV) | Reversed (eV) | Their mean less that at rest (meV) |
| --- | --- | --- | --- | --- | --- |
| Main | 0 | 1 | 1.9694 | 1.9482 | −176.1 |
| Main | 0 | 2 | 2.0209 | 2.0031 | −122.9 |
| Main | 0 | 3 | 1.9282 | 2.0945 | −123.6 |
| Main | 300 | 1 | 1.8879 | 1.8652 | −258.4 |
| Main | 300 | 2 | 1.9462 | 1.9247 | −199.5 |
| Main | 300 | 3 | 1.8819 | 2.0357 | −176.1 |
| Main | 600 | 1 | 1.7340 | 1.7098 | −413.0 |
| Main | 600 | 2 | 1.7937 | 1.7857 | −345.3 |
| Main | 600 | 3 | 1.7525 | 1.9306 | −293.4 |
| Small | 300 | 1 | 2.1676 | 1.9347 | −88.0 |
| Small | 300 | 2 | 2.0295 | 2.0900 | −79.4 |

### The amplitudes against DFT's forces

The displaced supercells also test the amplitudes. DFT's forces F do the work W = −F·u against the displacements u, which for harmonic motion is twice the energy E above rest. So 2E − W/2 is the quadratic part of DFT's energy, which should equal the potential's harmonic energy, and W/2 − E is the quartic part.

| T (K) | Pattern | Potential's harmonic energy (eV) | E, mean of the pair (eV) | W, mean of the pair (eV) | Quadratic part (eV) | Quartic part (eV) |
| --- | --- | --- | --- | --- | --- | --- |
| 0 | 1 | 2.126 | 2.331 | 4.605 | 2.359 | −0.028 |
| 0 | 2 | 2.126 | 2.358 | 4.697 | 2.367 | −0.010 |
| 0 | 3 | 2.126 | 2.232 | 4.391 | 2.268 | −0.036 |
| 300 | 1 | 3.287 | 3.505 | 6.959 | 3.531 | −0.026 |
| 300 | 2 | 3.287 | 3.608 | 7.255 | 3.589 | 0.020 |
| 300 | 3 | 3.287 | 3.336 | 6.572 | 3.387 | −0.050 |
| 600 | 1 | 5.567 | 5.902 | 11.862 | 5.874 | 0.028 |
| 600 | 2 | 5.567 | 6.170 | 12.700 | 5.991 | 0.180 |
| 600 | 3 | 5.567 | 5.579 | 11.090 | 5.612 | −0.033 |

The mean work over twice the potential's mean harmonic energy is r = 1.073 at 0 K, r = 1.054 at 300 K and r = 1.067 at 600 K. A ratio above 1, from either part, means that DFT's own amplitudes would be smaller. Their squares, and with them the shift, go as 1/√r at 0 K and nearer to 1/r when warm.

### Polar waves longer than the supercell

A periodic supercell holds no wave longer than itself, and so misses the long-range field of those longitudinal optical phonons, which binds a free electron and a free hole. That part is added by Fröhlich's model, to lowest order, over a sphere of wave vectors with the volume of the supercell's zone. Its radius is q = (6π²/832)^(1/3) = 0.4144 Å⁻¹. A phonon of energy ħω and strength s moves an edge of mass m into the gap by s (e²k/π) [(n + 1) arctan(q/k) + (n/2) ln|(q − k)/(q + k)|], where k = √(2mω/ħ), n is its Bose occupation and e² = 14.400 eV Å. The second term, for absorption, works against the first, so this part need not grow on warming. Its singularity at q = k is rounded off over a tenth of k.

The phonons and strengths are the poles of the inverse of the direction-averaged permittivity, from this polymorph's Born charges, modes at Γ and electronic permittivity, ε∞ = 2.731. Those three are taken from the calculation of the permittivity and Born charges, by perturbation theory and finite displacements. Poles with strengths under 0.0001 are left out. The rest add up to 0.1518, and all together would give 1/ε∞ less the inverse of the static permittivity. The bands' curvatures are second differences of VASP's r²SCAN levels in the relaxed structure, at each edge and 0.05 Å⁻¹ to either side of it:

| Inverse mass (1/mₑ) | Along x | Along y | Along z |
| --- | --- | --- | --- |
| Holes | 0.005 | 0.218 | 0.073 |
| Electrons | 0.252 | 2.047 | 0.178 |

The masses are the inverses of these, and are capped at 50 electron masses. An inverse mass under 0.1 means that the level moves by under 1 meV over that step, or the wrong way, so it shows little more than that the band is flat there. The formula is averaged over 400 directions d, along each of which the inverse mass is the sum of d²/m over x, y and z. Those masses are from a run without a U that started from parallel spins, and the permittivity has its own calculation's spin order and U, so they need not be of the supercell's electronic state.

| Phonon (meV) | Strength s | Hole at 0 K (meV) | Electron at 0 K (meV) | Hole at 300 K (meV) | Electron at 300 K (meV) | Hole at 600 K (meV) | Electron at 600 K (meV) |
| --- | --- | --- | --- | --- | --- | --- | --- |
| 7.38 | 0.0003 | 0.2 | 0.1 | 0.7 | 0.4 | 1.2 | 0.7 |
| 13.04 | 0.0001 | 0.1 | 0.1 | 0.2 | 0.2 | 0.4 | 0.3 |
| 15.61 | 0.0004 | 0.4 | 0.2 | 0.6 | 0.4 | 0.9 | 0.7 |
| 23.09 | 0.0003 | 0.3 | 0.2 | 0.4 | 0.3 | 0.4 | 0.4 |
| 24.96 | 0.0003 | 0.3 | 0.2 | 0.3 | 0.2 | 0.3 | 0.4 |
| 25.33 | 0.0001 | 0.2 | 0.1 | 0.2 | 0.1 | 0.2 | 0.2 |
| 26.92 | 0.0008 | 1.0 | 0.5 | 1.0 | 0.8 | 1.0 | 1.1 |
| 27.42 | 0.0007 | 0.8 | 0.4 | 0.8 | 0.6 | 0.8 | 0.9 |
| 28.01 | 0.0002 | 0.3 | 0.1 | 0.3 | 0.2 | 0.3 | 0.3 |
| 28.19 | 0.0004 | 0.5 | 0.2 | 0.4 | 0.3 | 0.4 | 0.5 |
| 28.87 | 0.0005 | 0.7 | 0.4 | 0.7 | 0.5 | 0.6 | 0.7 |
| 29.74 | 0.0004 | 0.5 | 0.2 | 0.4 | 0.3 | 0.4 | 0.5 |
| 30.40 | 0.0003 | 0.3 | 0.2 | 0.3 | 0.2 | 0.3 | 0.3 |
| 30.76 | 0.0042 | 5.4 | 2.9 | 5.2 | 3.8 | 4.8 | 5.4 |
| 32.91 | 0.0005 | 0.6 | 0.3 | 0.6 | 0.4 | 0.5 | 0.6 |
| 33.25 | 0.0034 | 4.5 | 2.4 | 4.3 | 3.1 | 3.9 | 4.4 |
| 34.08 | 0.0023 | 3.1 | 1.7 | 2.9 | 2.1 | 2.6 | 2.9 |
| 38.49 | 0.0005 | 0.6 | 0.3 | 0.6 | 0.4 | 0.5 | 0.6 |
| 39.30 | 0.0011 | 1.5 | 0.9 | 1.4 | 1.0 | 1.2 | 1.4 |
| 39.80 | 0.0034 | 4.7 | 2.6 | 4.3 | 3.1 | 3.7 | 4.1 |
| 42.85 | 0.0001 | 0.1 | 0.1 | 0.1 | 0.1 | 0.1 | 0.1 |
| 46.25 | 0.0021 | 3.0 | 1.7 | 2.8 | 1.9 | 2.3 | 2.4 |
| 46.66 | 0.0004 | 0.5 | 0.3 | 0.5 | 0.3 | 0.4 | 0.4 |
| 48.26 | 0.0004 | 0.6 | 0.3 | 0.5 | 0.4 | 0.4 | 0.5 |
| 49.55 | 0.0017 | 2.4 | 1.4 | 2.3 | 1.5 | 1.9 | 1.9 |
| 54.66 | 0.0003 | 0.5 | 0.3 | 0.4 | 0.3 | 0.4 | 0.4 |
| 61.68 | 0.0005 | 0.8 | 0.5 | 0.8 | 0.5 | 0.6 | 0.6 |
| 64.21 | 0.0002 | 0.3 | 0.2 | 0.3 | 0.2 | 0.2 | 0.2 |
| 64.38 | 0.0014 | 2.0 | 1.2 | 2.0 | 1.3 | 1.7 | 1.5 |
| 67.32 | 0.0002 | 0.4 | 0.2 | 0.4 | 0.2 | 0.3 | 0.3 |
| 68.61 | 0.0018 | 2.8 | 1.7 | 2.7 | 1.8 | 2.3 | 2.0 |
| 70.20 | 0.0002 | 0.2 | 0.1 | 0.2 | 0.2 | 0.2 | 0.2 |
| 72.05 | 0.0001 | 0.2 | 0.1 | 0.2 | 0.1 | 0.2 | 0.1 |
| 74.58 | 0.0006 | 0.9 | 0.6 | 0.9 | 0.6 | 0.8 | 0.6 |
| 74.96 | 0.0075 | 11.6 | 7.1 | 11.3 | 7.3 | 9.9 | 8.2 |
| 78.73 | 0.0004 | 0.6 | 0.4 | 0.6 | 0.4 | 0.5 | 0.4 |
| 79.75 | 0.0564 | 87.7 | 54.5 | 85.7 | 55.7 | 76.4 | 61.2 |
| 82.39 | 0.0002 | 0.3 | 0.2 | 0.3 | 0.2 | 0.3 | 0.2 |
| 94.11 | 0.0033 | 5.3 | 3.4 | 5.2 | 3.4 | 4.8 | 3.6 |
| 98.73 | 0.0183 | 29.4 | 18.9 | 29.1 | 19.1 | 26.9 | 20.0 |
| 109.37 | 0.0354 | 57.5 | 37.7 | 57.1 | 37.9 | 53.8 | 39.1 |
| Sum | 0.1518 | 233.0 | 145.0 | 228.9 | 151.7 | 208.9 | 170.2 |

Both edges move into the gap, so its shift is minus their sum. A band isn't parabolic over the whole sphere, so the sum is repeated with every mass halved and doubled, and the larger change is its error bar.

| T (K) | Shift of the gap (meV) | With the masses halved | Doubled | Error bar |
| --- | --- | --- | --- | --- |
| 0 | −378.0 | −319.3 | −431.8 | 58.7 |
| 300 | −380.6 | −327.5 | −428.5 | 53.1 |
| 600 | −379.2 | −344.0 | −412.9 | 35.2 |

Fröhlich's coupling constant, the sum of s e²k/2ħω averaged over directions, is 7.25 for holes and 2.75 for electrons with these masses. Thermally averaged masses and one effective phonon would give other constants.

### Thermal expansion

The supercells keep the static lattice. In the calculation of compression and biaxial strain, VASP's relaxations under pressure changed this polymorph's gap by dE/d ln V = −2.37 eV. The calculation of thermal expansion and heat capacity works to first order in the phonons' Grüneisen tensors, in the structure search's learned potential, which isn't PET-MAD. It gave the volume's expansion coefficient, in 10⁻⁶/K, as 14.6 at 100 K, 25.9 at 200 K, 32.0 at 300 K, 35.3 at 400 K and 38.3 at 600 K. That is joined by straight lines from zero at 0 K and integrated. This leaves out the expansion by zero-point motion, and takes the cell to swell in the shape in which it shrinks under pressure.

| T (K) | ΔV/V | Shift of the gap (meV) |
| --- | --- | --- |
| 300 | 0.00565 | −2.37 eV × 0.00565 = −13.4 |
| 600 | 0.01637 | −2.37 eV × 0.01637 = −38.8 |

### Error bars and the sum

The sampling error is the standard error over the patterns. The error from the choice of levels is the difference from the wide groups' mean shifts, of −140.9 meV at 0 K, −211.3 meV at 300 K and −350.5 meV at 600 K. The error from the size is the difference between the two supercells' wide groups at 300 K, |−211.3 − (−83.7)| = 127.6 meV, or that difference's standard error of 24.9 meV if it is more. It includes the smaller supercell's sampling noise and its coarser sum over the electrons' wave vectors, and tests no direction in which the two are equally long. At another temperature it is multiplied by the ratio of the wide groups' shifts, capped at 2. The error from the amplitudes is the shift times |1/√r − 1| at 0 K, and times |1/r − 1| above.

| T (K) | Sampling (meV) | Choice of levels (meV) | Supercell's size, by the wider groups (meV) | Amplitudes (meV) | In quadrature (meV) | DFT's restoring work over the harmonic one |
| --- | --- | --- | --- | --- | --- | --- |
| 0 | 40.4 | 57.3 | 85.1 | 6.9 | 110.5 | 1.07 |
| 300 | 42.7 | 50.9 | 127.6 | 13.4 | 144.5 | 1.05 |
| 600 | 48.0 | 62.8 | 211.7 | 26.1 | 227.5 | 1.07 |

The parts add up as follows, and their bars in quadrature.

| T (K) | In the supercell (meV) | By longer polar waves (meV) | By expansion (meV) | In all (meV) | In all, as a share of the gap at rest (%) |
| --- | --- | --- | --- | --- | --- |
| 0 | −198 ± 110 | −378 ± 59 | 0 | −576 ± 125 | −30.1 ± 6.5 |
| 300 | −262 ± 145 | −381 ± 53 | −13 | −656 ± 154 | −34.3 ± 8.0 |
| 600 | −413 ± 228 | −379 ± 35 | −39 | −831 ± 230 | −43.4 ± 12.0 |

Between 300 and 600 K the slope is (−831 − (−656))/300 = −0.583 meV/K. The patterns' own slopes in the supercell are −0.526, −0.455 and −0.531 meV/K, with a standard error of 0.024. The errors from the levels, the size and the amplitudes change between those temperatures by 0.040, 0.280 and 0.042 meV/K, and all four in quadrature give ±0.287 meV/K.

If one phonon of energy E did it all, the supercell's shift would be A coth(E/2kT). A least-squares fit to the three temperatures gives A = −200.9 meV and E = 54.6 meV, and misses by at most 5.8 meV. Fitted one at a time, the patterns give 64.9, 45.0 and 50.7 meV, a standard error of 5.9. Fitted in the same way, the wider groups of levels give 44.5. The supercell's mean phonon has 42.3 meV.

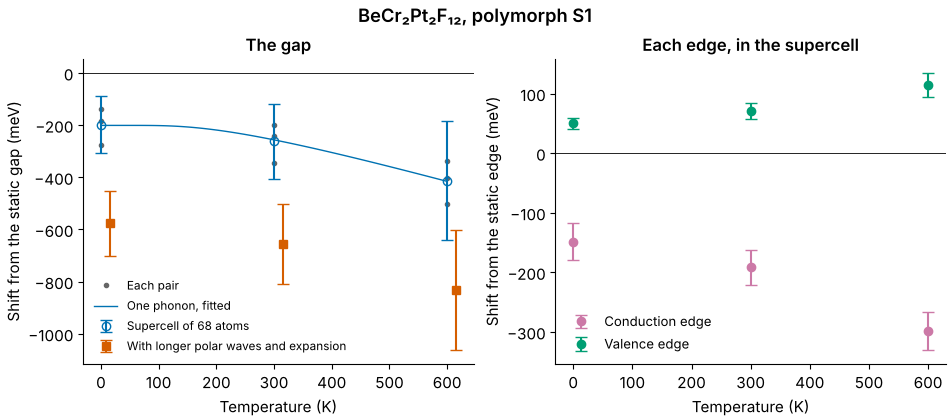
The gap's shift from its value with the atoms at rest, with its error bars (left), and each edge's shift in the main supercell, with its standard error (right). Points of one temperature are set a little apart.

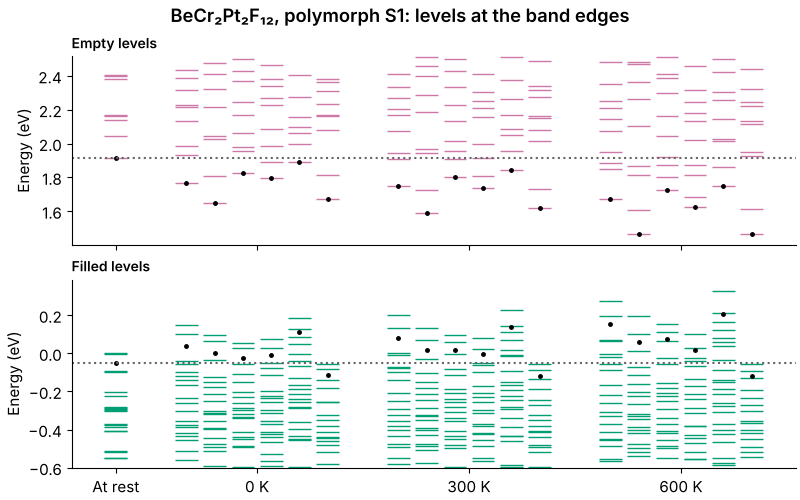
The levels at each band edge's wave vector in the main supercell, at rest and in each displaced arrangement that is used, measured from the highest filled level at rest. Black dots are the means that stand for the edges, and the dotted lines are those at rest.

### Limits

No bar covers the functional's error in the coupling, or the error of the expansion's part. Self-trapping, spin disorder and spin–orbit coupling are left out. Each edge is followed at one wave vector and in one spin, and another may pass it.

Fröhlich's coupling constant is 7.2 for holes, from the masses at the very edges and summed over all polar phonons (thermally averaged masses and one effective phonon would give other values). The longer polar waves are taken only to lowest order, which no bar covers.

The longer polar waves' part is for a free electron and a free hole, and would be smaller for a bound pair. Its bar is from halving and doubling the masses. They come from a run without a U that started from parallel spins, so this state's own may lie outside that range.

The expansion by zero-point motion is left out.

### Wall time and hardware

Phonons by finite displacements in PET-MAD, supercells of 68 and 34 atoms: 99 s of wall time on 16 virtual x86-64 CPUs (AMD EPYC), loading included
The supercells ran on VASP 6.6.1, in the patched build r9

## Absorption with the atoms in motion, of BeCr2Pt2F12 in polymorph S1

Structure: S1 (C2), 34 atoms
Spins: parallel (Cr↑, Cr↑, Cr↑, Cr↑), held fully ordered at every temperature; U − J: Cr 2.5 eV, from the calculation of the Hubbard U in polymorph S10

Displacing a supercell's atoms lets light drive transitions that the static crystal forbids, by momentum or by symmetry, and it shifts and smears the allowed ones. So the independent-particle spectrum of the main supercell of 68 atoms, from the calculation of the gap against temperature, is compared at rest and as displaced for 300 K. Each is VASP's, in r²SCAN+rVV10+U at the held density, on a 4×3×2 mesh of 12 distinct wave vectors, with Gaussians of 0.1 eV. It is used up to 5.98 eV, within which the empty bands cover every transition. The density comes from one wave vector and the mesh need not have the crystal's symmetry, so directions that should be alike can differ a little.

### At rest

The least gap on the mesh is 1.9778 eV. VASP printed these diagonal components:

```
  frequency dependent IMAGINARY DIELECTRIC FUNCTION (independent particle, no local field effects) density-density
     E(ev)      X         Y         Z
    1.000000    0.000000    0.000000    0.000000
    1.100000    0.000000    0.000000    0.000000
    1.200000    0.000000    0.000000    0.000000
    1.300000    0.000000    0.000000    0.000000
    1.400000    0.000000    0.000000    0.000000
    1.500000    0.000000    0.000000    0.000000
    1.600000    0.000000    0.000000    0.000000
    1.700000    0.000000    0.000000    0.000000
    1.800000    0.000000    0.000000    0.000000
    1.900000    0.000001    0.000002    0.000001
    2.000000    0.000273    0.000407    0.000137
    2.100000    0.015927    0.015145    0.005965
    2.200000    0.199963    0.139203    0.062139
    2.300000    0.773802    0.483832    0.219815
    2.400000    1.357356    0.846061    0.331950
    2.500000    1.517256    0.661456    0.276198
    2.600000    1.294535    0.332923    0.255558
    2.700000    0.982258    0.467867    0.304269
    2.800000    0.934289    0.805715    0.362535
    2.900000    1.124339    1.043017    0.383774
    3.000000    1.098858    1.065338    0.305902
    3.100000    1.348852    1.023228    0.365651
    3.200000    1.990527    0.980179    0.392324
    3.300000    2.205746    0.887654    0.396384
    3.400000    2.021762    0.550761    0.428730
    3.500000    1.549132    0.443130    0.454309
    3.600000    1.327922    0.544799    0.455880
    3.700000    1.249938    0.506633    0.434819
    3.800000    1.101689    0.333836    0.468115
    3.900000    0.752873    0.258009    0.435699
    4.000000    0.625778    0.333904    0.451047
    4.100000    0.777594    0.399779    0.520198
    4.200000    0.978119    0.333475    0.546320
    4.300000    1.127264    0.274295    0.532094
    4.400000    1.153028    0.276900    0.546535
    4.500000    1.215738    0.311043    0.626478
    4.600000    1.024497    0.309171    0.605472
    4.700000    0.695028    0.351564    0.608346
    4.800000    0.614890    0.396735    0.668994
    4.900000    0.713080    0.427075    0.642418
    5.000000    0.799935    0.404255    0.694292
    5.100000    0.610705    0.383367    0.695276
    5.200000    0.440701    0.373156    0.594855
    5.300000    0.395944    0.497197    0.542312
    5.400000    0.377678    0.528985    0.572989
    5.500000    0.355718    0.363674    0.538035
    5.600000    0.389753    0.428776    0.558728
    5.700000    0.362218    0.475668    0.513755
    5.800000    0.357169    0.524477    0.545074
    5.900000    0.489281    0.656878    0.676988
```

### At 300 K, pattern 1, forward

The least gap on the mesh is 1.5636 eV. VASP printed these diagonal components:

```
  frequency dependent IMAGINARY DIELECTRIC FUNCTION (independent particle, no local field effects) density-density
     E(ev)      X         Y         Z
    1.000000    0.000000    0.000000    0.000000
    1.100000    0.000000    0.000000    0.000000
    1.200000    0.000000    0.000000    0.000000
    1.300000    0.000000    0.000001    0.000000
    1.400000    0.000024    0.000065    0.000038
    1.500000    0.000429    0.001062    0.000945
    1.600000    0.002036    0.005052    0.007725
    1.700000    0.006740    0.025047    0.040802
    1.800000    0.019125    0.099037    0.126631
    1.900000    0.073053    0.196753    0.192941
    2.000000    0.300934    0.264363    0.201155
    2.100000    0.691566    0.438270    0.166601
    2.200000    1.245177    0.606901    0.171886
    2.300000    1.503893    0.709988    0.255602
    2.400000    1.333335    0.717859    0.307488
    2.500000    1.106402    0.646153    0.321214
    2.600000    1.072621    0.700386    0.317640
    2.700000    1.229816    0.814638    0.369566
    2.800000    1.279367    0.929453    0.417017
    2.900000    1.371830    0.930162    0.401663
    3.000000    1.558028    0.873090    0.382177
    3.100000    1.575318    0.710758    0.388776
    3.200000    1.454437    0.578590    0.436156
    3.300000    1.454497    0.555347    0.486400
    3.400000    1.382937    0.583708    0.467193
    3.500000    1.277872    0.539076    0.457062
    3.600000    1.274609    0.510604    0.484564
    3.700000    1.076671    0.510521    0.468615
    3.800000    1.071579    0.459460    0.479345
    3.900000    1.044378    0.366515    0.484100
    4.000000    0.970837    0.358202    0.488824
    4.100000    0.952974    0.359921    0.531251
    4.200000    0.903245    0.314268    0.524231
    4.300000    0.903527    0.287265    0.532634
    4.400000    0.882267    0.305050    0.558654
    4.500000    0.803876    0.334840    0.578158
    4.600000    0.789534    0.416509    0.599873
    4.700000    0.789715    0.502398    0.619578
    4.800000    0.753058    0.485305    0.635068
    4.900000    0.645578    0.437266    0.614644
    5.000000    0.554753    0.432897    0.601391
    5.100000    0.505713    0.481208    0.592025
    5.200000    0.464666    0.485510    0.608419
    5.300000    0.485531    0.496111    0.590449
    5.400000    0.502241    0.514121    0.585555
    5.500000    0.508226    0.575045    0.594787
    5.600000    0.553089    0.669593    0.654563
    5.700000    0.649490    0.731821    0.680478
    5.800000    0.744988    0.837073    0.715594
    5.900000    0.755097    0.911967    0.762999
```

### At 300 K, pattern 1, reversed

The least gap on the mesh is 1.5204 eV. VASP printed these diagonal components:

```
  frequency dependent IMAGINARY DIELECTRIC FUNCTION (independent particle, no local field effects) density-density
     E(ev)      X         Y         Z
    1.000000    0.000000    0.000000    0.000000
    1.100000    0.000000    0.000000    0.000000
    1.200000    0.000000    0.000000    0.000000
    1.300000    0.000040    0.000014    0.000007
    1.400000    0.001472    0.000509    0.000285
    1.500000    0.011618    0.003932    0.002930
    1.600000    0.030189    0.010797    0.012121
    1.700000    0.039792    0.022308    0.030484
    1.800000    0.089361    0.075812    0.064552
    1.900000    0.166703    0.162712    0.108404
    2.000000    0.343091    0.300883    0.179398
    2.100000    0.712415    0.484899    0.212389
    2.200000    1.114381    0.562631    0.210488
    2.300000    1.331346    0.494184    0.233436
    2.400000    1.306847    0.431918    0.253975
    2.500000    1.218036    0.485639    0.301784
    2.600000    1.088409    0.589398    0.382818
    2.700000    1.053880    0.799544    0.366398
    2.800000    1.087865    0.842065    0.302842
    2.900000    1.085320    0.714675    0.329325
    3.000000    1.210075    0.647445    0.370861
    3.100000    1.317960    0.656291    0.397139
    3.200000    1.541707    0.735850    0.409602
    3.300000    1.818581    0.745419    0.417099
    3.400000    1.625610    0.667329    0.432328
    3.500000    1.359910    0.585588    0.438277
    3.600000    1.331486    0.545232    0.453804
    3.700000    1.331036    0.485080    0.475320
    3.800000    1.313434    0.422421    0.469093
    3.900000    1.108831    0.406588    0.455667
    4.000000    1.007195    0.418554    0.457675
    4.100000    0.899543    0.365441    0.516535
    4.200000    0.891658    0.326237    0.578958
    4.300000    0.974993    0.335292    0.611803
    4.400000    0.991479    0.329076    0.604869
    4.500000    0.955734    0.330980    0.593290
    4.600000    0.927662    0.391382    0.616873
    4.700000    0.880916    0.432096    0.644751
    4.800000    0.781566    0.425247    0.654708
    4.900000    0.696164    0.415166    0.611105
    5.000000    0.634219    0.419919    0.583526
    5.100000    0.575357    0.438343    0.607003
    5.200000    0.537527    0.453027    0.608580
    5.300000    0.509544    0.469847    0.582193
    5.400000    0.505911    0.473026    0.583691
    5.500000    0.512540    0.495710    0.601988
    5.600000    0.548959    0.557539    0.609266
    5.700000    0.622105    0.686699    0.647252
    5.800000    0.702859    0.809688    0.750991
    5.900000    0.778138    0.859035    0.808984
```

### At 300 K, pattern 2, forward

The least gap on the mesh is 1.7599 eV. VASP printed these diagonal components:

```
  frequency dependent IMAGINARY DIELECTRIC FUNCTION (independent particle, no local field effects) density-density
     E(ev)      X         Y         Z
    1.000000    0.000000    0.000000    0.000000
    1.100000    0.000000    0.000000    0.000000
    1.200000    0.000000    0.000000    0.000000
    1.300000    0.000000    0.000000    0.000000
    1.400000    0.000000    0.000000    0.000000
    1.500000    0.000000    0.000001    0.000001
    1.600000    0.000034    0.000110    0.000068
    1.700000    0.001546    0.002224    0.001728
    1.800000    0.015284    0.017064    0.013101
    1.900000    0.053964    0.061963    0.044793
    2.000000    0.160113    0.150617    0.097090
    2.100000    0.417236    0.347299    0.150716
    2.200000    0.896481    0.722234    0.215045
    2.300000    1.290478    0.928604    0.222469
    2.400000    1.509934    0.672391    0.233488
    2.500000    1.376816    0.550676    0.267293
    2.600000    1.261127    0.625653    0.289305
    2.700000    1.281378    0.701145    0.318137
    2.800000    1.316950    0.887412    0.411438
    2.900000    1.510049    1.060303    0.479639
    3.000000    1.631817    0.929301    0.459518
    3.100000    1.600747    0.804508    0.449010
    3.200000    1.717374    0.806959    0.516354
    3.300000    1.708802    0.824898    0.506396
    3.400000    1.662690    0.681265    0.511900
    3.500000    1.527027    0.572906    0.527919
    3.600000    1.278102    0.526134    0.473609
    3.700000    1.271668    0.519551    0.443029
    3.800000    1.424987    0.496364    0.462861
    3.900000    1.234275    0.434993    0.453306
    4.000000    0.905041    0.364689    0.424566
    4.100000    0.795708    0.319533    0.434964
    4.200000    0.826704    0.302743    0.490375
    4.300000    0.872259    0.318559    0.528112
    4.400000    0.796519    0.329778    0.523628
    4.500000    0.715944    0.345033    0.560068
    4.600000    0.759878    0.394565    0.608330
    4.700000    0.765800    0.454768    0.640543
    4.800000    0.756217    0.466354    0.649518
    4.900000    0.708811    0.425132    0.590913
    5.000000    0.634711    0.429561    0.587307
    5.100000    0.593365    0.447238    0.619138
    5.200000    0.550942    0.474597    0.619489
    5.300000    0.472693    0.511087    0.587905
    5.400000    0.451364    0.534595    0.581699
    5.500000    0.536867    0.596544    0.645354
    5.600000    0.581650    0.645864    0.656214
    5.700000    0.552912    0.692924    0.674581
    5.800000    0.572577    0.734520    0.697671
    5.900000    0.679378    0.800801    0.751872
```

### At 300 K, pattern 2, reversed

The least gap on the mesh is 1.7139 eV. VASP printed these diagonal components:

```
  frequency dependent IMAGINARY DIELECTRIC FUNCTION (independent particle, no local field effects) density-density
     E(ev)      X         Y         Z
    1.000000    0.000000    0.000000    0.000000
    1.100000    0.000000    0.000000    0.000000
    1.200000    0.000000    0.000000    0.000000
    1.300000    0.000000    0.000000    0.000000
    1.400000    0.000000    0.000000    0.000000
    1.500000    0.000040    0.000015    0.000017
    1.600000    0.002132    0.000573    0.000713
    1.700000    0.022909    0.005482    0.006366
    1.800000    0.079799    0.033276    0.019994
    1.900000    0.196968    0.141247    0.053689
    2.000000    0.442943    0.353994    0.160202
    2.100000    0.759351    0.583803    0.313944
    2.200000    1.094182    0.775329    0.386911
    2.300000    1.371778    0.662245    0.347544
    2.400000    1.367086    0.425630    0.337788
    2.500000    1.230889    0.456806    0.367355
    2.600000    1.085132    0.699214    0.400995
    2.700000    1.071081    0.857840    0.428384
    2.800000    1.217346    0.954492    0.431868
    2.900000    1.315391    0.901126    0.413984
    3.000000    1.499107    0.673905    0.435412
    3.100000    1.746806    0.661789    0.431995
    3.200000    1.807694    0.714554    0.386903
    3.300000    1.584403    0.689989    0.361131
    3.400000    1.454474    0.619045    0.392988
    3.500000    1.380123    0.491194    0.411003
    3.600000    1.087414    0.430481    0.361669
    3.700000    1.028821    0.437794    0.374777
    3.800000    1.106846    0.413901    0.477830
    3.900000    0.939001    0.346288    0.512245
    4.000000    0.797653    0.338204    0.515479
    4.100000    0.777215    0.343573    0.521076
    4.200000    0.799669    0.309980    0.527703
    4.300000    0.880376    0.305385    0.567184
    4.400000    0.951526    0.320666    0.596195
    4.500000    0.937453    0.366884    0.615976
    4.600000    0.921342    0.456068    0.607664
    4.700000    0.879565    0.499692    0.612888
    4.800000    0.762023    0.438726    0.589380
    4.900000    0.674151    0.418063    0.579659
    5.000000    0.628999    0.451153    0.608818
    5.100000    0.536826    0.501895    0.625217
    5.200000    0.499686    0.546817    0.654992
    5.300000    0.470677    0.524859    0.608682
    5.400000    0.466315    0.513389    0.558771
    5.500000    0.516737    0.562200    0.580202
    5.600000    0.603953    0.656036    0.608149
    5.700000    0.692932    0.741501    0.659056
    5.800000    0.737609    0.777925    0.697777
    5.900000    0.803982    0.823514    0.747900
```

### The onset and the weight

VASP's data file has the same curves more finely. Averaged over the three directions, over steps of 0.02 eV, and over each pair of arrangements, they are:

```
E (eV), at rest, pattern 1, pattern 2
1.36 0.0000 0.0001 0.0000
1.38 0.0000 0.0002 0.0000
1.40 0.0000 0.0004 0.0000
1.42 0.0000 0.0007 0.0000
1.44 0.0000 0.0011 0.0000
1.46 0.0000 0.0017 0.0000
1.48 0.0000 0.0025 0.0000
1.50 0.0000 0.0035 0.0000
1.52 0.0000 0.0047 0.0000
1.54 0.0000 0.0062 0.0001
1.56 0.0000 0.0078 0.0002
1.58 0.0000 0.0095 0.0003
1.60 0.0000 0.0113 0.0006
1.62 0.0000 0.0133 0.0011
1.64 0.0000 0.0156 0.0019
1.66 0.0000 0.0185 0.0030
1.68 0.0000 0.0224 0.0046
1.70 0.0000 0.0276 0.0067
1.72 0.0000 0.0346 0.0095
1.74 0.0000 0.0433 0.0131
1.76 0.0000 0.0539 0.0175
1.78 0.0000 0.0660 0.0230
1.80 0.0000 0.0791 0.0298
1.82 0.0000 0.0929 0.0382
1.84 0.0000 0.1069 0.0483
1.86 0.0000 0.1210 0.0604
1.88 0.0000 0.1352 0.0750
1.90 0.0000 0.1502 0.0923
1.92 0.0000 0.1668 0.1127
1.94 0.0000 0.1861 0.1366
1.96 0.0000 0.2087 0.1638
1.98 0.0001 0.2351 0.1943
2.00 0.0003 0.2652 0.2276
2.02 0.0007 0.2984 0.2633
2.04 0.0016 0.3342 0.3010
2.06 0.0033 0.3720 0.3409
2.08 0.0067 0.4110 0.3834
2.10 0.0126 0.4511 0.4289
2.12 0.0224 0.4918 0.4775
2.14 0.0379 0.5328 0.5288
2.16 0.0606 0.5738 0.5813
2.18 0.0924 0.6138 0.6330
2.20 0.1345 0.6517 0.6813
2.22 0.1875 0.6856 0.7236
2.24 0.2514 0.7138 0.7577
2.26 0.3251 0.7349 0.7823
2.28 0.4064 0.7483 0.7973
2.30 0.4925 0.7544 0.8034
2.32 0.5794 0.7544 0.8022
2.34 0.6624 0.7501 0.7953
2.36 0.7369 0.7431 0.7846
2.38 0.7985 0.7346 0.7717
2.40 0.8440 0.7252 0.7577
2.42 0.8714 0.7154 0.7440
2.44 0.8807 0.7054 0.7316
2.46 0.8729 0.6958 0.7212
2.48 0.8508 0.6871 0.7134
2.50 0.8179 0.6800 0.7085
2.52 0.7782 0.6752 0.7067
2.54 0.7360 0.6736 0.7079
2.56 0.6952 0.6756 0.7121
2.58 0.6586 0.6818 0.7187
2.60 0.6281 0.6921 0.7270
2.62 0.6048 0.7059 0.7362
2.64 0.5889 0.7221 0.7456
2.66 0.5805 0.7395 0.7551
2.68 0.5794 0.7566 0.7651
2.70 0.5852 0.7722 0.7765
2.72 0.5973 0.7854 0.7902
2.74 0.6154 0.7957 0.8067
2.76 0.6390 0.8031 0.8261
2.78 0.6677 0.8076 0.8476
2.80 0.7010 0.8097 0.8699
2.82 0.7373 0.8098 0.8916
2.84 0.7739 0.8086 0.9112
2.86 0.8071 0.8068 0.9274
2.88 0.8332 0.8055 0.9393
2.90 0.8497 0.8057 0.9465
2.92 0.8558 0.8082 0.9491
2.94 0.8528 0.8136 0.9483
2.96 0.8437 0.8216 0.9453
2.98 0.8325 0.8310 0.9415
3.00 0.8238 0.8401 0.9383
3.02 0.8213 0.8471 0.9364
3.04 0.8281 0.8504 0.9364
3.06 0.8461 0.8498 0.9385
3.08 0.8750 0.8461 0.9428
3.10 0.9130 0.8411 0.9493
3.12 0.9566 0.8371 0.9576
3.14 1.0022 0.8361 0.9673
3.16 1.0464 0.8396 0.9773
3.18 1.0865 0.8477 0.9859
3.20 1.1205 0.8595 0.9914
3.22 1.1469 0.8733 0.9921
3.24 1.1645 0.8871 0.9873
3.26 1.1729 0.8992 0.9770
3.28 1.1720 0.9080 0.9626
3.30 1.1628 0.9126 0.9459
3.32 1.1455 0.9122 0.9294
3.34 1.1204 0.9066 0.9147
3.36 1.0872 0.8955 0.9030
3.38 1.0465 0.8795 0.8941
3.40 1.0003 0.8597 0.8871
3.42 0.9521 0.8381 0.8799
3.44 0.9064 0.8170 0.8706
3.46 0.8672 0.7987 0.8575
3.48 0.8370 0.7850 0.8399
3.50 0.8160 0.7766 0.8182
3.52 0.8027 0.7728 0.7931
3.54 0.7944 0.7719 0.7664
3.56 0.7883 0.7718 0.7397
3.58 0.7826 0.7705 0.7148
3.60 0.7761 0.7665 0.6932
3.62 0.7686 0.7597 0.6767
3.64 0.7603 0.7507 0.6667
3.66 0.7513 0.7409 0.6641
3.68 0.7414 0.7318 0.6688
3.70 0.7303 0.7247 0.6795
3.72 0.7174 0.7197 0.6939
3.74 0.7019 0.7163 0.7088
3.76 0.6831 0.7132 0.7213
3.78 0.6606 0.7089 0.7288
3.80 0.6343 0.7024 0.7301
3.82 0.6045 0.6932 0.7246
3.84 0.5722 0.6817 0.7131
3.86 0.5395 0.6690 0.6964
3.88 0.5087 0.6562 0.6760
3.90 0.4826 0.6445 0.6533
3.92 0.4636 0.6347 0.6300
3.94 0.4530 0.6273 0.6076
3.96 0.4513 0.6222 0.5876
3.98 0.4576 0.6190 0.5709
4.00 0.4705 0.6169 0.5578
4.02 0.4881 0.6152 0.5482
4.04 0.5082 0.6133 0.5415
4.06 0.5289 0.6109 0.5369
4.08 0.5485 0.6078 0.5339
4.10 0.5657 0.6043 0.5321
4.12 0.5801 0.6004 0.5314
4.14 0.5920 0.5967 0.5321
4.16 0.6020 0.5933 0.5342
4.18 0.6109 0.5909 0.5378
4.20 0.6193 0.5899 0.5429
4.22 0.6271 0.5906 0.5494
4.24 0.6341 0.5931 0.5567
4.26 0.6395 0.5972 0.5644
4.28 0.6429 0.6023 0.5719
4.30 0.6445 0.6075 0.5786
4.32 0.6446 0.6120 0.5838
4.34 0.6448 0.6148 0.5871
4.36 0.6464 0.6157 0.5885
4.38 0.6509 0.6146 0.5880
4.40 0.6590 0.6118 0.5864
4.42 0.6707 0.6082 0.5845
4.44 0.6846 0.6044 0.5834
4.46 0.6986 0.6013 0.5838
4.48 0.7104 0.5996 0.5861
4.50 0.7173 0.5996 0.5903
4.52 0.7175 0.6015 0.5962
4.54 0.7099 0.6053 0.6031
4.56 0.6944 0.6106 0.6104
4.58 0.6725 0.6169 0.6177
4.60 0.6463 0.6236 0.6246
4.62 0.6190 0.6302 0.6307
4.64 0.5937 0.6360 0.6357
4.66 0.5733 0.6405 0.6396
4.68 0.5593 0.6435 0.6418
4.70 0.5520 0.6448 0.6421
4.72 0.5502 0.6441 0.6401
4.74 0.5518 0.6415 0.6357
4.76 0.5548 0.6370 0.6290
4.78 0.5577 0.6305 0.6203
4.80 0.5602 0.6224 0.6103
4.82 0.5630 0.6129 0.5997
4.84 0.5672 0.6025 0.5894
4.86 0.5737 0.5915 0.5800
4.88 0.5829 0.5805 0.5722
4.90 0.5943 0.5701 0.5663
4.92 0.6064 0.5607 0.5622
4.94 0.6178 0.5527 0.5598
4.96 0.6268 0.5462 0.5585
4.98 0.6320 0.5414 0.5576
5.00 0.6325 0.5379 0.5567
5.02 0.6278 0.5355 0.5557
5.04 0.6178 0.5342 0.5546
5.06 0.6031 0.5336 0.5537
5.08 0.5844 0.5333 0.5534
5.10 0.5630 0.5333 0.5540
5.12 0.5404 0.5329 0.5553
5.14 0.5183 0.5320 0.5569
5.16 0.4983 0.5305 0.5582
5.18 0.4818 0.5285 0.5587
5.20 0.4699 0.5263 0.5576
5.22 0.4629 0.5242 0.5548
5.24 0.4609 0.5226 0.5502
5.26 0.4635 0.5218 0.5440
5.28 0.4697 0.5217 0.5368
5.30 0.4785 0.5223 0.5294
5.32 0.4883 0.5233 0.5225
5.34 0.4969 0.5243 0.5172
5.36 0.5017 0.5254 0.5143
5.38 0.5007 0.5263 0.5144
5.40 0.4928 0.5275 0.5179
5.42 0.4787 0.5291 0.5248
5.44 0.4607 0.5317 0.5346
5.46 0.4425 0.5355 0.5466
5.48 0.4278 0.5410 0.5598
5.50 0.4196 0.5481 0.5729
5.52 0.4192 0.5567 0.5853
5.54 0.4257 0.5663 0.5964
5.56 0.4367 0.5767 0.6065
5.58 0.4488 0.5876 0.6160
5.60 0.4588 0.5989 0.6253
5.62 0.4645 0.6107 0.6348
5.64 0.4652 0.6234 0.6442
5.66 0.4618 0.6373 0.6534
5.68 0.4562 0.6528 0.6617
5.70 0.4507 0.6697 0.6689
5.72 0.4473 0.6880 0.6752
5.74 0.4475 0.7070 0.6812
5.76 0.4520 0.7258 0.6874
5.78 0.4614 0.7438 0.6945
5.80 0.4759 0.7601 0.7031
5.82 0.4953 0.7742 0.7133
5.84 0.5194 0.7861 0.7249
5.86 0.5472 0.7961 0.7380
5.88 0.5772 0.8047 0.7523
5.90 0.6076 0.8127 0.7680
5.92 0.6367 0.8205 0.7851
5.94 0.6629 0.8286 0.8034
```

Each is summed from zero, a row standing for 0.01 eV on either side, and the table gives the photon energy by which the area reaches each value. Areas are used since the mesh leaves spikes in the curve itself.

| Area under ε₂ from zero (eV) | Reached at rest by (eV) | At 300 K, pattern 1 (eV) | At 300 K, pattern 2 (eV) | Shift (meV) |
| --- | --- | --- | --- | --- |
| 0.01 | 2.224 | 1.826 | 1.923 | −350 ± 48 |
| 0.03 | 2.288 | 1.961 | 2.028 | −293 ± 33 |
| 0.1 | 2.394 | 2.151 | 2.184 | −227 ± 17 |
| 0.3 | 2.662 | 2.433 | 2.446 | −222 ± 7 |
| 1 | 3.441 | 3.314 | 3.257 | −155 ± 28 |

The area in each window, in eV, shows how the motion changes the absorption there.

| Window (eV) | At rest | At 300 K |
| --- | --- | --- |
| 1.0 to 1.5 | 0.0000 | 0.0001 ± 0.0001 |
| 1.5 to 2.0 | 0.0000 | 0.0310 ± 0.0080 |
| 2.0 to 2.5 | 0.1908 | 0.3112 ± 0.0042 |
| 2.5 to 3.0 | 0.3572 | 0.3988 ± 0.0155 |
| 3.0 to 3.5 | 0.5019 | 0.4474 ± 0.0187 |
| 3.5 to 4.0 | 0.3254 | 0.3486 ± 0.0047 |
| 4.0 to 4.5 | 0.3087 | 0.2914 ± 0.0107 |
| 4.5 to 5.0 | 0.3030 | 0.3025 ± 0.0006 |
| 5.0 to 5.5 | 0.2531 | 0.2683 ± 0.0035 |

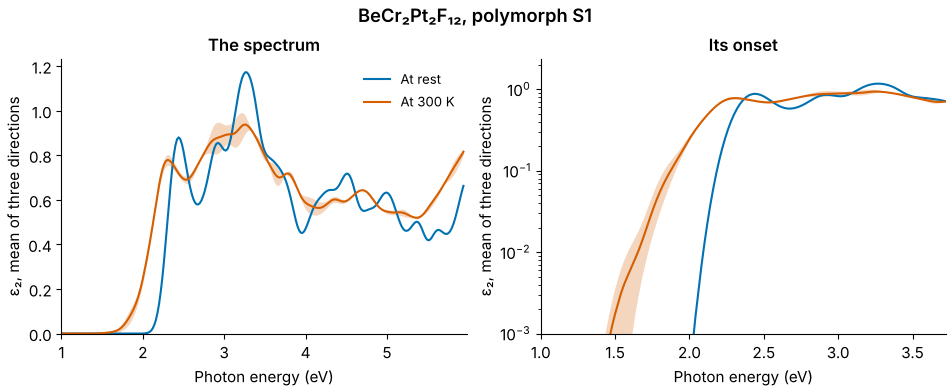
The imaginary part of the permittivity in a supercell of 68 atoms, at rest and displaced as at 300 K, on a linear and a logarithmic scale. The shading spans the two pairs of arrangements. Both curves have the same Gaussian smearing of 0.1 eV.

### Limits

The mesh's least gap at rest is 1.98 eV, against 1.91 eV at the wave vectors where the gap's shift is followed. A mesh this coarse can leave false peaks in either curve, and no finer one was tried.

The smallest areas can follow the smearing's tail and each arrangement's outermost levels, whose least gaps on the mesh are 1.56, 1.52, 1.76 and 1.71 eV. Those depend on the supercell's size, so these shifts aren't the gap's.

Electrons and holes don't interact, the gap is that of r²SCAN+rVV10+U, and spin–orbit coupling, thermal expansion and polar waves longer than the supercell are left out.

The bars are half the difference between two pairs of arrangements, and at least one in the last digit. They cover sampling alone, and two pairs can agree by chance.

The displacements are those of PET-MAD's harmonic phonons, and DFT's restoring work on them is 1.05 times the harmonic one.

### Wall time and hardware

The supercells ran on VASP 6.6.1, in the patched build r9

## Molecular dynamics of BeCr2Pt2F12, polymorph S1

Classical molecular dynamics in a learned interatomic potential, by velocity Verlet with stochastic rescaling of the velocities and of the cell, which sample the constant-temperature, constant-pressure ensemble. It asks whether the structure survives heat, where it melts, and how its atoms move. The nuclei are classical, which overstates the heat capacity and the expansion of light or stiffly bound atoms near room temperature, and understates their motion. The potential has no explicit electrons or spins. The runs last tens of picoseconds in small boxes, so surviving them shows that nothing happens quickly, and says nothing of slow decomposition.

### The box

Relaxed again in the learned potential, the cell has 34 atoms, with a = 3.816, b = 8.904 and c = 12.564 Å, α = 93.8°, β = 98.7° and γ = 90.0°. Its volume is 12.382 Å³ per atom, 1.2% more than in r²SCAN+rVV10. This is the smallest cell with its shortest edges, and all directions below refer to it.

| Atom | Element | x | y | z |
| --- | --- | --- | --- | --- |
| 1 | Be | 0.4101 | 0.5000 | 0.0000 |
| 2 | Be | 0.4121 | 0.0000 | 0.0000 |
| 3 | F | 0.4886 | 0.8292 | 0.6931 |
| 4 | F | 0.7955 | 0.1708 | 0.3069 |
| 5 | F | 0.9525 | 0.1096 | 0.5244 |
| 6 | F | 0.4281 | 0.8904 | 0.4756 |
| 7 | F | 0.5334 | 0.5445 | 0.7450 |
| 8 | F | 0.0561 | 0.7334 | 0.8238 |
| 9 | F | 0.2961 | 0.9561 | 0.2558 |
| 10 | F | 0.2323 | 0.2666 | 0.1762 |
| 11 | F | 0.1415 | 0.4210 | 0.9081 |
| 12 | F | 0.6105 | 0.6250 | 0.9522 |
| 13 | F | 0.2334 | 0.5790 | 0.0919 |
| 14 | F | 0.6583 | 0.3750 | 0.0478 |
| 15 | F | 0.9988 | 0.3283 | 0.6931 |
| 16 | F | 0.3057 | 0.6717 | 0.3069 |
| 17 | F | 0.4596 | 0.6103 | 0.5251 |
| 18 | F | 0.9345 | 0.3897 | 0.4749 |
| 19 | F | 0.5874 | 0.2324 | 0.8236 |
| 20 | F | 0.0403 | 0.0439 | 0.7442 |
| 21 | F | 0.7884 | 0.4555 | 0.2550 |
| 22 | F | 0.7638 | 0.7676 | 0.1764 |
| 23 | F | 0.5902 | 0.9215 | 0.9083 |
| 24 | F | 0.1633 | 0.1247 | 0.9521 |
| 25 | F | 0.6819 | 0.0785 | 0.0917 |
| 26 | F | 0.2111 | 0.8753 | 0.0479 |
| 27 | Cr | 0.5568 | 0.7336 | 0.8254 |
| 28 | Cr | 0.7314 | 0.2664 | 0.1746 |
| 29 | Cr | 0.0891 | 0.2329 | 0.8252 |
| 30 | Cr | 0.2639 | 0.7671 | 0.1748 |
| 31 | Pt | 0.1180 | 0.0305 | 0.3896 |
| 32 | Pt | 0.7283 | 0.9695 | 0.6104 |
| 33 | Pt | 0.6225 | 0.5307 | 0.3901 |
| 34 | Pt | 0.2324 | 0.4693 | 0.6099 |

It was repeated 4×2×1 times, which gives 272 atoms and a box 12.4 Å wide at its narrowest. The time step was 2 fs, set by the lightest atom.

### Heating until it flows

Three independent runs began at 100 K and were heated at 20 K/ps at zero pressure, with the cell free to change size and shape. The first run's table has every element. Each row is a mean over 2 ps. An element's order is the projection of its 20 strongest Bragg amplitudes on those of the crystal at rest, Re Σ F(hkl) F₀(hkl)* / Σ |F₀(hkl)|². Vibration lowers it gently, and melting takes it to 0. Its move is the mean squared shift, in Å², of its atoms' mean positions since two rows before. The order counts as lost from where its mean over the atoms stays under 0.25, which sliding layers or turning groups can bring about too. The box flows from where every element's move stays over 1.5 Å².

| T (K) | Enthalpy (meV/atom) | V (Å³/atom) | Be order | F order | Cr order | Pt order | Mean order | Be move | F move | Cr move | Pt move |
| --- | --- | --- | --- | --- | --- | --- | --- | --- | --- | --- | --- |
| 120 | 0.0 | 12.417 | 1.00 | 0.97 | 0.99 | 0.99 | 0.98 | 0.00 | 0.00 | 0.00 | 0.00 |
| 160 | 11.6 | 12.420 | 1.00 | 0.97 | 0.99 | 0.99 | 0.97 | 0.00 | 0.00 | 0.00 | 0.00 |
| 200 | 20.7 | 12.450 | 0.99 | 0.95 | 0.99 | 0.99 | 0.96 | 0.00 | 0.00 | 0.00 | 0.00 |
| 240 | 30.6 | 12.518 | 0.99 | 0.94 | 0.99 | 0.98 | 0.95 | 0.00 | 0.00 | 0.00 | 0.00 |
| 280 | 42.5 | 12.508 | 0.99 | 0.93 | 0.99 | 0.98 | 0.95 | 0.00 | 0.00 | 0.00 | 0.00 |
| 320 | 53.5 | 12.519 | 0.99 | 0.93 | 0.99 | 0.98 | 0.94 | 0.00 | 0.00 | 0.00 | 0.00 |
| 360 | 60.2 | 12.552 | 0.99 | 0.92 | 0.99 | 0.98 | 0.94 | 0.00 | 0.00 | 0.00 | 0.00 |
| 400 | 70.0 | 12.540 | 0.99 | 0.91 | 0.98 | 0.98 | 0.93 | 0.00 | 0.00 | 0.00 | 0.00 |
| 440 | 77.7 | 12.575 | 0.99 | 0.90 | 0.98 | 0.97 | 0.92 | 0.00 | 0.00 | 0.00 | 0.00 |
| 480 | 93.0 | 12.599 | 0.98 | 0.89 | 0.98 | 0.96 | 0.91 | 0.00 | 0.00 | 0.00 | 0.00 |
| 520 | 107.2 | 12.598 | 0.99 | 0.87 | 0.98 | 0.97 | 0.90 | 0.00 | 0.00 | 0.00 | 0.00 |
| 560 | 112.0 | 12.653 | 0.98 | 0.88 | 0.98 | 0.97 | 0.91 | 0.00 | 0.00 | 0.00 | 0.00 |
| 600 | 123.8 | 12.677 | 0.98 | 0.87 | 0.98 | 0.97 | 0.90 | 0.00 | 0.00 | 0.00 | 0.00 |
| 640 | 135.8 | 12.632 | 0.98 | 0.87 | 0.97 | 0.96 | 0.90 | 0.00 | 0.00 | 0.00 | 0.00 |
| 680 | 147.5 | 12.701 | 0.98 | 0.86 | 0.97 | 0.96 | 0.89 | 0.00 | 0.00 | 0.00 | 0.00 |
| 720 | 158.1 | 12.759 | 0.98 | 0.84 | 0.97 | 0.97 | 0.88 | 0.00 | 0.00 | 0.00 | 0.00 |
| 760 | 175.8 | 12.704 | 0.98 | 0.85 | 0.97 | 0.96 | 0.89 | 0.00 | 0.00 | 0.00 | 0.00 |
| 800 | 173.3 | 12.754 | 0.98 | 0.84 | 0.97 | 0.97 | 0.88 | 0.00 | 0.00 | 0.00 | 0.00 |
| 840 | 191.8 | 12.883 | 0.97 | 0.80 | 0.97 | 0.96 | 0.85 | 0.00 | 0.01 | 0.00 | 0.00 |
| 880 | 194.5 | 12.800 | 0.98 | 0.83 | 0.97 | 0.96 | 0.87 | 0.00 | 0.00 | 0.00 | 0.00 |
| 920 | 209.4 | 12.946 | 0.98 | 0.82 | 0.97 | 0.97 | 0.86 | 0.00 | 0.00 | 0.00 | 0.00 |
| 960 | 228.0 | 12.901 | 0.97 | 0.79 | 0.97 | 0.96 | 0.84 | 0.00 | 0.01 | 0.00 | 0.01 |
| 1000 | 231.9 | 12.903 | 0.97 | 0.79 | 0.97 | 0.96 | 0.84 | 0.00 | 0.00 | 0.00 | 0.00 |
| 1040 | 238.9 | 13.044 | 0.97 | 0.76 | 0.97 | 0.96 | 0.82 | 0.00 | 0.00 | 0.00 | 0.00 |
| 1080 | 257.5 | 12.981 | 0.97 | 0.77 | 0.96 | 0.95 | 0.82 | 0.00 | 0.00 | 0.00 | 0.00 |
| 1120 | 271.6 | 12.915 | 0.96 | 0.77 | 0.95 | 0.94 | 0.82 | 0.00 | 0.01 | 0.00 | 0.01 |
| 1160 | 280.1 | 12.959 | 0.96 | 0.76 | 0.95 | 0.94 | 0.81 | 0.00 | 0.01 | 0.00 | 0.01 |
| 1200 | 285.1 | 13.114 | 0.96 | 0.72 | 0.96 | 0.95 | 0.79 | 0.00 | 0.01 | 0.00 | 0.00 |
| 1240 | 302.1 | 13.202 | 0.96 | 0.73 | 0.96 | 0.95 | 0.79 | 0.00 | 0.01 | 0.00 | 0.00 |
| 1280 | 311.1 | 13.155 | 0.96 | 0.68 | 0.96 | 0.94 | 0.76 | 0.00 | 0.01 | 0.00 | 0.00 |
| 1320 | 325.8 | 13.136 | 0.95 | 0.67 | 0.95 | 0.92 | 0.75 | 0.00 | 0.01 | 0.00 | 0.01 |
| 1360 | 331.3 | 13.144 | 0.95 | 0.69 | 0.95 | 0.93 | 0.76 | 0.00 | 0.00 | 0.00 | 0.00 |
| 1400 | 358.4 | 13.338 | 0.95 | 0.64 | 0.95 | 0.92 | 0.73 | 0.00 | 0.01 | 0.00 | 0.01 |
| 1440 | 358.6 | 13.362 | 0.95 | 0.64 | 0.95 | 0.92 | 0.73 | 0.00 | 0.01 | 0.00 | 0.01 |
| 1480 | 365.0 | 13.240 | 0.95 | 0.63 | 0.96 | 0.91 | 0.72 | 0.01 | 0.01 | 0.01 | 0.01 |
| 1520 | 378.8 | 13.224 | 0.95 | 0.66 | 0.94 | 0.92 | 0.74 | 0.00 | 0.01 | 0.00 | 0.01 |
| 1560 | 393.2 | 13.371 | 0.95 | 0.62 | 0.94 | 0.90 | 0.71 | 0.00 | 0.01 | 0.00 | 0.01 |
| 1600 | 418.9 | 13.436 | 0.94 | 0.59 | 0.93 | 0.88 | 0.68 | 0.00 | 0.01 | 0.00 | 0.01 |
| 1640 | 412.9 | 13.335 | 0.94 | 0.58 | 0.95 | 0.90 | 0.68 | 0.01 | 0.01 | 0.00 | 0.00 |
| 1680 | 419.8 | 13.260 | 0.95 | 0.65 | 0.94 | 0.91 | 0.74 | 0.01 | 0.01 | 0.00 | 0.01 |
| 1720 | 443.4 | 13.336 | 0.94 | 0.61 | 0.93 | 0.90 | 0.70 | 0.01 | 0.01 | 0.00 | 0.01 |
| 1760 | 461.8 | 13.548 | 0.93 | 0.56 | 0.94 | 0.90 | 0.67 | 0.01 | 0.02 | 0.00 | 0.01 |
| 1800 | 468.6 | 13.516 | 0.93 | 0.56 | 0.94 | 0.90 | 0.66 | 0.00 | 0.01 | 0.00 | 0.01 |
| 1840 | 482.8 | 13.484 | 0.92 | 0.58 | 0.93 | 0.88 | 0.67 | 0.01 | 0.01 | 0.00 | 0.00 |
| 1880 | 485.0 | 13.550 | 0.92 | 0.50 | 0.93 | 0.87 | 0.62 | 0.01 | 0.02 | 0.01 | 0.01 |
| 1920 | 508.4 | 13.636 | 0.92 | 0.53 | 0.92 | 0.88 | 0.64 | 0.01 | 0.01 | 0.00 | 0.01 |
| 1960 | 515.6 | 13.468 | 0.91 | 0.47 | 0.92 | 0.85 | 0.60 | 0.01 | 0.01 | 0.00 | 0.00 |
| 2000 | 528.7 | 13.727 | 0.92 | 0.48 | 0.92 | 0.87 | 0.60 | 0.01 | 0.01 | 0.00 | 0.01 |
| 2040 | 559.1 | 13.921 | 0.81 | 0.43 | 0.89 | 0.81 | 0.55 | 0.14 | 0.07 | 0.03 | 0.13 |
| 2080 | 630.7 | 14.134 | 0.67 | 0.27 | 0.81 | 0.66 | 0.40 | 1.10 | 0.49 | 0.08 | 0.67 |
| 2120 | 714.0 | 14.754 | 0.44 | 0.18 | 0.57 | 0.38 | 0.26 | 2.73 | 1.99 | 0.54 | 1.78 |
| 2160 | 753.1 | 15.934 | 0.26 | 0.06 | 0.33 | 0.21 | 0.12 | 6.21 | 5.99 | 2.85 | 4.34 |
| 2200 | 810.7 | 17.118 | 0.11 | 0.01 | 0.06 | 0.06 | 0.02 | 7.32 | 11.45 | 6.15 | 8.52 |
| 2240 | 863.1 | 18.091 | 0.04 | -0.02 | 0.02 | 0.02 | -0.01 | 15.09 | 19.69 | 12.13 | 12.65 |
| 2280 | 911.3 | 18.390 | 0.03 | 0.00 | 0.03 | 0.04 | 0.01 | 24.91 | 26.79 | 17.34 | 20.51 |
| 2320 | 908.3 | 19.390 | -0.02 | 0.01 | 0.01 | 0.01 | 0.01 | 30.20 | 32.38 | 22.27 | 27.29 |
| 2360 | 949.7 | 20.248 | -0.01 | -0.01 | -0.01 | -0.01 | -0.01 | 24.65 | 34.24 | 26.32 | 24.94 |

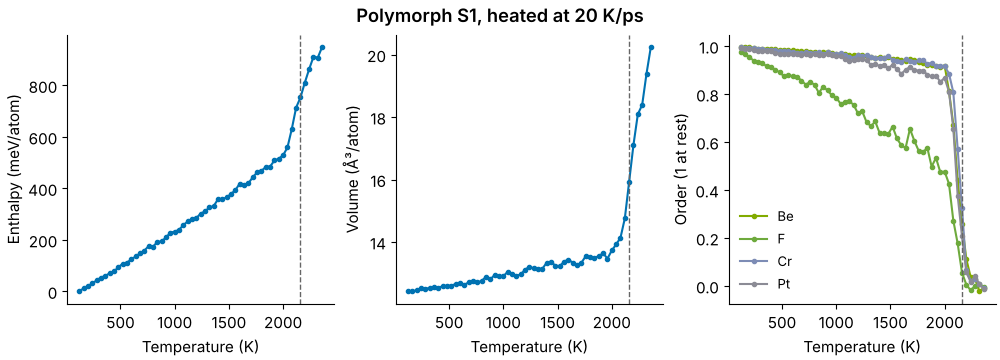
The enthalpy (from the first point), volume and each element's order as polymorph S1 is heated at 20 K/ps in the learned potential. The dashed line, at 2160 K, is where the order's mean over the atoms falls under 0.25 for good.

Heated at 20 K/ps, the crystal lost its order at about 2160 K and flowed from there. A perfect crystal with no surface superheats at this rate, so it would melt below where it flowed.

Another run, with the order's mean over the atoms, and the least move among the elements:

| T (K) | Enthalpy (meV/atom) | V (Å³/atom) | Mean order | Move |
| --- | --- | --- | --- | --- |
| 120 | 0.0 | 12.449 | 0.98 | 0.00 |
| 160 | 10.2 | 12.446 | 0.98 | 0.00 |
| 200 | 20.4 | 12.506 | 0.97 | 0.00 |
| 240 | 29.5 | 12.505 | 0.96 | 0.00 |
| 280 | 43.5 | 12.526 | 0.96 | 0.00 |
| 320 | 53.4 | 12.500 | 0.95 | 0.00 |
| 360 | 62.3 | 12.525 | 0.94 | 0.00 |
| 400 | 73.3 | 12.593 | 0.93 | 0.00 |
| 440 | 86.4 | 12.622 | 0.92 | 0.00 |
| 480 | 95.2 | 12.586 | 0.91 | 0.00 |
| 520 | 100.3 | 12.563 | 0.92 | 0.00 |
| 560 | 112.8 | 12.560 | 0.91 | 0.00 |
| 600 | 126.6 | 12.731 | 0.89 | 0.00 |
| 640 | 134.0 | 12.753 | 0.89 | 0.00 |
| 680 | 151.4 | 12.776 | 0.88 | 0.00 |
| 720 | 160.0 | 12.698 | 0.88 | 0.00 |
| 760 | 171.5 | 12.854 | 0.86 | 0.00 |
| 800 | 184.2 | 12.932 | 0.84 | 0.00 |
| 840 | 196.4 | 12.866 | 0.84 | 0.00 |
| 880 | 195.6 | 12.823 | 0.83 | 0.00 |
| 920 | 213.0 | 12.875 | 0.85 | 0.00 |
| 960 | 229.6 | 13.008 | 0.84 | 0.00 |
| 1000 | 237.7 | 13.024 | 0.81 | 0.00 |
| 1040 | 244.0 | 13.000 | 0.81 | 0.00 |
| 1080 | 266.7 | 13.064 | 0.79 | 0.00 |
| 1120 | 271.4 | 12.935 | 0.80 | 0.00 |
| 1160 | 274.2 | 13.145 | 0.80 | 0.00 |
| 1200 | 295.6 | 13.012 | 0.79 | 0.00 |
| 1240 | 322.2 | 13.266 | 0.74 | 0.00 |
| 1280 | 324.0 | 13.323 | 0.72 | 0.00 |
| 1320 | 337.3 | 13.252 | 0.72 | 0.00 |
| 1360 | 333.9 | 13.074 | 0.77 | 0.00 |
| 1400 | 360.5 | 13.202 | 0.74 | 0.00 |
| 1440 | 360.6 | 13.221 | 0.74 | 0.00 |
| 1480 | 373.8 | 13.295 | 0.74 | 0.00 |
| 1520 | 402.8 | 13.329 | 0.64 | 0.00 |
| 1560 | 404.5 | 13.428 | 0.55 | 0.01 |
| 1600 | 404.2 | 13.440 | 0.51 | 0.01 |
| 1640 | 415.4 | 13.502 | 0.49 | 0.00 |
| 1680 | 422.8 | 13.333 | 0.41 | 0.01 |
| 1720 | 431.8 | 13.499 | 0.43 | 0.01 |
| 1760 | 449.9 | 13.377 | 0.43 | 0.00 |
| 1800 | 463.3 | 13.435 | 0.44 | 0.01 |
| 1840 | 505.7 | 13.542 | 0.45 | 0.01 |
| 1880 | 472.7 | 13.581 | 0.47 | 0.00 |
| 1920 | 496.3 | 13.676 | 0.50 | 0.01 |
| 1960 | 531.0 | 13.711 | 0.61 | 0.05 |
| 2000 | 521.0 | 13.651 | 0.62 | 0.01 |
| 2040 | 574.6 | 13.741 | 0.55 | 0.01 |
| 2080 | 602.5 | 13.946 | 0.44 | 0.07 |
| 2120 | 684.4 | 14.574 | 0.22 | 0.83 |
| 2160 | 731.3 | 15.985 | 0.08 | 2.37 |
| 2200 | 816.6 | 16.767 | 0.00 | 5.10 |
| 2240 | 797.5 | 18.049 | 0.02 | 7.99 |
| 2280 | 842.8 | 19.582 | 0.01 | 9.62 |
| 2320 | 874.8 | 19.780 | 0.00 | 16.28 |

Another run, with the order's mean over the atoms, and the least move among the elements:

| T (K) | Enthalpy (meV/atom) | V (Å³/atom) | Mean order | Move |
| --- | --- | --- | --- | --- |
| 120 | 0.0 | 12.451 | 0.98 | 0.00 |
| 160 | 8.8 | 12.453 | 0.98 | 0.00 |
| 200 | 18.0 | 12.489 | 0.97 | 0.00 |
| 240 | 29.5 | 12.494 | 0.96 | 0.00 |
| 280 | 38.8 | 12.518 | 0.95 | 0.00 |
| 320 | 51.0 | 12.566 | 0.95 | 0.00 |
| 360 | 61.9 | 12.585 | 0.94 | 0.00 |
| 400 | 71.6 | 12.604 | 0.93 | 0.00 |
| 440 | 84.0 | 12.663 | 0.92 | 0.00 |
| 480 | 91.5 | 12.683 | 0.92 | 0.00 |
| 520 | 105.3 | 12.735 | 0.90 | 0.00 |
| 560 | 110.9 | 12.726 | 0.90 | 0.00 |
| 600 | 120.6 | 12.726 | 0.89 | 0.00 |
| 640 | 132.9 | 12.636 | 0.90 | 0.00 |
| 680 | 138.5 | 12.796 | 0.88 | 0.00 |
| 720 | 154.6 | 12.687 | 0.89 | 0.00 |
| 760 | 172.2 | 12.836 | 0.85 | 0.00 |
| 800 | 186.2 | 12.795 | 0.85 | 0.00 |
| 840 | 186.6 | 12.904 | 0.85 | 0.00 |
| 880 | 195.2 | 12.897 | 0.85 | 0.00 |
| 920 | 204.6 | 12.889 | 0.86 | 0.00 |
| 960 | 218.9 | 12.954 | 0.85 | 0.00 |
| 1000 | 226.8 | 12.888 | 0.85 | 0.00 |
| 1040 | 238.9 | 12.956 | 0.82 | 0.00 |
| 1080 | 254.2 | 12.968 | 0.82 | 0.00 |
| 1120 | 273.7 | 13.021 | 0.79 | 0.00 |
| 1160 | 281.8 | 13.118 | 0.79 | 0.00 |
| 1200 | 287.1 | 13.039 | 0.79 | 0.00 |
| 1240 | 293.6 | 13.034 | 0.78 | 0.00 |
| 1280 | 306.3 | 13.103 | 0.79 | 0.00 |
| 1320 | 338.2 | 13.093 | 0.77 | 0.00 |
| 1360 | 331.7 | 13.190 | 0.74 | 0.00 |
| 1400 | 345.3 | 13.110 | 0.75 | 0.00 |
| 1440 | 372.2 | 13.314 | 0.73 | 0.00 |
| 1480 | 375.6 | 13.336 | 0.72 | 0.00 |
| 1520 | 391.1 | 13.208 | 0.75 | 0.00 |
| 1560 | 378.3 | 13.216 | 0.73 | 0.00 |
| 1600 | 411.0 | 13.314 | 0.70 | 0.00 |
| 1640 | 444.5 | 13.617 | 0.56 | 0.01 |
| 1680 | 432.4 | 13.505 | 0.53 | 0.01 |
| 1720 | 435.2 | 13.515 | 0.68 | 0.01 |
| 1760 | 459.9 | 13.483 | 0.67 | 0.01 |
| 1800 | 471.5 | 13.416 | 0.67 | 0.00 |
| 1840 | 482.6 | 13.544 | 0.63 | 0.01 |
| 1880 | 480.8 | 13.597 | 0.57 | 0.01 |
| 1920 | 505.3 | 13.513 | 0.63 | 0.00 |
| 1960 | 517.5 | 13.574 | 0.54 | 0.01 |
| 2000 | 545.4 | 13.708 | 0.44 | 0.01 |
| 2040 | 547.0 | 13.706 | 0.45 | 0.01 |
| 2080 | 567.1 | 13.751 | 0.50 | 0.01 |
| 2120 | 588.8 | 13.673 | 0.42 | 0.01 |
| 2160 | 608.3 | 14.060 | 0.44 | 0.01 |
| 2200 | 687.7 | 14.560 | 0.31 | 0.50 |
| 2240 | 800.2 | 16.195 | 0.07 | 4.25 |
| 2280 | 845.8 | 17.060 | 0.01 | 8.89 |
| 2320 | 873.4 | 18.209 | 0.00 | 18.08 |
| 2360 | 927.0 | 19.159 | 0.00 | 16.66 |
| 2400 | 921.0 | 20.745 | -0.01 | 26.64 |

Read in the same way, the runs give:

| Run | Order lost (K) | Flows (K) |
| --- | --- | --- |
| 1 | 2160 | 2160 |
| 2 | 2120 | 2160 |
| 3 | 2240 | 2240 |

Over 3 independent heating runs the order was lost at 2173 ± 35 K. That error is the runs' scatter, and leaves out the potential's own. It is the standard error of the mean, or half the step between rows if that is larger.

### The crystal beside its own melt

A second copy of the box was melted, and cooled to 1520 K. That melt and the crystal were each followed there for 8 ps at zero pressure. The enthalpy is from the crystal at rest. Errors are from five blocks, and are doubled, since blocks so short are correlated.

|  | Enthalpy (meV/atom) | V (Å³/atom) |
| --- | --- | --- |
| Crystal | 417.7 ± 6.3 | 13.379 ± 0.129 |
| Melt | 542.6 ± 10.6 | 16.123 ± 0.040 |

So the heat of melting at that temperature is 542.6 − 417.7 = 125 ± 12 meV per atom, and the volume changes by 16.123/13.379 − 1 = 21%. A melt that is thick at that temperature may not have had time to settle, which those errors leave out.

A surface takes away the barrier to melting, so such a melt was stacked on a slab of the crystal 25.3 Å thick, cut across the c axis where that leaves the least dipole. That gave 816 atoms, 41.9 Å long, with two interfaces of 284 Å². Copies settled for 4 ps at each temperature and then ran for 40 ps at zero pressure. Melting takes up heat and freezing gives it out, so the enthalpy shows which side grows. The table has it in meV per atom, from the mean of each run's first three values.

| Time (ps) | 1230 K | 1390 K | 1540 K | 1690 K | 1850 K | 2000 K |
| --- | --- | --- | --- | --- | --- | --- |
| 1 | 8.2 | 2.4 | 0.6 | -3.7 | 1.0 | -7.7 |
| 3 | -3.9 | -1.5 | 4.1 | 6.6 | -2.7 | -6.5 |
| 5 | -4.4 | -0.9 | -4.7 | -2.9 | 1.7 | 14.2 |
| 7 | -7.4 | -10.8 | 3.0 | -4.6 | 26.1 | 33.8 |
| 9 | -11.0 | -5.7 | -4.2 | 6.0 | 24.5 | 45.5 |
| 11 | -19.1 | -3.3 | -1.3 | 1.8 | 19.4 | 51.6 |
| 13 | -14.8 | -9.9 | 9.1 | 3.4 | 43.6 | 61.4 |
| 15 | -5.7 | -13.7 | -3.7 | 11.4 | 61.3 | 61.5 |
| 17 | 1.9 | -15.3 | -6.6 | 11.9 | 60.8 | 65.1 |
| 19 | -7.7 | -7.8 | -10.0 | 6.6 | 73.5 | 72.6 |
| 21 | -8.2 | -3.5 | -9.3 | 6.9 | 57.3 | 75.3 |
| 23 | 0.1 | -18.5 | -9.1 | 1.7 | 74.8 | 89.6 |
| 25 | -3.5 | -16.5 | -10.1 | 17.2 | 75.1 | 83.7 |
| 27 | -7.5 | -15.3 | -4.9 | 9.4 | 74.7 | 74.4 |
| 29 | -7.5 | -13.2 | 5.3 | 4.8 | 93.8 | 89.9 |
| 31 | -10.7 | -16.7 | -3.6 | 14.4 | 87.3 | 91.3 |
| 33 | -11.4 | -4.3 | 2.4 | 22.4 | 93.4 | 98.4 |
| 35 | -12.2 | -6.7 | 0.6 | 19.1 | 101.6 | 111.8 |
| 37 | -7.1 | -15.2 | 0.0 | 16.7 | 109.8 | 111.3 |
| 39 | 1.8 | -14.8 | -1.6 | 21.3 | 109.4 | 111.7 |

The mean of the last three values, over the heat of melting of 125 meV per atom, is the run's rise, which is about the share of the box that melted between those times. It misses what melted sooner, so it can be small in a hot run whose slab has gone. Its error is from the scatter between successive values, taken 1.6 times since they are correlated. The table also gives the share of each element's atoms in the slab that ended within 1.5 Å of where they began, and the share of the melt's atoms within 0.7 Å of the crystal's lattice, carried on beyond its faces, at the start and at the end. A run melts if its rise is over 6% and over twice its error. If instead no element kept 30% of its places, its slab counts as gone, by melting while it settled, provided that a colder run melted. Otherwise it has only left its places, as sliding would do too. It grows if half the melt ends on the lattice, or if the enthalpy fell by 6% and the share on the lattice rose by 10 points, since a cold melt also gives out heat by relaxing.

| T (K) | Rise (%) | Be kept (%) | F kept (%) | Cr kept (%) | Pt kept (%) | Melt on the lattice (%) | Verdict |
| --- | --- | --- | --- | --- | --- | --- | --- |
| 1230 | -5 ± 4 | 100 | 96 | 100 | 98 | 12 to 12 | steady |
| 1390 | -10 ± 5 | 75 | 87 | 98 | 78 | 8 to 7 | steady |
| 1540 | 0 ± 5 | 84 | 79 | 94 | 67 | 8 to 8 | steady |
| 1690 | 15 ± 5 | 66 | 68 | 83 | 59 | 10 to 5 | melts |
| 1850 | 86 ± 8 | 3 | 3 | 5 | 0 | 4 to 4 | melts |
| 2000 | 89 ± 6 | 0 | 0 | 2 | 2 | 7 to 6 | melts |

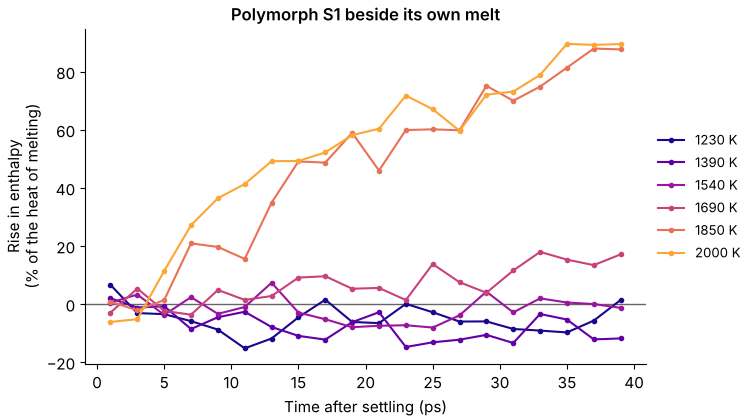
The enthalpy of a box of polymorph S1 and its melt against time, at 6 temperatures, from each run's start and as a share of the heat of melting. A rising line is melting, and a falling one is growth or a relaxing melt. A level line is a slab that neither melts nor grows, or one that has already gone.

Beside its own melt it melted from 1690 K, and at 1540 K did not clearly melt in 40 ps. It was never seen to grow, so the melting point may be well below 1690 K, and below runs in which the slab stood. A complex crystal grows far more slowly than it melts, and a slab this thin can melt a little below the bulk. This is melting to a liquid of the same composition, and a real sample may first split into other compounds, which takes longer than any of these runs.

### Runs at fixed temperatures

Independent runs began from the crystal at rest. Each settled for 10 ps and was measured for 20 ps at zero pressure, and then ran for 20 ps in its mean cell with a weak thermostat, so that the vibrations are undisturbed. The temperatures were chosen from the runs above. The enthalpy is measured from the crystal at rest, and errors are from five blocks.

| T set (K) | T found (K) | Enthalpy (meV/atom) | V (Å³/atom) | a (Å) | b (Å) | c (Å) | α (°) | β (°) | γ (°) |
| --- | --- | --- | --- | --- | --- | --- | --- | --- | --- |
| 300 | 302 | 78.8 ± 0.7 | 12.531 ± 0.009 | 3.823 ± 0.002 | 8.953 ± 0.008 | 12.622 ± 0.009 | 93.70 ± 0.14 | 98.73 ± 0.07 | 89.82 ± 0.08 |
| 600 | 596 | 157.0 ± 1.2 | 12.713 ± 0.018 | 3.833 ± 0.002 | 9.047 ± 0.006 | 12.639 ± 0.010 | 93.81 ± 0.16 | 98.61 ± 0.10 | 90.05 ± 0.03 |
| 925 | 915 | 243.8 ± 1.2 | 12.907 ± 0.031 | 3.834 ± 0.007 | 9.116 ± 0.013 | 12.724 ± 0.022 | 93.44 ± 0.28 | 98.49 ± 0.18 | 90.19 ± 0.17 |
| 1250 | 1258 | 339.6 ± 5.5 | 13.141 ± 0.031 | 3.849 ± 0.004 | 9.185 ± 0.017 | 12.812 ± 0.022 | 92.97 ± 0.26 | 98.81 ± 0.29 | 90.18 ± 0.15 |
| 1550 | 1548 | 423.5 ± 3.9 | 13.330 ± 0.035 | 3.854 ± 0.002 | 9.275 ± 0.028 | 12.843 ± 0.026 | 92.80 ± 0.28 | 98.57 ± 0.15 | 90.04 ± 0.28 |

A run that is still changing shows a drift. These are successive tenths of each measured stretch, as the enthalpy in meV per atom and V in Å³ per atom.

| Tenth | 300 K | 600 K | 925 K | 1250 K | 1550 K |
| --- | --- | --- | --- | --- | --- |
| 1 | 77.1, 12.517 | 159.0, 12.766 | 246.5, 12.916 | 355.3, 13.278 | 424.2, 13.342 |
| 2 | 79.6, 12.531 | 158.9, 12.748 | 237.8, 13.042 | 353.9, 13.211 | 415.0, 13.398 |
| 3 | 78.5, 12.523 | 161.9, 12.695 | 248.9, 12.855 | 342.0, 13.143 | 409.4, 13.285 |
| 4 | 76.8, 12.529 | 158.9, 12.791 | 244.9, 12.855 | 333.4, 13.185 | 413.5, 13.216 |
| 5 | 80.6, 12.567 | 155.5, 12.645 | 237.6, 12.845 | 330.5, 13.042 | 413.2, 13.235 |
| 6 | 81.9, 12.550 | 153.8, 12.795 | 245.2, 12.866 | 340.8, 13.124 | 440.4, 13.266 |
| 7 | 77.1, 12.526 | 155.2, 12.701 | 250.0, 12.947 | 329.0, 13.126 | 433.9, 13.363 |
| 8 | 78.4, 12.561 | 158.4, 12.672 | 242.9, 13.030 | 316.2, 13.159 | 436.2, 13.499 |
| 9 | 80.8, 12.522 | 154.3, 12.625 | 237.7, 12.817 | 340.6, 13.055 | 417.1, 13.327 |
| 10 | 77.3, 12.487 | 153.9, 12.697 | 246.5, 12.895 | 354.8, 13.091 | 431.8, 13.369 |

Straight lines were put through the runs at 300, 600, 925, 1250 and 1550 K. They take the two coldest runs, and further ones for as long as the framework stands, no element diffuses and the relaxed frame stays within 3 meV per atom of the coldest's (below). A line's slope is Σ (T − T̄) y / Σ (T − T̄)², where T is the temperature found and Σ (T − T̄)² = 995481 K². With y = ln V, the volume's expansion is 49.466/995481 = 50 ± 2 × 10⁻⁶/K. The same for a, b and c gives 7 ± 1, 27 ± 2 and 15 ± 2 × 10⁻⁶/K. With y the enthalpy in meV, the heat capacity is 275225/995481 = 0.2765 meV/K per atom, or 3.21 ± 0.04 k. The errors are from the blocks' errors, or from the points' scatter about the line where that is larger. These are means over that range with classical nuclei, and a classical harmonic crystal has exactly 3 k.

### Whether it survives

The last frame of each run was relaxed at 0 K, cell and all. A crystal that only vibrated returns to its starting energy, one that gathered defects ends above it, and an end below it is a lower structure or distortion that this box can hold. The framework counts as standing if the order's mean over the atoms is over 0.2 and some element's is over 0.3.

| T (K) | Be order | F order | Cr order | Pt order | Mean order | Relaxed energy (meV/atom) | Relaxed V (Å³/atom) | Atoms off their sites |
| --- | --- | --- | --- | --- | --- | --- | --- | --- |
| 300 | 0.99 | 0.93 | 0.99 | 0.98 | 0.94 | 0.0 | 12.383 | 0 |
| 600 | 0.98 | 0.86 | 0.98 | 0.97 | 0.90 | 0.0 | 12.384 | 0 |
| 925 | 0.97 | 0.79 | 0.97 | 0.95 | 0.84 | 0.0 | 12.383 | 0 |
| 1250 | 0.96 | 0.70 | 0.96 | 0.94 | 0.77 | 0.0 | 12.380 | 0 |
| 1550 | 0.95 | 0.61 | 0.95 | 0.90 | 0.71 | 0.0 | 12.383 | 0 |

The framework stood for 50 ps at 300, 600, 925, 1250 and 1550 K. Relaxed at 0 K, the last frame from 300, 600, 925, 1250 and 1550 K returned to the starting structure. No element's own diffusion was resolved while the framework stood.

### Thermal motion

The atoms' paths were followed over the last 40 ps of each run.

The mean squared displacement of Be, in Å²:

| Time (ps) | 300 K | 600 K | 925 K | 1250 K | 1550 K |
| --- | --- | --- | --- | --- | --- |
| 0.05 | 0.023 | 0.044 | 0.070 | 0.101 | 0.137 |
| 0.10 | 0.041 | 0.078 | 0.122 | 0.173 | 0.229 |
| 0.15 | 0.044 | 0.085 | 0.133 | 0.191 | 0.247 |
| 0.25 | 0.034 | 0.069 | 0.110 | 0.170 | 0.225 |
| 0.45 | 0.037 | 0.073 | 0.116 | 0.177 | 0.237 |
| 0.75 | 0.035 | 0.072 | 0.108 | 0.158 | 0.211 |
| 1.35 | 0.032 | 0.065 | 0.107 | 0.159 | 0.221 |
| 2.30 | 0.036 | 0.069 | 0.106 | 0.162 | 0.218 |
| 4.00 | 0.033 | 0.069 | 0.104 | 0.164 | 0.214 |
| 6.00 | 0.035 | 0.070 | 0.106 | 0.158 | 0.216 |
| 8.00 | 0.034 | 0.070 | 0.104 | 0.163 | 0.215 |
| 10.00 | 0.033 | 0.069 | 0.109 | 0.156 | 0.215 |
| 12.00 | 0.032 | 0.070 | 0.103 | 0.167 | 0.234 |
| 14.00 | 0.033 | 0.063 | 0.106 | 0.155 | 0.242 |
| 16.00 | 0.035 | 0.071 | 0.095 | 0.153 | 0.232 |

The mean squared displacement of F, in Å²:

| Time (ps) | 300 K | 600 K | 925 K | 1250 K | 1550 K |
| --- | --- | --- | --- | --- | --- |
| 0.05 | 0.044 | 0.086 | 0.138 | 0.193 | 0.242 |
| 0.10 | 0.069 | 0.135 | 0.217 | 0.312 | 0.389 |
| 0.15 | 0.070 | 0.140 | 0.223 | 0.333 | 0.417 |
| 0.25 | 0.070 | 0.143 | 0.215 | 0.347 | 0.439 |
| 0.45 | 0.070 | 0.145 | 0.206 | 0.325 | 0.422 |
| 0.75 | 0.068 | 0.147 | 0.199 | 0.289 | 0.378 |
| 1.35 | 0.058 | 0.116 | 0.189 | 0.286 | 0.386 |
| 2.30 | 0.063 | 0.134 | 0.197 | 0.304 | 0.392 |
| 4.00 | 0.061 | 0.130 | 0.193 | 0.321 | 0.393 |
| 6.00 | 0.068 | 0.143 | 0.197 | 0.296 | 0.394 |
| 8.00 | 0.063 | 0.134 | 0.201 | 0.316 | 0.403 |
| 10.00 | 0.063 | 0.132 | 0.195 | 0.313 | 0.396 |
| 12.00 | 0.064 | 0.141 | 0.201 | 0.304 | 0.408 |
| 14.00 | 0.066 | 0.143 | 0.191 | 0.309 | 0.395 |
| 16.00 | 0.068 | 0.136 | 0.196 | 0.311 | 0.403 |

The mean squared displacement of Cr, in Å²:

| Time (ps) | 300 K | 600 K | 925 K | 1250 K | 1550 K |
| --- | --- | --- | --- | --- | --- |
| 0.05 | 0.016 | 0.031 | 0.050 | 0.071 | 0.089 |
| 0.10 | 0.024 | 0.046 | 0.073 | 0.104 | 0.130 |
| 0.15 | 0.027 | 0.053 | 0.085 | 0.124 | 0.154 |
| 0.25 | 0.026 | 0.051 | 0.079 | 0.124 | 0.152 |
| 0.45 | 0.025 | 0.052 | 0.076 | 0.118 | 0.149 |
| 0.75 | 0.024 | 0.052 | 0.070 | 0.101 | 0.129 |
| 1.35 | 0.022 | 0.041 | 0.069 | 0.101 | 0.136 |
| 2.30 | 0.023 | 0.048 | 0.070 | 0.109 | 0.137 |
| 4.00 | 0.021 | 0.044 | 0.071 | 0.115 | 0.135 |
| 6.00 | 0.026 | 0.052 | 0.069 | 0.110 | 0.137 |
| 8.00 | 0.024 | 0.047 | 0.074 | 0.113 | 0.139 |
| 10.00 | 0.024 | 0.046 | 0.070 | 0.112 | 0.143 |
| 12.00 | 0.023 | 0.048 | 0.072 | 0.111 | 0.142 |
| 14.00 | 0.025 | 0.050 | 0.075 | 0.108 | 0.137 |
| 16.00 | 0.025 | 0.048 | 0.071 | 0.106 | 0.139 |

The mean squared displacement of Pt, in Å²:

| Time (ps) | 300 K | 600 K | 925 K | 1250 K | 1550 K |
| --- | --- | --- | --- | --- | --- |
| 0.05 | 0.008 | 0.016 | 0.024 | 0.036 | 0.043 |
| 0.10 | 0.026 | 0.051 | 0.073 | 0.112 | 0.133 |
| 0.15 | 0.042 | 0.084 | 0.118 | 0.187 | 0.222 |
| 0.25 | 0.057 | 0.114 | 0.150 | 0.259 | 0.313 |
| 0.45 | 0.050 | 0.110 | 0.117 | 0.206 | 0.264 |
| 0.75 | 0.049 | 0.114 | 0.112 | 0.161 | 0.213 |
| 1.35 | 0.030 | 0.061 | 0.093 | 0.156 | 0.214 |
| 2.30 | 0.039 | 0.093 | 0.111 | 0.182 | 0.225 |
| 4.00 | 0.038 | 0.086 | 0.102 | 0.205 | 0.228 |
| 6.00 | 0.047 | 0.106 | 0.111 | 0.177 | 0.224 |
| 8.00 | 0.042 | 0.094 | 0.113 | 0.191 | 0.233 |
| 10.00 | 0.038 | 0.092 | 0.100 | 0.186 | 0.216 |
| 12.00 | 0.043 | 0.103 | 0.118 | 0.181 | 0.232 |
| 14.00 | 0.043 | 0.098 | 0.102 | 0.189 | 0.222 |
| 16.00 | 0.047 | 0.099 | 0.104 | 0.172 | 0.230 |

U is the variance of an atom's position along one direction, for the atoms that kept to one site, with their mean position over each picosecond within 1 Å of it, and B = 8π²U is the thermal factor that diffraction would measure. Their errors are from the scatter among copies of one site, and from how far the run was off its temperature, and are doubled, since the copies don't move independently. The counts and the furthest move compare an atom's mean position in the last picosecond with that in the first, so they leave out vibration and fast turning. D is a sixth of the slope of the mean squared displacement, between a tenth and four tenths of the run. It is resolved if it's over three times its error, from resampling the atoms, and ten atoms went beyond 2 Å, or if it's over twice its error and five went beyond 6 Å. The element then diffuses if two went beyond 6 Å, and otherwise D is an upper limit. Short of that, it changes place if any atom went beyond 2 Å, and strays if over a quarter of its atoms didn't keep to one site. Otherwise it vibrates, off its site if half its atoms ended over 0.5 Å from any.

| T (K) | Element | Atoms | Kept one site | Median from a site (Å) | U (Å²) | B (Å²) | Over 2 Å | Over 6 Å | Furthest (Å) | D (cm²/s) | Verdict |
| --- | --- | --- | --- | --- | --- | --- | --- | --- | --- | --- | --- |
| 300 | Be | 16 | 16 | 0.02 | 0.0057 ± 0.0001 | 0.45 ± 0.01 | 0 | 0 | 0.0 | not resolved | vibrates |
| 300 | F | 192 | 192 | 0.04 | 0.0109 ± 0.0002 | 0.86 ± 0.01 | 0 | 0 | 0.2 | not resolved | vibrates |
| 300 | Cr | 32 | 32 | 0.02 | 0.0040 ± 0.0001 | 0.32 ± 0.01 | 0 | 0 | 0.1 | not resolved | vibrates |
| 300 | Pt | 32 | 32 | 0.04 | 0.0073 ± 0.0002 | 0.57 ± 0.02 | 0 | 0 | 0.1 | not resolved | vibrates |
| 600 | Be | 16 | 16 | 0.03 | 0.0114 ± 0.0002 | 0.90 ± 0.02 | 0 | 0 | 0.1 | not resolved | vibrates |
| 600 | F | 192 | 192 | 0.07 | 0.0225 ± 0.0004 | 1.78 ± 0.03 | 0 | 0 | 0.1 | not resolved | vibrates |
| 600 | Cr | 32 | 32 | 0.02 | 0.0081 ± 0.0002 | 0.64 ± 0.01 | 0 | 0 | 0.1 | not resolved | vibrates |
| 600 | Pt | 32 | 32 | 0.05 | 0.0157 ± 0.0003 | 1.24 ± 0.02 | 0 | 0 | 0.1 | not resolved | vibrates |
| 925 | Be | 16 | 16 | 0.04 | 0.0181 ± 0.0005 | 1.43 ± 0.04 | 0 | 0 | 0.1 | not resolved | vibrates |
| 925 | F | 192 | 192 | 0.10 | 0.0332 ± 0.0007 | 2.62 ± 0.06 | 0 | 0 | 0.2 | not resolved | vibrates |
| 925 | Cr | 32 | 32 | 0.03 | 0.0121 ± 0.0003 | 0.96 ± 0.02 | 0 | 0 | 0.1 | not resolved | vibrates |
| 925 | Pt | 32 | 32 | 0.07 | 0.0185 ± 0.0006 | 1.46 ± 0.05 | 0 | 0 | 0.1 | not resolved | vibrates |
| 1250 | Be | 16 | 16 | 0.06 | 0.0273 ± 0.0006 | 2.16 ± 0.05 | 0 | 0 | 0.2 | not resolved | vibrates |
| 1250 | F | 192 | 192 | 0.17 | 0.0511 ± 0.0007 | 4.04 ± 0.05 | 0 | 0 | 0.3 | not resolved | vibrates |
| 1250 | Cr | 32 | 32 | 0.04 | 0.0182 ± 0.0004 | 1.44 ± 0.03 | 0 | 0 | 0.2 | not resolved | vibrates |
| 1250 | Pt | 32 | 32 | 0.10 | 0.0306 ± 0.0008 | 2.42 ± 0.06 | 0 | 0 | 0.3 | not resolved | vibrates |
| 1550 | Be | 16 | 16 | 0.06 | 0.0363 ± 0.0010 | 2.86 ± 0.08 | 0 | 0 | 0.2 | not resolved | vibrates |
| 1550 | F | 192 | 192 | 0.21 | 0.0657 ± 0.0005 | 5.19 ± 0.04 | 0 | 0 | 0.3 | not resolved | vibrates |
| 1550 | Cr | 32 | 32 | 0.06 | 0.0229 ± 0.0002 | 1.81 ± 0.02 | 0 | 0 | 0.1 | not resolved | vibrates |
| 1550 | Pt | 32 | 32 | 0.12 | 0.0385 ± 0.0010 | 3.04 ± 0.08 | 0 | 0 | 0.2 | not resolved | vibrates |

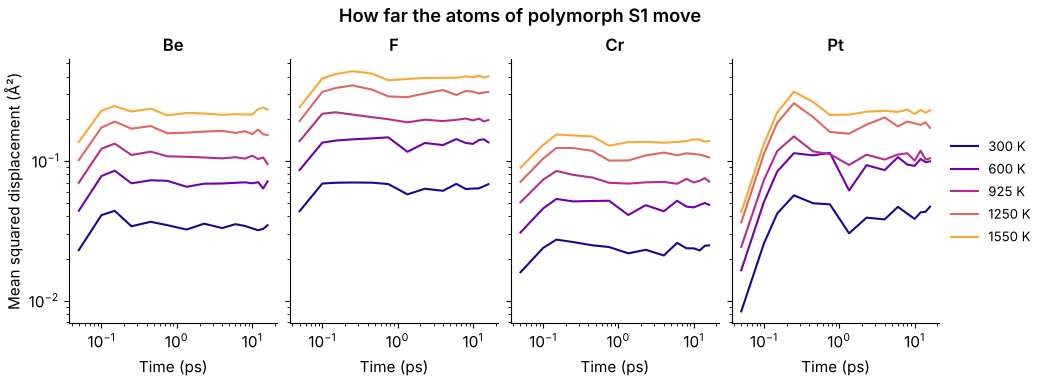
Each element's mean squared displacement against time in polymorph S1, with no defects put in. A level line is bounded motion, such as vibration or a group's turning, and one that keeps rising is hopping, diffusion or the sliding of layers or chains.

### Radial distributions

g(r) is the density of one element's atoms at a distance r from another's, over their mean density. It was gathered in the mean cell in steps of 0.05 Å, and is printed in steps of 0.1 Å from the first that isn't empty.

At 300 K:

| r (Å) | Be–Be | Be–F | Be–Cr | Be–Pt | F–F | F–Cr | F–Pt | Cr–Cr | Cr–Pt | Pt–Pt |
| --- | --- | --- | --- | --- | --- | --- | --- | --- | --- | --- |
| 1.45 | 0 | 2.42 | 0 | 0 | 0 | 0 | 0 | 0 | 0 | 0 |
| 1.55 | 0 | 16.46 | 0 | 0 | 0 | 0 | 0 | 0 | 0 | 0 |
| 1.65 | 0 | 4.26 | 0 | 0 | 0 | 0 | 0 | 0 | 0 | 0 |
| 1.75 | 0 | 0.11 | 0 | 0 | 0 | 0.10 | 0 | 0 | 0 | 0 |
| 1.85 | 0 | 0 | 0 | 0 | 0 | 9.78 | 0.18 | 0 | 0 | 0 |
| 1.95 | 0 | 0 | 0 | 0 | 0 | 12.66 | 9.09 | 0 | 0 | 0 |
| 2.05 | 0 | 0 | 0 | 0 | 0 | 0.68 | 4.99 | 0 | 0 | 0 |
| 2.15 | 0 | 0 | 0 | 0 | 0 | 0 | 0.06 | 0 | 0 | 0 |
| 2.25 | 0 | 0 | 0 | 0 | 0 | 0 | 0 | 0 | 0 | 0 |
| 2.35 | 0 | 0 | 0 | 0 | 0.11 | 0 | 0 | 0 | 0 | 0 |
| 2.45 | 0 | 0 | 0 | 0 | 0.96 | 0 | 0 | 0 | 0 | 0 |
| 2.55 | 0 | 0 | 0 | 0 | 2.47 | 0 | 0 | 0 | 0 | 0 |
| 2.65 | 0 | 0 | 0 | 0 | 4.00 | 0 | 0 | 0 | 0 | 0 |
| 2.75 | 0 | 0 | 0 | 0 | 4.17 | 0 | 0 | 0 | 0 | 0 |
| 2.85 | 0 | 0.01 | 0 | 0 | 2.79 | 0 | 0.01 | 0 | 0 | 0 |
| 2.95 | 0 | 0.20 | 0 | 0 | 1.42 | 0 | 0.07 | 0 | 0 | 0 |
| 3.05 | 0 | 0.91 | 0.45 | 0 | 0.87 | 0 | 0.30 | 0 | 0 | 0 |
| 3.15 | 0 | 2.43 | 7.13 | 0 | 0.64 | 0.01 | 0.84 | 0 | 0 | 0.01 |
| 3.25 | 0 | 3.47 | 17.63 | 0 | 0.38 | 0.09 | 1.39 | 0 | 0 | 0.72 |
| 3.35 | 0 | 3.58 | 6.54 | 0 | 0.22 | 0.50 | 1.92 | 0 | 0.07 | 5.60 |
| 3.45 | 0.11 | 2.84 | 0.36 | 0 | 0.17 | 1.20 | 2.01 | 0 | 0.99 | 6.87 |
| 3.55 | 0.87 | 1.36 | 0.01 | 0 | 0.25 | 1.75 | 1.60 | 0 | 4.29 | 1.61 |
| 3.65 | 2.77 | 0.47 | 0 | 0 | 0.50 | 1.65 | 0.93 | 0.12 | 5.44 | 1.35 |
| 3.75 | 6.58 | 0.08 | 0 | 0 | 1.06 | 1.21 | 0.55 | 3.71 | 2.00 | 3.46 |
| 3.85 | 7.07 | 0.12 | 0 | 0 | 1.29 | 0.80 | 0.39 | 6.93 | 0.16 | 4.09 |
| 3.95 | 4.27 | 0.53 | 0.04 | 0 | 0.99 | 0.70 | 0.39 | 0.84 | 0 | 1.91 |
| 4.05 | 1.27 | 1.58 | 0.52 | 0 | 0.56 | 1.32 | 0.20 | 0 | 0 | 0.51 |
| 4.15 | 0.30 | 2.34 | 3.33 | 0 | 0.38 | 2.55 | 0.31 | 0 | 0.02 | 0.06 |
| 4.25 | 0.37 | 1.87 | 6.66 | 0 | 0.46 | 3.59 | 0.82 | 0 | 0.24 | 0 |
| 4.35 | 2.61 | 1.28 | 5.81 | 0 | 0.56 | 3.53 | 1.59 | 0 | 1.19 | 0.02 |
| 4.45 | 7.46 | 0.80 | 1.85 | 0 | 0.74 | 2.19 | 1.85 | 0.02 | 2.44 | 0.18 |
| 4.55 | 5.30 | 0.61 | 0.26 | 0.01 | 1.12 | 0.92 | 1.54 | 0.31 | 2.44 | 0.89 |
| 4.65 | 1.13 | 0.57 | 0.01 | 0.09 | 1.65 | 0.52 | 0.92 | 2.49 | 1.53 | 2.35 |
| 4.75 | 0.04 | 0.84 | 0 | 0.76 | 2.12 | 0.22 | 0.51 | 5.96 | 0.41 | 4.01 |
| 4.85 | 0.02 | 1.28 | 0 | 1.61 | 2.17 | 0.05 | 0.44 | 7.15 | 0.04 | 5.28 |
| 4.95 | 0 | 1.55 | 0 | 1.05 | 1.85 | 0.01 | 0.69 | 4.58 | 0 | 3.83 |
| 5.05 | 0 | 1.69 | 0 | 0.75 | 1.41 | 0.03 | 1.08 | 1.14 | 0 | 1.43 |
| 5.15 | 0 | 1.12 | 0 | 2.02 | 1.07 | 0.08 | 1.36 | 0.14 | 0 | 0.20 |
| 5.25 | 0 | 0.54 | 0 | 2.38 | 0.90 | 0.20 | 1.34 | 0.01 | 0 | 0.01 |
| 5.35 | 0 | 0.40 | 0.05 | 1.00 | 0.83 | 0.40 | 1.10 | 0 | 0 | 0 |
| 5.45 | 0 | 0.26 | 0.55 | 0.14 | 0.71 | 0.71 | 0.95 | 0 | 0.04 | 0 |
| 5.55 | 0.10 | 0.48 | 2.39 | 0.01 | 0.58 | 0.85 | 0.76 | 0 | 0.32 | 0.01 |
| 5.65 | 0.78 | 1.31 | 4.23 | 0 | 0.53 | 1.16 | 0.64 | 0 | 1.14 | 0.14 |
| 5.75 | 3.38 | 1.97 | 2.74 | 0 | 0.56 | 1.86 | 0.69 | 0 | 1.71 | 0.75 |
| 5.85 | 6.77 | 1.56 | 0.57 | 0.02 | 0.70 | 1.87 | 0.83 | 0 | 1.59 | 1.61 |
| 5.95 | 5.64 | 1.07 | 0.07 | 0.25 | 0.91 | 1.76 | 1.03 | 0 | 1.44 | 1.83 |

At 600 K:

| r (Å) | Be–Be | Be–F | Be–Cr | Be–Pt | F–F | F–Cr | F–Pt | Cr–Cr | Cr–Pt | Pt–Pt |
| --- | --- | --- | --- | --- | --- | --- | --- | --- | --- | --- |
| 1.35 | 0 | 0.04 | 0 | 0 | 0 | 0 | 0 | 0 | 0 | 0 |
| 1.45 | 0 | 3.95 | 0 | 0 | 0 | 0 | 0 | 0 | 0 | 0 |
| 1.55 | 0 | 13.11 | 0 | 0 | 0 | 0 | 0 | 0 | 0 | 0 |
| 1.65 | 0 | 5.42 | 0 | 0 | 0 | 0 | 0 | 0 | 0 | 0 |
| 1.75 | 0 | 0.83 | 0 | 0 | 0 | 0.58 | 0 | 0 | 0 | 0 |
| 1.85 | 0 | 0.04 | 0 | 0 | 0 | 9.27 | 0.69 | 0 | 0 | 0 |
| 1.95 | 0 | 0 | 0 | 0 | 0 | 11.24 | 7.70 | 0 | 0 | 0 |
| 2.05 | 0 | 0 | 0 | 0 | 0 | 2.20 | 5.55 | 0 | 0 | 0 |
| 2.15 | 0 | 0 | 0 | 0 | 0 | 0.11 | 0.50 | 0 | 0 | 0 |
| 2.25 | 0 | 0 | 0 | 0 | 0.04 | 0 | 0.01 | 0 | 0 | 0 |
| 2.35 | 0 | 0 | 0 | 0 | 0.36 | 0 | 0 | 0 | 0 | 0 |
| 2.45 | 0 | 0 | 0 | 0 | 1.22 | 0 | 0 | 0 | 0 | 0 |
| 2.55 | 0 | 0 | 0 | 0 | 2.54 | 0 | 0 | 0 | 0 | 0 |
| 2.65 | 0 | 0 | 0 | 0 | 3.49 | 0 | 0 | 0 | 0 | 0 |
| 2.75 | 0 | 0.03 | 0 | 0 | 3.46 | 0 | 0.01 | 0 | 0 | 0 |
| 2.85 | 0 | 0.14 | 0 | 0 | 2.64 | 0 | 0.05 | 0 | 0 | 0 |
| 2.95 | 0 | 0.49 | 0.09 | 0 | 1.65 | 0 | 0.19 | 0 | 0 | 0 |
| 3.05 | 0 | 1.17 | 1.02 | 0 | 0.97 | 0.01 | 0.43 | 0 | 0 | 0.01 |
| 3.15 | 0 | 1.97 | 6.44 | 0 | 0.66 | 0.03 | 0.85 | 0 | 0 | 0.25 |
| 3.25 | 0 | 2.68 | 12.78 | 0 | 0.51 | 0.15 | 1.25 | 0 | 0.01 | 1.87 |
| 3.35 | 0.08 | 2.99 | 9.16 | 0 | 0.40 | 0.43 | 1.57 | 0 | 0.24 | 4.48 |
| 3.45 | 0.43 | 2.50 | 2.38 | 0 | 0.39 | 0.86 | 1.63 | 0 | 1.21 | 5.57 |
| 3.55 | 1.94 | 1.77 | 0.29 | 0 | 0.41 | 1.31 | 1.49 | 0.01 | 3.39 | 3.00 |
| 3.65 | 2.73 | 0.98 | 0 | 0 | 0.52 | 1.43 | 1.09 | 0.35 | 4.50 | 2.15 |
| 3.75 | 5.22 | 0.55 | 0 | 0 | 0.86 | 1.41 | 0.77 | 3.44 | 2.85 | 2.51 |
| 3.85 | 5.46 | 0.45 | 0.03 | 0 | 1.11 | 1.22 | 0.53 | 5.85 | 0.73 | 2.82 |
| 3.95 | 4.35 | 0.79 | 0.24 | 0 | 0.96 | 1.22 | 0.42 | 1.89 | 0.07 | 2.30 |
| 4.05 | 2.39 | 1.39 | 1.00 | 0 | 0.70 | 1.70 | 0.38 | 0.17 | 0.02 | 1.05 |
| 4.15 | 0.75 | 1.74 | 2.95 | 0 | 0.50 | 2.36 | 0.51 | 0 | 0.12 | 0.43 |
| 4.25 | 0.74 | 1.70 | 4.85 | 0 | 0.52 | 2.86 | 0.88 | 0 | 0.49 | 0.07 |
| 4.35 | 2.36 | 1.26 | 5.10 | 0 | 0.63 | 2.90 | 1.35 | 0.02 | 1.22 | 0.03 |
| 4.45 | 4.23 | 0.94 | 3.19 | 0 | 0.85 | 2.28 | 1.57 | 0.11 | 1.88 | 0.33 |
| 4.55 | 4.95 | 0.82 | 0.98 | 0.04 | 1.11 | 1.39 | 1.41 | 0.63 | 2.02 | 0.83 |
| 4.65 | 3.35 | 0.84 | 0.21 | 0.24 | 1.47 | 0.72 | 0.98 | 2.23 | 1.46 | 2.10 |
| 4.75 | 1.07 | 0.93 | 0.02 | 0.76 | 1.71 | 0.36 | 0.70 | 4.40 | 0.76 | 2.81 |
| 4.85 | 0.20 | 1.14 | 0 | 1.19 | 1.81 | 0.15 | 0.63 | 5.63 | 0.32 | 4.19 |
| 4.95 | 0.05 | 1.29 | 0 | 1.25 | 1.73 | 0.05 | 0.77 | 5.06 | 0.09 | 3.84 |
| 5.05 | 0 | 1.42 | 0 | 1.15 | 1.56 | 0.05 | 0.97 | 2.57 | 0.01 | 2.47 |
| 5.15 | 0 | 1.20 | 0 | 1.64 | 1.30 | 0.11 | 1.15 | 0.94 | 0 | 1.12 |
| 5.25 | 0 | 0.73 | 0.02 | 1.83 | 1.10 | 0.22 | 1.20 | 0.18 | 0 | 0.34 |
| 5.35 | 0 | 0.46 | 0.16 | 1.26 | 0.92 | 0.40 | 1.09 | 0.04 | 0.02 | 0.06 |
| 5.45 | 0.06 | 0.44 | 0.78 | 0.45 | 0.75 | 0.61 | 1.00 | 0 | 0.17 | 0 |
| 5.55 | 0.19 | 0.68 | 2.17 | 0.10 | 0.63 | 0.78 | 0.85 | 0 | 0.50 | 0.04 |
| 5.65 | 1.18 | 1.12 | 3.06 | 0.03 | 0.60 | 1.18 | 0.73 | 0 | 1.04 | 0.24 |
| 5.75 | 2.69 | 1.39 | 2.73 | 0.03 | 0.62 | 1.62 | 0.73 | 0 | 1.31 | 0.67 |
| 5.85 | 4.28 | 1.51 | 1.34 | 0.15 | 0.74 | 1.70 | 0.78 | 0 | 1.43 | 1.24 |
| 5.95 | 5.12 | 1.33 | 0.36 | 0.36 | 0.85 | 1.55 | 0.96 | 0.02 | 1.37 | 1.51 |

At 925 K:

| r (Å) | Be–Be | Be–F | Be–Cr | Be–Pt | F–F | F–Cr | F–Pt | Cr–Cr | Cr–Pt | Pt–Pt |
| --- | --- | --- | --- | --- | --- | --- | --- | --- | --- | --- |
| 1.35 | 0 | 0.24 | 0 | 0 | 0 | 0 | 0 | 0 | 0 | 0 |
| 1.45 | 0 | 4.85 | 0 | 0 | 0 | 0 | 0 | 0 | 0 | 0 |
| 1.55 | 0 | 10.51 | 0 | 0 | 0 | 0 | 0 | 0 | 0 | 0 |
| 1.65 | 0 | 5.92 | 0 | 0 | 0 | 0.04 | 0 | 0 | 0 | 0 |
| 1.75 | 0 | 1.59 | 0 | 0 | 0 | 1.34 | 0.01 | 0 | 0 | 0 |
| 1.85 | 0 | 0.33 | 0 | 0 | 0 | 8.47 | 1.20 | 0 | 0 | 0 |
| 1.95 | 0 | 0.06 | 0 | 0 | 0 | 9.57 | 6.76 | 0 | 0 | 0 |
| 2.05 | 0 | 0 | 0 | 0 | 0 | 3.49 | 5.32 | 0 | 0 | 0 |
| 2.15 | 0 | 0 | 0 | 0 | 0.02 | 0.59 | 1.17 | 0 | 0 | 0 |
| 2.25 | 0 | 0 | 0 | 0 | 0.16 | 0.06 | 0.10 | 0 | 0 | 0 |
| 2.35 | 0 | 0 | 0 | 0 | 0.60 | 0.01 | 0.01 | 0 | 0 | 0 |
| 2.45 | 0 | 0 | 0 | 0 | 1.54 | 0 | 0 | 0 | 0 | 0 |
| 2.55 | 0 | 0.01 | 0 | 0 | 2.37 | 0 | 0 | 0 | 0 | 0 |
| 2.65 | 0 | 0.03 | 0 | 0 | 3.01 | 0 | 0.01 | 0 | 0 | 0 |
| 2.75 | 0 | 0.12 | 0 | 0 | 2.96 | 0 | 0.04 | 0 | 0 | 0 |
| 2.85 | 0 | 0.31 | 0 | 0 | 2.47 | 0 | 0.12 | 0 | 0 | 0.01 |
| 2.95 | 0 | 0.71 | 0.21 | 0 | 1.68 | 0 | 0.26 | 0 | 0 | 0 |
| 3.05 | 0.05 | 1.15 | 1.51 | 0 | 1.11 | 0.01 | 0.55 | 0 | 0 | 0.12 |
| 3.15 | 0 | 1.82 | 5.26 | 0 | 0.77 | 0.06 | 0.82 | 0 | 0.01 | 0.62 |
| 3.25 | 0.12 | 2.13 | 10.73 | 0 | 0.61 | 0.17 | 1.09 | 0 | 0.03 | 2.14 |
| 3.35 | 0.31 | 2.39 | 9.15 | 0 | 0.52 | 0.35 | 1.32 | 0 | 0.21 | 3.73 |
| 3.45 | 0.99 | 2.29 | 3.97 | 0 | 0.48 | 0.72 | 1.38 | 0.01 | 1.18 | 4.81 |
| 3.55 | 1.93 | 1.82 | 1.17 | 0 | 0.51 | 1.02 | 1.32 | 0.08 | 2.76 | 3.38 |
| 3.65 | 3.17 | 1.30 | 0.21 | 0 | 0.61 | 1.24 | 1.13 | 0.93 | 3.86 | 2.48 |
| 3.75 | 4.88 | 0.97 | 0.06 | 0 | 0.84 | 1.41 | 0.86 | 3.34 | 3.14 | 2.84 |
| 3.85 | 4.35 | 0.85 | 0.12 | 0 | 1.00 | 1.48 | 0.68 | 4.53 | 1.43 | 2.75 |
| 3.95 | 3.62 | 1.02 | 0.38 | 0 | 0.94 | 1.61 | 0.53 | 2.45 | 0.36 | 2.22 |
| 4.05 | 2.24 | 1.28 | 1.14 | 0 | 0.74 | 1.92 | 0.54 | 0.47 | 0.08 | 1.13 |
| 4.15 | 1.57 | 1.44 | 2.59 | 0 | 0.58 | 2.34 | 0.64 | 0.06 | 0.18 | 0.48 |
| 4.25 | 1.16 | 1.44 | 3.99 | 0 | 0.57 | 2.61 | 0.91 | 0 | 0.48 | 0.11 |
| 4.35 | 2.39 | 1.25 | 4.41 | 0 | 0.69 | 2.48 | 1.15 | 0.04 | 1.06 | 0.12 |
| 4.45 | 3.13 | 1.08 | 3.29 | 0 | 0.89 | 2.17 | 1.33 | 0.18 | 1.65 | 0.25 |
| 4.55 | 4.49 | 0.93 | 1.82 | 0.08 | 1.08 | 1.50 | 1.31 | 0.75 | 1.87 | 0.76 |
| 4.65 | 3.52 | 0.96 | 0.70 | 0.23 | 1.32 | 0.93 | 1.00 | 2.05 | 1.49 | 1.60 |
| 4.75 | 1.63 | 1.04 | 0.15 | 0.61 | 1.53 | 0.51 | 0.86 | 3.61 | 0.99 | 2.80 |
| 4.85 | 0.87 | 1.04 | 0.03 | 0.93 | 1.61 | 0.26 | 0.83 | 4.93 | 0.46 | 3.49 |
| 4.95 | 0.23 | 1.16 | 0 | 1.11 | 1.61 | 0.14 | 0.84 | 4.56 | 0.16 | 3.46 |
| 5.05 | 0.03 | 1.23 | 0 | 1.27 | 1.49 | 0.09 | 0.99 | 3.20 | 0.06 | 2.77 |
| 5.15 | 0.02 | 1.17 | 0.02 | 1.54 | 1.35 | 0.11 | 1.09 | 1.64 | 0.01 | 1.60 |
| 5.25 | 0 | 0.82 | 0.13 | 1.67 | 1.17 | 0.20 | 1.08 | 0.68 | 0.01 | 0.86 |
| 5.35 | 0.03 | 0.62 | 0.43 | 1.36 | 1.02 | 0.35 | 1.02 | 0.21 | 0.03 | 0.33 |
| 5.45 | 0.19 | 0.57 | 1.04 | 0.80 | 0.87 | 0.56 | 0.91 | 0.03 | 0.14 | 0.12 |
| 5.55 | 0.41 | 0.75 | 1.82 | 0.22 | 0.74 | 0.84 | 0.84 | 0 | 0.38 | 0.12 |
| 5.65 | 1.27 | 1.02 | 2.60 | 0.11 | 0.69 | 1.15 | 0.81 | 0 | 0.76 | 0.27 |
| 5.75 | 2.32 | 1.24 | 2.26 | 0.08 | 0.71 | 1.44 | 0.78 | 0 | 1.27 | 0.65 |
| 5.85 | 3.55 | 1.37 | 1.50 | 0.11 | 0.77 | 1.56 | 0.86 | 0.01 | 1.51 | 0.94 |
| 5.95 | 4.02 | 1.27 | 0.72 | 0.36 | 0.86 | 1.46 | 0.94 | 0.03 | 1.47 | 1.21 |

At 1250 K:

| r (Å) | Be–Be | Be–F | Be–Cr | Be–Pt | F–F | F–Cr | F–Pt | Cr–Cr | Cr–Pt | Pt–Pt |
| --- | --- | --- | --- | --- | --- | --- | --- | --- | --- | --- |
| 1.25 | 0 | 0.01 | 0 | 0 | 0 | 0 | 0 | 0 | 0 | 0 |
| 1.35 | 0 | 0.51 | 0 | 0 | 0 | 0 | 0 | 0 | 0 | 0 |
| 1.45 | 0 | 5.32 | 0 | 0 | 0 | 0 | 0 | 0 | 0 | 0 |
| 1.55 | 0 | 8.82 | 0 | 0 | 0 | 0 | 0 | 0 | 0 | 0 |
| 1.65 | 0 | 5.90 | 0 | 0 | 0 | 0.05 | 0 | 0 | 0 | 0 |
| 1.75 | 0 | 2.12 | 0 | 0 | 0 | 2.01 | 0.03 | 0 | 0 | 0 |
| 1.85 | 0 | 0.65 | 0 | 0 | 0 | 7.74 | 1.48 | 0 | 0 | 0 |
| 1.95 | 0 | 0.20 | 0 | 0 | 0 | 8.62 | 6.18 | 0 | 0 | 0 |
| 2.05 | 0 | 0.06 | 0 | 0 | 0 | 3.93 | 4.91 | 0 | 0 | 0 |
| 2.15 | 0 | 0.02 | 0 | 0 | 0.06 | 1.12 | 1.68 | 0 | 0 | 0 |
| 2.25 | 0 | 0.01 | 0 | 0 | 0.26 | 0.26 | 0.37 | 0 | 0 | 0 |
| 2.35 | 0 | 0 | 0 | 0 | 0.81 | 0.04 | 0.06 | 0 | 0 | 0 |
| 2.45 | 0 | 0.01 | 0 | 0 | 1.58 | 0.02 | 0.01 | 0 | 0 | 0 |
| 2.55 | 0 | 0.02 | 0 | 0 | 2.31 | 0 | 0.01 | 0 | 0 | 0 |
| 2.65 | 0 | 0.07 | 0 | 0 | 2.66 | 0 | 0.04 | 0 | 0 | 0 |
| 2.75 | 0 | 0.17 | 0 | 0 | 2.65 | 0 | 0.11 | 0 | 0 | 0 |
| 2.85 | 0.05 | 0.42 | 0.08 | 0 | 2.23 | 0 | 0.20 | 0 | 0 | 0 |
| 2.95 | 0 | 0.78 | 0.57 | 0 | 1.71 | 0.01 | 0.37 | 0 | 0 | 0.10 |
| 3.05 | 0.05 | 1.22 | 1.83 | 0 | 1.25 | 0.03 | 0.57 | 0 | 0.01 | 0.24 |
| 3.15 | 0.05 | 1.54 | 4.58 | 0 | 0.85 | 0.07 | 0.79 | 0 | 0.01 | 0.80 |
| 3.25 | 0.25 | 1.84 | 8.14 | 0 | 0.68 | 0.16 | 0.95 | 0 | 0.10 | 2.22 |
| 3.35 | 0.48 | 1.96 | 8.40 | 0 | 0.61 | 0.36 | 1.09 | 0 | 0.38 | 3.66 |
| 3.45 | 1.12 | 1.95 | 5.38 | 0 | 0.58 | 0.57 | 1.14 | 0 | 1.20 | 4.72 |
| 3.55 | 2.29 | 1.82 | 2.40 | 0 | 0.59 | 0.80 | 1.13 | 0.17 | 2.23 | 3.50 |
| 3.65 | 3.24 | 1.51 | 0.73 | 0 | 0.64 | 1.13 | 1.07 | 0.97 | 3.13 | 2.85 |
| 3.75 | 3.76 | 1.30 | 0.21 | 0 | 0.83 | 1.34 | 0.90 | 2.90 | 3.11 | 2.39 |
| 3.85 | 3.78 | 1.15 | 0.32 | 0 | 0.95 | 1.57 | 0.80 | 3.95 | 1.96 | 1.97 |
| 3.95 | 3.59 | 1.20 | 0.53 | 0 | 0.95 | 1.84 | 0.72 | 2.76 | 0.78 | 1.76 |
| 4.05 | 2.09 | 1.32 | 1.24 | 0 | 0.82 | 2.10 | 0.72 | 0.97 | 0.30 | 1.41 |
| 4.15 | 1.91 | 1.35 | 2.28 | 0 | 0.67 | 2.26 | 0.83 | 0.21 | 0.27 | 0.80 |
| 4.25 | 1.89 | 1.31 | 3.25 | 0 | 0.67 | 2.32 | 0.95 | 0.05 | 0.56 | 0.46 |
| 4.35 | 1.95 | 1.12 | 3.53 | 0.01 | 0.71 | 2.32 | 1.07 | 0.12 | 0.90 | 0.36 |
| 4.45 | 2.64 | 1.11 | 3.47 | 0.05 | 0.87 | 2.00 | 1.17 | 0.37 | 1.37 | 0.52 |
| 4.55 | 3.46 | 1.02 | 2.28 | 0.11 | 1.05 | 1.59 | 1.20 | 0.81 | 1.57 | 0.84 |
| 4.65 | 3.85 | 1.07 | 1.14 | 0.26 | 1.19 | 1.10 | 1.05 | 1.63 | 1.49 | 1.27 |
| 4.75 | 2.37 | 1.08 | 0.52 | 0.39 | 1.34 | 0.74 | 0.96 | 3.09 | 1.07 | 2.16 |
| 4.85 | 1.46 | 1.01 | 0.17 | 0.91 | 1.41 | 0.39 | 0.89 | 4.22 | 0.66 | 2.68 |
| 4.95 | 0.42 | 1.09 | 0.04 | 1.15 | 1.46 | 0.24 | 0.87 | 3.98 | 0.31 | 2.97 |
| 5.05 | 0.28 | 1.14 | 0.04 | 1.38 | 1.41 | 0.15 | 0.93 | 3.33 | 0.15 | 2.66 |
| 5.15 | 0.07 | 1.07 | 0.05 | 1.35 | 1.36 | 0.17 | 0.99 | 2.37 | 0.04 | 2.33 |
| 5.25 | 0.05 | 0.91 | 0.15 | 1.39 | 1.25 | 0.22 | 0.97 | 1.20 | 0.03 | 1.36 |
| 5.35 | 0.11 | 0.75 | 0.42 | 1.16 | 1.11 | 0.33 | 0.92 | 0.58 | 0.06 | 0.81 |
| 5.45 | 0.25 | 0.65 | 0.95 | 0.85 | 0.99 | 0.50 | 0.93 | 0.21 | 0.15 | 0.42 |
| 5.55 | 0.56 | 0.77 | 1.61 | 0.58 | 0.89 | 0.75 | 0.87 | 0.04 | 0.34 | 0.33 |
| 5.65 | 1.15 | 0.97 | 2.16 | 0.33 | 0.83 | 1.04 | 0.86 | 0.01 | 0.72 | 0.40 |
| 5.75 | 1.92 | 1.14 | 2.20 | 0.13 | 0.79 | 1.34 | 0.84 | 0.01 | 1.03 | 0.59 |
| 5.85 | 2.82 | 1.26 | 1.62 | 0.21 | 0.82 | 1.44 | 0.90 | 0.01 | 1.34 | 0.91 |
| 5.95 | 3.28 | 1.23 | 0.95 | 0.40 | 0.84 | 1.43 | 0.96 | 0.06 | 1.48 | 0.99 |

At 1550 K:

| r (Å) | Be–Be | Be–F | Be–Cr | Be–Pt | F–F | F–Cr | F–Pt | Cr–Cr | Cr–Pt | Pt–Pt |
| --- | --- | --- | --- | --- | --- | --- | --- | --- | --- | --- |
| 1.25 | 0 | 0.01 | 0 | 0 | 0 | 0 | 0 | 0 | 0 | 0 |
| 1.35 | 0 | 0.97 | 0 | 0 | 0 | 0 | 0 | 0 | 0 | 0 |
| 1.45 | 0 | 5.23 | 0 | 0 | 0 | 0 | 0 | 0 | 0 | 0 |
| 1.55 | 0 | 8.12 | 0 | 0 | 0 | 0 | 0 | 0 | 0 | 0 |
| 1.65 | 0 | 5.48 | 0 | 0 | 0 | 0.12 | 0 | 0 | 0 | 0 |
| 1.75 | 0 | 2.47 | 0 | 0 | 0 | 2.11 | 0.06 | 0 | 0 | 0 |
| 1.85 | 0 | 0.92 | 0 | 0 | 0 | 7.42 | 1.79 | 0 | 0 | 0 |
| 1.95 | 0 | 0.33 | 0 | 0 | 0 | 8.01 | 5.47 | 0 | 0 | 0 |
| 2.05 | 0 | 0.10 | 0 | 0 | 0.02 | 4.22 | 4.83 | 0 | 0 | 0 |
| 2.15 | 0 | 0.07 | 0 | 0 | 0.10 | 1.42 | 1.97 | 0 | 0 | 0 |
| 2.25 | 0 | 0.02 | 0 | 0 | 0.38 | 0.43 | 0.52 | 0 | 0 | 0 |
| 2.35 | 0 | 0.03 | 0 | 0 | 0.87 | 0.13 | 0.14 | 0 | 0 | 0 |
| 2.45 | 0 | 0.05 | 0 | 0 | 1.58 | 0.03 | 0.05 | 0 | 0 | 0 |
| 2.55 | 0 | 0.07 | 0 | 0 | 2.21 | 0.01 | 0.03 | 0 | 0 | 0 |
| 2.65 | 0 | 0.14 | 0 | 0 | 2.50 | 0.01 | 0.08 | 0 | 0 | 0 |
| 2.75 | 0 | 0.30 | 0 | 0 | 2.44 | 0 | 0.16 | 0 | 0 | 0 |
| 2.85 | 0.11 | 0.47 | 0.08 | 0 | 2.10 | 0.01 | 0.28 | 0 | 0 | 0 |
| 2.95 | 0.05 | 0.75 | 0.66 | 0 | 1.68 | 0.01 | 0.38 | 0 | 0 | 0.17 |
| 3.05 | 0.10 | 1.12 | 2.09 | 0 | 1.27 | 0.03 | 0.60 | 0 | 0.02 | 0.41 |
| 3.15 | 0.14 | 1.37 | 4.10 | 0 | 0.95 | 0.08 | 0.73 | 0 | 0.03 | 0.94 |
| 3.25 | 0.30 | 1.63 | 7.33 | 0 | 0.77 | 0.15 | 0.89 | 0 | 0.18 | 2.50 |
| 3.35 | 0.64 | 1.67 | 7.12 | 0 | 0.65 | 0.32 | 0.91 | 0.02 | 0.33 | 3.66 |
| 3.45 | 1.48 | 1.85 | 6.13 | 0 | 0.62 | 0.48 | 1.01 | 0.03 | 0.98 | 4.01 |
| 3.55 | 2.07 | 1.81 | 3.04 | 0 | 0.62 | 0.74 | 1.04 | 0.21 | 2.08 | 3.81 |
| 3.65 | 2.70 | 1.54 | 1.32 | 0 | 0.71 | 1.05 | 1.00 | 1.29 | 2.82 | 2.95 |
| 3.75 | 3.87 | 1.48 | 0.58 | 0 | 0.84 | 1.33 | 0.93 | 2.85 | 2.91 | 2.22 |
| 3.85 | 3.44 | 1.33 | 0.43 | 0 | 0.96 | 1.60 | 0.86 | 3.32 | 2.12 | 2.05 |
| 3.95 | 3.19 | 1.29 | 0.71 | 0 | 0.97 | 1.88 | 0.83 | 2.56 | 1.21 | 1.66 |
| 4.05 | 2.59 | 1.30 | 1.41 | 0 | 0.85 | 2.06 | 0.84 | 1.31 | 0.48 | 1.10 |
| 4.15 | 2.17 | 1.35 | 2.05 | 0 | 0.73 | 2.30 | 0.88 | 0.39 | 0.46 | 0.99 |
| 4.25 | 1.53 | 1.24 | 2.89 | 0.01 | 0.68 | 2.25 | 0.99 | 0.13 | 0.60 | 0.63 |
| 4.35 | 2.05 | 1.26 | 3.20 | 0.02 | 0.75 | 2.20 | 1.04 | 0.14 | 0.87 | 0.40 |
| 4.45 | 2.48 | 1.17 | 3.01 | 0.06 | 0.86 | 1.99 | 1.12 | 0.39 | 1.25 | 0.44 |
| 4.55 | 3.01 | 1.01 | 2.25 | 0.10 | 0.99 | 1.64 | 1.14 | 0.72 | 1.25 | 0.77 |
| 4.65 | 3.00 | 1.05 | 1.51 | 0.30 | 1.13 | 1.21 | 1.07 | 1.65 | 1.38 | 1.12 |
| 4.75 | 2.64 | 1.03 | 0.75 | 0.50 | 1.22 | 0.79 | 1.01 | 2.86 | 1.08 | 1.75 |
| 4.85 | 1.67 | 1.05 | 0.42 | 0.84 | 1.33 | 0.49 | 0.92 | 3.37 | 0.78 | 2.22 |
| 4.95 | 1.25 | 1.07 | 0.19 | 0.99 | 1.38 | 0.34 | 0.91 | 3.74 | 0.47 | 2.64 |
| 5.05 | 0.46 | 1.05 | 0.08 | 1.21 | 1.35 | 0.21 | 0.91 | 3.22 | 0.22 | 2.74 |
| 5.15 | 0.20 | 0.99 | 0.09 | 1.28 | 1.33 | 0.21 | 0.91 | 2.68 | 0.12 | 2.23 |
| 5.25 | 0.11 | 0.97 | 0.28 | 1.35 | 1.25 | 0.24 | 0.91 | 1.70 | 0.06 | 1.78 |
| 5.35 | 0.28 | 0.84 | 0.46 | 1.40 | 1.15 | 0.31 | 0.90 | 0.89 | 0.09 | 1.25 |
| 5.45 | 0.35 | 0.76 | 1.01 | 0.94 | 1.05 | 0.47 | 0.89 | 0.43 | 0.16 | 0.75 |
| 5.55 | 0.73 | 0.82 | 1.47 | 0.53 | 0.96 | 0.76 | 0.86 | 0.16 | 0.37 | 0.62 |
| 5.65 | 0.97 | 0.92 | 1.84 | 0.40 | 0.89 | 0.98 | 0.87 | 0.04 | 0.61 | 0.49 |
| 5.75 | 1.65 | 1.07 | 1.93 | 0.26 | 0.88 | 1.24 | 0.89 | 0.02 | 1.00 | 0.62 |
| 5.85 | 2.62 | 1.15 | 1.62 | 0.30 | 0.87 | 1.32 | 0.95 | 0 | 1.23 | 0.80 |
| 5.95 | 2.77 | 1.20 | 1.13 | 0.34 | 0.88 | 1.33 | 0.99 | 0.04 | 1.36 | 0.87 |

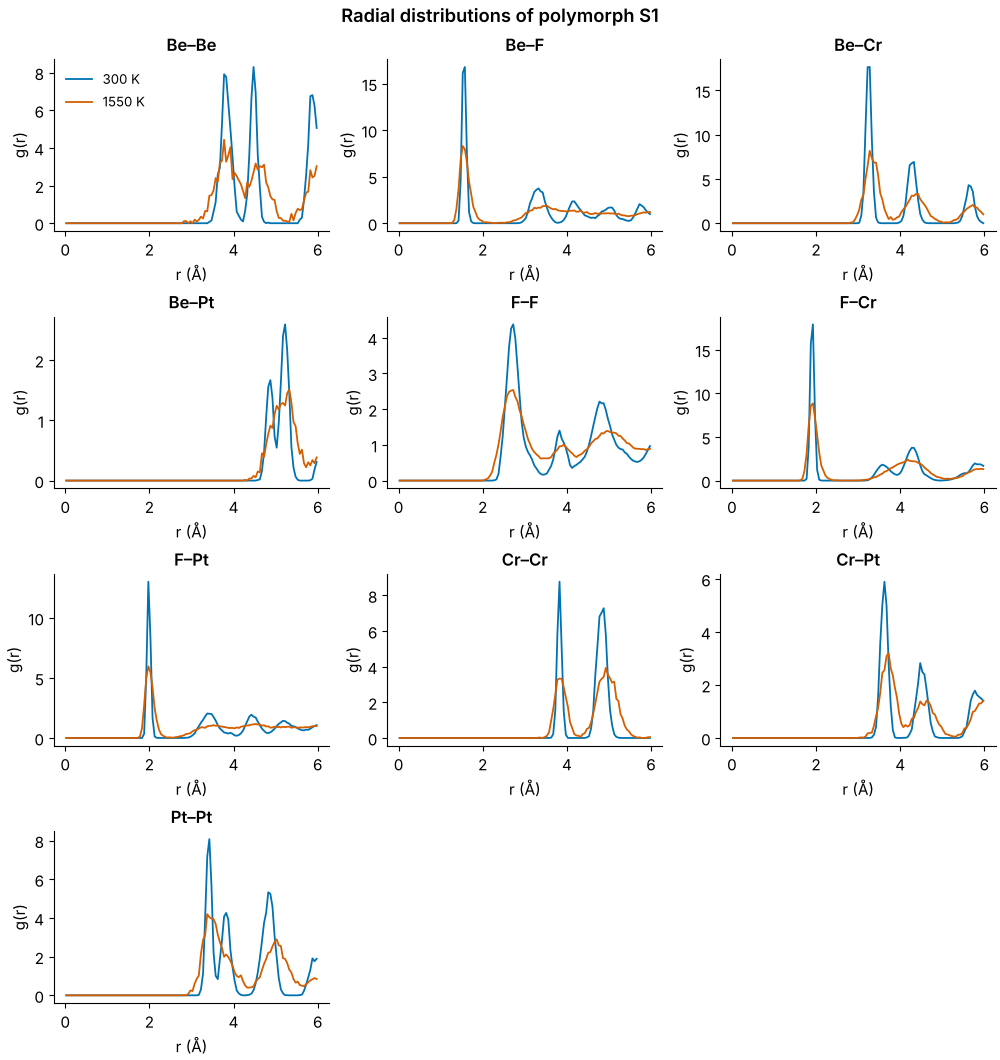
The radial distribution of each pair of elements in polymorph S1, at 300 and 1550 K.

The number of neighbours is the integral of 4πr²ρ g(r) out to the minimum after the first peak, on the finer steps. A peak under 0.8 doesn't count, and a pair is left out unless g(r), smoothed, then falls to under 1 and under 0.6 of the peak within the range gathered.

| T (K) | Pair | Peak (Å) | Height | Minimum (Å) | Of the second round the first | Of the first round the second |
| --- | --- | --- | --- | --- | --- | --- |
| 300 | Be–Be | 3.78 | 7.9 | 4.20 | 2.00 | 2.00 |
| 600 | Be–Be | 3.78 | 5.7 | 4.20 | 1.99 | 1.99 |
| 300 | Be–F | 1.58 | 16.8 | 1.95 | 4.00 | 0.33 |
| 600 | Be–F | 1.53 | 13.4 | 2.10 | 4.00 | 0.33 |
| 925 | Be–F | 1.58 | 10.6 | 2.30 | 4.00 | 0.33 |
| 1250 | Be–F | 1.53 | 9.2 | 2.35 | 4.00 | 0.33 |
| 1550 | Be–F | 1.53 | 8.3 | 2.30 | 3.99 | 0.33 |
| 300 | Be–Cr | 3.28 | 17.6 | 3.70 | 4.00 | 2.00 |
| 600 | Be–Cr | 3.28 | 13.4 | 3.75 | 4.00 | 2.00 |
| 925 | Be–Cr | 3.23 | 10.8 | 3.80 | 4.01 | 2.00 |
| 1250 | Be–Cr | 3.28 | 8.8 | 3.80 | 4.00 | 2.00 |
| 1550 | Be–Cr | 3.28 | 8.2 | 3.85 | 4.03 | 2.02 |
| 300 | Be–Pt | 5.23 | 2.6 | 5.70 | 3.00 | 1.50 |
| 600 | Be–Pt | 5.23 | 2.0 | 5.70 | 3.00 | 1.50 |
| 925 | Be–Pt | 5.23 | 1.8 | 5.75 | 3.01 | 1.51 |
| 1250 | Be–Pt | 5.28 | 1.5 | 5.80 | 3.01 | 1.51 |
| 1550 | Be–Pt | 5.33 | 1.5 | 5.80 | 3.03 | 1.51 |
| 300 | F–F | 2.73 | 4.4 | 3.45 | 9.85 | 9.85 |
| 600 | F–F | 2.68 | 3.6 | 3.45 | 9.79 | 9.79 |
| 925 | F–F | 2.68 | 3.1 | 3.50 | 9.83 | 9.83 |
| 1250 | F–F | 2.73 | 2.7 | 3.50 | 9.67 | 9.67 |
| 1550 | F–F | 2.73 | 2.5 | 3.50 | 9.52 | 9.52 |
| 300 | F–Cr | 1.93 | 17.9 | 2.35 | 1.00 | 6.00 |
| 600 | F–Cr | 1.93 | 13.8 | 2.40 | 1.00 | 6.00 |
| 925 | F–Cr | 1.93 | 11.3 | 2.55 | 1.00 | 6.00 |
| 1250 | F–Cr | 1.93 | 9.7 | 2.75 | 1.00 | 6.00 |
| 1550 | F–Cr | 1.93 | 8.9 | 2.75 | 1.00 | 6.00 |
| 300 | F–Pt | 1.98 | 13.0 | 2.40 | 0.67 | 4.00 |
| 600 | F–Pt | 1.98 | 9.5 | 2.45 | 0.67 | 4.00 |
| 925 | F–Pt | 1.98 | 7.9 | 2.55 | 0.67 | 4.00 |
| 1250 | F–Pt | 1.98 | 7.1 | 2.55 | 0.67 | 4.00 |
| 1550 | F–Pt | 1.98 | 6.0 | 2.55 | 0.67 | 4.01 |
| 300 | Cr–Cr | 3.83 | 8.8 | 4.15 | 2.00 | 2.00 |
| 600 | Cr–Cr | 3.83 | 6.3 | 4.25 | 2.00 | 2.00 |
| 925 | Cr–Cr | 3.83 | 4.8 | 4.30 | 2.00 | 2.00 |
| 1250 | Cr–Cr | 3.83 | 4.1 | 4.30 | 2.00 | 2.00 |
| 1550 | Cr–Cr | 3.83 | 3.3 | 4.30 | 2.00 | 2.00 |
| 300 | Cr–Pt | 3.62 | 5.9 | 4.05 | 2.00 | 2.00 |
| 600 | Cr–Pt | 3.62 | 4.7 | 4.05 | 2.00 | 2.00 |
| 925 | Cr–Pt | 3.62 | 3.9 | 4.10 | 2.01 | 2.01 |
| 1250 | Cr–Pt | 3.73 | 3.4 | 4.15 | 2.04 | 2.04 |
| 1550 | Cr–Pt | 3.73 | 3.2 | 4.15 | 2.05 | 2.05 |
| 600 | Pt–Pt | 3.43 | 5.7 | 4.35 | 4.01 | 4.01 |
| 925 | Pt–Pt | 3.43 | 4.9 | 4.35 | 4.00 | 4.00 |
| 1250 | Pt–Pt | 3.48 | 4.9 | 4.35 | 3.97 | 3.97 |
| 1550 | Pt–Pt | 3.38 | 4.2 | 4.40 | 3.98 | 3.98 |

### Vibrational spectra

Each element's spectrum is the power of the Fourier transform of its velocities, in overlapping windows of 4 ps, with the frequencies corrected for the time step. For comparison the 816 harmonic modes of the same box were found at 0 K by finite displacements, up to 26.0 THz, and none is imaginary beyond 0.3i THz. The difference between the two is from expansion and anharmonic motion.

The spectrum of Be in 1/THz, smoothed by a Gaussian of σ = 0.30 THz, up to 29.8 THz and without the empty rows:

| THz | Harmonic | 300 K | 600 K | 925 K | 1250 K | 1550 K |
| --- | --- | --- | --- | --- | --- | --- |
| 0.25 | 0.001 | 0.000 | 0.000 | 0.000 | 0.000 | 0.000 |
| 0.75 | 0.000 | 0.001 | 0.001 | 0.000 | 0.001 | 0.001 |
| 1.25 | 0.002 | 0.002 | 0.002 | 0.002 | 0.003 | 0.003 |
| 1.75 | 0.003 | 0.005 | 0.004 | 0.003 | 0.005 | 0.005 |
| 2.25 | 0.005 | 0.005 | 0.005 | 0.005 | 0.006 | 0.006 |
| 2.75 | 0.008 | 0.007 | 0.008 | 0.009 | 0.010 | 0.011 |
| 3.25 | 0.015 | 0.015 | 0.016 | 0.016 | 0.016 | 0.017 |
| 3.75 | 0.019 | 0.019 | 0.019 | 0.019 | 0.018 | 0.018 |
| 4.25 | 0.017 | 0.018 | 0.019 | 0.020 | 0.019 | 0.020 |
| 4.75 | 0.020 | 0.019 | 0.018 | 0.019 | 0.018 | 0.019 |
| 5.25 | 0.018 | 0.017 | 0.016 | 0.017 | 0.016 | 0.018 |
| 5.75 | 0.017 | 0.016 | 0.015 | 0.016 | 0.015 | 0.016 |
| 6.25 | 0.014 | 0.014 | 0.013 | 0.014 | 0.014 | 0.015 |
| 6.75 | 0.014 | 0.016 | 0.013 | 0.014 | 0.014 | 0.016 |
| 7.25 | 0.012 | 0.012 | 0.012 | 0.013 | 0.013 | 0.016 |
| 7.75 | 0.012 | 0.011 | 0.011 | 0.012 | 0.013 | 0.016 |
| 8.25 | 0.007 | 0.009 | 0.010 | 0.011 | 0.013 | 0.016 |
| 8.75 | 0.011 | 0.011 | 0.012 | 0.013 | 0.014 | 0.016 |
| 9.25 | 0.017 | 0.015 | 0.014 | 0.014 | 0.014 | 0.016 |
| 9.75 | 0.017 | 0.014 | 0.013 | 0.014 | 0.014 | 0.015 |
| 10.25 | 0.009 | 0.011 | 0.013 | 0.014 | 0.015 | 0.015 |
| 10.75 | 0.011 | 0.014 | 0.016 | 0.015 | 0.015 | 0.015 |
| 11.25 | 0.018 | 0.016 | 0.014 | 0.012 | 0.013 | 0.016 |
| 11.75 | 0.016 | 0.011 | 0.009 | 0.009 | 0.012 | 0.016 |
| 12.25 | 0.006 | 0.005 | 0.006 | 0.008 | 0.012 | 0.017 |
| 12.75 | 0.002 | 0.004 | 0.005 | 0.008 | 0.013 | 0.020 |
| 13.25 | 0.002 | 0.003 | 0.005 | 0.009 | 0.016 | 0.024 |
| 13.75 | 0.001 | 0.003 | 0.006 | 0.013 | 0.022 | 0.031 |
| 14.25 | 0.001 | 0.005 | 0.011 | 0.022 | 0.029 | 0.036 |
| 14.75 | 0.003 | 0.015 | 0.022 | 0.028 | 0.032 | 0.039 |
| 15.25 | 0.026 | 0.031 | 0.026 | 0.025 | 0.032 | 0.041 |
| 15.75 | 0.038 | 0.024 | 0.018 | 0.022 | 0.035 | 0.046 |
| 16.25 | 0.019 | 0.011 | 0.014 | 0.025 | 0.042 | 0.048 |
| 16.75 | 0.004 | 0.008 | 0.016 | 0.033 | 0.051 | 0.048 |
| 17.25 | 0.004 | 0.011 | 0.025 | 0.041 | 0.051 | 0.050 |
| 17.75 | 0.007 | 0.020 | 0.034 | 0.044 | 0.050 | 0.053 |
| 18.25 | 0.018 | 0.031 | 0.032 | 0.044 | 0.053 | 0.061 |
| 18.75 | 0.036 | 0.029 | 0.025 | 0.048 | 0.058 | 0.066 |
| 19.25 | 0.028 | 0.016 | 0.026 | 0.056 | 0.068 | 0.069 |
| 19.75 | 0.009 | 0.013 | 0.035 | 0.074 | 0.087 | 0.079 |
| 20.25 | 0.003 | 0.019 | 0.057 | 0.100 | 0.099 | 0.085 |
| 20.75 | 0.002 | 0.050 | 0.090 | 0.115 | 0.106 | 0.093 |
| 21.25 | 0.015 | 0.093 | 0.128 | 0.128 | 0.110 | 0.098 |
| 21.75 | 0.061 | 0.135 | 0.159 | 0.138 | 0.111 | 0.090 |
| 22.25 | 0.107 | 0.174 | 0.158 | 0.146 | 0.105 | 0.082 |
| 22.75 | 0.197 | 0.200 | 0.171 | 0.128 | 0.095 | 0.076 |
| 23.25 | 0.218 | 0.203 | 0.188 | 0.107 | 0.079 | 0.063 |
| 23.75 | 0.170 | 0.206 | 0.160 | 0.087 | 0.059 | 0.049 |
| 24.25 | 0.266 | 0.169 | 0.110 | 0.059 | 0.042 | 0.038 |
| 24.75 | 0.241 | 0.111 | 0.065 | 0.037 | 0.033 | 0.030 |
| 25.25 | 0.150 | 0.056 | 0.031 | 0.024 | 0.026 | 0.025 |
| 25.75 | 0.067 | 0.022 | 0.017 | 0.017 | 0.019 | 0.021 |
| 26.25 | 0.016 | 0.008 | 0.011 | 0.012 | 0.015 | 0.017 |
| 26.75 | 0.001 | 0.005 | 0.008 | 0.010 | 0.012 | 0.015 |
| 27.25 | 0.000 | 0.004 | 0.006 | 0.009 | 0.011 | 0.013 |
| 27.75 | 0.000 | 0.003 | 0.005 | 0.007 | 0.009 | 0.011 |
| 28.25 | 0.000 | 0.002 | 0.004 | 0.006 | 0.008 | 0.009 |
| 28.75 | 0.000 | 0.002 | 0.004 | 0.005 | 0.007 | 0.008 |
| 29.25 | 0.000 | 0.002 | 0.003 | 0.005 | 0.007 | 0.007 |
| 29.75 | 0.000 | 0.001 | 0.002 | 0.004 | 0.006 | 0.007 |

The spectrum of F in 1/THz, smoothed by a Gaussian of σ = 0.30 THz, up to 29.8 THz and without the empty rows:

| THz | Harmonic | 300 K | 600 K | 925 K | 1250 K | 1550 K |
| --- | --- | --- | --- | --- | --- | --- |
| 0.25 | 0.002 | 0.001 | 0.001 | 0.001 | 0.001 | 0.001 |
| 0.75 | 0.003 | 0.005 | 0.005 | 0.003 | 0.004 | 0.005 |
| 1.25 | 0.010 | 0.012 | 0.012 | 0.009 | 0.015 | 0.018 |
| 1.75 | 0.018 | 0.021 | 0.021 | 0.019 | 0.026 | 0.027 |
| 2.25 | 0.023 | 0.023 | 0.026 | 0.027 | 0.030 | 0.032 |
| 2.75 | 0.034 | 0.029 | 0.034 | 0.037 | 0.039 | 0.043 |
| 3.25 | 0.046 | 0.045 | 0.049 | 0.051 | 0.053 | 0.056 |
| 3.75 | 0.063 | 0.066 | 0.066 | 0.064 | 0.064 | 0.066 |
| 4.25 | 0.069 | 0.073 | 0.074 | 0.072 | 0.073 | 0.073 |
| 4.75 | 0.077 | 0.078 | 0.077 | 0.079 | 0.078 | 0.078 |
| 5.25 | 0.085 | 0.083 | 0.078 | 0.079 | 0.076 | 0.077 |
| 5.75 | 0.083 | 0.079 | 0.079 | 0.080 | 0.079 | 0.078 |
| 6.25 | 0.091 | 0.086 | 0.084 | 0.084 | 0.085 | 0.086 |
| 6.75 | 0.094 | 0.095 | 0.090 | 0.091 | 0.089 | 0.093 |
| 7.25 | 0.090 | 0.091 | 0.090 | 0.091 | 0.090 | 0.093 |
| 7.75 | 0.084 | 0.082 | 0.082 | 0.083 | 0.087 | 0.086 |
| 8.25 | 0.049 | 0.061 | 0.065 | 0.072 | 0.076 | 0.078 |
| 8.75 | 0.046 | 0.057 | 0.064 | 0.071 | 0.071 | 0.072 |
| 9.25 | 0.058 | 0.065 | 0.068 | 0.067 | 0.065 | 0.063 |
| 9.75 | 0.061 | 0.058 | 0.056 | 0.054 | 0.055 | 0.056 |
| 10.25 | 0.039 | 0.042 | 0.046 | 0.048 | 0.048 | 0.047 |
| 10.75 | 0.036 | 0.043 | 0.047 | 0.044 | 0.041 | 0.041 |
| 11.25 | 0.047 | 0.046 | 0.041 | 0.036 | 0.035 | 0.038 |
| 11.75 | 0.043 | 0.035 | 0.030 | 0.032 | 0.034 | 0.038 |
| 12.25 | 0.023 | 0.026 | 0.028 | 0.034 | 0.036 | 0.039 |
| 12.75 | 0.025 | 0.034 | 0.039 | 0.036 | 0.036 | 0.039 |
| 13.25 | 0.044 | 0.039 | 0.039 | 0.032 | 0.035 | 0.040 |
| 13.75 | 0.036 | 0.030 | 0.028 | 0.029 | 0.039 | 0.044 |
| 14.25 | 0.022 | 0.017 | 0.021 | 0.035 | 0.050 | 0.051 |
| 14.75 | 0.006 | 0.020 | 0.035 | 0.050 | 0.059 | 0.055 |
| 15.25 | 0.029 | 0.042 | 0.051 | 0.061 | 0.059 | 0.050 |
| 15.75 | 0.048 | 0.053 | 0.063 | 0.063 | 0.051 | 0.044 |
| 16.25 | 0.054 | 0.069 | 0.067 | 0.055 | 0.046 | 0.040 |
| 16.75 | 0.077 | 0.070 | 0.055 | 0.051 | 0.043 | 0.036 |
| 17.25 | 0.068 | 0.054 | 0.052 | 0.049 | 0.037 | 0.030 |
| 17.75 | 0.053 | 0.055 | 0.054 | 0.040 | 0.029 | 0.025 |
| 18.25 | 0.062 | 0.056 | 0.040 | 0.030 | 0.024 | 0.022 |
| 18.75 | 0.064 | 0.041 | 0.026 | 0.025 | 0.021 | 0.020 |
| 19.25 | 0.043 | 0.030 | 0.023 | 0.020 | 0.017 | 0.017 |
| 19.75 | 0.031 | 0.023 | 0.017 | 0.015 | 0.014 | 0.014 |
| 20.25 | 0.018 | 0.011 | 0.010 | 0.011 | 0.011 | 0.011 |
| 20.75 | 0.004 | 0.005 | 0.007 | 0.008 | 0.009 | 0.009 |
| 21.25 | 0.001 | 0.005 | 0.006 | 0.007 | 0.008 | 0.008 |
| 21.75 | 0.002 | 0.005 | 0.006 | 0.007 | 0.007 | 0.007 |
| 22.25 | 0.003 | 0.005 | 0.005 | 0.006 | 0.007 | 0.006 |
| 22.75 | 0.004 | 0.005 | 0.006 | 0.006 | 0.006 | 0.006 |
| 23.25 | 0.004 | 0.006 | 0.007 | 0.005 | 0.005 | 0.005 |
| 23.75 | 0.004 | 0.007 | 0.006 | 0.004 | 0.004 | 0.004 |
| 24.25 | 0.008 | 0.005 | 0.004 | 0.004 | 0.004 | 0.004 |
| 24.75 | 0.007 | 0.004 | 0.003 | 0.003 | 0.003 | 0.003 |
| 25.25 | 0.004 | 0.002 | 0.002 | 0.002 | 0.003 | 0.003 |
| 25.75 | 0.002 | 0.001 | 0.001 | 0.002 | 0.002 | 0.003 |
| 26.25 | 0.000 | 0.001 | 0.001 | 0.002 | 0.002 | 0.002 |
| 26.75 | 0.000 | 0.001 | 0.001 | 0.002 | 0.002 | 0.002 |
| 27.25 | 0.000 | 0.001 | 0.001 | 0.001 | 0.002 | 0.002 |
| 27.75 | 0.000 | 0.001 | 0.001 | 0.001 | 0.002 | 0.002 |
| 28.25 | 0.000 | 0.000 | 0.001 | 0.001 | 0.001 | 0.002 |
| 28.75 | 0.000 | 0.000 | 0.001 | 0.001 | 0.001 | 0.001 |
| 29.25 | 0.000 | 0.001 | 0.001 | 0.001 | 0.001 | 0.001 |
| 29.75 | 0.000 | 0.000 | 0.001 | 0.001 | 0.001 | 0.001 |

The spectrum of Cr in 1/THz, smoothed by a Gaussian of σ = 0.30 THz, up to 29.8 THz and without the empty rows:

| THz | Harmonic | 300 K | 600 K | 925 K | 1250 K | 1550 K |
| --- | --- | --- | --- | --- | --- | --- |
| 0.25 | 0.005 | 0.001 | 0.001 | 0.001 | 0.000 | 0.001 |
| 0.75 | 0.003 | 0.005 | 0.005 | 0.003 | 0.004 | 0.005 |
| 1.25 | 0.012 | 0.016 | 0.016 | 0.011 | 0.016 | 0.017 |
| 1.75 | 0.024 | 0.032 | 0.027 | 0.023 | 0.027 | 0.026 |
| 2.25 | 0.031 | 0.032 | 0.031 | 0.031 | 0.031 | 0.031 |
| 2.75 | 0.034 | 0.029 | 0.035 | 0.037 | 0.039 | 0.041 |
| 3.25 | 0.043 | 0.037 | 0.051 | 0.049 | 0.058 | 0.057 |
| 3.75 | 0.061 | 0.059 | 0.067 | 0.065 | 0.065 | 0.069 |
| 4.25 | 0.069 | 0.068 | 0.075 | 0.072 | 0.070 | 0.069 |
| 4.75 | 0.065 | 0.062 | 0.067 | 0.067 | 0.066 | 0.065 |
| 5.25 | 0.059 | 0.059 | 0.057 | 0.059 | 0.059 | 0.059 |
| 5.75 | 0.050 | 0.050 | 0.048 | 0.050 | 0.053 | 0.054 |
| 6.25 | 0.044 | 0.046 | 0.046 | 0.050 | 0.053 | 0.057 |
| 6.75 | 0.058 | 0.060 | 0.057 | 0.064 | 0.064 | 0.067 |
| 7.25 | 0.074 | 0.074 | 0.073 | 0.074 | 0.076 | 0.076 |
| 7.75 | 0.090 | 0.085 | 0.082 | 0.081 | 0.083 | 0.084 |
| 8.25 | 0.068 | 0.082 | 0.077 | 0.078 | 0.084 | 0.090 |
| 8.75 | 0.069 | 0.079 | 0.070 | 0.074 | 0.084 | 0.094 |
| 9.25 | 0.057 | 0.062 | 0.063 | 0.074 | 0.087 | 0.099 |
| 9.75 | 0.049 | 0.056 | 0.070 | 0.083 | 0.093 | 0.100 |
| 10.25 | 0.052 | 0.066 | 0.085 | 0.093 | 0.093 | 0.091 |
| 10.75 | 0.066 | 0.084 | 0.096 | 0.087 | 0.082 | 0.080 |
| 11.25 | 0.090 | 0.086 | 0.082 | 0.075 | 0.073 | 0.072 |
| 11.75 | 0.069 | 0.067 | 0.067 | 0.073 | 0.067 | 0.061 |
| 12.25 | 0.057 | 0.069 | 0.068 | 0.075 | 0.057 | 0.048 |
| 12.75 | 0.080 | 0.083 | 0.064 | 0.054 | 0.042 | 0.040 |
| 13.25 | 0.095 | 0.056 | 0.040 | 0.033 | 0.036 | 0.040 |
| 13.75 | 0.028 | 0.021 | 0.022 | 0.030 | 0.044 | 0.044 |
| 14.25 | 0.003 | 0.013 | 0.026 | 0.048 | 0.056 | 0.049 |
| 14.75 | 0.008 | 0.035 | 0.057 | 0.068 | 0.057 | 0.045 |
| 15.25 | 0.061 | 0.078 | 0.076 | 0.060 | 0.044 | 0.036 |
| 15.75 | 0.094 | 0.077 | 0.060 | 0.042 | 0.034 | 0.030 |
| 16.25 | 0.072 | 0.051 | 0.041 | 0.032 | 0.029 | 0.027 |
| 16.75 | 0.045 | 0.037 | 0.032 | 0.028 | 0.025 | 0.023 |
| 17.25 | 0.036 | 0.031 | 0.028 | 0.026 | 0.021 | 0.020 |
| 17.75 | 0.029 | 0.029 | 0.028 | 0.022 | 0.017 | 0.016 |
| 18.25 | 0.033 | 0.027 | 0.021 | 0.018 | 0.015 | 0.015 |
| 18.75 | 0.032 | 0.020 | 0.015 | 0.015 | 0.014 | 0.014 |
| 19.25 | 0.023 | 0.018 | 0.015 | 0.013 | 0.012 | 0.012 |
| 19.75 | 0.022 | 0.015 | 0.012 | 0.010 | 0.010 | 0.010 |
| 20.25 | 0.015 | 0.009 | 0.008 | 0.008 | 0.008 | 0.008 |
| 20.75 | 0.006 | 0.004 | 0.005 | 0.006 | 0.006 | 0.007 |
| 21.25 | 0.002 | 0.003 | 0.004 | 0.005 | 0.005 | 0.006 |
| 21.75 | 0.000 | 0.003 | 0.004 | 0.004 | 0.005 | 0.005 |
| 22.25 | 0.001 | 0.003 | 0.003 | 0.004 | 0.004 | 0.004 |
| 22.75 | 0.002 | 0.002 | 0.003 | 0.004 | 0.004 | 0.004 |
| 23.25 | 0.002 | 0.003 | 0.004 | 0.003 | 0.003 | 0.003 |
| 23.75 | 0.002 | 0.003 | 0.003 | 0.003 | 0.003 | 0.003 |
| 24.25 | 0.003 | 0.003 | 0.002 | 0.002 | 0.002 | 0.002 |
| 24.75 | 0.003 | 0.002 | 0.002 | 0.002 | 0.002 | 0.002 |
| 25.25 | 0.002 | 0.001 | 0.001 | 0.001 | 0.002 | 0.002 |
| 25.75 | 0.001 | 0.001 | 0.001 | 0.001 | 0.001 | 0.002 |
| 26.25 | 0.000 | 0.000 | 0.001 | 0.001 | 0.001 | 0.002 |
| 26.75 | 0.000 | 0.000 | 0.001 | 0.001 | 0.001 | 0.001 |
| 27.25 | 0.000 | 0.000 | 0.001 | 0.001 | 0.001 | 0.001 |
| 27.75 | 0.000 | 0.000 | 0.001 | 0.001 | 0.001 | 0.001 |
| 28.25 | 0.000 | 0.000 | 0.001 | 0.001 | 0.001 | 0.001 |
| 28.75 | 0.000 | 0.000 | 0.001 | 0.001 | 0.001 | 0.001 |
| 29.25 | 0.000 | 0.000 | 0.001 | 0.001 | 0.001 | 0.001 |
| 29.75 | 0.000 | 0.000 | 0.000 | 0.001 | 0.001 | 0.001 |

The spectrum of Pt in 1/THz, smoothed by a Gaussian of σ = 0.30 THz, up to 29.8 THz and without the empty rows:

| THz | Harmonic | 300 K | 600 K | 925 K | 1250 K | 1550 K |
| --- | --- | --- | --- | --- | --- | --- |
| 0.25 | 0.022 | 0.016 | 0.016 | 0.010 | 0.007 | 0.010 |
| 0.75 | 0.042 | 0.075 | 0.072 | 0.043 | 0.048 | 0.068 |
| 1.25 | 0.133 | 0.159 | 0.169 | 0.115 | 0.190 | 0.210 |
| 1.75 | 0.241 | 0.243 | 0.265 | 0.237 | 0.310 | 0.295 |
| 2.25 | 0.297 | 0.274 | 0.301 | 0.315 | 0.303 | 0.303 |
| 2.75 | 0.309 | 0.282 | 0.274 | 0.313 | 0.269 | 0.267 |
| 3.25 | 0.193 | 0.192 | 0.179 | 0.199 | 0.176 | 0.167 |
| 3.75 | 0.147 | 0.147 | 0.136 | 0.147 | 0.123 | 0.130 |
| 4.25 | 0.104 | 0.107 | 0.101 | 0.107 | 0.096 | 0.095 |
| 4.75 | 0.063 | 0.070 | 0.069 | 0.080 | 0.075 | 0.067 |
| 5.25 | 0.056 | 0.054 | 0.050 | 0.055 | 0.049 | 0.045 |
| 5.75 | 0.039 | 0.036 | 0.035 | 0.037 | 0.034 | 0.032 |
| 6.25 | 0.031 | 0.030 | 0.029 | 0.031 | 0.030 | 0.028 |
| 6.75 | 0.028 | 0.030 | 0.027 | 0.028 | 0.025 | 0.025 |
| 7.25 | 0.022 | 0.022 | 0.021 | 0.022 | 0.020 | 0.021 |
| 7.75 | 0.018 | 0.017 | 0.016 | 0.017 | 0.017 | 0.017 |
| 8.25 | 0.009 | 0.011 | 0.011 | 0.014 | 0.013 | 0.014 |
| 8.75 | 0.005 | 0.008 | 0.009 | 0.011 | 0.011 | 0.012 |
| 9.25 | 0.005 | 0.008 | 0.009 | 0.010 | 0.010 | 0.011 |
| 9.75 | 0.006 | 0.008 | 0.009 | 0.010 | 0.011 | 0.010 |
| 10.25 | 0.006 | 0.007 | 0.009 | 0.012 | 0.011 | 0.011 |
| 10.75 | 0.007 | 0.011 | 0.012 | 0.013 | 0.011 | 0.011 |
| 11.25 | 0.014 | 0.014 | 0.013 | 0.011 | 0.011 | 0.011 |
| 11.75 | 0.014 | 0.012 | 0.010 | 0.011 | 0.011 | 0.013 |
| 12.25 | 0.008 | 0.009 | 0.011 | 0.013 | 0.014 | 0.014 |
| 12.75 | 0.009 | 0.015 | 0.019 | 0.017 | 0.014 | 0.013 |
| 13.25 | 0.024 | 0.021 | 0.021 | 0.016 | 0.012 | 0.011 |
| 13.75 | 0.023 | 0.019 | 0.015 | 0.011 | 0.010 | 0.010 |
| 14.25 | 0.016 | 0.009 | 0.007 | 0.007 | 0.010 | 0.012 |
| 14.75 | 0.002 | 0.003 | 0.004 | 0.008 | 0.013 | 0.014 |
| 15.25 | 0.002 | 0.004 | 0.007 | 0.015 | 0.015 | 0.012 |
| 15.75 | 0.003 | 0.007 | 0.015 | 0.020 | 0.012 | 0.009 |
| 16.25 | 0.007 | 0.023 | 0.021 | 0.014 | 0.009 | 0.006 |
| 16.75 | 0.031 | 0.025 | 0.013 | 0.008 | 0.006 | 0.005 |
| 17.25 | 0.022 | 0.010 | 0.007 | 0.006 | 0.005 | 0.004 |
| 17.75 | 0.008 | 0.006 | 0.006 | 0.004 | 0.003 | 0.003 |
| 18.25 | 0.007 | 0.006 | 0.004 | 0.003 | 0.002 | 0.002 |
| 18.75 | 0.006 | 0.004 | 0.002 | 0.002 | 0.002 | 0.002 |
| 19.25 | 0.003 | 0.002 | 0.002 | 0.001 | 0.001 | 0.001 |
| 19.75 | 0.001 | 0.001 | 0.001 | 0.001 | 0.001 | 0.001 |
| 20.25 | 0.000 | 0.000 | 0.001 | 0.001 | 0.001 | 0.001 |
| 20.75 | 0.000 | 0.000 | 0.000 | 0.001 | 0.001 | 0.001 |
| 21.25 | 0.000 | 0.000 | 0.000 | 0.001 | 0.001 | 0.001 |
| 21.75 | 0.000 | 0.000 | 0.000 | 0.000 | 0.000 | 0.001 |

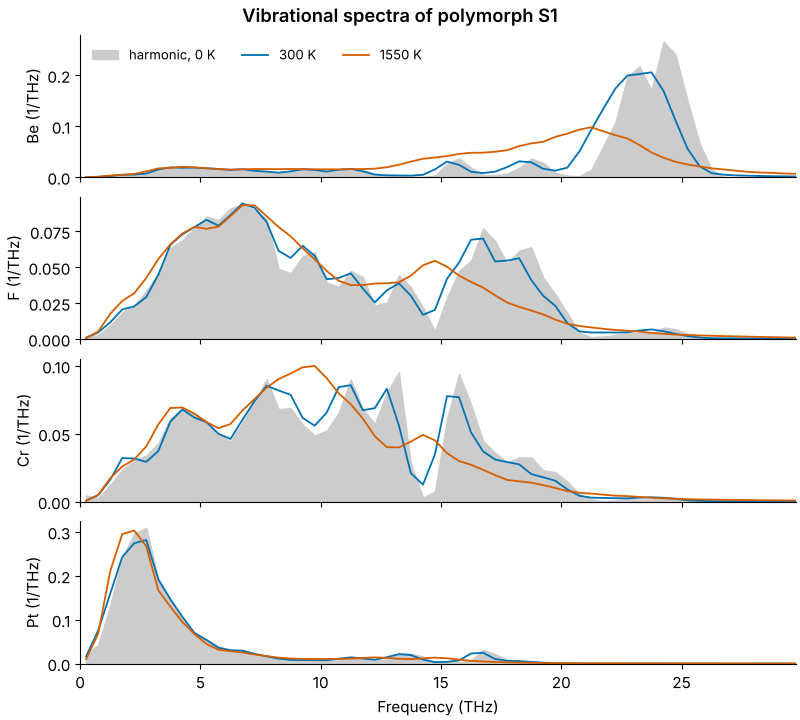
Each element's vibrational spectrum in polymorph S1, from its velocities at 300 and 1550 K, over the harmonic spectrum of the same box at 0 K (grey). Each curve has an area of 1.

Each element's mean frequency is the first moment of its spectrum before smoothing, from 0.2 THz to a quarter above the highest harmonic mode. Broad tails count in it, so it can rise while the peaks fall. The table has it in THz, with the error from the scatter between parts of the run, and its change from the harmonic one.

| Element | Harmonic | 300 K | 600 K | 925 K | 1250 K | 1550 K |
| --- | --- | --- | --- | --- | --- | --- |
| Be | 20.76 | 20.13 ± 0.12 (−3.0%) | 19.74 ± 0.03 (−4.9%) | 18.98 ± 0.02 (−8.5%) | 18.49 ± 0.01 (−10.9%) | 17.99 ± 0.06 (−13.3%) |
| F | 10.58 | 10.43 ± 0.04 (−1.5%) | 10.28 ± 0.05 (−2.9%) | 10.21 ± 0.03 (−3.5%) | 10.01 ± 0.05 (−5.4%) | 9.84 ± 0.07 (−7.0%) |
| Cr | 10.40 | 10.23 ± 0.05 (−1.6%) | 10.05 ± 0.05 (−3.4%) | 9.99 ± 0.05 (−4.0%) | 9.74 ± 0.05 (−6.4%) | 9.61 ± 0.04 (−7.6%) |
| Pt | 4.31 | 4.29 ± 0.05 (−0.5%) | 4.17 ± 0.05 (−3.2%) | 4.31 ± 0.09 (−0.0%) | 4.06 ± 0.10 (−5.9%) | 3.95 ± 0.09 (−8.3%) |

In the heating the potential warned, for 5% of the configurations, that its answers are less reliable.

In the runs beside the melt the potential warned, for 64% of the configurations, that its answers are less reliable.

## Core-level photoemission of BeCr2Pt2F12, polymorph S1

A core electron's binding energy is the cost of taking it out, and has two parts. The first is the depth of its level in the ground state, which follows the electrostatic potential at the atom. The second is the energy that the other electrons gain as they screen the hole. The second's change between crystals can outweigh the first's, so both are calculated. What the hole adds to the depth is E(hole) − E(ground) + the level in that supercell + the images' correction, or in a metal less the Fermi level in place of that correction. Softer PAW files move the zero of all levels, so a supercell's level differs from that in the crystal's own cell.

The depths come from the crystal's own cell, in r²SCAN+U at a cutoff of 500 eV, on the structure that r²SCAN+rVV10 relaxed. They are repeated in LAK, a meta-GGA of another design, for an error bar. A level includes exchange and correlation, and feels the potential over its own shell, so its shifts differ from shell to shell, and from those of the electrostatic potential at the core. The holes are made one at a time in supercells, in the same functional at 450 eV with the atoms held, and with softer PAW files for the atoms that only screen. They are made on sites that are picked to differ in depth and in neighbours, and each other site takes the screening of the one that is most like it in both.

Every energy with a hole holds a constant of that atom's PAW file, so the sums below aren't binding energies, and only their differences between crystals or sites have meaning. Each crystal's energies are counted from its own valence top, or from its Fermi level if it has no gap. A spectrometer counts from the Fermi level, whose place in a gap depends on the sample, so a measurement would shift all of one insulator's lines together, and their spacings are the safer test. Spin–orbit partners, multiplets and satellites aren't calculated.

Polymorph S1 has the space group C2 and 34 atoms in its cell. Taken as metals: Pt.

Spins in S1 are parallel (ferromagnetic), the lowest order found in this cell; in CrF3 are parallel (ferromagnetic), as relaxed, which need not be the lowest order. U − J is 2.5 eV on Cr (set by HSE06's moment in polymorph S10), in r²SCAN and LAK alike. The orbitals' filling isn't controlled, so a shell that can be filled in several ways need not be in the lowest, or in the same one in every run.

For reference, CrF3, PtF4, BeF2 and Pt are relaxed in the same way and put through the same calculation. They made up the lowest mixture of competing phases at 0 K in the learned potential of the structure search. DFT may favour another mixture, so a sample that split could hold other phases, with other spectra.

### BeCr2Pt2F12, polymorph S1

Within 0.02 Å its space group is C2, and its cell of 34 atoms has these vectors in Å, which fix x, y and z: a₁ = (0.0000, 3.8223, 0.0000); a₂ = (-0.5933, 0.0000, 8.8126); a₃ = (12.3557, -1.9112, -0.0010). Each atom's number in VASP's tables for this cell (a supercell has its own), its site and its fractional coordinates are:

(This output is printed above, under “Field gradients and hyperfine fields at the nuclei of BeCr2Pt2F12, polymorph S1”.)

(This table is printed above, under “Field gradients and hyperfine fields at the nuclei of BeCr2Pt2F12, polymorph S1”.)

The ground state in r²SCAN+U, on a 6×3×2 mesh, where the highest filled level is at 2.1110 and the lowest empty one at 4.0285 eV. Its core levels, by atom, are:

```
       N       E                     dE             d eps       ncg     rms          rms(c)
DAV:  22    -0.434754572793E+03   -0.56216E-05   -0.26149E-05 11896   0.465E-02
   1 F= -.43475457E+03 E0= -.43475457E+03  d E =-.635533E-82  mag=    12.0000

the core state eigenenergies are
   1-  1s   -102.2908
   2-  1s   -102.2901
   3-  1s   -667.8645
   4-  1s   -667.8645
   5-  1s   -668.4183
   6-  1s   -668.4183
   7-  1s   -667.9440
   8-  1s   -667.5260
   9-  1s   -667.9204
  10-  1s   -667.5260
  11-  1s   -667.4861
  12-  1s   -667.5066
  13-  1s   -667.4861
  14-  1s   -667.5066
  15-  1s   -667.8882
  16-  1s   -667.8882
  17-  1s   -668.4034
  18-  1s   -668.4034
  19-  1s   -667.5273
  20-  1s   -667.9204
  21-  1s   -667.9440
  22-  1s   -667.5274
  23-  1s   -667.4885
  24-  1s   -667.5063
  25-  1s   -667.4885
  26-  1s   -667.5064
  27-  1s  -5926.6959  2s   -679.6432  2p   -573.9131
  28-  1s  -5926.6961  2s   -679.6435  2p   -573.9134
  29-  1s  -5926.7042  2s   -679.6510  2p   -573.9210
  30-  1s  -5926.7037  2s   -679.6505  2p   -573.9205
  31-  1s -78605.3052  2s -13846.8745  2p -12007.9131  3s  -3268.0779  3p  -2731.0024
       3d  -2150.3606  4s   -709.7071  4p   -532.5529  4d   -317.0902  4f    -77.2593
  32-  1s -78605.3051  2s -13846.8745  2p -12007.9131  3s  -3268.0779  3p  -2731.0024
       3d  -2150.3606  4s   -709.7071  4p   -532.5529  4d   -317.0902  4f    -77.2593
  33-  1s -78605.2994  2s -13846.8696  2p -12007.9082  3s  -3268.0735  3p  -2730.9981
       3d  -2150.3562  4s   -709.7037  4p   -532.5496  4d   -317.0870  4f    -77.2563
  34-  1s -78605.2994  2s -13846.8696  2p -12007.9082  3s  -3268.0735  3p  -2730.9981
       3d  -2150.3562  4s   -709.7037  4p   -532.5496  4d   -317.0869  4f    -77.2563
```

The ground state in LAK+U, on a 6×3×2 mesh, where the highest filled level is at 2.2246 and the lowest empty one at 4.3591 eV. Its core levels, by atom, are:

```
       N       E                     dE             d eps       ncg     rms          rms(c)
DAV:  30     0.785358893902E+02    0.41503E-05   -0.80903E-06  8872   0.363E-02
   1 F= 0.78535889E+02 E0= 0.78535889E+02  d E =-.287293E-43  mag=    12.0000

the core state eigenenergies are
   1-  1s   -102.0740
   2-  1s   -102.0724
   3-  1s   -668.6863
   4-  1s   -668.6862
   5-  1s   -669.1793
   6-  1s   -669.1793
   7-  1s   -668.7580
   8-  1s   -668.4093
   9-  1s   -668.7351
  10-  1s   -668.4093
  11-  1s   -668.3820
  12-  1s   -668.3956
  13-  1s   -668.3820
  14-  1s   -668.3956
  15-  1s   -668.7103
  16-  1s   -668.7103
  17-  1s   -669.1641
  18-  1s   -669.1641
  19-  1s   -668.4086
  20-  1s   -668.7351
  21-  1s   -668.7581
  22-  1s   -668.4085
  23-  1s   -668.3844
  24-  1s   -668.3955
  25-  1s   -668.3844
  26-  1s   -668.3955
  27-  1s  -5935.8684  2s   -683.9186  2p   -578.6538
  28-  1s  -5935.8680  2s   -683.9183  2p   -578.6534
  29-  1s  -5935.8755  2s   -683.9253  2p   -578.6604
  30-  1s  -5935.8778  2s   -683.9275  2p   -578.6627
  31-  1s -78639.5490  2s -13868.2346  2p -12031.4138  3s  -3277.6032  3p  -2741.0848
       3d  -2161.7578  4s   -714.2541  4p   -537.0554  4d   -321.6171  4f    -81.0996
  32-  1s -78639.5490  2s -13868.2346  2p -12031.4138  3s  -3277.6032  3p  -2741.0849
       3d  -2161.7578  4s   -714.2541  4p   -537.0554  4d   -321.6172  4f    -81.0996
  33-  1s -78639.5418  2s -13868.2283  2p -12031.4075  3s  -3277.5976  3p  -2741.0793
       3d  -2161.7521  4s   -714.2496  4p   -537.0510  4d   -321.6130  4f    -81.0957
  34-  1s -78639.5418  2s -13868.2283  2p -12031.4075  3s  -3277.5976  3p  -2741.0793
       3d  -2161.7521  4s   -714.2496  4p   -537.0511  4d   -321.6130  4f    -81.0957
```

A level's depth is the highest filled level less its own energy:

| Site | Shell | Depth in r²SCAN (eV) | Depth in LAK (eV) |
| --- | --- | --- | --- |
| Be1 | 1s | 104.402 | 104.299 |
| Be2 | 1s | 104.401 | 104.297 |
| F1 | 1s | 669.976 | 670.911 |
| F2 | 1s | 670.529 | 671.404 |
| F3 | 1s | 670.055 | 670.983 |
| F4 | 1s | 669.637 | 670.634 |
| F5 | 1s | 670.031 | 670.960 |
| F6 | 1s | 669.597 | 670.607 |
| F7 | 1s | 669.618 | 670.620 |
| F8 | 1s | 669.999 | 670.935 |
| F9 | 1s | 670.514 | 671.389 |
| F10 | 1s | 669.638 | 670.633 |
| F11 | 1s | 669.600 | 670.609 |
| F12 | 1s | 669.617 | 670.620 |
| Cr1 | 2p | 576.024 | 580.878 |
| Cr2 | 2p | 576.032 | 580.886 |
| Pt1 | 4f | 79.370 | 83.324 |
| Pt2 | 4f | 79.367 | 83.320 |

Its holes are made in a supercell of 102 atoms, in which a hole's images lie at least 9.6 Å away. The electron leaves the cell, whose charge a uniform background cancels.

The charge's images are screened by the electrons' permittivity, which r²SCAN gives, for independent particles and at zero frequency, as:

```
  frequency dependent      REAL DIELECTRIC FUNCTION (independent particle, no local field effects) density-density
     E(ev)        X           Y           Z
  ------------------------------------------------
    0.000000    3.544251    3.122299    3.051337
```

Only the diagonal is shown and used.

With it, Ewald's sum for a point charge in this supercell gives 0.585 eV, which the images have taken off the hole's energy and is added back.

A hole in Be1's 1s shell, on a 3×2×2 mesh, with a net moment of 36 μB before it. The net moment is held, since making a hole flips no spin. The settings with the hole are below, and then the last cycles without it and with it.

```
ENCUT = 450
LREAL = Auto
NBANDS = 436
ISMEAR = 0
SIGMA = 0.03
ISPIN = 2
LDAU = True
LDAUL = -1 -1 -1 2 -1
LDAUU = 0.0 0.0 0.0 2.5 0.0
METAGGA = R2SCAN
ICORELEVEL = 2
CLNT = 1
CLN = 1
CLL = 0
CLZ = 1
NELECT = 804.0
NUPDOWN = 36

       N       E                     dE             d eps       ncg     rms          rms(c)
DAV:  20    -0.130359661204E+04    0.22551E-03   -0.10753E-03 15400   0.177E-01    0.829E-02
DAV:  21    -0.130359652301E+04    0.89030E-04   -0.70667E-04 13240   0.134E-01
   1 F= -.13035965E+04 E0= -.13035965E+04  d E =-.120023E-23  mag=    36.0013
the core state eigenenergies are
   1-  1s   -102.7394

       N       E                     dE             d eps       ncg     rms          rms(c)
DAV:  13    -0.130607725842E+04    0.69278E-04   -0.10560E-03 16830   0.132E-01    0.648E-02
DAV:  14    -0.130607717670E+04    0.81724E-04   -0.33119E-04 10970   0.119E-01
   1 F= -.13060772E+04 E0= -.13060772E+04  d E =-.648140E-16  mag=    36.0000
```

VASP's list of core levels for the supercell without the hole has it at -102.7394 eV. So the hole adds (-1306.077) − (-1303.597) + (-102.739) + 0.585 = -104.635 eV to the level's depth.

A hole in F1's 1s shell, on a 3×2×2 mesh, with a net moment of 36 μB before it. The net moment is held, since making a hole flips no spin. The settings with the hole are below, and then the last cycles without it and with it.

```
ENCUT = 450
LREAL = Auto
NBANDS = 436
ISMEAR = 0
SIGMA = 0.03
ISPIN = 2
LDAU = True
LDAUL = -1 -1 -1 2 -1
LDAUU = 0.0 0.0 0.0 2.5 0.0
METAGGA = R2SCAN
ICORELEVEL = 2
CLNT = 2
CLN = 1
CLL = 0
CLZ = 1
NELECT = 804.0
NUPDOWN = 36

       N       E                     dE             d eps       ncg     rms          rms(c)
DAV:  21    -0.130365266163E+04    0.11073E-03   -0.89330E-04 13650   0.138E-01    0.562E-02
DAV:  22    -0.130365263640E+04    0.25233E-04   -0.21414E-04  9830   0.103E-01
   1 F= -.13036526E+04 E0= -.13036526E+04  d E =-.802522E-21  mag=    36.0015
the core state eigenenergies are
   7-  1s   -668.5570

       N       E                     dE             d eps       ncg     rms          rms(c)
DAV:  14    -0.148118014809E+04    0.30164E-03   -0.29691E-03 20600   0.244E-01    0.100E-01
DAV:  15    -0.148118007842E+04    0.69675E-04   -0.55022E-04 12210   0.141E-01
   1 F= -.14811801E+04 E0= -.14811801E+04  d E =-.144519E-59  mag=    36.0000
```

VASP's list of core levels for the supercell without the hole has it at -668.5570 eV. So the hole adds (-1481.180) − (-1303.653) + (-668.557) + 0.585 = -845.500 eV to the level's depth.

A hole in F2's 1s shell, on a 3×2×2 mesh, with a net moment of 36 μB before it. The net moment is held, since making a hole flips no spin. The settings with the hole are below, and then the last cycles without it and with it.

```
ENCUT = 450
LREAL = Auto
NBANDS = 436
ISMEAR = 0
SIGMA = 0.03
ISPIN = 2
LDAU = True
LDAUL = -1 -1 -1 2 -1
LDAUU = 0.0 0.0 0.0 2.5 0.0
METAGGA = R2SCAN
ICORELEVEL = 2
CLNT = 2
CLN = 1
CLL = 0
CLZ = 1
NELECT = 804.0
NUPDOWN = 36

       N       E                     dE             d eps       ncg     rms          rms(c)
DAV:  21    -0.130366265341E+04    0.13865E-03   -0.67277E-04 12800   0.132E-01    0.636E-02
DAV:  22    -0.130366261688E+04    0.36527E-04   -0.28678E-04 10470   0.967E-02
   1 F= -.13036626E+04 E0= -.13036626E+04  d E =-.672726E-23  mag=    36.0005
the core state eigenenergies are
   7-  1s   -669.1346

       N       E                     dE             d eps       ncg     rms          rms(c)
DAV:  14    -0.148104288825E+04    0.11313E-03   -0.15535E-03 17960   0.153E-01    0.863E-02
DAV:  15    -0.148104292367E+04   -0.35421E-04   -0.76963E-04 12810   0.139E-01
   1 F= -.14810429E+04 E0= -.14810429E+04  d E =-.163953E-14  mag=    36.0000
```

VASP's list of core levels for the supercell without the hole has it at -669.1346 eV. So the hole adds (-1481.043) − (-1303.663) + (-669.135) + 0.585 = -845.930 eV to the level's depth.

A hole in F6's 1s shell, on a 3×2×2 mesh, with a net moment of 36 μB before it. The net moment is held, since making a hole flips no spin. The settings with the hole are below, and then the last cycles without it and with it.

```
ENCUT = 450
LREAL = Auto
NBANDS = 436
ISMEAR = 0
SIGMA = 0.03
ISPIN = 2
LDAU = True
LDAUL = -1 -1 -1 2 -1
LDAUU = 0.0 0.0 0.0 2.5 0.0
METAGGA = R2SCAN
ICORELEVEL = 2
CLNT = 2
CLN = 1
CLL = 0
CLZ = 1
NELECT = 804.0
NUPDOWN = 36

       N       E                     dE             d eps       ncg     rms          rms(c)
DAV:  20    -0.130365666307E+04    0.22934E-03   -0.10975E-03 14960   0.170E-01    0.797E-02
DAV:  21    -0.130365657681E+04    0.86256E-04   -0.86200E-04 13790   0.132E-01
   1 F= -.13036566E+04 E0= -.13036566E+04  d E =-.169559E-23  mag=    36.0010
the core state eigenenergies are
   7-  1s   -668.1803

       N       E                     dE             d eps       ncg     rms          rms(c)
DAV:  13    -0.148072439941E+04    0.61266E-03   -0.48284E-03 23040   0.374E-01    0.122E-01
DAV:  14    -0.148072430311E+04    0.96298E-04   -0.74056E-04 13060   0.191E-01
   1 F= -.14807243E+04 E0= -.14807243E+04  d E =-.171718E-73  mag=    36.0000
```

VASP's list of core levels for the supercell without the hole has it at -668.1803 eV. So the hole adds (-1480.724) − (-1303.657) + (-668.180) + 0.585 = -844.663 eV to the level's depth.

A hole in F10's 1s shell, on a 3×2×2 mesh, with a net moment of 36 μB before it. The net moment is held, since making a hole flips no spin. The settings with the hole are below, and then the last cycles without it and with it.

```
ENCUT = 450
LREAL = Auto
NBANDS = 436
ISMEAR = 0
SIGMA = 0.03
ISPIN = 2
LDAU = True
LDAUL = -1 -1 -1 2 -1
LDAUU = 0.0 0.0 0.0 2.5 0.0
METAGGA = R2SCAN
ICORELEVEL = 2
CLNT = 2
CLN = 1
CLL = 0
CLZ = 1
NELECT = 804.0
NUPDOWN = 36

       N       E                     dE             d eps       ncg     rms          rms(c)
DAV:  20    -0.130364198433E+04    0.24739E-03   -0.11161E-03 15150   0.171E-01    0.773E-02
DAV:  21    -0.130364191951E+04    0.64828E-04   -0.84039E-04 13730   0.131E-01
   1 F= -.13036419E+04 E0= -.13036419E+04  d E =-.303656E-25  mag=    36.0010
the core state eigenenergies are
   7-  1s   -668.2198

       N       E                     dE             d eps       ncg     rms          rms(c)
DAV:  14    -0.148101050016E+04    0.21543E-03   -0.25010E-03 19770   0.190E-01    0.101E-01
DAV:  15    -0.148101044815E+04    0.52014E-04   -0.63350E-04 12430   0.150E-01
   1 F= -.14810104E+04 E0= -.14810104E+04  d E =-.160624E-26  mag=    36.0000
```

VASP's list of core levels for the supercell without the hole has it at -668.2198 eV. So the hole adds (-1481.010) − (-1303.642) + (-668.220) + 0.585 = -845.004 eV to the level's depth.

A hole in Cr1's 2p shell, on a 3×2×2 mesh, with a net moment of 36 μB before it. The atom's own moment goes from 2.43 to 3.50 μB. The net moment is held, since making a hole flips no spin. The hole pulls an empty level down to the valence top or below it, and the gap, which is negative if an empty level of one spin lies under a filled one of the other, goes from 1.83 to 0.01 eV. Electrons flow into that level, and the charge may spread. The settings with the hole are below, and then the last cycles without it and with it.

```
ENCUT = 450
LREAL = Auto
NBANDS = 436
ISMEAR = 0
SIGMA = 0.1
ISPIN = 2
LDAU = True
LDAUL = -1 -1 2 2 -1
LDAUU = 0.0 0.0 2.5 2.5 0.0
METAGGA = R2SCAN
ICORELEVEL = 2
CLNT = 3
CLN = 2
CLL = 1
CLZ = 1
NELECT = 804.0
NUPDOWN = 36

       N       E                     dE             d eps       ncg     rms          rms(c)
DAV:  21    -0.130367784828E+04   -0.18120E-04   -0.22354E-03 18064   0.163E-01    0.727E-02
DAV:  22    -0.130367778351E+04    0.64771E-04   -0.26790E-04  9496   0.130E-01
   1 F= -.13036778E+04 E0= -.13036778E+04  d E =-.223999E-16  mag=    36.0020
the core state eigenenergies are
  79-  1s  -5927.0582  2s   -680.0285  2p   -574.2952

       N       E                     dE             d eps       ncg     rms          rms(c)
DAV:  29    -0.164073552899E+04   -0.90894E-04   -0.11710E-03 16808   0.161E-01    0.109E-01
DAV:  30    -0.164073553199E+04   -0.30021E-05   -0.13357E-04  9128   0.968E-02
   1 F= -.16407355E+04 E0= -.16406916E+04  d E =-.878141E-01  mag=    36.0000
```

VASP's list of core levels for the supercell without the hole has it at -574.2952 eV. So the hole adds (-1640.692) − (-1303.678) + (-574.295) + 0.585 = -910.724 eV to the level's depth.

A hole in Pt2's 4f shell, on a 3×2×2 mesh, with a net moment of 36 μB before it. The net moment is held, since making a hole flips no spin. The hole pulls an empty level down to the valence top or below it, and the gap, which is negative if an empty level of one spin lies under a filled one of the other, goes from 1.83 to 0.01 eV. Electrons flow into that level, and the charge may spread. The settings with the hole are below, and then the last cycles without it and with it.

```
ENCUT = 450
LREAL = Auto
NBANDS = 440
ISMEAR = 0
SIGMA = 0.03
ISPIN = 2
LDAU = True
LDAUL = -1 -1 2 -1 -1
LDAUU = 0.0 0.0 2.5 0.0 0.0
NELECT = 812.0
METAGGA = R2SCAN
ICORELEVEL = 2
CLNT = 4
CLN = 4
CLL = 3
CLZ = 1
NUPDOWN = 36

       N       E                     dE             d eps       ncg     rms          rms(c)
DAV:  21    -0.130370876607E+04    0.11013E-03   -0.22503E-03 18272   0.177E-01    0.696E-02
DAV:  22    -0.130370868013E+04    0.85940E-04   -0.30591E-04 10080   0.128E-01
   1 F= -.13037087E+04 E0= -.13037087E+04  d E =-.716155E-43  mag=    35.9993
the core state eigenenergies are
  91-  1s -78605.7814  2s -13847.3486  2p -12008.3877  3s  -3268.5432  3p  -2731.4676
       3d  -2150.8270  4s   -710.1590  4p   -533.0034  4d   -317.5392  4f    -77.7053

       N       E                     dE             d eps       ncg     rms          rms(c)
DAV:  26    -0.163891757230E+04   -0.13255E-03   -0.67448E-04 12632   0.129E-01    0.439E-01
DAV:  27    -0.163891749506E+04    0.77239E-04   -0.22392E-04  9648   0.973E-02
   1 F= -.16389175E+04 E0= -.16389106E+04  d E =-.137415E-01  mag=    36.0000
```

VASP's list of core levels for the supercell without the hole has it at -77.7053 eV. So the hole adds (-1638.911) − (-1303.709) + (-77.705) + 0.585 = -412.322 eV to the level's depth.

| Site | Depth (eV) | Hole taken from | What it adds (eV) | Sum (eV) |
| --- | --- | --- | --- | --- |
| Be1 | 104.402 | Be1 | -104.635 | -0.233 |
| Be2 | 104.401 | Be1 | -104.635 | -0.234 |
| F1 | 669.976 | F1 | -845.500 | -175.524 |
| F2 | 670.529 | F2 | -845.930 | -175.401 |
| F3 | 670.055 | F1 | -845.500 | -175.445 |
| F4 | 669.637 | F10 | -845.004 | -175.367 |
| F5 | 670.031 | F1 | -845.500 | -175.468 |
| F6 | 669.597 | F6 | -844.663 | -175.066 |
| F7 | 669.618 | F6 | -844.663 | -175.046 |
| F8 | 669.999 | F1 | -845.500 | -175.500 |
| F9 | 670.514 | F2 | -845.930 | -175.416 |
| F10 | 669.638 | F10 | -845.004 | -175.365 |
| F11 | 669.600 | F6 | -844.663 | -175.064 |
| F12 | 669.617 | F6 | -844.663 | -175.046 |
| Cr1 | 576.024 | Cr1 | -910.724 | -334.700 |
| Cr2 | 576.032 | Cr1 | -910.724 | -334.693 |
| Pt1 | 79.370 | Pt2 | -412.322 | -332.952 |
| Pt2 | 79.367 | Pt2 | -412.322 | -332.955 |

### CrF3, a competing phase

Within 0.02 Å its space group is R-3c, and its cell of 8 atoms has these vectors in Å, which fix x, y and z: a₁ = (2.4195, 4.1907, 0.0000); a₂ = (-2.4195, 4.1907, 0.0000); a₃ = (0.0000, -2.7938, 4.4254). Each atom's number in VASP's tables for this cell (a supercell has its own), its site and its fractional coordinates are:

```
  1 F1    0.10922 0.39078 0.25000
  2 F1    0.60922 0.25000 0.75000
  3 F1    0.39078 0.75000 0.25000
  4 F1    0.89078 0.60922 0.75000
  5 F1    0.25000 0.89078 0.75000
  6 F1    0.75000 0.10922 0.25000
  7 Cr1   0.00000 0.00000 0.00000
  8 Cr1   0.50000 0.50000 0.50000
```

| Site | Atoms in the cell | Neighbours (within 1.2 times either atom's nearest, as they are or scaled by covalent radii, with no atom but hydrogen between; a cation among anions lists only those) |
| --- | --- | --- |
| F1 | 6 | 2 Cr at 1.91 Å |
| Cr1 | 2 | 6 F at 1.91 Å |

The ground state in r²SCAN+U, on a 6×6×5 mesh, where the highest filled level is at 1.0884 and the lowest empty one at 5.0549 eV. Its core levels, by atom, are:

```
       N       E                     dE             d eps       ncg     rms          rms(c)
DAV:  19    -0.749887000166E+02   -0.60495E-06   -0.16203E-06  7214   0.328E-02
   1 F= -.74988700E+02 E0= -.74988700E+02  d E =-.152624E-28  mag=     6.0000

the core state eigenenergies are
   1-  1s   -667.0050
   2-  1s   -667.0050
   3-  1s   -667.0050
   4-  1s   -667.0050
   5-  1s   -667.0050
   6-  1s   -667.0050
   7-  1s  -5926.0569  2s   -679.0133  2p   -573.2825
   8-  1s  -5926.0569  2s   -679.0133  2p   -573.2825
```

The ground state in LAK+U, on a 6×6×5 mesh, where the highest filled level is at 0.9456 and the lowest empty one at 5.4174 eV. Its core levels, by atom, are:

```
       N       E                     dE             d eps       ncg     rms          rms(c)
DAV:  21    -0.372329040719E+02    0.14762E-05   -0.17839E-06  6932   0.289E-02
   1 F= -.37232904E+02 E0= -.37232904E+02  d E =-.451253E-44  mag=     6.0000

the core state eigenenergies are
   1-  1s   -667.8626
   2-  1s   -667.8626
   3-  1s   -667.8626
   4-  1s   -667.8626
   5-  1s   -667.8626
   6-  1s   -667.8626
   7-  1s  -5935.2173  2s   -683.2771  2p   -578.0115
   8-  1s  -5935.2173  2s   -683.2771  2p   -578.0115
```

A level's depth is the highest filled level less its own energy:

| Site | Shell | Depth in r²SCAN (eV) | Depth in LAK (eV) |
| --- | --- | --- | --- |
| F1 | 1s | 668.093 | 668.808 |
| Cr1 | 2p | 574.371 | 578.957 |

Its holes are made in a supercell of 48 atoms, in which a hole's images lie at least 8.6 Å away. The electron leaves the cell, whose charge a uniform background cancels.

The charge's images are screened by the electrons' permittivity, which r²SCAN gives, for independent particles and at zero frequency, as:

```
  frequency dependent      REAL DIELECTRIC FUNCTION (independent particle, no local field effects) density-density
     E(ev)        X           Y           Z          XY          YZ          ZX
  --------------------------------------------------------------------------------------------------------------
    0.000000    2.708110    2.708110    2.761107   -0.000000   -0.000000    0.000000
```

With it, Ewald's sum for a point charge in this supercell gives 0.933 eV, which the images have taken off the hole's energy and is added back.

A hole in F1's 1s shell, on a 2×2×3 mesh, with a net moment of 36 μB before it. The net moment is held, since making a hole flips no spin. The settings with the hole are below, and then the last cycles without it and with it.

```
ENCUT = 450
LREAL = Auto
NBANDS = 236
ISMEAR = 0
SIGMA = 0.03
ISPIN = 2
LDAU = True
LDAUL = -1 -1 2
LDAUU = 0.0 0.0 2.5
METAGGA = R2SCAN
ICORELEVEL = 2
CLNT = 1
CLN = 1
CLL = 0
CLZ = 1
NELECT = 420.0
NUPDOWN = 36

       N       E                     dE             d eps       ncg     rms          rms(c)
DAV:  20    -0.449527060603E+03   -0.77272E-04   -0.51518E-04  6064   0.158E-01    0.208E-02
DAV:  21    -0.449527092346E+03   -0.31743E-04   -0.39267E-04  5928   0.100E-01
   1 F= -.44952709E+03 E0= -.44952709E+03  d E =-.996066E-48  mag=    36.0000
the core state eigenenergies are
   1-  1s   -667.9031

       N       E                     dE             d eps       ncg     rms          rms(c)
DAV:  12    -0.627483814886E+03    0.81749E-04   -0.83513E-04  8376   0.173E-01    0.221E-02
DAV:  13    -0.627483838273E+03   -0.23386E-04   -0.15226E-04  6056   0.109E-01
   1 F= -.62748384E+03 E0= -.62748384E+03  d E =-.580470E-11  mag=    36.0000
```

VASP's list of core levels for the supercell without the hole has it at -667.9031 eV. So the hole adds (-627.484) − (-449.527) + (-667.903) + 0.933 = -844.927 eV to the level's depth.

A hole in Cr1's 2p shell, on a 2×2×3 mesh, with a net moment of 36 μB before it. The atom's own moment goes from 2.44 to 3.26 μB. The net moment is held, since making a hole flips no spin. The hole pulls an empty level down to the valence top or below it, and the gap, which is negative if an empty level of one spin lies under a filled one of the other, goes from 3.97 to 0.19 eV. Electrons flow into that level, and the charge may spread. The settings with the hole are below, and then the last cycles without it and with it.

```
ENCUT = 450
LREAL = Auto
NBANDS = 236
ISMEAR = 0
SIGMA = 0.1
ISPIN = 2
LDAU = True
LDAUL = -1 2 2
LDAUU = 0.0 2.5 2.5
METAGGA = R2SCAN
ICORELEVEL = 2
CLNT = 2
CLN = 2
CLL = 1
CLZ = 1
NELECT = 420.0
NUPDOWN = 36

       N       E                     dE             d eps       ncg     rms          rms(c)
DAV:  19    -0.449559213351E+03   -0.88315E-04   -0.73124E-04  7280   0.168E-01    0.289E-02
DAV:  20    -0.449559239936E+03   -0.26585E-04   -0.25138E-04  6176   0.132E-01
   1 F= -.44955924E+03 E0= -.44955924E+03  d E =-.575612E-12  mag=    36.0000
the core state eigenenergies are
  37-  1s  -5926.6328  2s   -679.6119  2p   -573.8779

       N       E                     dE             d eps       ncg     rms          rms(c)
DAV:  22    -0.785479511907E+03   -0.88469E-04   -0.58195E-04  8544   0.135E-01    0.297E-02
DAV:  23    -0.785479532339E+03   -0.20432E-04   -0.12942E-04  6152   0.967E-02
   1 F= -.78547953E+03 E0= -.78547205E+03  d E =-.149567E-01  mag=    36.0000
```

VASP's list of core levels for the supercell without the hole has it at -573.8779 eV. So the hole adds (-785.472) − (-449.559) + (-573.878) + 0.933 = -908.857 eV to the level's depth.

| Site | Depth (eV) | Hole taken from | What it adds (eV) | Sum (eV) |
| --- | --- | --- | --- | --- |
| F1 | 668.093 | F1 | -844.927 | -176.833 |
| Cr1 | 574.371 | Cr1 | -908.857 | -334.486 |

### PtF4, a competing phase

Within 0.02 Å its space group is Fdd2, and its cell of 10 atoms has these vectors in Å, which fix x, y and z: a₁ = (4.6161, 0.0000, 2.7914); a₂ = (4.6161, 0.0000, -2.7914); a₃ = (0.0000, 4.7732, -2.7914). Each atom's number in VASP's tables for this cell (a supercell has its own), its site and its fractional coordinates are:

(This output is printed above, under “Field gradients and hyperfine fields at the nuclei of BeCr2Pt2F12, polymorph S1”.)

(This table is printed above, under “Field gradients and hyperfine fields at the nuclei of BeCr2Pt2F12, polymorph S1”.)

The ground state in r²SCAN, on a 6×6×5 mesh, where the highest filled level is at 0.7437 and the lowest empty one at 2.5884 eV. Its core levels, by atom, are:

```
       N       E                     dE             d eps       ncg     rms          rms(c)
DAV:   8    -0.142042775670E+03    0.35145E-07   -0.66417E-07  4166   0.978E-03
   1 F= -.14204278E+03 E0= -.14204278E+03  d E =-.554413E-24

the core state eigenenergies are
   1-  1s   -667.3063
   2-  1s   -667.3063
   3-  1s   -669.1875
   4-  1s   -669.1875
   5-  1s   -669.1875
   6-  1s   -669.1875
   7-  1s   -667.3063
   8-  1s   -667.3063
   9-  1s -78609.0281  2s -13850.6613  2p -12011.7002  3s  -3271.8294  3p  -2734.7535
       3d  -2154.1212  4s   -713.4069  4p   -536.2493  4d   -320.7846  4f    -80.9386
  10-  1s -78609.0281  2s -13850.6613  2p -12011.7002  3s  -3271.8294  3p  -2734.7535
       3d  -2154.1212  4s   -713.4069  4p   -536.2493  4d   -320.7846  4f    -80.9386
```

The ground state in LAK, on a 6×6×5 mesh, where the highest filled level is at 0.7573 and the lowest empty one at 2.7815 eV. Its core levels, by atom, are:

```
       N       E                     dE             d eps       ncg     rms          rms(c)
DAV:  10     0.805133666654E+02    0.33713E-06   -0.17403E-07  4138   0.572E-03
   1 F= 0.80513367E+02 E0= 0.80513367E+02  d E =-.100337E-13

the core state eigenenergies are
   1-  1s   -668.2293
   2-  1s   -668.2293
   3-  1s   -670.0069
   4-  1s   -670.0069
   5-  1s   -670.0069
   6-  1s   -670.0069
   7-  1s   -668.2293
   8-  1s   -668.2293
   9-  1s -78643.3479  2s -13872.0958  2p -12035.2758  3s  -3281.4254  3p  -2744.9063
       3d  -2165.5885  4s   -718.0227  4p   -540.8234  4d   -325.3880  4f    -84.8653
  10-  1s -78643.3479  2s -13872.0958  2p -12035.2758  3s  -3281.4254  3p  -2744.9063
       3d  -2165.5885  4s   -718.0227  4p   -540.8234  4d   -325.3880  4f    -84.8653
```

A level's depth is the highest filled level less its own energy:

| Site | Shell | Depth in r²SCAN (eV) | Depth in LAK (eV) |
| --- | --- | --- | --- |
| F1 | 1s | 668.050 | 668.987 |
| F2 | 1s | 669.931 | 670.764 |
| Pt1 | 4f | 81.682 | 85.623 |

Its holes are made in a supercell of 40 atoms, in which a hole's images lie at least 8.7 Å away. The electron leaves the cell, whose charge a uniform background cancels.

The charge's images are screened by the electrons' permittivity, which r²SCAN gives, for independent particles and at zero frequency, as:

```
  frequency dependent      REAL DIELECTRIC FUNCTION (independent particle, no local field effects) density-density
     E(ev)        X           Y           Z
  ------------------------------------------------
    0.000000    4.688249    4.640762    4.035678
```

Only the diagonal is shown and used.

With it, Ewald's sum for a point charge in this supercell gives 0.593 eV, which the images have taken off the hole's energy and is added back.

A hole in F1's 1s shell, on a 3×3×3 mesh. The settings with the hole are below, and then the last cycles without it and with it.

```
ENCUT = 450
LREAL = Auto
NBANDS = 160
ISMEAR = 0
SIGMA = 0.03
METAGGA = R2SCAN
ICORELEVEL = 2
CLNT = 1
CLN = 1
CLL = 0
CLZ = 1
NELECT = 304.0

       N       E                     dE             d eps       ncg     rms          rms(c)
DAV:   5    -0.566737457829E+03   -0.51548E-04   -0.20467E-03  5568   0.224E-01    0.880E-02
DAV:   6    -0.566737447334E+03    0.10495E-04   -0.25101E-04  4400   0.626E-02
   1 F= -.56673745E+03 E0= -.56673745E+03  d E =-.313558E-21
the core state eigenenergies are
   1-  1s   -668.0973

       N       E                     dE             d eps       ncg     rms          rms(c)
DAV:  14    -0.745411356573E+03   -0.66865E-04   -0.13070E-04  3520   0.541E-02    0.321E-02
DAV:  15    -0.745411392283E+03   -0.35710E-04   -0.97915E-05  3120   0.446E-02
   1 F= -.74541139E+03 E0= -.74541139E+03  d E =-.775158E-12
```

VASP's list of core levels for the supercell without the hole has it at -668.0973 eV. So the hole adds (-745.411) − (-566.737) + (-668.097) + 0.593 = -846.179 eV to the level's depth.

A hole in F2's 1s shell, on a 3×3×3 mesh. The settings with the hole are below, and then the last cycles without it and with it.

```
ENCUT = 450
LREAL = Auto
NBANDS = 160
ISMEAR = 0
SIGMA = 0.03
METAGGA = R2SCAN
ICORELEVEL = 2
CLNT = 1
CLN = 1
CLL = 0
CLZ = 1
NELECT = 304.0

       N       E                     dE             d eps       ncg     rms          rms(c)
DAV:   5    -0.566724179736E+03   -0.40321E-04   -0.19577E-03  4864   0.197E-01    0.961E-02
DAV:   6    -0.566724182708E+03   -0.29722E-05   -0.21905E-04  4224   0.649E-02
   1 F= -.56672418E+03 E0= -.56672418E+03  d E =-.318029E-20
the core state eigenenergies are
   1-  1s   -669.9586

       N       E                     dE             d eps       ncg     rms          rms(c)
DAV:  13    -0.743554227163E+03   -0.80261E-04   -0.14286E-04  3600   0.523E-02    0.430E-02
DAV:  14    -0.743554221036E+03    0.61273E-05   -0.83007E-05  2960   0.438E-02
   1 F= -.74355422E+03 E0= -.74355422E+03  d E =-.559687E-30
```

VASP's list of core levels for the supercell without the hole has it at -669.9586 eV. So the hole adds (-743.554) − (-566.724) + (-669.959) + 0.593 = -846.196 eV to the level's depth.

A hole in Pt1's 4f shell, on a 3×3×3 mesh. The settings with the hole are below, and then the last cycles without it and with it.

```
ENCUT = 450
LREAL = Auto
NBANDS = 164
ISMEAR = 0
SIGMA = 0.03
NELECT = 312.0
METAGGA = R2SCAN
ICORELEVEL = 2
CLNT = 2
CLN = 4
CLL = 3
CLZ = 1

       N       E                     dE             d eps       ncg     rms          rms(c)
DAV:   6    -0.566838547777E+03   -0.90193E-04   -0.11771E-03  4336   0.126E-01    0.118E-01
DAV:   7    -0.566838552368E+03   -0.45915E-05   -0.33097E-04  3536   0.772E-02
   1 F= -.56683855E+03 E0= -.56683855E+03  d E =-.241022E-72
the core state eigenenergies are
  33-  1s -78609.5945  2s -13851.2249  2p -12012.2644  3s  -3272.3853  3p  -2735.3093
       3d  -2154.6780  4s   -713.9508  4p   -536.7920  4d   -321.3259  4f    -81.4772

       N       E                     dE             d eps       ncg     rms          rms(c)
DAV:  31    -0.898625191294E+03   -0.27436E-03   -0.36342E-04  3592   0.628E-02    0.564E-01
DAV:  32    -0.898625157793E+03    0.33501E-04   -0.18303E-05  1880   0.179E-02
   1 F= -.89862516E+03 E0= -.89862516E+03  d E =-.571872E-06
```

VASP's list of core levels for the supercell without the hole has it at -81.4772 eV. So the hole adds (-898.625) − (-566.839) + (-81.477) + 0.593 = -412.671 eV to the level's depth.

| Site | Depth (eV) | Hole taken from | What it adds (eV) | Sum (eV) |
| --- | --- | --- | --- | --- |
| F1 | 668.050 | F1 | -846.179 | -178.129 |
| F2 | 669.931 | F2 | -846.196 | -176.265 |
| Pt1 | 81.682 | Pt1 | -412.671 | -330.989 |

### BeF2, a competing phase

Within 0.02 Å its space group is P3221, and its cell of 9 atoms has these vectors in Å, which fix x, y and z: a₁ = (4.6276, 0.0000, 0.0000); a₂ = (-2.3138, 4.0076, 0.0000); a₃ = (0.0000, 0.0000, 5.1041). Each atom's number in VASP's tables for this cell (a supercell has its own), its site and its fractional coordinates are:

(This output is printed above, under “Field gradients and hyperfine fields at the nuclei of BeCr2Pt2F12, polymorph S1”.)

| Site | Atoms in the cell | Neighbours (within 1.2 times either atom's nearest, as they are or scaled by covalent radii, with no atom but hydrogen between; a cation among anions lists only those) |
| --- | --- | --- |
| Be1 | 3 | 4 F at 1.55–1.55 Å |
| F1 | 6 | 2 Be at 1.55–1.55 Å |

The ground state in r²SCAN, on a 6×6×5 mesh, where the highest filled level is at -3.3510 and the lowest empty one at 6.1845 eV. Its core levels, by atom, are:

```
       N       E                     dE             d eps       ncg     rms          rms(c)
DAV:   8    -0.629223033135E+02   -0.71348E-06   -0.25065E-06  1720   0.108E-02
   1 F= -.62922303E+02 E0= -.62922303E+02  d E =-.151756E-11

the core state eigenenergies are
   1-  1s   -104.1004
   2-  1s   -104.1005
   3-  1s   -104.1005
   4-  1s   -669.3964
   5-  1s   -669.3964
   6-  1s   -669.3964
   7-  1s   -669.3964
   8-  1s   -669.3964
   9-  1s   -669.3964
```

The ground state in LAK, on a 6×6×5 mesh, where the highest filled level is at -3.3643 and the lowest empty one at 5.8300 eV. Its core levels, by atom, are:

```
       N       E                     dE             d eps       ncg     rms          rms(c)
DAV:   8    -0.525339476405E+02    0.93958E-06   -0.23246E-06  1704   0.258E-02
   1 F= -.52533948E+02 E0= -.52533948E+02  d E =-.323702E-14

the core state eigenenergies are
   1-  1s   -103.9535
   2-  1s   -103.9534
   3-  1s   -103.9534
   4-  1s   -670.3935
   5-  1s   -670.3935
   6-  1s   -670.3935
   7-  1s   -670.3935
   8-  1s   -670.3935
   9-  1s   -670.3935
```

A level's depth is the highest filled level less its own energy:

| Site | Shell | Depth in r²SCAN (eV) | Depth in LAK (eV) |
| --- | --- | --- | --- |
| Be1 | 1s | 100.749 | 100.589 |
| F1 | 1s | 666.045 | 667.029 |

Its holes are made in a supercell of 72 atoms, in which a hole's images lie at least 9.5 Å away. The electron leaves the cell, whose charge a uniform background cancels.

The charge's images are screened by the electrons' permittivity, which r²SCAN gives, for independent particles and at zero frequency, as:

```
  frequency dependent      REAL DIELECTRIC FUNCTION (independent particle, no local field effects) density-density
     E(ev)        X           Y           Z
  ------------------------------------------------
    0.000000    1.805795    1.805795    1.808542
```

Only the diagonal is shown and used.

With it, Ewald's sum for a point charge in this supercell gives 1.257 eV, which the images have taken off the hole's energy and is added back.

A hole in Be1's 1s shell, on a 2×2×2 mesh. The settings with the hole are below, and then the last cycles without it and with it.

```
ENCUT = 450
LREAL = Auto
NBANDS = 203
ISMEAR = 0
SIGMA = 0.03
METAGGA = R2SCAN
ICORELEVEL = 2
CLNT = 1
CLN = 1
CLL = 0
CLZ = 1
NELECT = 384.0

       N       E                     dE             d eps       ncg     rms          rms(c)
DAV:   7    -0.504619603749E+03   -0.95177E-04   -0.11426E-05  1416   0.122E-02    0.112E-02
DAV:   8    -0.504619598606E+03    0.51429E-05   -0.12013E-05  1384   0.111E-02
   1 F= -.50461960E+03 E0= -.50461960E+03  d E =-.243289E-14
the core state eigenenergies are
   1-  1s   -104.3544

       N       E                     dE             d eps       ncg     rms          rms(c)
DAV:  10    -0.505286327743E+03   -0.12792E-03   -0.30321E-03  2568   0.184E-01    0.866E-02
DAV:  11    -0.505286390976E+03   -0.63233E-04   -0.57863E-04  1856   0.101E-01
   1 F= -.50528639E+03 E0= -.50528639E+03  d E =-.884096E-23
```

VASP's list of core levels for the supercell without the hole has it at -104.3544 eV. So the hole adds (-505.286) − (-504.620) + (-104.354) + 1.257 = -103.764 eV to the level's depth.

A hole in F1's 1s shell, on a 2×2×2 mesh. The settings with the hole are below, and then the last cycles without it and with it.

```
ENCUT = 450
LREAL = Auto
NBANDS = 203
ISMEAR = 0
SIGMA = 0.03
METAGGA = R2SCAN
ICORELEVEL = 2
CLNT = 2
CLN = 1
CLL = 0
CLZ = 1
NELECT = 384.0

       N       E                     dE             d eps       ncg     rms          rms(c)
DAV:   6    -0.504664523417E+03   -0.27272E-03   -0.25078E-04  2376   0.522E-02    0.201E-02
DAV:   7    -0.504664477945E+03    0.45472E-04   -0.20012E-05  1888   0.411E-02
   1 F= -.50466448E+03 E0= -.50466448E+03  d E =-.219077E-15
the core state eigenenergies are
  25-  1s   -669.8906

       N       E                     dE             d eps       ncg     rms          rms(c)
DAV:  11    -0.679514190441E+03    0.95258E-03   -0.34808E-03  3912   0.189E-01    0.772E-02
DAV:  12    -0.679514185149E+03    0.52921E-05   -0.29998E-04  2720   0.609E-02
   1 F= -.67951419E+03 E0= -.67951419E+03  d E =-.507582E-15
```

VASP's list of core levels for the supercell without the hole has it at -669.8906 eV. So the hole adds (-679.514) − (-504.664) + (-669.891) + 1.257 = -843.483 eV to the level's depth.

| Site | Depth (eV) | Hole taken from | What it adds (eV) | Sum (eV) |
| --- | --- | --- | --- | --- |
| Be1 | 100.749 | Be1 | -103.764 | -3.014 |
| F1 | 666.045 | F1 | -843.483 | -177.438 |

### Pt, a competing phase

Within 0.02 Å its space group is Fm-3m, and its cell of 1 atom has these vectors in Å, which fix x, y and z: a₁ = (0.0000, 1.9643, 1.9643); a₂ = (1.9643, 0.0000, 1.9643); a₃ = (1.9643, 1.9643, 0.0000). Each atom's number in VASP's tables for this cell (a supercell has its own), its site and its fractional coordinates are:

```
  1 Pt1   0.50000 0.50000 0.50000
```

| Site | Atoms in the cell | Neighbours (within 1.2 times either atom's nearest, as they are or scaled by covalent radii, with no atom but hydrogen between; a cation among anions lists only those) |
| --- | --- | --- |
| Pt1 | 1 | 12 Pt at 2.78 Å |

The ground state in r²SCAN, on a 15×15×15 mesh, where the Fermi level is at 10.4010 eV. Its core levels, by atom, are:

```
       N       E                     dE             d eps       ncg     rms          rms(c)
DAV:   7    -0.514105682209E+02   -0.10455E-08   -0.24752E-08  2648   0.194E-03
   1 F= -.51410568E+02 E0= -.51407032E+02  d E =-.707218E-02

the core state eigenenergies are
   1-  1s -78598.2048  2s -13839.8083  2p -12000.8466  3s  -3261.0029  3p  -2723.9273
       3d  -2143.2889  4s   -702.6143  4p   -525.4596  4d   -309.9983  4f    -70.1704
```

The ground state in LAK, on a 15×15×15 mesh, where the Fermi level is at 10.6872 eV. Its core levels, by atom, are:

```
       N       E                     dE             d eps       ncg     rms          rms(c)
DAV:   8     0.537849306047E+02    0.62057E-07   -0.38438E-08  2248   0.194E-03
   1 F= 0.53784931E+02 E0= 0.53788386E+02  d E =-.691095E-02

the core state eigenenergies are
   1-  1s -78632.0221  2s -13860.7437  2p -12023.9215  3s  -3270.1252  3p  -2733.6069
       3d  -2154.2797  4s   -706.7928  4p   -529.5964  4d   -314.1592  4f    -73.6357
```

A level's depth is the Fermi level less its own energy:

| Site | Shell | Depth in r²SCAN (eV) | Depth in LAK (eV) |
| --- | --- | --- | --- |
| Pt1 | 4f | 80.571 | 84.323 |

Its holes are made in a supercell of 27 atoms, in which a hole's images lie at least 8.3 Å away. It has no gap, so the electron stays in the cell, at the Fermi level.

A hole in Pt1's 4f shell, on a 5×5×5 mesh. The settings with the hole are below, and then the last cycles without it and with it.

```
ENCUT = 450
LREAL = Auto
NBANDS = 152
ISMEAR = 0
SIGMA = 0.1
NELECT = 279.0
METAGGA = R2SCAN
ICORELEVEL = 2
CLNT = 1
CLN = 4
CLL = 3
CLZ = 1

       N       E                     dE             d eps       ncg     rms          rms(c)
DAV:  15    -0.139052759736E+04   -0.42416E-04   -0.23164E-04  6224   0.486E-02    0.573E-02
DAV:  16    -0.139052759654E+04    0.82176E-06   -0.14789E-05  3288   0.140E-02
   1 F= -.13905276E+04 E0= -.13904133E+04  d E =-.228653E+00
the core state eigenenergies are
   1-  1s -78597.7559  2s -13839.3575  2p -12000.3962  3s  -3260.5438  3p  -2723.4681
       3d  -2142.8309  4s   -702.1424  4p   -524.9865  4d   -309.5238  4f    -69.6930

       N       E                     dE             d eps       ncg     rms          rms(c)
DAV:  12    -0.172440559823E+04   -0.36230E-03   -0.39920E-03  6056   0.161E-01    0.289E-01
DAV:  13    -0.172440557511E+04    0.23120E-04   -0.26375E-04  6400   0.648E-02
   1 F= -.17244056E+04 E0= -.17242995E+04  d E =-.212234E+00
```

VASP's list of core levels for the supercell without the hole has it at -69.6930 eV, and that run has its Fermi level at 10.9034 eV. So the hole adds (-1724.299) − (-1390.413) + (-69.693) − (10.903) = -414.483 eV to the level's depth.

| Site | Depth (eV) | Hole taken from | What it adds (eV) | Sum (eV) |
| --- | --- | --- | --- | --- |
| Pt1 | 80.571 | Pt1 | -414.483 | -333.911 |

### Shifts

The mean of Be's sums in BeF2, weighted by atoms, is -3.014 eV. So Be1's line lies at -0.233 − (-3.014) = +2.78 eV from it. The column without the hole is the same difference of the depths alone, and the error bar is how much that changes in LAK.

| Element | Reference | Mean of its sums (eV) |
| --- | --- | --- |
| Be | BeF2 | -3.014 |
| F | CrF3 | -176.833 |
| Cr | CrF3 | -334.486 |
| Pt | PtF4 | -330.989 |

| Line | Phase | Site | Atoms | Reference | Shift (eV) | That shell's level, without the hole (eV) | Own hole |
| --- | --- | --- | --- | --- | --- | --- | --- |
| Be 1s | S1 | Be1 | 1 | BeF2 | +2.78 ± 0.06 | +3.65 | yes |
| Be 1s | S1 | Be2 | 1 | BeF2 | +2.78 ± 0.06 | +3.65 | no |
| F 1s | S1 | F1 | 2 | CrF3 | +1.31 ± 0.22 | +1.88 | yes |
| F 1s | S1 | F2 | 2 | CrF3 | +1.43 ± 0.16 | +2.44 | yes |
| F 1s | S1 | F3 | 2 | CrF3 | +1.39 ± 0.21 | +1.96 | no |
| F 1s | S1 | F4 | 2 | CrF3 | +1.47 ± 0.28 | +1.54 | no |
| F 1s | S1 | F5 | 2 | CrF3 | +1.36 ± 0.21 | +1.94 | no |
| F 1s | S1 | F6 | 2 | CrF3 | +1.77 ± 0.29 | +1.50 | yes |
| F 1s | S1 | F7 | 2 | CrF3 | +1.79 ± 0.29 | +1.52 | no |
| F 1s | S1 | F8 | 2 | CrF3 | +1.33 ± 0.22 | +1.91 | no |
| F 1s | S1 | F9 | 2 | CrF3 | +1.42 ± 0.16 | +2.42 | no |
| F 1s | S1 | F10 | 2 | CrF3 | +1.47 ± 0.28 | +1.54 | yes |
| F 1s | S1 | F11 | 2 | CrF3 | +1.77 ± 0.29 | +1.51 | no |
| F 1s | S1 | F12 | 2 | CrF3 | +1.79 ± 0.29 | +1.52 | no |
| F 1s | PtF4 | F1 | 4 | CrF3 | -1.30 ± 0.22 | -0.04 | yes |
| F 1s | PtF4 | F2 | 4 | CrF3 | +0.57 ± 0.12 | +1.84 | yes |
| F 1s | BeF2 | F1 | 6 | CrF3 | -0.60 ± 0.27 | -2.05 | yes |
| Cr 2p | S1 | Cr1 | 2 | CrF3 | -0.21 ± 0.62 | +1.65 | yes |
| Cr 2p | S1 | Cr2 | 2 | CrF3 | -0.21 ± 0.62 | +1.66 | no |
| Pt 4f | S1 | Pt1 | 2 | PtF4 | -1.96 ± 0.60 | -2.31 | no |
| Pt 4f | S1 | Pt2 | 2 | PtF4 | -1.97 ± 0.60 | -2.31 | yes |
| Pt 4f | Pt | Pt1 | 1 | PtF4 | -2.92 ± 0.19 | -1.11 | yes |

Where a site's hole closes the gap, its crystal's correction for images is in doubt for that site and those that borrow from it, and for the element's mean by their share of its atoms. The difference between the doubts of the two that are compared is added to the ± of a shift, and for each of its two elements to that of a spacing.

The spacing of two elements' lines needs no valence top, and no correction for images while both holes stay compact, so its change from a competing phase is the surer mark. Its error bar is how much the same change, taken from the depths alone, differs in LAK.

| Lines | Phase | Competing phase | Difference of the mean sums (eV) | The same in the competing phase (eV) | Change (eV) |
| --- | --- | --- | --- | --- | --- |
| F 1s − Be 1s | S1 | BeF2 | -175.075 | -174.423 | -0.65 ± 0.08 |
| Cr 2p − F 1s | S1 | CrF3 | -159.387 | -157.653 | -1.73 ± 0.37 |
| Pt 4f − F 1s | S1 | PtF4 | -157.645 | -153.792 | -3.85 ± 0.64 |

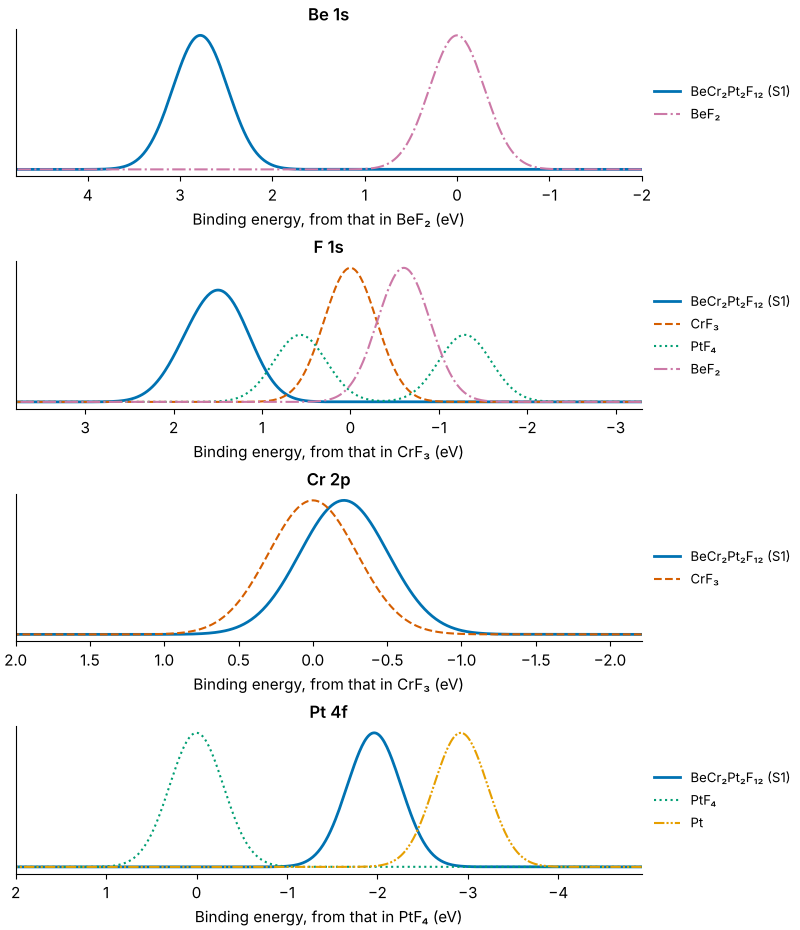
The core-level photoemission lines of BeCr2Pt2F12 (S1) and of its competing phases, with a core hole, in r²SCAN+U. Each crystal's energies are counted from its own valence top, or Fermi level if it has no gap, so unless both are metals, an offset between two crystals' lines includes the difference between those zeros. Each panel's zero is the mean line of the phase that its axis names. Lines are drawn 0.7 eV wide, without spin–orbit partners or satellites.


Each is the whole time from the start to the converged result. Like runs can differ several times over from one machine to another.

```
```

## Valence photoemission of BeCr2Pt2F12, polymorph S1

An X-ray ejects a valence electron from close to a nucleus, where its orbital is much as in the free atom. So the spectrum is the density of filled states, with each element's s, p, d and f parts weighted by that atomic shell's cross-section: I(E) = Σ (σ/s) × D(E), with s the share that is explained below. The weights fall at different rates as the photons harden, so two photon energies tell the orbitals apart.

The states are from r²SCAN+U, at a cutoff of 500 eV, on the structure that r²SCAN+rVV10 relaxed, and are repeated in LAK, a meta-GGA of another design, for an error bar. Their energies are Kohn–Sham levels, which put localised bands at too small a binding energy. Spin–orbit splitting, satellites, lifetimes and the angle of emission are left out. Spectra are broadened to 0.6 eV at half height.

A cross-section is for a whole electron, while D(E) counts only the part of each state that lies inside the atoms' spheres. So each cross-section is divided by the share of the free atom's orbital that lies inside the same sphere. That is rough where the share is small, as for a cation's empty outer shells.

Nothing bound by more than 34 eV is shown.

Polymorph S1 has the space group C2 and 34 atoms in its cell. Taken as metals: Pt.

Spins in S1 are parallel (ferromagnetic), the lowest order found in this cell; in CrF3 are parallel (ferromagnetic), as relaxed, which need not be the lowest order. U − J is 2.5 eV on Cr (set by HSE06's moment in polymorph S10), in r²SCAN and LAK alike. The orbitals' filling isn't controlled, so a shell that can be filled in several ways need not be in the lowest, or in the same one in every run.

For reference, CrF3, PtF4, BeF2 and Pt are relaxed in the same way and put through the same calculation. They made up the lowest mixture of competing phases at 0 K in the learned potential of the structure search. DFT may favour another mixture, so a sample that split could hold other phases, with other spectra.

The cross-sections are calculated for free atoms in their ground configurations, in the Hartree–Fock–Slater model, without relativity. For each electron of a shell l they are σ = (4π²αω/3)[l R(l − 1)² + (l + 1) R(l + 1)²]/(2l + 1), with R the radial dipole integral to the continuum. Each orbital is given the cross-section of the element's outermost shell of that kind. Where the filled s or p shell beneath is in the valence too, states within 6 eV of that deep band's peak are given the deep shell's cross-section instead. A d or f part with no such shell in the valence is mostly the neighbours' tails, and gets no weight.

| Shell | Level in the free atom (eV) | Barns per electron at 1.5 keV | Barns per electron at 6 keV | Radius set for the sphere (Å) | Share inside it |
| --- | --- | --- | --- | --- | --- |
| Be 2s | -8.2 | 48.1 | 0.629 | 1.1 | 0.376 |
| Be 2p | -4.6 | 0.39 | 0.00131 | 1.1 | 0.264 |
| F 2s | -35.9 | 1400 | 29.8 | 0.85 | 0.908 |
| F 2p | -17.0 | 126 | 0.679 | 0.85 | 0.846 |
| Cr 4s | -5.9 | 211 | 9.93 | 1.39 | 0.279 |
| Cr 4p | -3.2 | 46.3 | 0.737 | 1.39 | 0.0743 |
| Cr 3d | -6.5 | 173 | 0.605 | 1.39 | 0.927 |
| Pt 6s | -6.4 | 265 | 20.5 | 1.36 | 0.286 |
| Pt 6p | -3.3 | 84.2 | 5.91 | 1.36 | 0.0683 |
| Pt 5d | -11.4 | 2360 | 83.9 | 1.36 | 0.923 |

### BeCr2Pt2F12, polymorph S1

In r²SCAN+U, on a 7×3×3 mesh, the highest filled level is at 2.1578 eV. The settings and the last cycles are below, and then, as a sample of VASP's projections, those of the highest filled band of spin up at the first k-point. The atoms are 2 Be, 24 F, 4 Cr, 4 Pt, in that order.

```
ENCUT = 500
ISMEAR = 0
SIGMA = 0.03
ISPIN = 2
LDAU = True
LDAUL = -1 -1 2 -1
LDAUU = 0.0 0.0 2.5 0.0
METAGGA = R2SCAN
LORBIT = 1
RWIGS = 1.1 0.85 1.39 1.36

       N       E                     dE             d eps       ncg     rms          rms(c)
DAV:  19    -0.434915210708E+03    0.11840E-03   -0.63019E-04 32032   0.164E-01    0.408E-02
DAV:  20    -0.434915192749E+03    0.17959E-04   -0.18894E-04 26104   0.120E-01
   1 F= -.43491519E+03 E0= -.43491519E+03  d E =-.235408E-18  mag=    12.0000

band   156 # energy    1.97167235 # occ.  1.00000000
ion      s     py     pz     px    dxy    dyz    dz2    dxz  x2-y2  fy3x2   fxyz   fyz2    fz3   fxz2   fzx2    fx3    tot
    1  0.000  0.000  0.000  0.000  0.000  0.000  0.000  0.000  0.000  0.000  0.000  0.000  0.000  0.000  0.000  0.000  0.000
    2  0.000  0.000  0.000  0.000  0.000  0.000  0.000  0.000  0.000  0.000  0.000  0.000  0.000  0.000  0.000  0.000  0.000
    3  0.000  0.007  0.000  0.001  0.000  0.000  0.000  0.000  0.000  0.000  0.000  0.000  0.000  0.000  0.000  0.000  0.009
    4  0.000  0.007  0.000  0.001  0.000  0.000  0.000  0.000  0.000  0.000  0.000  0.000  0.000  0.000  0.000  0.000  0.009
    5  0.000  0.024  0.002  0.006  0.000  0.000  0.000  0.000  0.000  0.000  0.000  0.000  0.000  0.000  0.000  0.000  0.031
    6  0.000  0.024  0.002  0.006  0.000  0.000  0.000  0.000  0.000  0.000  0.000  0.000  0.000  0.000  0.000  0.000  0.031
    7  0.000  0.010  0.001  0.002  0.000  0.000  0.000  0.000  0.000  0.000  0.000  0.000  0.000  0.000  0.000  0.000  0.013
    8  0.000  0.000  0.000  0.000  0.000  0.000  0.000  0.000  0.000  0.000  0.000  0.000  0.000  0.000  0.000  0.000  0.000
    9  0.000  0.006  0.000  0.001  0.000  0.000  0.000  0.000  0.000  0.000  0.000  0.000  0.000  0.000  0.000  0.000  0.008
   10  0.000  0.000  0.000  0.000  0.000  0.000  0.000  0.000  0.000  0.000  0.000  0.000  0.000  0.000  0.000  0.000  0.000
   11  0.000  0.000  0.000  0.000  0.000  0.000  0.000  0.000  0.000  0.000  0.000  0.000  0.000  0.000  0.000  0.000  0.000
   12  0.000  0.000  0.000  0.000  0.000  0.000  0.000  0.000  0.000  0.000  0.000  0.000  0.000  0.000  0.000  0.000  0.000
   13  0.000  0.000  0.000  0.000  0.000  0.000  0.000  0.000  0.000  0.000  0.000  0.000  0.000  0.000  0.000  0.000  0.000
   14  0.000  0.000  0.000  0.000  0.000  0.000  0.000  0.000  0.000  0.000  0.000  0.000  0.000  0.000  0.000  0.000  0.000
   15  0.000  0.008  0.000  0.002  0.000  0.000  0.000  0.000  0.000  0.000  0.000  0.000  0.000  0.000  0.000  0.000  0.011
   16  0.000  0.008  0.000  0.002  0.000  0.000  0.000  0.000  0.000  0.000  0.000  0.000  0.000  0.000  0.000  0.000  0.011
   17  0.000  0.032  0.003  0.013  0.000  0.000  0.000  0.000  0.000  0.000  0.000  0.000  0.000  0.000  0.000  0.000  0.048
   18  0.000  0.032  0.003  0.013  0.000  0.000  0.000  0.000  0.000  0.000  0.000  0.000  0.000  0.000  0.000  0.000  0.048
   19  0.000  0.000  0.000  0.000  0.000  0.000  0.000  0.000  0.000  0.000  0.000  0.000  0.000  0.000  0.000  0.000  0.000
   20  0.000  0.006  0.000  0.001  0.000  0.000  0.000  0.000  0.000  0.000  0.000  0.000  0.000  0.000  0.000  0.000  0.008
   21  0.000  0.010  0.001  0.002  0.000  0.000  0.000  0.000  0.000  0.000  0.000  0.000  0.000  0.000  0.000  0.000  0.013
   22  0.000  0.000  0.000  0.000  0.000  0.000  0.000  0.000  0.000  0.000  0.000  0.000  0.000  0.000  0.000  0.000  0.000
   23  0.000  0.000  0.000  0.000  0.000  0.000  0.000  0.000  0.000  0.000  0.000  0.000  0.000  0.000  0.000  0.000  0.000
   24  0.000  0.000  0.000  0.000  0.000  0.000  0.000  0.000  0.000  0.000  0.000  0.000  0.000  0.000  0.000  0.000  0.000
   25  0.000  0.000  0.000  0.000  0.000  0.000  0.000  0.000  0.000  0.000  0.000  0.000  0.000  0.000  0.000  0.000  0.000
   26  0.000  0.000  0.000  0.000  0.000  0.000  0.000  0.000  0.000  0.000  0.000  0.000  0.000  0.000  0.000  0.000  0.000
   27  0.000  0.000  0.000  0.000  0.000  0.002  0.000  0.000  0.001  0.000  0.000  0.000  0.000  0.000  0.000  0.000  0.004
   28  0.000  0.000  0.000  0.000  0.000  0.002  0.000  0.000  0.001  0.000  0.000  0.000  0.000  0.000  0.000  0.000  0.004
   29  0.000  0.000  0.000  0.000  0.000  0.002  0.000  0.001  0.001  0.000  0.000  0.000  0.000  0.000  0.000  0.000  0.004
   30  0.000  0.000  0.000  0.000  0.000  0.002  0.000  0.001  0.001  0.000  0.000  0.000  0.000  0.000  0.000  0.000  0.004
   31  0.003  0.000  0.000  0.000  0.000  0.000  0.005  0.004  0.117  0.000  0.000  0.000  0.000  0.000  0.000  0.000  0.129
   32  0.003  0.000  0.000  0.000  0.000  0.000  0.005  0.004  0.117  0.000  0.000  0.000  0.000  0.000  0.000  0.000  0.129
   33  0.001  0.000  0.000  0.000  0.002  0.011  0.009  0.006  0.165  0.000  0.000  0.000  0.000  0.000  0.000  0.000  0.193
   34  0.001  0.000  0.000  0.000  0.002  0.012  0.009  0.006  0.164  0.000  0.000  0.000  0.000  0.000  0.000  0.000  0.193
tot    0.008  0.175  0.013  0.051  0.006  0.031  0.028  0.021  0.569  0.000  0.000  0.000  0.000  0.000  0.000  0.000  0.903
```

In LAK+U, on a 7×3×3 mesh, the highest filled level is at 2.2683 eV. The settings and the last cycles are below, and then, as a sample of VASP's projections, those of the highest filled band of spin up at the first k-point. The atoms are 2 Be, 24 F, 4 Cr, 4 Pt, in that order.

```
ENCUT = 500
ISMEAR = 0
SIGMA = 0.03
ISPIN = 2
LDAU = True
LDAUL = -1 -1 2 -1
LDAUU = 0.0 0.0 2.5 0.0
METAGGA = LAK
LORBIT = 1
RWIGS = 1.1 0.85 1.39 1.36

       N       E                     dE             d eps       ncg     rms          rms(c)
DAV:  42     0.783628224077E+02   -0.12909E-03   -0.26401E-04 24984   0.115E-01    0.414E-01
DAV:  43     0.783628002833E+02   -0.22124E-04   -0.27927E-04 25120   0.145E-01
   1 F= 0.78362800E+02 E0= 0.78362800E+02  d E =-.790604E-65  mag=    12.0002

band   156 # energy    2.03114410 # occ.  1.00000000
ion      s     py     pz     px    dxy    dyz    dz2    dxz  x2-y2  fy3x2   fxyz   fyz2    fz3   fxz2   fzx2    fx3    tot
    1  0.000  0.000  0.000  0.000  0.000  0.000  0.000  0.000  0.000  0.000  0.000  0.000  0.000  0.000  0.000  0.000  0.000
    2  0.000  0.000  0.000  0.000  0.000  0.000  0.000  0.000  0.000  0.000  0.000  0.000  0.000  0.000  0.000  0.000  0.000
    3  0.000  0.006  0.001  0.000  0.000  0.000  0.000  0.000  0.000  0.000  0.000  0.000  0.000  0.000  0.000  0.000  0.007
    4  0.000  0.006  0.001  0.000  0.000  0.000  0.000  0.000  0.000  0.000  0.000  0.000  0.000  0.000  0.000  0.000  0.007
    5  0.000  0.011  0.000  0.000  0.000  0.000  0.000  0.000  0.000  0.000  0.000  0.000  0.000  0.000  0.000  0.000  0.011
    6  0.000  0.011  0.000  0.000  0.000  0.000  0.000  0.000  0.000  0.000  0.000  0.000  0.000  0.000  0.000  0.000  0.011
    7  0.000  0.001  0.001  0.001  0.000  0.000  0.000  0.000  0.000  0.000  0.000  0.000  0.000  0.000  0.000  0.000  0.003
    8  0.000  0.000  0.000  0.000  0.000  0.000  0.000  0.000  0.000  0.000  0.000  0.000  0.000  0.000  0.000  0.000  0.000
    9  0.000  0.002  0.000  0.000  0.000  0.000  0.000  0.000  0.000  0.000  0.000  0.000  0.000  0.000  0.000  0.000  0.003
   10  0.000  0.000  0.000  0.000  0.000  0.000  0.000  0.000  0.000  0.000  0.000  0.000  0.000  0.000  0.000  0.000  0.000
   11  0.000  0.000  0.000  0.000  0.000  0.000  0.000  0.000  0.000  0.000  0.000  0.000  0.000  0.000  0.000  0.000  0.000
   12  0.000  0.000  0.000  0.000  0.000  0.000  0.000  0.000  0.000  0.000  0.000  0.000  0.000  0.000  0.000  0.000  0.000
   13  0.000  0.000  0.000  0.000  0.000  0.000  0.000  0.000  0.000  0.000  0.000  0.000  0.000  0.000  0.000  0.000  0.000
   14  0.000  0.000  0.000  0.000  0.000  0.000  0.000  0.000  0.000  0.000  0.000  0.000  0.000  0.000  0.000  0.000  0.000
   15  0.000  0.000  0.000  0.001  0.000  0.000  0.000  0.000  0.000  0.000  0.000  0.000  0.000  0.000  0.000  0.000  0.002
   16  0.000  0.000  0.000  0.001  0.000  0.000  0.000  0.000  0.000  0.000  0.000  0.000  0.000  0.000  0.000  0.000  0.002
   17  0.000  0.002  0.000  0.006  0.000  0.000  0.000  0.000  0.000  0.000  0.000  0.000  0.000  0.000  0.000  0.000  0.008
   18  0.000  0.002  0.000  0.006  0.000  0.000  0.000  0.000  0.000  0.000  0.000  0.000  0.000  0.000  0.000  0.000  0.008
   19  0.000  0.000  0.000  0.000  0.000  0.000  0.000  0.000  0.000  0.000  0.000  0.000  0.000  0.000  0.000  0.000  0.000
   20  0.000  0.002  0.000  0.000  0.000  0.000  0.000  0.000  0.000  0.000  0.000  0.000  0.000  0.000  0.000  0.000  0.003
   21  0.000  0.001  0.001  0.001  0.000  0.000  0.000  0.000  0.000  0.000  0.000  0.000  0.000  0.000  0.000  0.000  0.003
   22  0.000  0.000  0.000  0.000  0.000  0.000  0.000  0.000  0.000  0.000  0.000  0.000  0.000  0.000  0.000  0.000  0.000
   23  0.000  0.000  0.000  0.000  0.000  0.000  0.000  0.000  0.000  0.000  0.000  0.000  0.000  0.000  0.000  0.000  0.000
   24  0.000  0.000  0.000  0.000  0.000  0.000  0.000  0.000  0.000  0.000  0.000  0.000  0.000  0.000  0.000  0.000  0.000
   25  0.000  0.000  0.000  0.000  0.000  0.000  0.000  0.000  0.000  0.000  0.000  0.000  0.000  0.000  0.000  0.000  0.000
   26  0.000  0.000  0.000  0.000  0.000  0.000  0.000  0.000  0.000  0.000  0.000  0.000  0.000  0.000  0.000  0.000  0.000
   27  0.000  0.000  0.000  0.000  0.001  0.000  0.000  0.000  0.000  0.000  0.000  0.000  0.000  0.000  0.000  0.000  0.001
   28  0.000  0.000  0.000  0.000  0.001  0.000  0.000  0.000  0.000  0.000  0.000  0.000  0.000  0.000  0.000  0.000  0.001
   29  0.000  0.000  0.000  0.000  0.000  0.000  0.000  0.000  0.000  0.000  0.000  0.000  0.000  0.000  0.000  0.000  0.001
   30  0.000  0.000  0.000  0.000  0.000  0.000  0.000  0.000  0.000  0.000  0.000  0.000  0.000  0.000  0.000  0.000  0.001
   31  0.025  0.000  0.000  0.000  0.003  0.156  0.000  0.001  0.056  0.000  0.000  0.000  0.000  0.000  0.000  0.000  0.241
   32  0.025  0.000  0.000  0.000  0.003  0.156  0.000  0.001  0.056  0.000  0.000  0.000  0.000  0.000  0.000  0.000  0.241
   33  0.008  0.000  0.000  0.000  0.003  0.110  0.003  0.001  0.009  0.000  0.000  0.000  0.000  0.000  0.000  0.000  0.133
   34  0.008  0.000  0.000  0.000  0.003  0.110  0.003  0.001  0.009  0.000  0.000  0.000  0.000  0.000  0.000  0.000  0.133
tot    0.065  0.044  0.005  0.018  0.013  0.533  0.007  0.004  0.131  0.000  0.000  0.000  0.000  0.000  0.000  0.000  0.820
```

The filled states of r²SCAN+U, per eV and atom, summed from VASP's projections with a Gaussian of standard deviation 0.15 eV, and the two spectra in barns per eV and atom, are below. Rows with next to no filled states are left out.

| Binding energy (eV) | Be s | Be p | Be d | F s | F p | Cr s | Cr p | Cr d | Cr f | Pt s | Pt p | Pt d | Pt f | At 1.5 keV | At 6 keV |
| --- | --- | --- | --- | --- | --- | --- | --- | --- | --- | --- | --- | --- | --- | --- | --- |
| -0.4 | 0.000 | 0.000 | 0.000 | 0.000 | 0.000 | 0.000 | 0.000 | 0.000 | 0.000 | 0.000 | 0.000 | 0.002 | 0.000 | 93.9 | 3.39 |
| -0.2 | 0.000 | 0.000 | 0.000 | 0.000 | 0.006 | 0.000 | 0.000 | 0.000 | 0.000 | 0.003 | 0.000 | 0.052 | 0.000 | 368 | 13.3 |
| 0.0 | 0.000 | 0.000 | 0.000 | 0.000 | 0.043 | 0.000 | 0.000 | 0.003 | 0.000 | 0.015 | 0.000 | 0.314 | 0.000 | 897 | 32.3 |
| 0.2 | 0.000 | 0.000 | 0.000 | 0.001 | 0.103 | 0.000 | 0.001 | 0.007 | 0.000 | 0.028 | 0.000 | 0.678 | 0.000 | 1430 | 51.5 |
| 0.4 | 0.000 | 0.000 | 0.000 | 0.001 | 0.097 | 0.000 | 0.001 | 0.008 | 0.000 | 0.023 | 0.001 | 0.688 | 0.000 | 1660 | 59.5 |
| 0.6 | 0.000 | 0.000 | 0.000 | 0.001 | 0.082 | 0.000 | 0.001 | 0.009 | 0.000 | 0.010 | 0.001 | 0.616 | 0.000 | 1620 | 57.5 |
| 0.8 | 0.000 | 0.000 | 0.000 | 0.001 | 0.087 | 0.000 | 0.001 | 0.011 | 0.000 | 0.006 | 0.001 | 0.634 | 0.000 | 1370 | 48.7 |
| 1.0 | 0.000 | 0.000 | 0.000 | 0.000 | 0.053 | 0.000 | 0.001 | 0.007 | 0.000 | 0.002 | 0.000 | 0.344 | 0.000 | 919 | 32.6 |
| 1.2 | 0.000 | 0.000 | 0.000 | 0.000 | 0.019 | 0.000 | 0.000 | 0.003 | 0.000 | 0.001 | 0.000 | 0.110 | 0.000 | 444 | 15.7 |
| 1.4 | 0.000 | 0.000 | 0.000 | 0.000 | 0.004 | 0.000 | 0.000 | 0.003 | 0.000 | 0.000 | 0.000 | 0.018 | 0.000 | 156 | 5.33 |
| 1.6 | 0.000 | 0.000 | 0.000 | 0.000 | 0.018 | 0.000 | 0.000 | 0.046 | 0.000 | 0.000 | 0.000 | 0.002 | 0.000 | 55.7 | 1.44 |
| 1.8 | 0.000 | 0.000 | 0.000 | 0.000 | 0.057 | 0.000 | 0.000 | 0.148 | 0.000 | 0.000 | 0.000 | 0.004 | 0.000 | 51.5 | 0.728 |
| 2.0 | 0.000 | 0.000 | 0.000 | 0.000 | 0.085 | 0.000 | 0.000 | 0.233 | 0.000 | 0.000 | 0.000 | 0.008 | 0.000 | 73.7 | 0.959 |
| 2.2 | 0.000 | 0.001 | 0.001 | 0.000 | 0.103 | 0.000 | 0.000 | 0.314 | 0.000 | 0.000 | 0.000 | 0.013 | 0.000 | 87.2 | 1.19 |
| 2.4 | 0.000 | 0.001 | 0.001 | 0.000 | 0.078 | 0.000 | 0.000 | 0.254 | 0.000 | 0.000 | 0.000 | 0.011 | 0.000 | 77.2 | 1.08 |
| 2.6 | 0.000 | 0.001 | 0.000 | 0.000 | 0.042 | 0.000 | 0.000 | 0.145 | 0.000 | 0.000 | 0.000 | 0.006 | 0.000 | 50 | 0.701 |
| 2.8 | 0.000 | 0.000 | 0.000 | 0.000 | 0.011 | 0.000 | 0.000 | 0.041 | 0.000 | 0.000 | 0.000 | 0.002 | 0.000 | 23.3 | 0.326 |
| 3.0 | 0.000 | 0.000 | 0.000 | 0.000 | 0.001 | 0.000 | 0.000 | 0.004 | 0.000 | 0.000 | 0.000 | 0.000 | 0.000 | 9.68 | 0.125 |
| 3.2 | 0.000 | 0.000 | 0.000 | 0.000 | 0.012 | 0.000 | 0.000 | 0.000 | 0.000 | 0.000 | 0.000 | 0.000 | 0.000 | 14.5 | 0.144 |
| 3.4 | 0.000 | 0.000 | 0.001 | 0.000 | 0.142 | 0.000 | 0.000 | 0.001 | 0.001 | 0.000 | 0.000 | 0.001 | 0.000 | 43.3 | 0.428 |
| 3.6 | 0.000 | 0.001 | 0.003 | 0.000 | 0.525 | 0.000 | 0.001 | 0.005 | 0.004 | 0.000 | 0.000 | 0.004 | 0.000 | 95.5 | 1.01 |
| 3.8 | 0.000 | 0.001 | 0.005 | 0.001 | 0.896 | 0.001 | 0.002 | 0.013 | 0.009 | 0.000 | 0.001 | 0.010 | 0.001 | 154 | 1.79 |
| 4.0 | 0.001 | 0.002 | 0.005 | 0.002 | 1.068 | 0.001 | 0.003 | 0.021 | 0.013 | 0.000 | 0.002 | 0.017 | 0.002 | 197 | 2.58 |
| 4.2 | 0.001 | 0.003 | 0.004 | 0.002 | 1.025 | 0.001 | 0.005 | 0.026 | 0.013 | 0.001 | 0.003 | 0.023 | 0.003 | 217 | 3.21 |
| 4.4 | 0.001 | 0.003 | 0.004 | 0.003 | 0.894 | 0.001 | 0.005 | 0.028 | 0.010 | 0.001 | 0.003 | 0.026 | 0.004 | 220 | 3.64 |
| 4.6 | 0.000 | 0.004 | 0.005 | 0.003 | 0.847 | 0.001 | 0.007 | 0.030 | 0.009 | 0.001 | 0.004 | 0.030 | 0.004 | 217 | 3.91 |
| 4.8 | 0.001 | 0.004 | 0.004 | 0.003 | 0.730 | 0.001 | 0.007 | 0.033 | 0.008 | 0.001 | 0.004 | 0.030 | 0.004 | 207 | 3.96 |
| 5.0 | 0.001 | 0.003 | 0.004 | 0.003 | 0.616 | 0.001 | 0.007 | 0.035 | 0.006 | 0.001 | 0.005 | 0.029 | 0.003 | 193 | 3.85 |
| 5.2 | 0.001 | 0.002 | 0.004 | 0.003 | 0.574 | 0.001 | 0.008 | 0.039 | 0.005 | 0.001 | 0.006 | 0.026 | 0.003 | 180 | 3.64 |
| 5.4 | 0.001 | 0.003 | 0.004 | 0.003 | 0.538 | 0.001 | 0.009 | 0.053 | 0.005 | 0.001 | 0.006 | 0.022 | 0.003 | 173 | 3.46 |
| 5.6 | 0.000 | 0.005 | 0.004 | 0.003 | 0.538 | 0.002 | 0.012 | 0.070 | 0.004 | 0.001 | 0.007 | 0.021 | 0.003 | 176 | 3.58 |
| 5.8 | 0.000 | 0.007 | 0.004 | 0.002 | 0.541 | 0.002 | 0.017 | 0.070 | 0.005 | 0.001 | 0.008 | 0.025 | 0.003 | 196 | 4.2 |
| 6.0 | 0.001 | 0.010 | 0.004 | 0.002 | 0.609 | 0.003 | 0.027 | 0.065 | 0.006 | 0.001 | 0.013 | 0.034 | 0.004 | 230 | 5.26 |
| 6.2 | 0.001 | 0.013 | 0.003 | 0.002 | 0.687 | 0.004 | 0.032 | 0.068 | 0.006 | 0.001 | 0.016 | 0.046 | 0.004 | 260 | 6.2 |
| 6.4 | 0.001 | 0.022 | 0.004 | 0.002 | 0.663 | 0.005 | 0.027 | 0.073 | 0.005 | 0.002 | 0.013 | 0.050 | 0.003 | 267 | 6.42 |
| 6.6 | 0.001 | 0.032 | 0.004 | 0.002 | 0.623 | 0.007 | 0.022 | 0.080 | 0.004 | 0.002 | 0.008 | 0.045 | 0.002 | 252 | 5.97 |
| 6.8 | 0.002 | 0.032 | 0.003 | 0.002 | 0.554 | 0.010 | 0.019 | 0.079 | 0.004 | 0.004 | 0.005 | 0.034 | 0.001 | 229 | 5.47 |
| 7.0 | 0.006 | 0.021 | 0.002 | 0.003 | 0.467 | 0.012 | 0.014 | 0.070 | 0.003 | 0.008 | 0.004 | 0.036 | 0.001 | 218 | 5.47 |
| 7.2 | 0.013 | 0.011 | 0.001 | 0.003 | 0.438 | 0.017 | 0.010 | 0.060 | 0.002 | 0.011 | 0.003 | 0.044 | 0.001 | 213 | 5.71 |
| 7.4 | 0.023 | 0.006 | 0.001 | 0.003 | 0.391 | 0.024 | 0.007 | 0.045 | 0.002 | 0.009 | 0.003 | 0.036 | 0.001 | 207 | 5.88 |
| 7.6 | 0.021 | 0.003 | 0.000 | 0.002 | 0.287 | 0.020 | 0.004 | 0.025 | 0.001 | 0.009 | 0.002 | 0.034 | 0.000 | 222 | 6.84 |
| 7.8 | 0.008 | 0.001 | 0.000 | 0.001 | 0.338 | 0.015 | 0.003 | 0.018 | 0.001 | 0.022 | 0.001 | 0.088 | 0.000 | 253 | 8.29 |
| 8.0 | 0.003 | 0.001 | 0.000 | 0.001 | 0.290 | 0.011 | 0.002 | 0.013 | 0.001 | 0.021 | 0.001 | 0.088 | 0.000 | 220 | 7.4 |
| 8.2 | 0.001 | 0.000 | 0.000 | 0.000 | 0.059 | 0.002 | 0.000 | 0.003 | 0.000 | 0.004 | 0.000 | 0.018 | 0.000 | 118 | 3.98 |
| 8.4 | 0.000 | 0.000 | 0.000 | 0.000 | 0.002 | 0.000 | 0.000 | 0.000 | 0.000 | 0.000 | 0.000 | 0.001 | 0.000 | 35.6 | 1.21 |
| 24.0 | 0.000 | 0.000 | 0.000 | 0.003 | 0.000 | 0.000 | 0.000 | 0.000 | 0.000 | 0.000 | 0.000 | 0.000 | 0.000 | 97.4 | 2.07 |
| 24.2 | 0.000 | 0.000 | 0.000 | 0.076 | 0.000 | 0.000 | 0.002 | 0.001 | 0.001 | 0.000 | 0.000 | 0.000 | 0.000 | 417 | 8.89 |
| 24.4 | 0.000 | 0.006 | 0.003 | 0.581 | 0.000 | 0.001 | 0.013 | 0.010 | 0.006 | 0.000 | 0.001 | 0.001 | 0.000 | 1090 | 23.2 |
| 24.6 | 0.001 | 0.019 | 0.009 | 1.482 | 0.002 | 0.002 | 0.026 | 0.026 | 0.011 | 0.001 | 0.005 | 0.003 | 0.002 | 1770 | 37.9 |
| 24.8 | 0.003 | 0.015 | 0.007 | 1.417 | 0.002 | 0.006 | 0.018 | 0.021 | 0.008 | 0.002 | 0.008 | 0.006 | 0.003 | 1930 | 41.7 |
| 25.0 | 0.007 | 0.005 | 0.002 | 0.965 | 0.002 | 0.011 | 0.007 | 0.008 | 0.003 | 0.003 | 0.006 | 0.010 | 0.003 | 1610 | 35.1 |
| 25.2 | 0.009 | 0.002 | 0.001 | 0.750 | 0.002 | 0.009 | 0.003 | 0.003 | 0.001 | 0.005 | 0.004 | 0.011 | 0.002 | 1150 | 25.3 |
| 25.4 | 0.005 | 0.000 | 0.000 | 0.407 | 0.001 | 0.005 | 0.001 | 0.001 | 0.000 | 0.005 | 0.002 | 0.005 | 0.001 | 689 | 15.2 |
| 25.6 | 0.001 | 0.000 | 0.000 | 0.101 | 0.000 | 0.002 | 0.000 | 0.000 | 0.000 | 0.001 | 0.000 | 0.001 | 0.000 | 304 | 6.74 |
| 25.8 | 0.000 | 0.000 | 0.000 | 0.008 | 0.000 | 0.000 | 0.000 | 0.000 | 0.000 | 0.000 | 0.000 | 0.000 | 0.000 | 89.8 | 1.99 |

The peaks at 1.5 keV are below. A peak's place in LAK is the energy that has the same share of the electrons above it.

| Phase | Binding energy (eV) | In LAK (eV) | Height (b/eV per atom) | Made of |
| --- | --- | --- | --- | --- |
| S1 | 0.5 ± <0.1 | 0.5 | 1660 | Pt d 98% |
| S1 | 6.4 ± <0.1 | 6.4 | 267 | Pt d 44%, F p 36% |
| S1 | 24.8 ± 0.7 | 25.5 | 1930 | F s 98% |

### CrF3, a competing phase

In r²SCAN+U, on a 7×7×6 mesh, the highest filled level is at 1.0882 eV. The settings and the last cycles are below, and then, as a sample of VASP's projections, those of the highest filled band of spin up at the first k-point. The atoms are 6 F, 2 Cr, in that order.

```
ENCUT = 500
ISMEAR = 0
SIGMA = 0.03
ISPIN = 2
LDAU = True
LDAUL = -1 2
LDAUU = 0.0 2.5
METAGGA = R2SCAN
LORBIT = 1
RWIGS = 0.85 1.39

       N       E                     dE             d eps       ncg     rms          rms(c)
DAV:  15    -0.749894155686E+02    0.33344E-05   -0.94014E-05 22992   0.122E-01    0.458E-02
DAV:  16    -0.749894133892E+02    0.21794E-05   -0.18457E-05 13036   0.877E-02
   1 F= -.74989413E+02 E0= -.74989413E+02  d E =-.913820E-39  mag=     6.0000

band    38 # energy    1.08815281 # occ.  1.00000000
ion      s     py     pz     px    dxy    dyz    dz2    dxz  x2-y2  fy3x2   fxyz   fyz2    fz3   fxz2   fzx2    fx3    tot
    1  0.000  0.014  0.021  0.000  0.000  0.000  0.000  0.000  0.000  0.000  0.000  0.000  0.000  0.000  0.000  0.000  0.035
    2  0.000  0.004  0.021  0.011  0.000  0.000  0.000  0.000  0.000  0.000  0.000  0.000  0.000  0.000  0.000  0.000  0.035
    3  0.000  0.004  0.021  0.011  0.000  0.000  0.000  0.000  0.000  0.000  0.000  0.000  0.000  0.000  0.000  0.000  0.035
    4  0.000  0.014  0.021  0.000  0.000  0.000  0.000  0.000  0.000  0.000  0.000  0.000  0.000  0.000  0.000  0.000  0.035
    5  0.000  0.004  0.021  0.011  0.000  0.000  0.000  0.000  0.000  0.000  0.000  0.000  0.000  0.000  0.000  0.000  0.035
    6  0.000  0.004  0.021  0.011  0.000  0.000  0.000  0.000  0.000  0.000  0.000  0.000  0.000  0.000  0.000  0.000  0.035
    7  0.000  0.000  0.000  0.000  0.000  0.000  0.363  0.000  0.000  0.000  0.000  0.000  0.000  0.000  0.000  0.000  0.363
    8  0.000  0.000  0.000  0.000  0.000  0.000  0.363  0.000  0.000  0.000  0.000  0.000  0.000  0.000  0.000  0.000  0.363
tot    0.000  0.042  0.126  0.042  0.000  0.000  0.726  0.000  0.000  0.000  0.000  0.000  0.000  0.000  0.000  0.000  0.937
```

In LAK+U, on a 7×7×6 mesh, the highest filled level is at 0.9462 eV. The settings and the last cycles are below, and then, as a sample of VASP's projections, those of the highest filled band of spin up at the first k-point. The atoms are 6 F, 2 Cr, in that order.

```
ENCUT = 500
ISMEAR = 0
SIGMA = 0.03
ISPIN = 2
LDAU = True
LDAUL = -1 2
LDAUU = 0.0 2.5
METAGGA = LAK
LORBIT = 1
RWIGS = 0.85 1.39

       N       E                     dE             d eps       ncg     rms          rms(c)
DAV:  18    -0.372335389478E+02   -0.21459E-04   -0.22193E-05 13408   0.831E-02    0.594E-03
DAV:  19    -0.372335423020E+02   -0.33542E-05   -0.56645E-06 11036   0.607E-02
   1 F= -.37233542E+02 E0= -.37233542E+02  d E =-.758453E-36  mag=     6.0000

band    38 # energy    0.94619602 # occ.  1.00000000
ion      s     py     pz     px    dxy    dyz    dz2    dxz  x2-y2  fy3x2   fxyz   fyz2    fz3   fxz2   fzx2    fx3    tot
    1  0.000  0.014  0.021  0.000  0.000  0.000  0.000  0.000  0.000  0.000  0.000  0.000  0.000  0.000  0.000  0.000  0.036
    2  0.000  0.004  0.021  0.011  0.000  0.000  0.000  0.000  0.000  0.000  0.000  0.000  0.000  0.000  0.000  0.000  0.036
    3  0.000  0.004  0.021  0.011  0.000  0.000  0.000  0.000  0.000  0.000  0.000  0.000  0.000  0.000  0.000  0.000  0.036
    4  0.000  0.014  0.021  0.000  0.000  0.000  0.000  0.000  0.000  0.000  0.000  0.000  0.000  0.000  0.000  0.000  0.036
    5  0.000  0.004  0.021  0.011  0.000  0.000  0.000  0.000  0.000  0.000  0.000  0.000  0.000  0.000  0.000  0.000  0.036
    6  0.000  0.004  0.021  0.011  0.000  0.000  0.000  0.000  0.000  0.000  0.000  0.000  0.000  0.000  0.000  0.000  0.036
    7  0.000  0.000  0.000  0.000  0.000  0.000  0.358  0.000  0.000  0.000  0.000  0.000  0.000  0.000  0.000  0.000  0.358
    8  0.000  0.000  0.000  0.000  0.000  0.000  0.358  0.000  0.000  0.000  0.000  0.000  0.000  0.000  0.000  0.000  0.358
tot    0.000  0.043  0.129  0.044  0.000  0.000  0.716  0.000  0.000  0.000  0.000  0.000  0.000  0.000  0.000  0.000  0.933
```

The filled states of r²SCAN+U, per eV and atom, summed from VASP's projections with a Gaussian of standard deviation 0.15 eV, and the two spectra in barns per eV and atom, are below. Rows with next to no filled states are left out.

| Binding energy (eV) | F s | F p | Cr s | Cr p | Cr d | Cr f | At 1.5 keV | At 6 keV |
| --- | --- | --- | --- | --- | --- | --- | --- | --- |
| -0.4 | 0.000 | 0.001 | 0.000 | 0.000 | 0.001 | 0.000 | 7.12 | 0.0299 |
| -0.2 | 0.000 | 0.015 | 0.000 | 0.000 | 0.041 | 0.000 | 27.6 | 0.117 |
| 0.0 | 0.000 | 0.100 | 0.000 | 0.001 | 0.266 | 0.001 | 65.1 | 0.281 |
| 0.2 | 0.001 | 0.184 | 0.001 | 0.001 | 0.490 | 0.002 | 101 | 0.443 |
| 0.4 | 0.001 | 0.183 | 0.001 | 0.002 | 0.501 | 0.002 | 114 | 0.515 |
| 0.6 | 0.001 | 0.153 | 0.001 | 0.003 | 0.455 | 0.002 | 107 | 0.488 |
| 0.8 | 0.001 | 0.122 | 0.001 | 0.003 | 0.384 | 0.002 | 86.8 | 0.394 |
| 1.0 | 0.000 | 0.071 | 0.000 | 0.001 | 0.241 | 0.002 | 60.5 | 0.268 |
| 1.2 | 0.000 | 0.033 | 0.000 | 0.001 | 0.139 | 0.001 | 36.2 | 0.155 |
| 1.4 | 0.000 | 0.012 | 0.000 | 0.000 | 0.069 | 0.000 | 20.3 | 0.0875 |
| 1.6 | 0.000 | 0.008 | 0.000 | 0.000 | 0.017 | 0.000 | 20.5 | 0.11 |
| 1.8 | 0.000 | 0.130 | 0.000 | 0.001 | 0.003 | 0.002 | 52.6 | 0.319 |
| 2.0 | 0.001 | 0.718 | 0.001 | 0.004 | 0.012 | 0.011 | 121 | 0.755 |
| 2.2 | 0.002 | 1.436 | 0.003 | 0.010 | 0.035 | 0.025 | 193 | 1.22 |
| 2.4 | 0.003 | 1.552 | 0.004 | 0.014 | 0.056 | 0.031 | 220 | 1.41 |
| 2.6 | 0.003 | 1.147 | 0.003 | 0.013 | 0.062 | 0.024 | 199 | 1.31 |
| 2.8 | 0.003 | 0.856 | 0.003 | 0.014 | 0.063 | 0.019 | 165 | 1.12 |
| 3.0 | 0.003 | 0.747 | 0.002 | 0.015 | 0.067 | 0.017 | 140 | 0.963 |
| 3.2 | 0.003 | 0.604 | 0.002 | 0.013 | 0.071 | 0.014 | 122 | 0.851 |
| 3.4 | 0.003 | 0.533 | 0.002 | 0.011 | 0.095 | 0.013 | 112 | 0.78 |
| 3.6 | 0.002 | 0.485 | 0.002 | 0.011 | 0.110 | 0.011 | 111 | 0.782 |
| 3.8 | 0.002 | 0.493 | 0.002 | 0.018 | 0.115 | 0.011 | 122 | 0.91 |
| 4.0 | 0.002 | 0.612 | 0.004 | 0.037 | 0.124 | 0.015 | 146 | 1.18 |
| 4.2 | 0.002 | 0.740 | 0.005 | 0.061 | 0.125 | 0.018 | 175 | 1.5 |
| 4.4 | 0.003 | 0.855 | 0.007 | 0.077 | 0.135 | 0.018 | 195 | 1.74 |
| 4.6 | 0.002 | 0.822 | 0.010 | 0.071 | 0.147 | 0.014 | 197 | 1.8 |
| 4.8 | 0.002 | 0.732 | 0.012 | 0.057 | 0.165 | 0.010 | 187 | 1.75 |
| 5.0 | 0.001 | 0.647 | 0.014 | 0.041 | 0.188 | 0.007 | 176 | 1.77 |
| 5.2 | 0.001 | 0.612 | 0.024 | 0.030 | 0.200 | 0.005 | 174 | 2.08 |
| 5.4 | 0.002 | 0.644 | 0.052 | 0.024 | 0.197 | 0.004 | 174 | 2.58 |
| 5.6 | 0.002 | 0.543 | 0.074 | 0.014 | 0.134 | 0.002 | 154 | 2.76 |
| 5.8 | 0.001 | 0.332 | 0.061 | 0.006 | 0.072 | 0.001 | 108 | 2.21 |
| 6.0 | 0.000 | 0.109 | 0.023 | 0.001 | 0.023 | 0.000 | 55.2 | 1.22 |
| 6.2 | 0.000 | 0.012 | 0.003 | 0.000 | 0.002 | 0.000 | 18.9 | 0.438 |
| 22.4 | 0.008 | 0.000 | 0.000 | 0.000 | 0.000 | 0.000 | 234 | 4.94 |
| 22.6 | 0.218 | 0.000 | 0.000 | 0.008 | 0.004 | 0.004 | 870 | 18.4 |
| 22.8 | 1.366 | 0.002 | 0.002 | 0.046 | 0.033 | 0.020 | 1880 | 39.7 |
| 23.0 | 2.215 | 0.003 | 0.007 | 0.062 | 0.067 | 0.027 | 2430 | 51.4 |
| 23.2 | 1.257 | 0.002 | 0.018 | 0.026 | 0.037 | 0.011 | 2010 | 42.8 |
| 23.4 | 0.641 | 0.001 | 0.024 | 0.009 | 0.010 | 0.004 | 1230 | 26.3 |
| 23.6 | 0.335 | 0.001 | 0.017 | 0.003 | 0.003 | 0.001 | 632 | 13.7 |
| 23.8 | 0.109 | 0.000 | 0.007 | 0.001 | 0.000 | 0.000 | 274 | 5.97 |
| 24.0 | 0.016 | 0.000 | 0.001 | 0.000 | 0.000 | 0.000 | 89.3 | 1.96 |
| 24.2 | 0.001 | 0.000 | 0.000 | 0.000 | 0.000 | 0.000 | 19.8 | 0.435 |

The peaks at 1.5 keV are below. A peak's place in LAK is the energy that has the same share of the electrons above it.

| Phase | Binding energy (eV) | In LAK (eV) | Height (b/eV per atom) | Made of |
| --- | --- | --- | --- | --- |
| CrF3 | 0.4 ± <0.1 | 0.4 | 114 | Cr d 76%, F p 22% |
| CrF3 | 2.4 ± 0.2 | 2.2 | 220 | F p 89% |
| CrF3 | 4.5 ± 0.2 | 4.3 | 198 | F p 60%, Cr p 21%, Cr d 13% |
| CrF3 | 23.0 ± 0.4 | 23.4 | 2430 | F s 98% |

### PtF4, a competing phase

In r²SCAN, on a 6×6×6 mesh, the highest filled level is at 0.7437 eV. The settings and the last cycles are below, and then, as a sample of VASP's projections, those of the highest filled band at the first k-point. The atoms are 8 F, 2 Pt, in that order.

```
ENCUT = 500
ISMEAR = 0
SIGMA = 0.03
METAGGA = R2SCAN
LORBIT = 1
RWIGS = 0.85 1.36

       N       E                     dE             d eps       ncg     rms          rms(c)
DAV:   6    -0.142042993456E+03    0.92577E-05   -0.20379E-04  7360   0.211E-01    0.770E-02
DAV:   7    -0.142042989075E+03    0.43806E-05   -0.11956E-05  3648   0.378E-02
   1 F= -.14204299E+03 E0= -.14204299E+03  d E =-.320681E-24

band    46 # energy    0.74372185 # occ.  2.00000000
ion      s     py     pz     px    dxy    dyz    dz2    dxz  x2-y2  fy3x2   fxyz   fyz2    fz3   fxz2   fzx2    fx3    tot
    1  0.000  0.022  0.076  0.027  0.000  0.000  0.000  0.000  0.000  0.000  0.000  0.000  0.000  0.000  0.000  0.000  0.125
    2  0.000  0.022  0.076  0.027  0.000  0.000  0.000  0.000  0.000  0.000  0.000  0.000  0.000  0.000  0.000  0.000  0.125
    3  0.000  0.000  0.001  0.001  0.000  0.000  0.000  0.000  0.000  0.000  0.000  0.000  0.000  0.000  0.000  0.000  0.003
    4  0.000  0.000  0.001  0.001  0.000  0.000  0.000  0.000  0.000  0.000  0.000  0.000  0.000  0.000  0.000  0.000  0.003
    5  0.000  0.000  0.001  0.001  0.000  0.000  0.000  0.000  0.000  0.000  0.000  0.000  0.000  0.000  0.000  0.000  0.003
    6  0.000  0.000  0.001  0.001  0.000  0.000  0.000  0.000  0.000  0.000  0.000  0.000  0.000  0.000  0.000  0.000  0.003
    7  0.000  0.022  0.076  0.027  0.000  0.000  0.000  0.000  0.000  0.000  0.000  0.000  0.000  0.000  0.000  0.000  0.125
    8  0.000  0.022  0.076  0.027  0.000  0.000  0.000  0.000  0.000  0.000  0.000  0.000  0.000  0.000  0.000  0.000  0.125
    9  0.002  0.000  0.000  0.000  0.074  0.000  0.106  0.000  0.003  0.000  0.000  0.000  0.002  0.000  0.000  0.000  0.188
   10  0.002  0.000  0.000  0.000  0.074  0.000  0.106  0.000  0.003  0.000  0.000  0.000  0.002  0.000  0.000  0.000  0.188
tot    0.006  0.088  0.309  0.112  0.150  0.000  0.212  0.000  0.006  0.000  0.000  0.000  0.003  0.000  0.000  0.000  0.886
```

In LAK, on a 6×6×6 mesh, the highest filled level is at 0.7572 eV. The settings and the last cycles are below, and then, as a sample of VASP's projections, those of the highest filled band at the first k-point. The atoms are 8 F, 2 Pt, in that order.

```
ENCUT = 500
ISMEAR = 0
SIGMA = 0.03
METAGGA = LAK
LORBIT = 1
RWIGS = 0.85 1.36

       N       E                     dE             d eps       ncg     rms          rms(c)
DAV:   8     0.805132147801E+02   -0.12658E-04   -0.33761E-06  3608   0.202E-02    0.796E-03
DAV:   9     0.805132135186E+02   -0.12615E-05   -0.10947E-06  3560   0.138E-02
   1 F= 0.80513214E+02 E0= 0.80513214E+02  d E =-.479312E-26

band    46 # energy    0.75724358 # occ.  2.00000000
ion      s     py     pz     px    dxy    dyz    dz2    dxz  x2-y2  fy3x2   fxyz   fyz2    fz3   fxz2   fzx2    fx3    tot
    1  0.000  0.022  0.075  0.027  0.000  0.000  0.000  0.000  0.000  0.000  0.000  0.000  0.000  0.000  0.000  0.000  0.125
    2  0.000  0.023  0.076  0.027  0.000  0.000  0.000  0.000  0.000  0.000  0.000  0.000  0.000  0.000  0.000  0.000  0.126
    3  0.000  0.000  0.001  0.001  0.000  0.000  0.000  0.000  0.000  0.000  0.000  0.000  0.000  0.000  0.000  0.000  0.003
    4  0.000  0.000  0.001  0.001  0.000  0.000  0.000  0.000  0.000  0.000  0.000  0.000  0.000  0.000  0.000  0.000  0.003
    5  0.000  0.000  0.001  0.001  0.000  0.000  0.000  0.000  0.000  0.000  0.000  0.000  0.000  0.000  0.000  0.000  0.003
    6  0.000  0.000  0.001  0.001  0.000  0.000  0.000  0.000  0.000  0.000  0.000  0.000  0.000  0.000  0.000  0.000  0.003
    7  0.000  0.023  0.076  0.027  0.000  0.000  0.000  0.000  0.000  0.000  0.000  0.000  0.000  0.000  0.000  0.000  0.126
    8  0.000  0.022  0.075  0.027  0.000  0.000  0.000  0.000  0.000  0.000  0.000  0.000  0.000  0.000  0.000  0.000  0.125
    9  0.002  0.000  0.000  0.000  0.072  0.000  0.107  0.000  0.003  0.000  0.000  0.000  0.001  0.000  0.000  0.000  0.186
   10  0.002  0.000  0.000  0.000  0.072  0.000  0.107  0.000  0.003  0.000  0.000  0.000  0.001  0.000  0.000  0.000  0.186
tot    0.005  0.090  0.308  0.113  0.145  0.000  0.215  0.000  0.006  0.000  0.000  0.000  0.003  0.000  0.000  0.000  0.886
```

The filled states of r²SCAN, per eV and atom, summed from VASP's projections with a Gaussian of standard deviation 0.15 eV, and the two spectra in barns per eV and atom, are below. Rows with next to no filled states are left out.

| Binding energy (eV) | F s | F p | Pt s | Pt p | Pt d | Pt f | At 1.5 keV | At 6 keV |
| --- | --- | --- | --- | --- | --- | --- | --- | --- |
| -0.4 | 0.000 | 0.002 | 0.000 | 0.000 | 0.002 | 0.000 | 78.8 | 2.67 |
| -0.2 | 0.000 | 0.048 | 0.000 | 0.000 | 0.041 | 0.000 | 315 | 10.7 |
| 0.0 | 0.001 | 0.277 | 0.001 | 0.001 | 0.255 | 0.002 | 781 | 26.5 |
| 0.2 | 0.001 | 0.568 | 0.001 | 0.002 | 0.583 | 0.003 | 1250 | 42.6 |
| 0.4 | 0.002 | 0.566 | 0.001 | 0.002 | 0.597 | 0.004 | 1400 | 47.6 |
| 0.6 | 0.002 | 0.409 | 0.001 | 0.003 | 0.428 | 0.003 | 1240 | 42.3 |
| 0.8 | 0.002 | 0.371 | 0.001 | 0.003 | 0.392 | 0.003 | 988 | 33.7 |
| 1.0 | 0.001 | 0.267 | 0.001 | 0.002 | 0.275 | 0.003 | 669 | 22.8 |
| 1.2 | 0.000 | 0.066 | 0.000 | 0.001 | 0.068 | 0.001 | 328 | 11.1 |
| 1.4 | 0.000 | 0.008 | 0.000 | 0.000 | 0.004 | 0.000 | 123 | 3.94 |
| 1.6 | 0.000 | 0.116 | 0.000 | 0.000 | 0.009 | 0.001 | 101 | 2.56 |
| 1.8 | 0.000 | 0.624 | 0.000 | 0.002 | 0.050 | 0.006 | 159 | 3.76 |
| 2.0 | 0.000 | 0.619 | 0.000 | 0.002 | 0.052 | 0.006 | 179 | 4.31 |
| 2.2 | 0.000 | 0.182 | 0.000 | 0.001 | 0.020 | 0.002 | 178 | 4.6 |
| 2.4 | 0.001 | 0.385 | 0.000 | 0.001 | 0.060 | 0.005 | 249 | 6.94 |
| 2.6 | 0.001 | 0.670 | 0.000 | 0.003 | 0.121 | 0.008 | 369 | 10.5 |
| 2.8 | 0.002 | 0.809 | 0.001 | 0.005 | 0.153 | 0.010 | 426 | 12.3 |
| 3.0 | 0.001 | 0.639 | 0.000 | 0.005 | 0.117 | 0.008 | 380 | 11.1 |
| 3.2 | 0.001 | 0.290 | 0.001 | 0.004 | 0.058 | 0.005 | 332 | 9.92 |
| 3.4 | 0.003 | 0.496 | 0.003 | 0.009 | 0.106 | 0.010 | 395 | 12.1 |
| 3.6 | 0.004 | 0.814 | 0.005 | 0.017 | 0.173 | 0.015 | 500 | 15.5 |
| 3.8 | 0.004 | 0.783 | 0.007 | 0.021 | 0.166 | 0.014 | 526 | 16.5 |
| 4.0 | 0.005 | 0.647 | 0.010 | 0.025 | 0.115 | 0.011 | 488 | 15.7 |
| 4.2 | 0.008 | 0.626 | 0.012 | 0.031 | 0.113 | 0.011 | 480 | 15.8 |
| 4.4 | 0.010 | 0.595 | 0.013 | 0.033 | 0.144 | 0.009 | 514 | 17.2 |
| 4.6 | 0.011 | 0.570 | 0.012 | 0.031 | 0.173 | 0.007 | 533 | 18 |
| 4.8 | 0.008 | 0.427 | 0.010 | 0.020 | 0.148 | 0.004 | 514 | 17.4 |
| 5.0 | 0.008 | 0.385 | 0.012 | 0.013 | 0.144 | 0.003 | 512 | 17.3 |
| 5.2 | 0.010 | 0.446 | 0.016 | 0.011 | 0.181 | 0.004 | 547 | 18.4 |
| 5.4 | 0.011 | 0.424 | 0.014 | 0.008 | 0.197 | 0.004 | 572 | 19.2 |
| 5.6 | 0.008 | 0.345 | 0.011 | 0.006 | 0.179 | 0.002 | 584 | 19.6 |
| 5.8 | 0.007 | 0.359 | 0.012 | 0.005 | 0.202 | 0.002 | 624 | 21 |
| 6.0 | 0.007 | 0.455 | 0.011 | 0.008 | 0.262 | 0.003 | 641 | 21.6 |
| 6.2 | 0.005 | 0.358 | 0.006 | 0.007 | 0.211 | 0.003 | 528 | 17.8 |
| 6.4 | 0.001 | 0.134 | 0.001 | 0.002 | 0.084 | 0.001 | 331 | 11.2 |
| 6.6 | 0.001 | 0.056 | 0.002 | 0.001 | 0.032 | 0.000 | 235 | 8.06 |
| 6.8 | 0.003 | 0.182 | 0.012 | 0.008 | 0.074 | 0.002 | 323 | 11.2 |
| 7.0 | 0.008 | 0.474 | 0.027 | 0.020 | 0.206 | 0.004 | 446 | 15.5 |
| 7.2 | 0.006 | 0.330 | 0.014 | 0.013 | 0.159 | 0.003 | 399 | 13.8 |
| 7.4 | 0.001 | 0.063 | 0.002 | 0.002 | 0.034 | 0.000 | 260 | 9.01 |
| 7.6 | 0.001 | 0.060 | 0.004 | 0.001 | 0.034 | 0.000 | 278 | 9.69 |
| 7.8 | 0.004 | 0.330 | 0.027 | 0.005 | 0.184 | 0.001 | 451 | 15.8 |
| 8.0 | 0.005 | 0.466 | 0.040 | 0.007 | 0.253 | 0.002 | 506 | 17.8 |
| 8.2 | 0.002 | 0.166 | 0.015 | 0.003 | 0.089 | 0.001 | 330 | 11.6 |
| 8.4 | 0.000 | 0.014 | 0.001 | 0.000 | 0.007 | 0.000 | 123 | 4.32 |
| 22.0 | 0.001 | 0.000 | 0.000 | 0.000 | 0.000 | 0.000 | 96.2 | 2.18 |
| 22.2 | 0.060 | 0.000 | 0.000 | 0.001 | 0.002 | 0.000 | 424 | 9.61 |
| 22.4 | 0.607 | 0.005 | 0.004 | 0.010 | 0.017 | 0.005 | 1060 | 24.1 |
| 22.6 | 1.404 | 0.011 | 0.011 | 0.023 | 0.038 | 0.011 | 1540 | 35 |
| 22.8 | 0.966 | 0.008 | 0.010 | 0.016 | 0.023 | 0.008 | 1310 | 29.8 |
| 23.0 | 0.212 | 0.002 | 0.003 | 0.004 | 0.004 | 0.002 | 662 | 15 |
| 23.2 | 0.011 | 0.000 | 0.000 | 0.000 | 0.000 | 0.000 | 197 | 4.47 |
| 24.0 | 0.010 | 0.000 | 0.000 | 0.000 | 0.000 | 0.000 | 196 | 4.39 |
| 24.2 | 0.227 | 0.001 | 0.000 | 0.004 | 0.004 | 0.002 | 630 | 14.1 |
| 24.4 | 0.954 | 0.003 | 0.002 | 0.016 | 0.019 | 0.007 | 1180 | 26.6 |
| 24.6 | 1.085 | 0.004 | 0.009 | 0.013 | 0.027 | 0.006 | 1380 | 31.1 |
| 24.8 | 0.706 | 0.003 | 0.015 | 0.005 | 0.016 | 0.002 | 1070 | 24.1 |
| 25.0 | 0.254 | 0.001 | 0.008 | 0.001 | 0.004 | 0.000 | 561 | 12.7 |
| 25.2 | 0.028 | 0.000 | 0.001 | 0.000 | 0.000 | 0.000 | 195 | 4.42 |
| 25.4 | 0.001 | 0.000 | 0.000 | 0.000 | 0.000 | 0.000 | 42.1 | 0.958 |

The peaks at 1.5 keV are below. A peak's place in LAK is the energy that has the same share of the electrons above it.

| Phase | Binding energy (eV) | In LAK (eV) | Height (b/eV per atom) | Made of |
| --- | --- | --- | --- | --- |
| PtF4 | 0.4 ± <0.1 | 0.4 | 1400 | Pt d 94% |
| PtF4 | 2.8 ± <0.1 | 2.8 | 426 | Pt d 75%, F p 23% |
| PtF4 | 5.9 ± 0.1 | 5.8 | 643 | Pt d 87% |
| PtF4 | 7.1 ± 0.1 | 7.0 | 447 | Pt d 81%, F p 10% |
| PtF4 | 7.9 ± 0.1 | 7.8 | 510 | Pt d 84% |
| PtF4 | 22.6 ± 0.6 | 23.2 | 1540 | F s 94% |
| PtF4 | 24.6 ± 0.6 | 25.2 | 1380 | F s 95% |

### BeF2, a competing phase

In r²SCAN, on a 7×7×5 mesh, the highest filled level is at -2.9899 eV. The settings and the last cycles are below, and then, as a sample of VASP's projections, those of the highest filled band at the first k-point. The atoms are 3 Be, 6 F, in that order.

```
ENCUT = 500
ISMEAR = 0
SIGMA = 0.03
METAGGA = R2SCAN
LORBIT = 1
RWIGS = 1.1 0.85

       N       E                     dE             d eps       ncg     rms          rms(c)
DAV:   6    -0.631454697211E+02   -0.21332E-04   -0.15776E-05  1992   0.525E-02    0.582E-03
DAV:   7    -0.631454712989E+02   -0.15777E-05   -0.51557E-06  1920   0.414E-02
   1 F= -.63145471E+02 E0= -.63145471E+02  d E =-.839850E-33

band    24 # energy   -3.09499804 # occ.  2.00000000
ion      s     py     pz     px    dxy    dyz    dz2    dxz  x2-y2    tot
    1  0.000  0.000  0.000  0.000  0.001  0.000  0.000  0.000  0.002  0.003
    2  0.000  0.000  0.002  0.000  0.001  0.001  0.000  0.000  0.002  0.006
    3  0.000  0.000  0.001  0.000  0.002  0.000  0.000  0.000  0.000  0.004
    4  0.000  0.006  0.011  0.025  0.000  0.000  0.000  0.000  0.000  0.042
    5  0.000  0.100  0.110  0.015  0.000  0.000  0.000  0.000  0.000  0.225
    6  0.000  0.029  0.057  0.038  0.000  0.000  0.000  0.000  0.000  0.124
    7  0.000  0.067  0.118  0.054  0.000  0.000  0.000  0.000  0.000  0.239
    8  0.000  0.012  0.071  0.066  0.000  0.000  0.000  0.000  0.000  0.150
    9  0.000  0.013  0.004  0.012  0.000  0.000  0.000  0.000  0.000  0.029
tot    0.001  0.227  0.375  0.210  0.004  0.001  0.000  0.001  0.004  0.822
```

In LAK, on a 7×7×5 mesh, the highest filled level is at -3.0063 eV. The settings and the last cycles are below, and then, as a sample of VASP's projections, those of the highest filled band at the first k-point. The atoms are 3 Be, 6 F, in that order.

```
ENCUT = 500
ISMEAR = 0
SIGMA = 0.03
METAGGA = LAK
LORBIT = 1
RWIGS = 1.1 0.85

       N       E                     dE             d eps       ncg     rms          rms(c)
DAV:   6    -0.527782346851E+02    0.91568E-05   -0.10955E-04  3456   0.126E-01    0.464E-03
DAV:   7    -0.527782421135E+02   -0.74284E-05   -0.22563E-06  1920   0.219E-02
   1 F= -.52778242E+02 E0= -.52778242E+02  d E =-.361414E-13

band    24 # energy   -3.11195530 # occ.  2.00000000
ion      s     py     pz     px    dxy    dyz    dz2    dxz  x2-y2    tot
    1  0.000  0.000  0.001  0.000  0.001  0.000  0.000  0.000  0.001  0.004
    2  0.000  0.000  0.002  0.000  0.000  0.001  0.000  0.000  0.002  0.006
    3  0.000  0.000  0.000  0.000  0.002  0.000  0.000  0.000  0.000  0.003
    4  0.000  0.000  0.002  0.022  0.000  0.000  0.000  0.000  0.000  0.024
    5  0.000  0.112  0.121  0.011  0.000  0.000  0.000  0.000  0.000  0.245
    6  0.000  0.026  0.079  0.059  0.000  0.000  0.000  0.000  0.000  0.164
    7  0.000  0.071  0.105  0.039  0.000  0.000  0.000  0.000  0.000  0.216
    8  0.000  0.005  0.048  0.054  0.000  0.000  0.000  0.000  0.000  0.107
    9  0.000  0.008  0.016  0.028  0.000  0.000  0.000  0.000  0.000  0.052
tot    0.001  0.223  0.375  0.214  0.004  0.001  0.000  0.001  0.004  0.821
```

The filled states of r²SCAN, per eV and atom, summed from VASP's projections with a Gaussian of standard deviation 0.15 eV, and the two spectra in barns per eV and atom, are below. Rows with next to no filled states are left out.

| Binding energy (eV) | Be s | Be p | Be d | F s | F p | At 1.5 keV | At 6 keV |
| --- | --- | --- | --- | --- | --- | --- | --- |
| -0.4 | 0.000 | 0.000 | 0.000 | 0.000 | 0.005 | 11.1 | 0.0613 |
| -0.2 | 0.000 | 0.000 | 0.001 | 0.000 | 0.120 | 40.3 | 0.223 |
| 0.0 | 0.001 | 0.003 | 0.007 | 0.000 | 0.633 | 91.2 | 0.506 |
| 0.2 | 0.002 | 0.006 | 0.017 | 0.001 | 1.037 | 144 | 0.807 |
| 0.4 | 0.003 | 0.012 | 0.035 | 0.002 | 1.267 | 180 | 1.02 |
| 0.6 | 0.006 | 0.020 | 0.046 | 0.003 | 1.415 | 187 | 1.08 |
| 0.8 | 0.005 | 0.022 | 0.034 | 0.003 | 1.060 | 167 | 0.986 |
| 1.0 | 0.004 | 0.022 | 0.031 | 0.003 | 0.849 | 140 | 0.843 |
| 1.2 | 0.004 | 0.025 | 0.031 | 0.003 | 0.774 | 121 | 0.742 |
| 1.4 | 0.005 | 0.027 | 0.028 | 0.003 | 0.673 | 110 | 0.685 |
| 1.6 | 0.007 | 0.024 | 0.026 | 0.004 | 0.624 | 104 | 0.67 |
| 1.8 | 0.009 | 0.028 | 0.026 | 0.005 | 0.642 | 99.4 | 0.667 |
| 2.0 | 0.007 | 0.036 | 0.022 | 0.006 | 0.596 | 86.3 | 0.595 |
| 2.2 | 0.003 | 0.028 | 0.013 | 0.004 | 0.379 | 59.4 | 0.413 |
| 2.4 | 0.001 | 0.008 | 0.003 | 0.001 | 0.085 | 32.6 | 0.222 |
| 2.6 | 0.001 | 0.017 | 0.004 | 0.000 | 0.078 | 26 | 0.161 |
| 2.8 | 0.002 | 0.056 | 0.013 | 0.001 | 0.244 | 41.2 | 0.247 |
| 3.0 | 0.007 | 0.101 | 0.020 | 0.001 | 0.440 | 65.2 | 0.39 |
| 3.2 | 0.011 | 0.140 | 0.024 | 0.002 | 0.591 | 84.3 | 0.505 |
| 3.4 | 0.011 | 0.161 | 0.023 | 0.002 | 0.646 | 90.8 | 0.546 |
| 3.6 | 0.019 | 0.135 | 0.017 | 0.002 | 0.547 | 85.1 | 0.525 |
| 3.8 | 0.035 | 0.094 | 0.012 | 0.002 | 0.431 | 75.4 | 0.491 |
| 4.0 | 0.055 | 0.066 | 0.010 | 0.002 | 0.379 | 68.9 | 0.478 |
| 4.2 | 0.070 | 0.048 | 0.008 | 0.002 | 0.354 | 65.9 | 0.477 |
| 4.4 | 0.094 | 0.029 | 0.005 | 0.002 | 0.341 | 62.2 | 0.46 |
| 4.6 | 0.103 | 0.020 | 0.004 | 0.001 | 0.331 | 49.8 | 0.372 |
| 4.8 | 0.033 | 0.005 | 0.001 | 0.000 | 0.101 | 27.8 | 0.208 |
| 5.0 | 0.003 | 0.000 | 0.000 | 0.000 | 0.008 | 9.54 | 0.0714 |
| 20.8 | 0.000 | 0.001 | 0.000 | 0.011 | 0.000 | 255 | 5.42 |
| 21.0 | 0.000 | 0.019 | 0.009 | 0.288 | 0.001 | 847 | 18 |
| 21.2 | 0.003 | 0.092 | 0.045 | 1.400 | 0.003 | 1610 | 34.1 |
| 21.4 | 0.014 | 0.095 | 0.046 | 1.542 | 0.004 | 1860 | 39.5 |
| 21.6 | 0.030 | 0.039 | 0.019 | 0.856 | 0.002 | 1520 | 32.2 |
| 21.8 | 0.044 | 0.018 | 0.009 | 0.671 | 0.002 | 1080 | 22.8 |
| 22.0 | 0.040 | 0.008 | 0.004 | 0.484 | 0.002 | 705 | 14.9 |
| 22.2 | 0.016 | 0.002 | 0.001 | 0.179 | 0.001 | 368 | 7.8 |
| 22.4 | 0.002 | 0.000 | 0.000 | 0.025 | 0.000 | 133 | 2.81 |
| 22.6 | 0.000 | 0.000 | 0.000 | 0.001 | 0.000 | 30.6 | 0.648 |

The peaks at 1.5 keV are below. A peak's place in LAK is the energy that has the same share of the electrons above it.

| Phase | Binding energy (eV) | In LAK (eV) | Height (b/eV per atom) | Made of |
| --- | --- | --- | --- | --- |
| BeF2 | 0.5 ± <0.1 | 0.5 | 188 | F p 98% |
| BeF2 | 3.4 ± <0.1 | 3.4 | 90.8 | F p 95% |
| BeF2 | 21.4 ± 0.6 | 22.0 | 1860 | F s 100% |

### Pt, a competing phase

In r²SCAN, on a 16×16×16 mesh, the Fermi level is at 10.3588 eV. The settings and the last cycles are below, and then, as a sample of VASP's projections, those of the highest filled band at the first k-point. The atoms are 1 Pt, in that order.

```
ENCUT = 500
ISMEAR = 0
SIGMA = 0.1
METAGGA = R2SCAN
LORBIT = 1
RWIGS = 1.36

       N       E                     dE             d eps       ncg     rms          rms(c)
DAV:   6    -0.514091381164E+02   -0.25314E-05   -0.12028E-06  4880   0.107E-02    0.248E-03
DAV:   7    -0.514091381252E+02   -0.88448E-08   -0.21981E-08  2480   0.182E-03
   1 F= -.51409138E+02 E0= -.51403668E+02  d E =-.109403E-01

band    10 # energy    8.64367842 # occ.  2.00000000
ion      s     py     pz     px    dxy    dyz    dz2    dxz  x2-y2  fy3x2   fxyz   fyz2    fz3   fxz2   fzx2    fx3    tot
    1  0.000  0.000  0.000  0.000  0.000  0.000  0.934  0.000  0.001  0.000  0.000  0.000  0.000  0.000  0.000  0.000  0.935
```

In LAK, on a 16×16×16 mesh, the Fermi level is at 10.6459 eV. The settings and the last cycles are below, and then, as a sample of VASP's projections, those of the highest filled band at the first k-point. The atoms are 1 Pt, in that order.

```
ENCUT = 500
ISMEAR = 0
SIGMA = 0.1
METAGGA = LAK
LORBIT = 1
RWIGS = 1.36

       N       E                     dE             d eps       ncg     rms          rms(c)
DAV:   6     0.537878686490E+02   -0.30265E-05   -0.19395E-06  5792   0.161E-02    0.739E-03
DAV:   7     0.537878680258E+02   -0.62328E-06   -0.58226E-07  3864   0.811E-03
   1 F= 0.53787868E+02 E0= 0.53793410E+02  d E =-.110834E-01

band    10 # energy    8.88527256 # occ.  2.00000000
ion      s     py     pz     px    dxy    dyz    dz2    dxz  x2-y2  fy3x2   fxyz   fyz2    fz3   fxz2   fzx2    fx3    tot
    1  0.000  0.000  0.000  0.000  0.000  0.000  0.000  0.000  0.935  0.000  0.000  0.000  0.000  0.000  0.000  0.000  0.935
```

The filled states of r²SCAN, per eV and atom, summed from VASP's projections with a Gaussian of standard deviation 0.15 eV, and the two spectra in barns per eV and atom, are below. Rows with next to no filled states are left out.

| Binding energy (eV) | Pt s | Pt p | Pt d | Pt f | At 1.5 keV | At 6 keV |
| --- | --- | --- | --- | --- | --- | --- |
| -0.4 | 0.000 | 0.000 | 0.015 | 0.000 | 324 | 11.6 |
| -0.2 | 0.002 | 0.002 | 0.230 | 0.001 | 1070 | 38.3 |
| 0.0 | 0.008 | 0.011 | 0.958 | 0.004 | 2170 | 78 |
| 0.2 | 0.013 | 0.023 | 1.392 | 0.007 | 2950 | 106 |
| 0.4 | 0.010 | 0.021 | 1.180 | 0.008 | 3070 | 111 |
| 0.6 | 0.006 | 0.018 | 1.146 | 0.008 | 2840 | 102 |
| 0.8 | 0.006 | 0.018 | 0.975 | 0.008 | 2500 | 90.1 |
| 1.0 | 0.007 | 0.023 | 0.685 | 0.006 | 2340 | 84.7 |
| 1.2 | 0.010 | 0.032 | 1.040 | 0.010 | 2560 | 92.6 |
| 1.4 | 0.011 | 0.041 | 1.200 | 0.012 | 2720 | 98.7 |
| 1.6 | 0.007 | 0.030 | 0.917 | 0.009 | 2650 | 96.1 |
| 1.8 | 0.008 | 0.021 | 0.935 | 0.009 | 2750 | 99.5 |
| 2.0 | 0.015 | 0.042 | 1.303 | 0.014 | 3030 | 110 |
| 2.2 | 0.019 | 0.061 | 1.262 | 0.013 | 3050 | 112 |
| 2.4 | 0.019 | 0.062 | 0.995 | 0.010 | 2770 | 101 |
| 2.6 | 0.012 | 0.045 | 0.915 | 0.009 | 2500 | 91.6 |
| 2.8 | 0.007 | 0.045 | 0.868 | 0.007 | 2460 | 90 |
| 3.0 | 0.013 | 0.055 | 0.944 | 0.008 | 2730 | 100 |
| 3.2 | 0.028 | 0.067 | 1.227 | 0.010 | 3320 | 122 |
| 3.4 | 0.035 | 0.087 | 1.612 | 0.012 | 3890 | 143 |
| 3.6 | 0.031 | 0.095 | 1.671 | 0.011 | 4000 | 147 |
| 3.8 | 0.025 | 0.072 | 1.320 | 0.009 | 3680 | 135 |
| 4.0 | 0.029 | 0.071 | 1.242 | 0.009 | 3330 | 122 |
| 4.2 | 0.028 | 0.068 | 1.165 | 0.009 | 3080 | 113 |
| 4.4 | 0.022 | 0.056 | 1.062 | 0.009 | 2890 | 106 |
| 4.6 | 0.015 | 0.057 | 1.073 | 0.009 | 2740 | 101 |
| 4.8 | 0.011 | 0.055 | 0.970 | 0.008 | 2570 | 94.3 |
| 5.0 | 0.011 | 0.058 | 0.905 | 0.006 | 2360 | 86.7 |
| 5.2 | 0.011 | 0.051 | 0.793 | 0.005 | 2140 | 79 |
| 5.4 | 0.018 | 0.043 | 0.707 | 0.004 | 2020 | 74.5 |
| 5.6 | 0.033 | 0.042 | 0.755 | 0.005 | 2040 | 75.7 |
| 5.8 | 0.048 | 0.037 | 0.799 | 0.005 | 2170 | 80.8 |
| 6.0 | 0.075 | 0.039 | 0.885 | 0.005 | 2300 | 86.5 |
| 6.2 | 0.100 | 0.039 | 0.894 | 0.004 | 2350 | 89.2 |
| 6.4 | 0.127 | 0.039 | 0.853 | 0.004 | 2250 | 86.5 |
| 6.6 | 0.149 | 0.038 | 0.752 | 0.003 | 1970 | 77 |
| 6.8 | 0.143 | 0.032 | 0.517 | 0.002 | 1560 | 62.4 |
| 7.0 | 0.147 | 0.028 | 0.366 | 0.001 | 1150 | 47.6 |
| 7.2 | 0.144 | 0.024 | 0.247 | 0.001 | 815 | 35.1 |
| 7.4 | 0.112 | 0.017 | 0.151 | 0.000 | 536 | 24.2 |
| 7.6 | 0.081 | 0.013 | 0.063 | 0.000 | 325 | 15.8 |
| 7.8 | 0.088 | 0.015 | 0.031 | 0.000 | 198 | 10.7 |
| 8.0 | 0.069 | 0.011 | 0.017 | 0.000 | 128 | 7.62 |
| 8.2 | 0.043 | 0.006 | 0.007 | 0.000 | 89.4 | 5.69 |
| 8.4 | 0.053 | 0.007 | 0.006 | 0.000 | 74.4 | 4.98 |
| 8.6 | 0.060 | 0.007 | 0.005 | 0.000 | 66.5 | 4.59 |
| 8.8 | 0.040 | 0.004 | 0.003 | 0.000 | 54.5 | 3.86 |
| 9.0 | 0.035 | 0.003 | 0.001 | 0.000 | 44.9 | 3.26 |
| 9.2 | 0.040 | 0.003 | 0.001 | 0.000 | 40.4 | 2.98 |
| 9.4 | 0.036 | 0.002 | 0.001 | 0.000 | 35.1 | 2.62 |
| 9.6 | 0.023 | 0.001 | 0.000 | 0.000 | 28.5 | 2.15 |
| 9.8 | 0.027 | 0.001 | 0.000 | 0.000 | 23.2 | 1.77 |
| 10.0 | 0.018 | 0.001 | 0.000 | 0.000 | 17.6 | 1.35 |
| 10.2 | 0.011 | 0.000 | 0.000 | 0.000 | 11 | 0.846 |

The peaks at 1.5 keV are below. A peak's place in LAK is the energy that has the same share of the electrons above it.

| Phase | Binding energy (eV) | In LAK (eV) | Height (b/eV per atom) | Made of |
| --- | --- | --- | --- | --- |
| Pt | 0.3 ± <0.1 | 0.3 | 3080 | Pt d 99% |
| Pt | 2.1 ± <0.1 | 2.1 | 3090 | Pt d 98% |
| Pt | 3.5 ± <0.1 | 3.5 | 4010 | Pt d 97% |
| Pt | 6.2 ± <0.1 | 6.2 | 2350 | Pt d 94% |

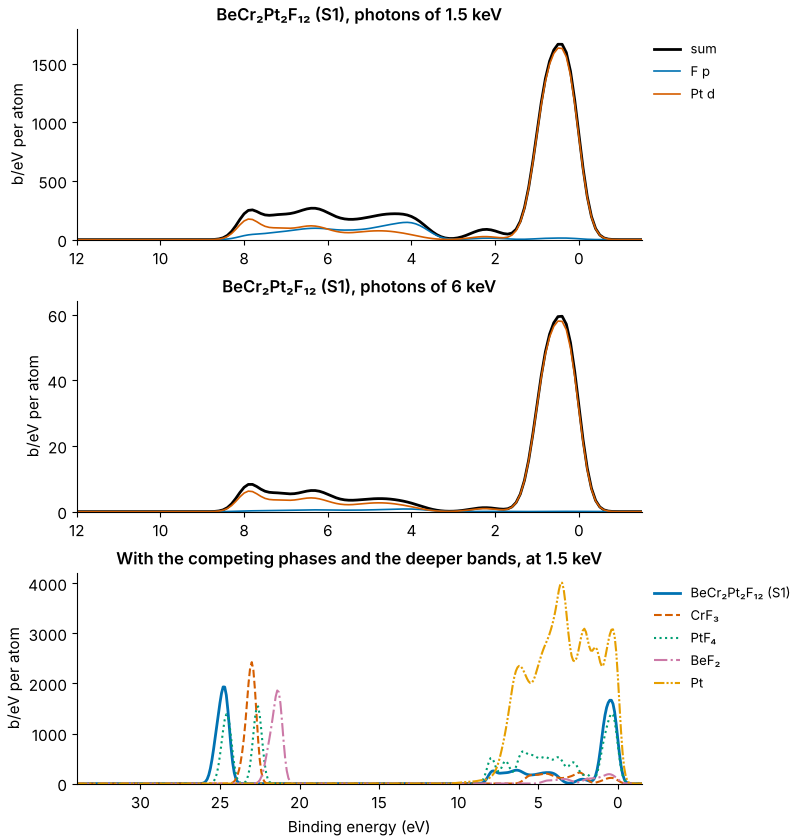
The valence photoemission of BeCr2Pt2F12 (S1) in r²SCAN+U without spin–orbit coupling, by orbital at two photon energies, and beside its competing phases. Each crystal's energies are counted from its own valence top, or Fermi level if it has no gap, and lines are drawn 0.6 eV wide. The first two panels are scaled to the upper band, so a deeper peak may run off them.


Each is the whole time from the start to the converged result. Like runs can differ several times over from one machine to another.

```
```

